# Simulated properties of Hg2Ge3Ru3Pb4F44, polymorph F1 (part 1 of 4)

The nominal charges in Hg2Ge3Ru3Pb4F44 are Hg +2, Ge +4, Ru +4, Pb +4 and F -1. A structure search gave the polymorphs and their orderings their names. “The learned potential” is the interatomic potential of that search. PET-MAD and PET-OMat are open learned potentials, and are named wherever they're used. Our DFT code, like VASP, is a plane-wave DFT code. These logs supplement a report on the compound, whose other calculations supply the inputs that aren't derived here.

F1-1, one ordering of polymorph F1, as relaxed in r²SCAN+rVV10 with no U, in fractional coordinates:
P1; a 7.823, b 7.840, c 13.279, α 78.7, β 78.6, γ 79.9
Hg 0.546 0.973 0.252
Hg 0.081 0.450 0.241
Ge 0.063 0.976 0.196
Ge 0.971 0.577 0.743
Ge 0.437 0.620 0.638
Ru 0.557 0.427 0.311
Ru 0.137 0.123 0.515
Ru 0.417 0.394 0.976
Pb 0.761 0.707 0.014
Pb 0.861 0.766 0.477
Pb 0.654 0.059 0.738
Pb 0.062 0.121 0.905
F 0.859 0.942 0.166
F 0.773 0.490 0.318
F 0.444 0.653 0.316
F 0.353 0.051 0.435
F 0.167 0.001 0.060
F 0.296 0.530 0.075
F 0.470 0.218 0.087
F 0.045 0.227 0.391
F 0.867 0.245 0.992
F 0.622 0.491 0.969
F 0.142 0.747 0.211
F 0.957 0.949 0.335
F 0.206 0.327 0.524
F 0.208 0.309 0.969
F 0.995 0.208 0.186
F 0.660 0.191 0.302
F 0.342 0.356 0.300
F 0.946 0.560 0.110
F 0.257 0.014 0.239
F 0.667 0.804 0.384
F 0.016 0.580 0.403
F 0.561 0.851 0.116
F 0.360 0.683 0.524
F 0.303 0.040 0.833
F 0.094 0.358 0.766
F 0.769 0.501 0.765
F 0.457 0.400 0.689
F 0.711 0.954 0.550
F 0.994 0.581 0.602
F 0.632 0.863 0.890
F 0.524 0.365 0.454
F 0.069 0.898 0.508
F 0.200 0.651 0.710
F 0.887 0.806 0.716
F 0.605 0.479 0.166
F 0.667 0.590 0.569
F 0.484 0.774 0.700
F 0.979 0.871 0.960
F 0.896 0.107 0.800
F 0.220 0.015 0.635
F 0.362 0.572 0.870
F 0.968 0.590 0.876
F 0.542 0.247 0.883
F 0.914 0.187 0.589
Hg has 5 or 8 F at 2.17–2.53 Å; Ge has 5 or 6 F at 1.70–1.92 Å; Ru has 6 F at 1.81–1.95 Å; Pb has 6 or 7 F at 1.97–2.71 Å (uncounted ones from 2.38).
By those neighbours, no two Hg share an anion; the Ge polyhedra share corners with one another and form isolated groups; no two Ru share an anion; the Pb polyhedra share corners with one another and form isolated groups. All the bonds between cations and anions together form a three-dimensional network.

F2-1, one ordering of polymorph F1, as relaxed in r²SCAN+rVV10 with no U, in fractional coordinates:
P1; a 7.805, b 7.825, c 13.262, α 78.6, β 78.7, γ 80.0
Hg 0.541 0.977 0.256
Hg 0.076 0.452 0.244
Ge 0.057 0.978 0.200
Ge 0.963 0.578 0.747
Ge 0.429 0.621 0.643
Ru 0.552 0.430 0.315
Ru 0.131 0.125 0.519
Ru 0.410 0.396 0.980
Pb 0.754 0.709 0.019
Pb 0.854 0.767 0.481
Pb 0.646 0.061 0.741
Pb 0.056 0.122 0.909
F 0.853 0.943 0.169
F 0.767 0.495 0.320
F 0.437 0.656 0.320
F 0.347 0.052 0.440
F 0.162 0.003 0.064
F 0.290 0.535 0.078
F 0.461 0.221 0.093
F 0.039 0.229 0.396
F 0.858 0.244 0.997
F 0.616 0.492 0.973
F 0.137 0.748 0.215
F 0.950 0.951 0.339
F 0.202 0.329 0.529
F 0.199 0.313 0.973
F 0.988 0.210 0.189
F 0.655 0.194 0.307
F 0.337 0.357 0.305
F 0.941 0.560 0.113
F 0.250 0.017 0.245
F 0.659 0.806 0.388
F 0.010 0.582 0.407
F 0.552 0.855 0.119
F 0.352 0.685 0.528
F 0.297 0.042 0.837
F 0.087 0.359 0.770
F 0.761 0.499 0.769
F 0.449 0.401 0.693
F 0.704 0.958 0.553
F 0.987 0.581 0.606
F 0.625 0.864 0.893
F 0.519 0.368 0.457
F 0.061 0.900 0.513
F 0.192 0.654 0.714
F 0.877 0.806 0.719
F 0.598 0.481 0.169
F 0.659 0.591 0.573
F 0.477 0.776 0.704
F 0.975 0.870 0.964
F 0.890 0.106 0.805
F 0.212 0.017 0.640
F 0.356 0.574 0.873
F 0.959 0.591 0.880
F 0.534 0.246 0.888
F 0.907 0.191 0.593
Hg has 5 or 8 F at 2.16–2.54 Å; Ge has 5 or 6 F at 1.70–1.93 Å; Ru has 6 F at 1.81–1.95 Å; Pb has 6 or 7 F at 1.97–2.72 Å (uncounted ones from 2.38).
By those neighbours, no two Hg share an anion; the Ge polyhedra share corners with one another and form isolated groups; no two Ru share an anion; the Pb polyhedra share corners with one another and form isolated groups. All the bonds between cations and anions together form a three-dimensional network.

A calculation below may use another cell or other axes, or relax the structure again.

## Magnetism of Hg2Ge3Ru3Pb4F44, polymorph F1

The report has this polymorph's magnetic study, which fixed its Hubbard U as follows.

Our DFT code, linear response in r²SCAN+U, polymorph F1, in a first state, with U in = Ru 4.0 eV, cell repeated 1×1×1
Crystal: 56 atoms, lattice volume = 774.934 Å³
Ru (atom 47 and its equivalents): n₀ = 5.4944, χ₀ = -0.3586 eV⁻¹, χ = -0.1608 eV⁻¹, U = 3.429 eV
Ru (atom 48 and its equivalents): n₀ = 5.4926, χ₀ = -0.3469 eV⁻¹, χ = -0.1590 eV⁻¹, U = 3.408 eV
Ru (atom 49 and its equivalents): n₀ = 5.4920, χ₀ = -0.3622 eV⁻¹, χ = -0.1612 eV⁻¹, U = 3.441 eV

Our DFT code, linear response in r²SCAN+U, polymorph F1, in the lowest state of that study, with U in = Ru 3.43 eV, cell repeated 1×1×1
Crystal: 56 atoms, lattice volume = 774.934 Å³
Ru (atom 47 and its equivalents): n₀ = 5.5081, χ₀ = -0.3635 eV⁻¹, χ = -0.1620 eV⁻¹, U = 3.421 eV
Ru (atom 48 and its equivalents): n₀ = 5.5061, χ₀ = -0.3505 eV⁻¹, χ = -0.1600 eV⁻¹, U = 3.397 eV
Ru (atom 49 and its equivalents): n₀ = 5.5060, χ₀ = -0.3678 eV⁻¹, χ = -0.1625 eV⁻¹, U = 3.434 eV

U by element, polymorph F1. The U used comes from the state before the last search, as the mean over that element's sites, and the last column is how far it moves when recalculated in that search's lowest state
element  U used (eV)  from             change (eV)
Ru       3.43         linear response  -0.01

## The Hubbard U of Hg2Ge3Ru3Pb4F44, polymorph F1

Semilocal functionals spread the electrons of a partly filled d or f shell too far, because each electron partly repels itself. DFT+U adds a penalty on fractional occupations of that shell, and its strength U has to come from somewhere. Here it is calculated in two ways, in VASP 6.6.1 with r²SCAN.

The structure is state F1-1 of polymorph F1. These are its lattice vectors in Å, and its atoms with their fractional coordinates:

```
   7.8235    0.0011    0.0019
   1.3676    7.7193    0.0030
   2.6181    2.1848   12.8335
1 F 0.8587 0.9425 0.1656
2 F 0.7730 0.4899 0.3178
3 F 0.4444 0.6530 0.3163
4 F 0.3532 0.0509 0.4346
5 F 0.1671 0.0015 0.0600
6 F 0.2958 0.5296 0.0749
7 F 0.4700 0.2177 0.0873
8 F 0.0452 0.2270 0.3915
9 F 0.8665 0.2451 0.9923
10 F 0.6221 0.4914 0.9695
11 F 0.1421 0.7467 0.2107
12 F 0.9572 0.9487 0.3349
13 F 0.2062 0.3271 0.5241
14 F 0.2080 0.3093 0.9689
15 F 0.9950 0.2082 0.1856
16 F 0.6598 0.1908 0.3024
17 F 0.3423 0.3561 0.3004
18 F 0.9463 0.5598 0.1097
19 F 0.2568 0.0141 0.2393
20 F 0.6666 0.8040 0.3841
21 F 0.0164 0.5802 0.4029
22 F 0.5605 0.8508 0.1159
23 F 0.3600 0.6832 0.5239
24 F 0.3026 0.0400 0.8330
25 F 0.0941 0.3583 0.7660
26 F 0.7691 0.5008 0.7653
27 F 0.4568 0.3997 0.6889
28 F 0.7114 0.9544 0.5502
29 F 0.9936 0.5807 0.6024
30 F 0.6320 0.8629 0.8897
31 F 0.5238 0.3648 0.4537
32 F 0.0686 0.8979 0.5081
33 F 0.2003 0.6512 0.7098
34 F 0.8866 0.8059 0.7164
35 F 0.6046 0.4788 0.1659
36 F 0.6671 0.5897 0.5689
37 F 0.4842 0.7736 0.7000
38 F 0.9793 0.8705 0.9601
39 F 0.8964 0.1067 0.8003
40 F 0.2195 0.0150 0.6349
41 F 0.3621 0.5724 0.8705
42 F 0.9677 0.5901 0.8764
43 F 0.5422 0.2469 0.8827
44 F 0.9139 0.1871 0.5894
45 Ge 0.0630 0.9761 0.1960
46 Ge 0.9711 0.5772 0.7428
47 Ge 0.4370 0.6197 0.6383
48 Ru 0.5574 0.4269 0.3114
49 Ru 0.1372 0.1227 0.5145
50 Ru 0.4174 0.3940 0.9758
51 Hg 0.5464 0.9732 0.2521
52 Hg 0.0812 0.4505 0.2405
53 Pb 0.7613 0.7070 0.0142
54 Pb 0.8613 0.7657 0.4765
55 Pb 0.6542 0.0587 0.7375
56 Pb 0.0625 0.1208 0.9046
```

### The U that matches a hybrid functional

A hybrid functional removes part of the same self-interaction error as a U does, with no parameter for each element. So one way to fix U is to ask at which value r²SCAN+U leaves the same moment on the open shell as HSE06 does. That moment measures how far the shell's electrons are shared with its neighbours. All these runs have the cell of 56 atoms, a 2×2×1 k-mesh and a cutoff of 500 eV, so that they can be compared directly. The U has Dudarev's form, in which it stands for U − J. Every run starts from the orbitals at U = 4 eV, directly or through its neighbours in U, and is restarted if it doesn't settle, sometimes from free atoms. The inputs shown are excerpts, and the cycles shown are the last start's last. HSE06 has PRECFOCK = Fast. In the tables of moments, ion 48 is Ru, ion 49 is Ru, ion 50 is Ru.

#### r²SCAN+U at U = 0 eV

```
DAV:  10    -0.696612383009E+03    0.23699E-03   -0.16918E-03  8955   0.201E-01    0.397E-02
DAV:  11    -0.696612402173E+03   -0.19164E-04   -0.40645E-05  3270   0.446E-02
   1 F= -.69661240E+03 E0= -.69661240E+03  d E =-.667467E-17  mag=     8.0000

 magnetization (x)
# of ion       s       p       d       f       tot
   48        0.008   0.001   2.086   0.001   2.095
   49        0.008   0.001   2.100   0.001   2.110
   50        0.007   0.001   2.077   0.001   2.086
```

| Spin | Highest filled level (eV) | Lowest empty level (eV) |
| --- | --- | --- |
| 1 | -1.0090 | 0.5482 |
| 2 | 0.0793 | 0.7778 |

The gap is 0.5482 − (0.0793) = 0.4689 eV.

#### r²SCAN+U at U = 2 eV

```
DAV:  10    -0.691491720025E+03    0.22729E-03   -0.24933E-03  8220   0.222E-01    0.424E-02
DAV:  11    -0.691491746573E+03   -0.26548E-04   -0.59467E-05  3195   0.445E-02
   1 F= -.69149175E+03 E0= -.69149175E+03  d E =-.557713E-20  mag=     8.0000

 magnetization (x)
# of ion       s       p       d       f       tot
   48        0.008   0.002   2.184   0.001   2.195
   49        0.008   0.001   2.193   0.001   2.205
   50        0.008   0.002   2.176   0.001   2.187
```

| Spin | Highest filled level (eV) | Lowest empty level (eV) |
| --- | --- | --- |
| 1 | -1.4563 | 0.5765 |
| 2 | 0.1057 | 1.0525 |

The gap is 0.5765 − (0.1057) = 0.4708 eV.

#### r²SCAN+U at U = 4 eV

```
ENCUT = 500
LASPH = True
LMAXMIX = 6
EDIFF = 5.6e-05
ISMEAR = 0
SIGMA = 0.03
ISPIN = 2
LDAU = True
LDAUTYPE = 2
LDAUL = -1 -1 2 -1 -1
LDAUU = 0 0 4 0 0
LDAUJ = 0 0 0 0 0
METAGGA = R2SCAN
ISTART = 0
ICHARG = 2
```

```
DAV:  19    -0.686530895999E+03    0.76336E-04   -0.53205E-04  6420   0.112E-01    0.371E-02
DAV:  20    -0.686530902473E+03   -0.64745E-05   -0.19851E-04  4620   0.734E-02
   1 F= -.68653090E+03 E0= -.68653090E+03  d E =-.132423E-16  mag=     7.9996

 magnetization (x)
# of ion       s       p       d       f       tot
   48        0.009   0.003   2.287   0.002   2.301
   49        0.009   0.002   2.293   0.002   2.307
   50        0.009   0.003   2.280   0.001   2.292
```

| Spin | Highest filled level (eV) | Lowest empty level (eV) |
| --- | --- | --- |
| 1 | -1.6596 | 0.5960 |
| 2 | 0.1259 | 1.2927 |

The gap is 0.5960 − (0.1259) = 0.4701 eV.

#### r²SCAN+U at U = 6 eV

```
DAV:  10    -0.681738235477E+03   -0.76368E-04   -0.13620E-04  3885   0.556E-02    0.765E-02
DAV:  11    -0.681738208038E+03    0.27439E-04   -0.31624E-05  3285   0.619E-02
   1 F= -.68173821E+03 E0= -.68173821E+03  d E =-.658176E-28  mag=     8.0000

 magnetization (x)
# of ion       s       p       d       f       tot
   48        0.010   0.004   2.396   0.002   2.412
   49        0.010   0.003   2.400   0.002   2.416
   50        0.010   0.004   2.387   0.002   2.403
```

| Spin | Highest filled level (eV) | Lowest empty level (eV) |
| --- | --- | --- |
| 1 | -1.6719 | 0.6188 |
| 2 | 0.1525 | 1.3756 |

The gap is 0.6188 − (0.1525) = 0.4663 eV.

#### r²SCAN+U at U = 8 eV

```
DAV:  11    -0.677120270960E+03    0.69375E-04   -0.11248E-04  3735   0.974E-02    0.350E-02
DAV:  12    -0.677120251851E+03    0.19109E-04   -0.88415E-05  3285   0.580E-02
   1 F= -.67712025E+03 E0= -.67712025E+03  d E =-.143215E-23  mag=     8.0000

 magnetization (x)
# of ion       s       p       d       f       tot
   48        0.011   0.006   2.511   0.003   2.530
   49        0.011   0.005   2.514   0.003   2.533
   50        0.011   0.005   2.500   0.002   2.518
```

| Spin | Highest filled level (eV) | Lowest empty level (eV) |
| --- | --- | --- |
| 1 | -1.6667 | 0.6304 |
| 2 | 0.1690 | 1.4112 |

The gap is 0.6304 − (0.1690) = 0.4614 eV.

#### r²SCAN+U at U = 10 eV

```
DAV:  10    -0.672681131250E+03   -0.10290E-03   -0.11496E-04  4335   0.560E-02    0.935E-02
DAV:  11    -0.672681110770E+03    0.20479E-04   -0.50426E-05  3390   0.643E-02
   1 F= -.67268111E+03 E0= -.67268111E+03  d E =-.122073E-18  mag=     8.0000

 magnetization (x)
# of ion       s       p       d       f       tot
   48        0.012   0.007   2.633   0.003   2.656
   49        0.013   0.006   2.635   0.003   2.658
   50        0.012   0.007   2.618   0.003   2.640
```

| Spin | Highest filled level (eV) | Lowest empty level (eV) |
| --- | --- | --- |
| 1 | -1.6544 | 0.6430 |
| 2 | 0.1881 | 1.4350 |

The gap is 0.6430 − (0.1881) = 0.4549 eV.

#### HSE06

```
ENCUT = 500
LASPH = True
LMAXMIX = 6
EDIFF = 0.000224
ISMEAR = 0
SIGMA = 0.03
ISPIN = 2
GGA = PE
LHFCALC = True
HFSCREEN = 0.20787
PRECFOCK = Fast
ISTART = 1
ICHARG = 0
```

```
DAV:   9    -0.320708391485E+03    0.32913E-03   -0.39294E-04  3990   0.118E-01    0.289E-01
DAV:  10    -0.320708241258E+03    0.15023E-03   -0.24468E-04  3060   0.901E-02
   1 F= -.32070824E+03 E0= -.32070824E+03  d E =-.212539-124  mag=     8.0000

 magnetization (x)
# of ion       s       p       d       f       tot
   48        0.008   0.004   2.187   0.000   2.198
   49        0.008   0.003   2.194   0.000   2.205
   50        0.007   0.003   2.182   0.000   2.193
```

| Spin | Highest filled level (eV) | Lowest empty level (eV) |
| --- | --- | --- |
| 1 | -2.2064 | 0.8723 |
| 2 | -0.3803 | 1.0534 |

The gap is 0.8723 − (-0.3803) = 1.2526 eV.

#### Matching

HSE06's gap is 1.2526 eV, and the scan's gaps run from 0.4549 to 0.4708 eV. No two neighbouring runs with a gap and HSE06's spin state lie on either side of it, so the gap fixes no U.

Ru's mean moment is 2.1877 μB in HSE06, and 2.1843 and 2.2867 at U = 2 and 4 eV. So U = 2 + 2 × (2.1877 − 2.1843) / (2.2867 − 2.1843) = 2.07 eV. Atom by atom the same working gives 2.06, 2.02, 2.12, and those that match have a standard deviation of 0.04 eV. The moment changes by 0.0512 μB per eV there, so its last printed digit is worth 0.02 eV. In quadrature these give ± 0.04 eV, which is numerical only.

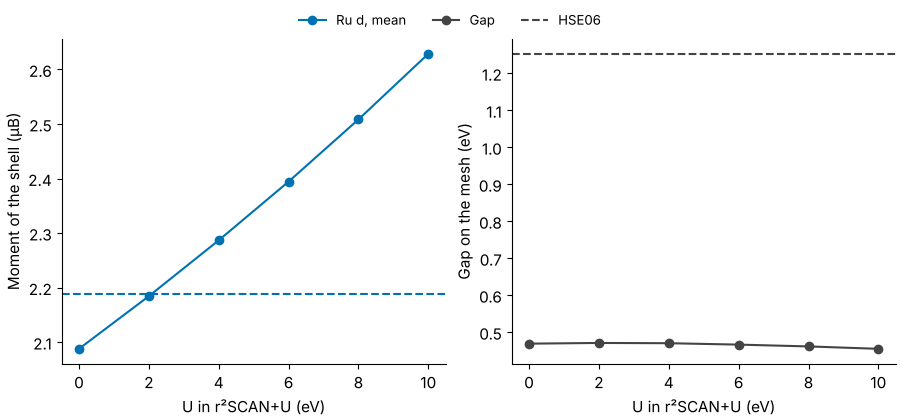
The open shell's moment (left) and the gap (right) in r²SCAN+U against U. The dashed lines are HSE06's values on the same cell and k-mesh.

### Linear response

The exact energy is straight between whole numbers of electrons, and a semilocal functional's is curved. DFT+U assumes that the same should hold for one shell. Linear response measures that curvature. The levels of one atom's shell are lowered by a small amount α, and the shell's electrons N are counted. With the density held the answer is χ₀ = dN/dα, which comes from the orbitals mixing anew, and in a metal also from their refilling. Once the density is self-consistent it is χ, which the electrons' repulsion has made smaller. Then U = 1/χ − 1/χ₀. In VASP the shift is LDAUTYPE = 3, whose LDAUU and LDAUJ lower the two spins' levels. It can't be joined with a U, so the state that answers is plain r²SCAN's. A meta-GGA's potential depends on the kinetic-energy density too, so that is held along with the density. The occupation matrices are held with them, which is why the bare count is read from the table of charges. Only the shifted atom's own answer is inverted, and not the matrix over all sites.

#### Ru (atom 49), in a cell of 56 atoms

The cell is the primitive one, which puts the shifted atom's nearest image 7.82 Å away, and the k-mesh is 2×2×2. The shifted atom is made a species of its own, so these outputs number the ions anew, with it as ion 1. Of the other Ru, ion 55 lies 4.53 Å from it, ion 56 lies 7.07 Å from it.

The main lines of the ground state's input and its cycles, both from its last start if it needed several, the shell's occupation matrix for each spin, and the charges and moments:

```
ENCUT = 500
LASPH = True
LMAXMIX = 6
EDIFF = 1.12e-06
ISMEAR = 0
SIGMA = 0.03
ISPIN = 2
METAGGA = R2SCAN
LDAU = True
LDAUTYPE = 3
LDAUL = 2 -1 -1 -1 -1 2
LDAUU = 0 0 0 0 0 0
LDAUJ = 0 0 0 0 0 0
ISTART = 0
ICHARG = 2
```

```
       N       E                     dE             d eps       ncg     rms          rms(c)
DAV:   1     0.117626949799E+05    0.11763E+05   -0.23009E+05 14850   0.281E+03
DAV:   2     0.242344211532E+04   -0.93393E+04   -0.85360E+04 12090   0.126E+03
DAV:   3    -0.345569067849E+03   -0.27690E+04   -0.25876E+04 12195   0.541E+02
DAV:   4    -0.919332400069E+03   -0.57376E+03   -0.56187E+03 17970   0.299E+02
DAV:   5    -0.956674555359E+03   -0.37342E+02   -0.36989E+02 17850   0.870E+01
DAV:   6    -0.958494640881E+03   -0.18201E+01   -0.18135E+01 18150   0.177E+01    0.788E+01
DAV:   7    -0.701398256243E+03    0.25710E+03   -0.21479E+02 16560   0.534E+01    0.485E+01
DAV:   8    -0.697392086575E+03    0.40062E+01   -0.25775E+01 19140   0.258E+01    0.392E+01
DAV:   9    -0.695994174384E+03    0.13979E+01   -0.19903E+01 19050   0.264E+01    0.272E+01
DAV:  10    -0.696763130544E+03   -0.76896E+00   -0.81798E+00 20040   0.185E+01    0.151E+01
DAV:  11    -0.696627100469E+03    0.13603E+00   -0.31411E+00 18015   0.127E+01    0.779E+00
DAV:  12    -0.696634500933E+03   -0.74005E-02   -0.87898E-01 17805   0.486E+00    0.245E+00
DAV:  13    -0.696612261511E+03    0.22239E-01   -0.14986E-01 17625   0.285E+00    0.173E+00
DAV:  14    -0.696613265143E+03   -0.10036E-02   -0.39243E-02 18870   0.831E-01    0.101E+00
DAV:  15    -0.696612179714E+03    0.10854E-02   -0.49333E-03 16935   0.486E-01    0.586E-01
DAV:  16    -0.696610601699E+03    0.15780E-02   -0.30655E-03 17520   0.418E-01    0.258E-01
DAV:  17    -0.696610002690E+03    0.59901E-03   -0.21088E-03 18570   0.313E-01    0.128E-01
DAV:  18    -0.696609889257E+03    0.11343E-03   -0.10645E-03 16860   0.148E-01    0.112E-01
DAV:  19    -0.696609611313E+03    0.27794E-03   -0.16737E-04 19230   0.143E-01    0.586E-02
DAV:  20    -0.696609384205E+03    0.22711E-03   -0.31388E-04 19230   0.186E-01    0.392E-02
DAV:  21    -0.696609372064E+03    0.12141E-04   -0.32247E-04 18645   0.957E-02    0.381E-02
DAV:  22    -0.696609375822E+03   -0.37582E-05   -0.71404E-05 14505   0.407E-02    0.308E-02
DAV:  23    -0.696609365787E+03    0.10035E-04   -0.17610E-05 16665   0.474E-02    0.182E-02
DAV:  24    -0.696609368116E+03   -0.23288E-05   -0.22924E-05 16575   0.297E-02    0.678E-03
DAV:  25    -0.696609369153E+03   -0.10365E-05   -0.78339E-06 11310   0.171E-02
   1 F= -.69660937E+03 E0= -.69660937E+03  d E =-.470023E-21  mag=     7.9998
```

```
spin component  1
  0.6298 -0.0015  0.1527 -0.0760  0.1875
 -0.0015  0.7932  0.1062  0.1755 -0.0148
  0.1527  0.1062  0.7127 -0.1297 -0.0913
 -0.0760  0.1755 -0.1297  0.5896  0.0769
  0.1875 -0.0148 -0.0913  0.0769  0.7663
spin component  2
  0.2935  0.0009 -0.0381  0.0188 -0.0449
  0.0009  0.2533 -0.0286 -0.0476  0.0027
 -0.0381 -0.0286  0.2739  0.0348  0.0220
  0.0188 -0.0476  0.0348  0.3060 -0.0204
 -0.0449  0.0027  0.0220 -0.0204  0.2582
```

```
 total charge
# of ion       s       p       d       f       tot
    1        2.176   6.329   4.828   0.140  13.473
   55        2.176   6.334   4.830   0.141  13.481
   56        2.174   6.332   4.825   0.141  13.472

 magnetization (x)
# of ion       s       p       d       f       tot
    1        0.008   0.001   2.100   0.001   2.109
   55        0.008   0.001   2.086   0.001   2.096
   56        0.007   0.001   2.077   0.001   2.086
```

The two traces add to 3.4916 + 1.3849 = 4.8765 d electrons. The table of charges is a slightly different projection, and has 4.828. A run with the density held has this input, and a self-consistent one ICHARG = 1 in place of 11:

```
ENCUT = 500
LASPH = True
LMAXMIX = 6
EDIFF = 1.12e-06
ISMEAR = 0
SIGMA = 0.03
ISPIN = 2
METAGGA = R2SCAN
LDAU = True
LDAUTYPE = 3
LDAUL = 2 -1 -1 -1 -1 2
LDAUU = 0.1 0.0 0.0 0.0 0.0 0.0
LDAUJ = 0.1 0.0 0.0 0.0 0.0 0.0
ISTART = 1
ICHARG = 11
```

With the density held, and LDAUU = 0 and LDAUJ = 0, which should give back the ground state:

```
DAV:   5    -0.696609368574E+03   -0.67594E-08   -0.69321E-08  5760   0.169E-03
DAV:   6    -0.696609368579E+03   -0.48094E-08   -0.50129E-08  5760   0.133E-03
   1 F= -.69660937E+03 E0= -.69660937E+03  d E =-.356401E-19  mag=     7.9998

 total charge
# of ion       s       p       d       f       tot
    1        2.176   6.329   4.828   0.140  13.473
   55        2.176   6.334   4.830   0.141  13.481
   56        2.174   6.332   4.825   0.141  13.472

 magnetization (x)
# of ion       s       p       d       f       tot
    1        0.008   0.001   2.100   0.001   2.109
   55        0.008   0.001   2.086   0.001   2.096
   56        0.007   0.001   2.077   0.001   2.086
```

With the density held, and LDAUU = 0.1 and LDAUJ = 0.1:

```
DAV:   5    -0.697098587735E+03   -0.46479E-07   -0.46385E-07  5760   0.314E-03
DAV:   6    -0.697098587764E+03   -0.29577E-07   -0.30000E-07  5760   0.259E-03
   1 F= -.69709859E+03 E0= -.69709859E+03  d E =-.342013E-19  mag=     7.9998

 total charge
# of ion       s       p       d       f       tot
    1        2.176   6.329   4.859   0.140  13.504
   55        2.176   6.334   4.830   0.141  13.481
   56        2.174   6.332   4.825   0.141  13.472

 magnetization (x)
# of ion       s       p       d       f       tot
    1        0.008   0.001   2.088   0.001   2.097
   55        0.008   0.001   2.086   0.001   2.096
   56        0.007   0.001   2.077   0.001   2.086
```

With the density held, and LDAUU = -0.1 and LDAUJ = -0.1:

```
DAV:   5    -0.696123280147E+03   -0.49302E-07   -0.49176E-07  5760   0.321E-03
DAV:   6    -0.696123280179E+03   -0.31374E-07   -0.31760E-07  5760   0.262E-03
   1 F= -.69612328E+03 E0= -.69612328E+03  d E =-.361227E-19  mag=     7.9998

 total charge
# of ion       s       p       d       f       tot
    1        2.176   6.329   4.797   0.140  13.442
   55        2.176   6.334   4.830   0.141  13.481
   56        2.174   6.332   4.825   0.141  13.472

 magnetization (x)
# of ion       s       p       d       f       tot
    1        0.008   0.001   2.111   0.001   2.121
   55        0.008   0.001   2.086   0.001   2.096
   56        0.007   0.001   2.077   0.001   2.086
```

Self-consistent, with LDAUU = 0.1 and LDAUJ = 0.1:

```
DAV:   9    -0.697097565116E+03    0.25813E-06   -0.22869E-07  5850   0.266E-03    0.719E-04
DAV:  10    -0.697097564914E+03    0.20207E-06   -0.11923E-07  5775   0.244E-03
   1 F= -.69709756E+03 E0= -.69709756E+03  d E =-.115347E-18  mag=     8.0000

spin component  1
  0.6305 -0.0015  0.1524 -0.0759  0.1872
 -0.0015  0.7937  0.1060  0.1752 -0.0148
  0.1524  0.1060  0.7133 -0.1295 -0.0912
 -0.0759  0.1752 -0.1295  0.5905  0.0767
  0.1872 -0.0148 -0.0912  0.0767  0.7668
spin component  2
  0.2950  0.0009 -0.0379  0.0187 -0.0446
  0.0009  0.2550 -0.0285 -0.0474  0.0026
 -0.0379 -0.0285  0.2755  0.0347  0.0219
  0.0187 -0.0474  0.0347  0.3075 -0.0203
 -0.0446  0.0026  0.0219 -0.0203  0.2598
```

The traces are 3.4948 + 1.3928 = 4.8876.

Self-consistent, with LDAUU = -0.1 and LDAUJ = -0.1:

```
DAV:   9    -0.696122279646E+03   -0.21965E-06   -0.24255E-07  5940   0.281E-03    0.765E-04
DAV:  10    -0.696122279813E+03   -0.16671E-06   -0.12940E-07  5820   0.267E-03
   1 F= -.69612228E+03 E0= -.69612228E+03  d E =-.262775E-18  mag=     8.0000

spin component  1
  0.6290 -0.0015  0.1530 -0.0762  0.1879
 -0.0015  0.7928  0.1064  0.1759 -0.0148
  0.1530  0.1064  0.7121 -0.1300 -0.0915
 -0.0762  0.1759 -0.1300  0.5888  0.0770
  0.1879 -0.0148 -0.0915  0.0770  0.7658
spin component  2
  0.2919  0.0009 -0.0383  0.0189 -0.0451
  0.0009  0.2516 -0.0287 -0.0478  0.0027
 -0.0383 -0.0287  0.2723  0.0350  0.0221
  0.0189 -0.0478  0.0350  0.3045 -0.0205
 -0.0451  0.0027  0.0221 -0.0205  0.2565
```

The traces are 3.4885 + 1.3768 = 4.8653.

With the density held, and LDAUU = 0.05 and LDAUJ = 0.05:

```
DAV:   5    -0.696853584053E+03   -0.39770E-07   -0.39769E-07  5760   0.319E-03
DAV:   6    -0.696853584079E+03   -0.26186E-07   -0.25875E-07  5760   0.241E-03
   1 F= -.69685358E+03 E0= -.69685358E+03  d E =-.348324E-19  mag=     7.9998

 total charge
# of ion       s       p       d       f       tot
    1        2.176   6.329   4.843   0.140  13.489
   55        2.176   6.334   4.830   0.141  13.481
   56        2.174   6.332   4.825   0.141  13.472

 magnetization (x)
# of ion       s       p       d       f       tot
    1        0.008   0.001   2.094   0.001   2.103
   55        0.008   0.001   2.086   0.001   2.096
   56        0.007   0.001   2.077   0.001   2.086
```

With the density held, and LDAUU = -0.05 and LDAUJ = -0.05:

```
DAV:   5    -0.696365935680E+03   -0.39894E-07   -0.39743E-07  5760   0.318E-03
DAV:   6    -0.696365935706E+03   -0.25801E-07   -0.25810E-07  5760   0.238E-03
   1 F= -.69636594E+03 E0= -.69636594E+03  d E =-.371245E-19  mag=     7.9998

 total charge
# of ion       s       p       d       f       tot
    1        2.176   6.329   4.812   0.140  13.458
   55        2.176   6.334   4.830   0.141  13.481
   56        2.174   6.332   4.825   0.141  13.472

 magnetization (x)
# of ion       s       p       d       f       tot
    1        0.008   0.001   2.106   0.001   2.115
   55        0.008   0.001   2.086   0.001   2.096
   56        0.007   0.001   2.077   0.001   2.086
```

Self-consistent, with LDAUU = 0.05 and LDAUJ = 0.05:

```
DAV:   9    -0.696853328526E+03    0.10354E-06   -0.17115E-07  5760   0.222E-03    0.420E-04
DAV:  10    -0.696853328478E+03    0.48036E-07   -0.91331E-08  5760   0.174E-03
   1 F= -.69685333E+03 E0= -.69685333E+03  d E =-.171264E-18  mag=     8.0000

spin component  1
  0.6302 -0.0015  0.1526 -0.0760  0.1873
 -0.0015  0.7934  0.1061  0.1754 -0.0148
  0.1526  0.1061  0.7130 -0.1296 -0.0913
 -0.0760  0.1754 -0.1296  0.5900  0.0768
  0.1873 -0.0148 -0.0913  0.0768  0.7665
spin component  2
  0.2942  0.0009 -0.0380  0.0188 -0.0447
  0.0009  0.2541 -0.0286 -0.0475  0.0027
 -0.0380 -0.0286  0.2747  0.0348  0.0220
  0.0188 -0.0475  0.0348  0.3068 -0.0204
 -0.0447  0.0027  0.0220 -0.0204  0.2590
```

The traces are 3.4931 + 1.3888 = 4.8819.

Self-consistent, with LDAUU = -0.05 and LDAUJ = -0.05:

```
DAV:   9    -0.696365686174E+03   -0.13569E-06   -0.15746E-07  5775   0.215E-03    0.421E-04
DAV:  10    -0.696365686245E+03   -0.71042E-07   -0.87964E-08  5760   0.176E-03
   1 F= -.69636569E+03 E0= -.69636569E+03  d E =-.259581E-18  mag=     8.0000

spin component  1
  0.6294 -0.0015  0.1529 -0.0761  0.1877
 -0.0015  0.7930  0.1063  0.1757 -0.0148
  0.1529  0.1063  0.7124 -0.1299 -0.0914
 -0.0761  0.1757 -0.1299  0.5892  0.0769
  0.1877 -0.0148 -0.0914  0.0769  0.7660
spin component  2
  0.2927  0.0009 -0.0382  0.0188 -0.0450
  0.0009  0.2524 -0.0287 -0.0477  0.0027
 -0.0382 -0.0287  0.2731  0.0349  0.0221
  0.0188 -0.0477  0.0349  0.3053 -0.0204
 -0.0450  0.0027  0.0221 -0.0204  0.2573
```

The traces are 3.4900 + 1.3808 = 4.8708.

With the density held, and LDAUU = 0.1 and LDAUJ = -0.1:

```
DAV:   5    -0.696821610964E+03   -0.44856E-07   -0.44876E-07  5760   0.312E-03
DAV:   6    -0.696821610993E+03   -0.28929E-07   -0.28932E-07  5760   0.255E-03
   1 F= -.69682161E+03 E0= -.69682161E+03  d E =-.361227E-19  mag=     7.9998

 total charge
# of ion       s       p       d       f       tot
    1        2.176   6.329   4.816   0.140  13.461
   55        2.176   6.334   4.830   0.141  13.481
   56        2.174   6.332   4.825   0.141  13.472

 magnetization (x)
# of ion       s       p       d       f       tot
    1        0.008   0.001   2.131   0.001   2.140
   55        0.008   0.001   2.086   0.001   2.096
   56        0.007   0.001   2.077   0.001   2.086
```

With the density held, and LDAUU = -0.1 and LDAUJ = 0.1:

```
DAV:   5    -0.696400256917E+03   -0.50582E-07   -0.50689E-07  5760   0.323E-03
DAV:   6    -0.696400256950E+03   -0.32778E-07   -0.32824E-07  5760   0.266E-03
   1 F= -.69640026E+03 E0= -.69640026E+03  d E =-.342014E-19  mag=     7.9998

 total charge
# of ion       s       p       d       f       tot
    1        2.176   6.329   4.840   0.140  13.485
   55        2.176   6.334   4.830   0.141  13.481
   56        2.174   6.332   4.825   0.141  13.472

 magnetization (x)
# of ion       s       p       d       f       tot
    1        0.008   0.001   2.069   0.001   2.078
   55        0.008   0.001   2.086   0.001   2.096
   56        0.007   0.001   2.077   0.001   2.086
```

Self-consistent, with LDAUU = 0.1 and LDAUJ = -0.1:

```
DAV:   9    -0.696821970328E+03    0.12791E-07   -0.17926E-07  5760   0.227E-03    0.440E-04
DAV:  10    -0.696821970343E+03   -0.15178E-07   -0.10849E-07  5760   0.192E-03
   1 F= -.69682197E+03 E0= -.69682197E+03  d E =-.280516E-18  mag=     8.0000

spin component  1
  0.6340 -0.0014  0.1508 -0.0751  0.1853
 -0.0014  0.7954  0.1049  0.1734 -0.0146
  0.1508  0.1049  0.7159 -0.1282 -0.0903
 -0.0751  0.1734 -0.1282  0.5942  0.0760
  0.1853 -0.0146 -0.0903  0.0760  0.7688
spin component  2
  0.2892  0.0009 -0.0383  0.0189 -0.0452
  0.0009  0.2489 -0.0288 -0.0478  0.0027
 -0.0383 -0.0288  0.2696  0.0350  0.0221
  0.0189 -0.0478  0.0350  0.3019 -0.0205
 -0.0452  0.0027  0.0221 -0.0205  0.2538
```

The traces are 3.5083 + 1.3634 = 4.8717.

Self-consistent, with LDAUU = -0.1 and LDAUJ = 0.1:

```
DAV:   9    -0.696400588651E+03    0.21675E-07   -0.18978E-07  5760   0.237E-03    0.432E-04
DAV:  10    -0.696400588640E+03    0.11431E-07   -0.11769E-07  5760   0.197E-03
   1 F= -.69640059E+03 E0= -.69640059E+03  d E =-.140941E-18  mag=     8.0000

spin component  1
  0.6256 -0.0015  0.1546 -0.0770  0.1897
 -0.0015  0.7910  0.1075  0.1777 -0.0150
  0.1546  0.1075  0.7096 -0.1313 -0.0924
 -0.0770  0.1777 -0.1313  0.5850  0.0778
  0.1897 -0.0150 -0.0924  0.0778  0.7638
spin component  2
  0.2977  0.0009 -0.0379  0.0187 -0.0445
  0.0009  0.2577 -0.0285 -0.0473  0.0026
 -0.0379 -0.0285  0.2782  0.0346  0.0219
  0.0187 -0.0473  0.0346  0.3101 -0.0203
 -0.0445  0.0026  0.0219 -0.0203  0.2626
```

The traces are 3.4750 + 1.4063 = 4.8813.

For shifts of ±0.1 eV, χ₀ = (4.859 − 4.797) / 0.2 = 0.31000 and χ = (4.8876 − 4.8653) / 0.2 = 0.11150 electrons per eV. So U = 1/χ − 1/χ₀ = 8.97 − 3.23 = 5.74 eV, which the rounding of the printed numbers leaves uncertain by 0.06.

The energy falls by Nα + χα²/2, so the last cycles' energies give the same quantities by another road: χ₀ = (2 × (-696.6093686) − (-697.0985878) − (-696.1232802)) / 0.1² = 0.31308, and χ = (2 × (-696.6093692) − (-697.0975649) − (-696.1222798)) / 0.1² = 0.11064. From these U = 5.84 eV.

For shifts of ±0.05 eV, χ₀ = (4.843 − 4.812) / 0.1 = 0.31000 and χ = (4.8819 − 4.8708) / 0.1 = 0.11100 electrons per eV. So U = 1/χ − 1/χ₀ = 9.01 − 3.23 = 5.78 eV, which the rounding of the printed numbers leaves uncertain by 0.11.

The energy falls by Nα + χα²/2, so the last cycles' energies give the same quantities by another road: χ₀ = (2 × (-696.6093686) − (-696.8535841) − (-696.3659357)) / 0.05² = 0.31305, and χ = (2 × (-696.6093692) − (-696.8533285) − (-696.3656862)) / 0.05² = 0.11057. From these U = 5.85 eV.

For Hund's J the two spins are counted apart. With the density held they are half the sum and half the difference of the charge and the moment.

| Run | Lowering of ↑ (eV) | Of ↓ (eV) | ↑ electrons | ↓ electrons |
| --- | --- | --- | --- | --- |
| bare | 0.1 | 0.1 | 3.4735 | 1.3855 |
| bare | -0.1 | -0.1 | 3.4540 | 1.3430 |
| bare | 0.1 | -0.1 | 3.4735 | 1.3425 |
| bare | -0.1 | 0.1 | 3.4545 | 1.3855 |
| screened | 0.1 | 0.1 | 3.4948 | 1.3928 |
| screened | -0.1 | -0.1 | 3.4885 | 1.3768 |
| screened | 0.1 | -0.1 | 3.5083 | 1.3634 |
| screened | -0.1 | 0.1 | 3.4750 | 1.4063 |

Half the sum of the two kinds of shift's slopes is the answer to ↑ alone, and half their difference that to ↓ alone. With a row for each spin that answers and a column for each that is shifted, χ₀ = [[0.0962, 0.0013], [-0.0012, 0.2138]] and χ = [[0.0990, -0.0675], [-0.0673, 0.1473]]. Then f = χ⁻¹ − χ₀⁻¹ = [[4.28, 6.78], [6.64, 5.18]] eV, and J = (f↑↓ + f↓↑ − f↑↑ − f↓↓) / 4 = 0.99 eV. With no numerical error f↑↓ and f↓↑ would be equal. That formula weighs the two spins equally. Under opposite shifts they really change by a = 0.1665 and b = -0.2145 per eV, and with those weights J = −((f↑↑ − f↓↑)a + (f↑↓ − f↓↓)b) / (2(a − b)) = 0.97 eV. The latter is the one quoted, and moving the printed numbers at random by their rounding moves it by 0.031 eV.

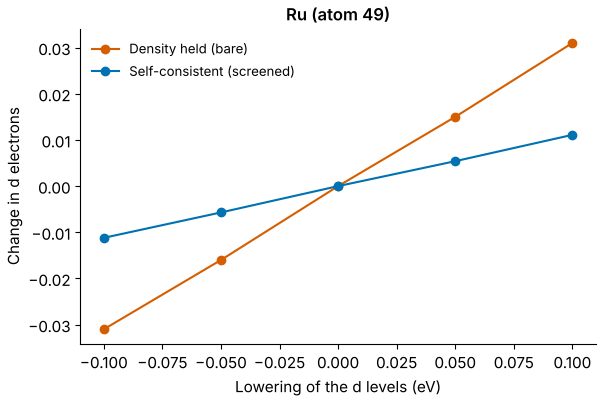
The electrons that one atom's shell gains as its levels are lowered, in the cell of 56 atoms. U is the inverse slope of the screened line less that of the bare one.

#### Results of the linear response

Ru (atom 49) has U = 5.74 eV in the cell of 56 atoms, from the counts. Its errors are 0.06 eV from the printed digits, 0.10 eV from the difference between counts and energies, 0.01 eV from halving the shift (by the energies), or 0.12 eV in quadrature. Its J is 0.97 ± 0.04 eV, with 0.03 from the printed digits, 0.02 from the weighting of the spins.

### The U that is adopted

All of this crystal's polymorphs share one U for each element, so that their results can be compared. It was fixed on polymorph F1, and is rounded to 0.1 eV. Ru takes the U that matches HSE06's moment, since a d shell's sharing of electrons with its neighbours sets bond lengths and magnetic couplings.

| Element | U (eV) | Fixed by |
| --- | --- | --- |
| Ru | 2.1 | HSE06's moment |

```
```

### Limits

The open shells' moments start parallel. That need not be the lowest spin order, so gaps in another order or on another k-mesh will differ. There is no spin–orbit coupling, and the atoms are held where r²SCAN+rVV10 put them. The runs leave out rVV10. A U belongs to the projectors on which it acts, here those of VASP's Ru_sv_GW, and doesn't carry over to another code or another PAW file. Only the atoms named were shifted. Any other kind of site may answer differently, which the errors leave out. A matched U is a fit to HSE06, and the linear response's is a curvature of r²SCAN's energy, so the two need not agree, and neither's error covers their difference. The response is from one cell only, whose size is untested, for Ru (atom 49).

## Charges and bonding of Hg2Ge3Ru3Pb4F44 in polymorph F1

Values are for ordering F2-1 (P1) alone. It stands for 100% of this polymorph's weight at 300 K, which includes any orderings that have no DFT of their own.

Bader's analysis divides space at the surfaces across which the electron density has no gradient, so that each nucleus has a basin. The basins were found in the density of all electrons, rebuilt from the projector-augmented waves, with the weights of Yu and Trinkle in critic2. The smooth valence density was then added up in them, since a grid can't resolve the cusps at the nuclei.

The cell has 56 atoms, and these vectors in Å, which fix the axes x, y and z and all fractional coordinates: a₁ = (7.8254, 0.0211, -0.0014); a₂ = (1.3333, 7.6907, -0.0202); a₃ = (2.6085, 2.2280, 12.8109). The density is that of r²SCAN+rVV10 in VASP at 600 eV, on a 3×3×2 mesh of k-points, and is tabulated on a grid of 120×120×192 points. A Hubbard U − J of 2.1 eV on the d shell of Ru is added, as calculated in VASP for this composition, chosen within the range tried to match HSE06's moment, and the structure is kept as it was relaxed, without a U and with the relaxation's own spins. The spins are parallel, as in the relaxation, which need not be the lowest order.

```
       N       E                     dE             d eps       ncg     rms          rms(c)
DAV:   1     0.152780814232E+05    0.15278E+05   -0.21613E+05 16968   0.356E+03
DAV:   2     0.399374563462E+04   -0.11284E+05   -0.10641E+05 12760   0.149E+03
DAV:   3     0.213928644639E+02   -0.39724E+04   -0.36420E+04 17088   0.689E+02
DAV:   4    -0.845828309737E+03   -0.86722E+03   -0.83497E+03 21528   0.343E+02
DAV:   5    -0.927405558990E+03   -0.81577E+02   -0.79874E+02 24240   0.134E+02
DAV:   6    -0.931337547856E+03   -0.39320E+01   -0.38970E+01 24264   0.317E+01    0.814E+01
DAV:   7    -0.676056752500E+03    0.25528E+03   -0.26749E+02 21392   0.585E+01    0.509E+01
DAV:   8    -0.674146778853E+03    0.19100E+01   -0.26676E+01 23704   0.306E+01    0.400E+01
DAV:   9    -0.673472652997E+03    0.67413E+00   -0.18711E+01 23688   0.394E+01    0.216E+01
DAV:  10    -0.674308058258E+03   -0.83541E+00   -0.63247E+00 23016   0.136E+01    0.135E+01
DAV:  11    -0.674260705659E+03    0.47353E-01   -0.16783E+00 19384   0.106E+01    0.456E+00
DAV:  12    -0.674247639413E+03    0.13066E-01   -0.72792E-01 23048   0.544E+00    0.228E+00
DAV:  13    -0.674251089232E+03   -0.34498E-02   -0.12337E-01 23816   0.163E+00    0.133E+00
DAV:  14    -0.674249081213E+03    0.20080E-02   -0.94516E-03 17080   0.791E-01    0.765E-01
DAV:  15    -0.674249027222E+03    0.53990E-04   -0.10698E-02 23472   0.717E-01    0.356E-01
DAV:  16    -0.674249595357E+03   -0.56813E-03   -0.34096E-03 23816   0.392E-01    0.272E-01
DAV:  17    -0.674249662299E+03   -0.66942E-04   -0.65630E-04 23640   0.157E-01    0.211E-01
DAV:  18    -0.674249660137E+03    0.21621E-05   -0.54096E-05 11848   0.139E-01
   1 F= -.67424966E+03 E0= -.67424966E+03  d E =-.891923E-22  mag=     8.0026
```

This is critic2's table, with the atoms in order of atomic number. Volumes are in bohr³, each of 0.14818 Å³. The last column has the valence electrons in each basin, and the columns cp, ncp and mult, which label the sites, aren't used. Nor are Pop and Lap, the sums of the whole density and its Laplacian, which the cusps spoil.

```
* Integrated atomic properties
# Integrable properties 1 to 4
# Id   cp   ncp   Name  Z   mult     Volume            Pop             Lap          electrons
  1    1    1      F    9   --   9.45888346E+01  9.67788467E+00  6.18230612E-01  7.73088420E+00
  2    2    2      F    9   --   9.13642424E+01  9.51540568E+00  1.00947527E+00  7.56745712E+00
  3    3    3      F    9   --   9.51403315E+01  9.46435309E+00  1.75980590E+00  7.52480254E+00
  4    4    4      F    9   --   9.54982347E+01  9.50489761E+00 -2.32201212E+00  7.55765822E+00
  5    5    5      F    9   --   9.87234533E+01  9.64076644E+00  1.68322462E-01  7.70921885E+00
  6    6    6      F    9   --   9.95749253E+01  9.64784421E+00 -4.25278083E-01  7.55069464E+00
  7    7    7      F    9   --   9.89660216E+01  9.53315901E+00 -6.35580052E-02  7.57281722E+00
  8    8    8      F    9   --   8.92538431E+01  9.55995663E+00 -7.79434545E-01  7.58372845E+00
  9    9    9      F    9   --   1.05924629E+02  9.53892313E+00  2.16962662E-01  7.56616999E+00
  10   10   10     F    9   --   8.24729050E+01  9.66900009E+00 -2.86517912E-02  7.57666874E+00
  11   11   11     F    9   --   9.36308806E+01  9.66423830E+00 -1.54148439E+00  7.71257421E+00
  12   12   12     F    9   --   8.29947947E+01  9.95327900E+00  3.13990050E-02  7.71760173E+00
  13   13   13     F    9   --   9.65943669E+01  9.41859947E+00 -8.13944873E-01  7.48052028E+00
  14   14   14     F    9   --   8.83064042E+01  9.60545852E+00 -1.31028693E+00  7.60750017E+00
  15   15   15     F    9   --   8.99300180E+01  9.66015164E+00  4.35250290E-01  7.70379679E+00
  16   16   16     F    9   --   9.10903423E+01  9.58310111E+00 -3.33028178E-01  7.58190885E+00
  17   17   17     F    9   --   8.40897861E+01  9.54662254E+00  4.76050743E-01  7.60226555E+00
  18   18   18     F    9   --   9.45239341E+01  9.66241754E+00  8.93122341E-01  7.62536220E+00
  19   19   19     F    9   --   8.99603991E+01  1.00746948E+01 -1.03485467E+01  7.71463404E+00
  20   20   20     F    9   --   8.92264623E+01  9.61283407E+00 -2.89336592E+00  7.64891284E+00
  21   21   21     F    9   --   9.74213168E+01  9.66851806E+00  1.47275968E+00  7.59724282E+00
  22   22   22     F    9   --   1.06781297E+02  9.61658105E+00 -2.23367854E+00  7.63353265E+00
  23   23   23     F    9   --   1.00502090E+02  9.63232241E+00 -1.29214528E-01  7.66975937E+00
  24   24   24     F    9   --   1.14038754E+02  9.56615756E+00 -4.54460710E-01  7.59520122E+00
  25   25   25     F    9   --   9.30234423E+01  9.70403736E+00 -2.98371652E-01  7.70850262E+00
  26   26   26     F    9   --   1.01758198E+02  9.68585669E+00  2.01619366E-01  7.71900842E+00
  27   27   27     F    9   --   1.06963031E+02  9.83361797E+00  2.98507320E-01  7.69434559E+00
  28   28   28     F    9   --   1.08126272E+02  9.59527850E+00  3.65873857E+00  7.61591692E+00
  29   29   29     F    9   --   8.44894157E+01  9.63623801E+00 -1.66367650E-01  7.69180862E+00
  30   30   30     F    9   --   1.09488706E+02  9.63332756E+00 -1.96826731E-01  7.67074963E+00
  31   31   31     F    9   --   1.08557141E+02  9.51151648E+00  4.19185647E-01  7.50242216E+00
  32   32   32     F    9   --   8.44426733E+01  9.59136096E+00  1.91991488E-01  7.63507010E+00
  33   33   33     F    9   --   8.53549678E+01  9.74413271E+00 -5.71833196E-02  7.73014852E+00
  34   34   34     F    9   --   8.94457690E+01  9.78402625E+00  1.00996884E+00  7.74067207E+00
  35   35   35     F    9   --   9.05409836E+01  9.52253645E+00  4.86219402E-01  7.57741106E+00
  36   36   36     F    9   --   9.43520856E+01  9.92665024E+00 -5.93073490E-01  7.71000543E+00
  37   37   37     F    9   --   9.75996117E+01  9.71914734E+00  9.24935362E-02  7.68483698E+00
  38   38   38     F    9   --   1.04249831E+02  9.69037202E+00 -2.61532010E-01  7.67859228E+00
  39   39   39     F    9   --   9.72703433E+01  9.65476127E+00 -1.33275109E-01  7.69442933E+00
  40   40   40     F    9   --   1.05340048E+02  9.52989192E+00  6.15206770E-01  7.51660504E+00
  41   41   41     F    9   --   1.02908057E+02  9.47834742E+00 -2.24960211E-01  7.51289954E+00
  42   42   42     F    9   --   9.07337811E+01  9.96521077E+00  4.98421250E-01  7.71511874E+00
  43   43   43     F    9   --   9.52235608E+01  9.53597572E+00 -1.36105529E-01  7.58653601E+00
  44   44   44     F    9   --   1.05975107E+02  9.69965686E+00 -6.44191323E-02  7.57483539E+00
  45   45   45     Ge   32  --   3.73489130E+01  2.78794269E+01  7.84340025E-02  1.11985947E+01
  46   46   46     Ge   32  --   3.78335936E+01  2.77276916E+01 -2.67494495E-01  1.12058323E+01
  47   47   47     Ge   32  --   4.46874640E+01  2.77222159E+01 -9.79054819E-02  1.12500918E+01
  48   48   48     Ru   44  --   6.29922742E+01  3.97691717E+01 -1.79685261E+00  1.34405146E+01
  49   49   49     Ru   44  --   6.29289294E+01  3.99498844E+01 -3.08525470E-01  1.34368429E+01
  50   50   50     Ru   44  --   6.30115339E+01  4.01696958E+01  6.04090859E-02  1.34327613E+01
  51   51   51     Hg   80  --   1.18281933E+02  8.85896261E+01  1.21487488E+01  1.85408820E+01
  52   52   52     Hg   80  --   1.12561185E+02  8.28339064E+01  9.97961598E-01  1.85210449E+01
  53   53   53     Pb   82  --   1.12164047E+02  7.40692817E+01  1.41098959E-02  1.39162476E+01
  54   54   54     Pb   82  --   8.59452140E+01  7.46916572E+01 -3.63044062E-01  1.34819248E+01
  55   55   55     Pb   82  --   1.49395642E+02  7.40273647E+01  3.36464091E-01  1.42704691E+01
  56   56   56     Pb   82  --   8.94403698E+01  7.32154552E+01  4.53023557E-01  1.35139670E+01
------------------------------------------------------------------------------------------------
  Sum                            5.20303239E+03  1.09510449E+03 -2.09821049E-11  5.02000000E+02
```

critic2 took 16.3 s, reading the grids included, with 16 threads (AMD EPYC).

The basins hold 502.000 of the cell's 502 valence electrons, and fill 771.01 of its 771.01 Å³. An atom's charge is the valence count that the calculation gives it, less the electrons N in its basin. Its radius is that of a sphere of the basin's volume.

The moments are sums of VASP's spin density in soft-edged spheres round the atoms, as large as can be without overlapping (radii F 0.77 Å, Ru 0.82 Å, Pb 0.89 Å). They miss the spin between the spheres, so they can lie below VASP's projected moments.

| Site | Atoms | Fractional position | Valence | N | Charge (e) | Volume (Å³) | Radius (Å) | Moment in a sphere (μB) |
| --- | --- | --- | --- | --- | --- | --- | --- | --- |
| Hg1 | 1 | 0.023 0.459 0.744 | 20 | 18.541 | +1.459 | 17.53 | 1.61 | 0.00 |
| Hg2 | 1 | 0.548 0.924 0.756 | 20 | 18.521 | +1.479 | 16.68 | 1.59 | -0.01 |
| Ge1 | 1 | 0.022 0.943 0.800 | 14 | 11.199 | +2.801 | 5.53 | 1.10 | 0.00 |
| Ge2 | 1 | 0.422 0.037 0.253 | 14 | 11.206 | +2.794 | 5.61 | 1.10 | 0.00 |
| Ge3 | 1 | 0.379 0.571 0.357 | 14 | 11.250 | +2.750 | 6.62 | 1.16 | 0.00 |
| Ru1 | 1 | 0.570 0.448 0.685 | 16 | 13.441 | +2.559 | 9.33 | 1.31 | +1.60 |
| Ru2 | 1 | 0.875 0.869 0.481 | 16 | 13.437 | +2.563 | 9.33 | 1.31 | +1.61 |
| Ru3 | 1 | 0.604 0.590 0.020 | 16 | 13.433 | +2.567 | 9.34 | 1.31 | +1.59 |
| Pb1 | 1 | 0.291 0.246 0.981 | 16 | 13.916 | +2.084 | 16.62 | 1.58 | -0.10 |
| Pb2 | 1 | 0.233 0.146 0.519 | 16 | 13.482 | +2.518 | 12.74 | 1.45 | 0.00 |
| Pb3 | 1 | 0.939 0.354 0.259 | 16 | 14.271 | +1.729 | 22.14 | 1.74 | 0.00 |
| Pb4 | 1 | 0.878 0.944 0.091 | 16 | 13.514 | +2.486 | 13.25 | 1.47 | 0.00 |
| F1 | 1 | 0.057 0.147 0.831 | 7 | 7.731 | -0.731 | 14.02 | 1.50 | 0.00 |
| F2 | 1 | 0.505 0.233 0.680 | 7 | 7.567 | -0.567 | 13.54 | 1.48 | +0.09 |
| F3 | 1 | 0.344 0.563 0.680 | 7 | 7.525 | -0.525 | 14.10 | 1.50 | +0.13 |
| F4 | 1 | 0.948 0.653 0.560 | 7 | 7.558 | -0.558 | 14.15 | 1.50 | +0.11 |
| F5 | 1 | 0.997 0.838 0.936 | 7 | 7.709 | -0.709 | 14.63 | 1.52 | 0.00 |
| F6 | 1 | 0.465 0.710 0.922 | 7 | 7.551 | -0.551 | 14.76 | 1.52 | +0.10 |
| F7 | 1 | 0.779 0.539 0.907 | 7 | 7.573 | -0.573 | 14.67 | 1.52 | +0.12 |
| F8 | 1 | 0.771 0.961 0.604 | 7 | 7.584 | -0.584 | 13.23 | 1.47 | +0.09 |
| F9 | 1 | 0.756 0.142 0.003 | 7 | 7.566 | -0.566 | 15.70 | 1.55 | 0.00 |
| F10 | 1 | 0.508 0.384 0.027 | 7 | 7.577 | -0.577 | 12.22 | 1.43 | +0.06 |
| F11 | 1 | 0.252 0.863 0.785 | 7 | 7.713 | -0.713 | 13.87 | 1.49 | 0.00 |
| F12 | 1 | 0.049 0.050 0.661 | 7 | 7.718 | -0.718 | 12.30 | 1.43 | 0.00 |
| F13 | 1 | 0.671 0.798 0.471 | 7 | 7.481 | -0.481 | 14.31 | 1.51 | +0.15 |
| F14 | 1 | 0.687 0.801 0.027 | 7 | 7.607 | -0.607 | 13.09 | 1.46 | +0.07 |
| F15 | 1 | 0.790 0.012 0.811 | 7 | 7.704 | -0.704 | 13.33 | 1.47 | 0.00 |
| F16 | 1 | 0.806 0.345 0.693 | 7 | 7.582 | -0.582 | 13.50 | 1.48 | +0.07 |
| F17 | 1 | 0.643 0.663 0.695 | 7 | 7.602 | -0.602 | 12.46 | 1.44 | +0.06 |
| F18 | 1 | 0.440 0.059 0.887 | 7 | 7.625 | -0.625 | 14.01 | 1.50 | -0.11 |
| F19 | 1 | 0.983 0.750 0.755 | 7 | 7.715 | -0.715 | 13.33 | 1.47 | 0.00 |
| F20 | 1 | 0.194 0.341 0.612 | 7 | 7.649 | -0.649 | 13.22 | 1.47 | 0.00 |
| F21 | 1 | 0.418 0.990 0.593 | 7 | 7.597 | -0.597 | 14.44 | 1.51 | 0.00 |
| F22 | 1 | 0.145 0.448 0.881 | 7 | 7.633 | -0.633 | 15.82 | 1.56 | -0.10 |
| F23 | 1 | 0.315 0.648 0.472 | 7 | 7.670 | -0.670 | 14.89 | 1.53 | 0.00 |
| F24 | 1 | 0.958 0.703 0.163 | 7 | 7.595 | -0.595 | 16.90 | 1.59 | 0.00 |
| F25 | 1 | 0.641 0.913 0.230 | 7 | 7.708 | -0.708 | 13.78 | 1.49 | 0.00 |
| F26 | 1 | 0.500 0.239 0.231 | 7 | 7.719 | -0.719 | 15.08 | 1.53 | 0.00 |
| F27 | 1 | 0.599 0.551 0.307 | 7 | 7.694 | -0.694 | 15.85 | 1.56 | 0.00 |
| F28 | 1 | 0.042 0.296 0.447 | 7 | 7.616 | -0.616 | 16.02 | 1.56 | 0.00 |
| F29 | 1 | 0.419 0.013 0.394 | 7 | 7.692 | -0.692 | 12.52 | 1.44 | 0.00 |
| F30 | 1 | 0.136 0.375 0.107 | 7 | 7.671 | -0.671 | 16.22 | 1.57 | -0.12 |
| F31 | 1 | 0.632 0.481 0.543 | 7 | 7.502 | -0.502 | 16.09 | 1.57 | +0.16 |
| F32 | 1 | 0.100 0.939 0.487 | 7 | 7.635 | -0.635 | 12.51 | 1.44 | +0.05 |
| F33 | 1 | 0.346 0.808 0.286 | 7 | 7.730 | -0.730 | 12.65 | 1.45 | 0.00 |
| F34 | 1 | 0.194 0.123 0.281 | 7 | 7.741 | -0.741 | 13.25 | 1.47 | 0.00 |
| F35 | 1 | 0.519 0.402 0.831 | 7 | 7.577 | -0.577 | 13.42 | 1.47 | +0.10 |
| F36 | 1 | 0.409 0.341 0.427 | 7 | 7.710 | -0.710 | 13.98 | 1.49 | 0.00 |
| F37 | 1 | 0.224 0.523 0.296 | 7 | 7.685 | -0.685 | 14.46 | 1.51 | 0.00 |
| F38 | 1 | 0.130 0.025 0.036 | 7 | 7.679 | -0.679 | 15.45 | 1.55 | -0.04 |
| F39 | 1 | 0.894 0.110 0.195 | 7 | 7.694 | -0.694 | 14.41 | 1.51 | 0.00 |
| F40 | 1 | 0.983 0.788 0.360 | 7 | 7.517 | -0.517 | 15.61 | 1.55 | +0.14 |
| F41 | 1 | 0.426 0.644 0.127 | 7 | 7.513 | -0.513 | 15.25 | 1.54 | +0.14 |
| F42 | 1 | 0.409 0.041 0.120 | 7 | 7.715 | -0.715 | 13.45 | 1.48 | -0.03 |
| F43 | 1 | 0.754 0.466 0.112 | 7 | 7.587 | -0.587 | 14.11 | 1.50 | +0.10 |
| F44 | 1 | 0.809 0.093 0.407 | 7 | 7.575 | -0.575 | 15.70 | 1.55 | +0.11 |

For an error bar the charges were found again in r²SCAN+U with lighter settings: 500 eV, a 2×2×1 mesh, a grid of 96×96×160 points and no rVV10.

```
* Integrated atomic properties
# Integrable properties 1 to 4
# Id   cp   ncp   Name  Z   mult     Volume            Pop             Lap          electrons
  1    1    1      F    9   --   9.45627377E+01  9.72923570E+00 -4.76013523E-01  7.73061310E+00
  2    2    2      F    9   --   9.12056470E+01  9.46319729E+00 -1.21354163E+00  7.56572392E+00
  3    3    3      F    9   --   9.49472976E+01  1.00434591E+01  2.38987701E+00  7.52216562E+00
  4    4    4      F    9   --   9.54324136E+01  9.49175815E+00  2.37163561E+00  7.55551960E+00
  5    5    5      F    9   --   9.88583332E+01  9.61270120E+00 -4.49835658E-01  7.71059667E+00
  6    6    6      F    9   --   9.95973668E+01  9.45202878E+00 -6.08297401E-01  7.55019227E+00
  7    7    7      F    9   --   9.90540650E+01  9.61897544E+00 -1.36311187E-01  7.57222180E+00
  8    8    8      F    9   --   8.93520892E+01  9.63318797E+00  3.92187332E-02  7.58371486E+00
  9    9    9      F    9   --   1.05863899E+02  9.41295617E+00 -4.97868284E-01  7.56522368E+00
  10   10   10     F    9   --   8.23460767E+01  9.54429169E+00 -2.87911135E-01  7.57552319E+00
  11   11   11     F    9   --   9.34516981E+01  9.67667518E+00 -2.13083271E-01  7.71204248E+00
  12   12   12     F    9   --   8.31265995E+01  9.68371801E+00  6.15883191E-01  7.71954006E+00
  13   13   13     F    9   --   9.65463778E+01  9.33749355E+00  4.10713036E-01  7.47765158E+00
  14   14   14     F    9   --   8.81440418E+01  9.83066975E+00 -9.81935922E-01  7.60642223E+00
  15   15   15     F    9   --   8.99016398E+01  9.76589567E+00  3.42442298E-01  7.70377794E+00
  16   16   16     F    9   --   9.08693613E+01  9.59975974E+00 -1.28456794E-01  7.58097208E+00
  17   17   17     F    9   --   8.39702223E+01  9.56327456E+00 -1.81035053E+00  7.60174369E+00
  18   18   18     F    9   --   9.45121839E+01  9.66851016E+00 -1.61154554E-01  7.62702074E+00
  19   19   19     F    9   --   8.98716773E+01  9.76639420E+00 -6.93474111E+00  7.71513419E+00
  20   20   20     F    9   --   8.92006939E+01  9.60288330E+00 -1.53705608E+00  7.65013864E+00
  21   21   21     F    9   --   9.74206929E+01  1.00461885E+01  5.32660090E-01  7.59748436E+00
  22   22   22     F    9   --   1.06820445E+02  1.01253278E+01  1.74269043E+00  7.63531432E+00
  23   23   23     F    9   --   1.00562562E+02  9.59044091E+00 -1.14603677E+00  7.66829371E+00
  24   24   24     F    9   --   1.13923641E+02  9.60555455E+00 -2.94766602E-01  7.59459861E+00
  25   25   25     F    9   --   9.29646463E+01  9.60327833E+00  4.36383741E-01  7.70794723E+00
  26   26   26     F    9   --   1.01691635E+02  1.03680220E+01 -1.28852807E+00  7.71715315E+00
  27   27   27     F    9   --   1.06902306E+02  9.69670850E+00 -1.21162613E-01  7.69282284E+00
  28   28   28     F    9   --   1.08185840E+02  9.51927143E+00 -2.46478915E+00  7.61580403E+00
  29   29   29     F    9   --   8.45915041E+01  9.73959890E+00 -3.74292796E-01  7.69324512E+00
  30   30   30     F    9   --   1.09506792E+02  1.02656098E+01 -3.46262050E-02  7.67174071E+00
  31   31   31     F    9   --   1.08660756E+02  9.49458090E+00  6.59428726E-01  7.50218476E+00
  32   32   32     F    9   --   8.43233940E+01  9.66873018E+00 -2.11601951E+00  7.63459535E+00
  33   33   33     F    9   --   8.52082115E+01  9.66053194E+00 -2.30931918E-03  7.73024696E+00
  34   34   34     F    9   --   8.93464369E+01  9.70082087E+00 -4.45184243E-01  7.73929916E+00
  35   35   35     F    9   --   9.06420017E+01  9.55787178E+00  5.07356974E-01  7.57705286E+00
  36   36   36     F    9   --   9.43398444E+01  9.65934233E+00 -4.05403401E-01  7.71029996E+00
  37   37   37     F    9   --   9.74348241E+01  9.57182524E+00  7.11861860E-02  7.68309767E+00
  38   38   38     F    9   --   1.04142266E+02  9.56868865E+00  5.98145160E-01  7.67837423E+00
  39   39   39     F    9   --   9.72541304E+01  9.62998104E+00 -1.35709117E+00  7.69540105E+00
  40   40   40     F    9   --   1.05409783E+02  9.38546809E+00 -8.17738246E-01  7.51516688E+00
  41   41   41     F    9   --   1.02999197E+02  9.65679146E+00  5.67666343E-01  7.51211596E+00
  42   42   42     F    9   --   9.08403882E+01  9.81670439E+00  5.56592326E-01  7.71557640E+00
  43   43   43     F    9   --   9.51839044E+01  9.61596436E+00  8.61660933E-01  7.58595954E+00
  44   44   44     F    9   --   1.05953999E+02  9.70755562E+00 -2.77463511E-02  7.57301803E+00
  45   45   45     Ge   32  --   3.73536307E+01  2.80217810E+01  1.26477685E+00  1.11993220E+01
  46   46   46     Ge   32  --   3.78537798E+01  2.75725855E+01 -1.16087079E+00  1.12075155E+01
  47   47   47     Ge   32  --   4.48090502E+01  2.85413621E+01  2.85367867E-02  1.12536493E+01
  48   48   48     Ru   44  --   6.30632358E+01  3.98027551E+01  3.02134815E+00  1.34480633E+01
  49   49   49     Ru   44  --   6.29993047E+01  4.02657945E+01  1.46165924E+00  1.34441602E+01
  50   50   50     Ru   44  --   6.31398875E+01  4.01746714E+01  9.69748373E-01  1.34407107E+01
  51   51   51     Hg   80  --   1.18396723E+02  8.60304661E+01  3.41510005E+00  1.85379088E+01
  52   52   52     Hg   80  --   1.12638856E+02  7.19697041E+01 -2.28979185E-01  1.85168596E+01
  53   53   53     Pb   82  --   1.12390528E+02  7.79887298E+01  7.16827081E-02  1.39153226E+01
  54   54   54     Pb   82  --   8.60568588E+01  8.15890193E+01  3.01891249E+00  1.34796490E+01
  55   55   55     Pb   82  --   1.49572296E+02  7.68050504E+01  1.36140750E+00  1.42703228E+01
  56   56   56     Pb   82  --   8.96346160E+01  7.25257962E+01  4.05388564E-01  1.35137900E+01
------------------------------------------------------------------------------------------------
  Sum                            5.20303239E+03  1.09703964E+03 -1.37112544E-12  5.02000005E+02
```

critic2 took 6.7 s, reading the grids included, with 16 threads (AMD EPYC).

Then they were found with those settings in the hybrid HSE06, with no U.

```
       N       E                     dE             d eps       ncg     rms          rms(c)
DAV:   1    -0.320679580368E+03   -0.32068E+03   -0.13057E+01  7584   0.366E+01    0.459E+00
DAV:   2    -0.320742293704E+03   -0.62713E-01   -0.14127E+00  7792   0.619E+00    0.267E+00
DAV:   3    -0.320675198931E+03    0.67095E-01   -0.15745E-01  7896   0.292E+00    0.183E+00
DAV:   4    -0.320647791878E+03    0.27407E-01   -0.42781E-02  5344   0.166E+00    0.130E+00
DAV:   5    -0.320637041288E+03    0.10751E-01   -0.18369E-02  4472   0.102E+00    0.931E-01
DAV:   6    -0.320632977424E+03    0.40639E-02   -0.85415E-03  3848   0.624E-01    0.686E-01
DAV:   7    -0.320631359730E+03    0.16177E-02   -0.34944E-03  3096   0.386E-01    0.508E-01
DAV:   8    -0.320630630679E+03    0.72905E-03   -0.14662E-03  2536   0.264E-01    0.379E-01
DAV:   9    -0.320630322800E+03    0.30788E-03   -0.10486E-03  2400   0.210E-01    0.282E-01
DAV:  10    -0.320630183670E+03    0.13913E-03   -0.62856E-04  2304   0.173E-01    0.212E-01
DAV:  11    -0.320630134723E+03    0.48947E-04   -0.53283E-04  2304   0.142E-01    0.159E-01
DAV:  12    -0.320630122409E+03    0.12315E-04   -0.37581E-04  2304   0.131E-01    0.122E-01
DAV:  13    -0.320630122800E+03   -0.39165E-06   -0.27961E-04  2304   0.112E-01    0.933E-02
DAV:  14    -0.320630129523E+03   -0.67227E-05   -0.20906E-04  2304   0.966E-02
   1 F= -.32063013E+03 E0= -.32063013E+03  d E =-.254733-135  mag=     8.0000
```

```
* Integrated atomic properties
# Integrable properties 1 to 4
# Id   cp   ncp   Name  Z   mult     Volume            Pop             Lap          electrons
  1    1    1      F    9   --   9.49678429E+01  9.73979663E+00 -7.32077903E-01  7.74040765E+00
  2    2    2      F    9   --   9.13762489E+01  9.47113627E+00 -1.12102363E+00  7.57338583E+00
  3    3    3      F    9   --   9.51083429E+01  1.00490909E+01  2.38834308E+00  7.52781460E+00
  4    4    4      F    9   --   9.56171768E+01  9.50000387E+00  2.32118701E+00  7.56470859E+00
  5    5    5      F    9   --   9.92102092E+01  9.62279438E+00 -4.68866463E-01  7.71994296E+00
  6    6    6      F    9   --   9.98525149E+01  9.46102031E+00 -6.06812413E-01  7.55766464E+00
  7    7    7      F    9   --   9.92894358E+01  9.62694880E+00 -1.91492711E-01  7.57874490E+00
  8    8    8      F    9   --   8.95397729E+01  9.64394406E+00  7.65761016E-02  7.59512483E+00
  9    9    9      F    9   --   1.06460888E+02  9.42371891E+00 -3.04967436E-01  7.57531931E+00
  10   10   10     F    9   --   8.24232979E+01  9.55340779E+00 -2.65664406E-01  7.58348536E+00
  11   11   11     F    9   --   9.36042816E+01  9.68642864E+00 -1.68072866E-01  7.72105267E+00
  12   12   12     F    9   --   8.33103414E+01  9.69220260E+00  5.04163691E-01  7.72746485E+00
  13   13   13     F    9   --   9.65294133E+01  9.34043273E+00  5.36315837E-01  7.48171182E+00
  14   14   14     F    9   --   8.82985001E+01  9.83982659E+00 -9.25436256E-01  7.61426751E+00
  15   15   15     F    9   --   9.01500637E+01  9.77734931E+00  3.42915038E-01  7.71459605E+00
  16   16   16     F    9   --   9.10686235E+01  9.61041436E+00 -2.37995458E-01  7.59128931E+00
  17   17   17     F    9   --   8.41949368E+01  9.57387184E+00 -1.77953872E+00  7.61197109E+00
  18   18   18     F    9   --   9.50973811E+01  9.68818483E+00 -1.24208457E-01  7.64647791E+00
  19   19   19     F    9   --   9.01064434E+01  9.77732861E+00 -7.05432089E+00  7.72537629E+00
  20   20   20     F    9   --   8.96342369E+01  9.61885522E+00 -2.00628292E+00  7.66556660E+00
  21   21   21     F    9   --   9.79038914E+01  1.00586679E+01  5.60218750E-01  7.60980859E+00
  22   22   22     F    9   --   1.07681710E+02  1.01468006E+01  1.73802290E+00  7.65660535E+00
  23   23   23     F    9   --   1.00818604E+02  9.59763247E+00 -1.08783323E+00  7.67679099E+00
  24   24   24     F    9   --   1.14408266E+02  9.61653645E+00 -1.64317027E-01  7.60533841E+00
  25   25   25     F    9   --   9.33158935E+01  9.61304730E+00  4.89029488E-01  7.71832263E+00
  26   26   26     F    9   --   1.01953791E+02  1.03739966E+01 -1.28954822E+00  7.72468529E+00
  27   27   27     F    9   --   1.07319914E+02  9.70502119E+00  8.18360204E-02  7.70189041E+00
  28   28   28     F    9   --   1.08865440E+02  9.53125103E+00 -2.55157578E+00  7.62776605E+00
  29   29   29     F    9   --   8.48413994E+01  9.74971526E+00  5.63975352E-01  7.70399888E+00
  30   30   30     F    9   --   1.10289183E+02  1.02816479E+01 -7.31901503E-02  7.68814769E+00
  31   31   31     F    9   --   1.08750624E+02  9.49781976E+00  6.55518987E-01  7.50566453E+00
  32   32   32     F    9   --   8.45341168E+01  9.67888458E+00 -2.01787722E+00  7.64530544E+00
  33   33   33     F    9   --   8.53514418E+01  9.66737767E+00 -1.40085107E-02  7.73791575E+00
  34   34   34     F    9   --   8.96474521E+01  9.70831623E+00 -2.22276576E+00  7.74781877E+00
  35   35   35     F    9   --   9.07992815E+01  9.56618019E+00  4.52494061E-01  7.58506462E+00
  36   36   36     F    9   --   9.46954791E+01  9.66917189E+00 -4.65460037E-01  7.72056499E+00
  37   37   37     F    9   --   9.76533880E+01  9.57915318E+00  1.50496072E-01  7.69132113E+00
  38   38   38     F    9   --   1.04800695E+02  9.58326052E+00  4.15747883E-01  7.69295004E+00
  39   39   39     F    9   --   9.77260052E+01  9.64258325E+00 -1.26137988E+00  7.70824040E+00
  40   40   40     F    9   --   1.05568574E+02  9.38967679E+00 -9.81595643E-01  7.52069413E+00
  41   41   41     F    9   --   1.03047561E+02  9.65980475E+00  4.44510716E-01  7.51433974E+00
  42   42   42     F    9   --   9.11507043E+01  9.82695085E+00  5.78012743E-01  7.72650117E+00
  43   43   43     F    9   --   9.53235535E+01  9.62231153E+00  8.09439876E-01  7.59101807E+00
  44   44   44     F    9   --   1.06313099E+02  9.71487281E+00 -8.30166995E-02  7.58161868E+00
  45   45   45     Ge   32  --   3.69934923E+01  2.80024473E+01  1.21547039E+00  1.11797259E+01
  46   46   46     Ge   32  --   3.74724321E+01  2.75516066E+01 -1.15122513E+00  1.11865783E+01
  47   47   47     Ge   32  --   4.41200656E+01  2.85145576E+01 -2.87769098E-02  1.12268567E+01
  48   48   48     Ru   44  --   6.30215841E+01  3.97730341E+01  2.86903426E+00  1.34178066E+01
  49   49   49     Ru   44  --   6.29731129E+01  4.02372341E+01  1.38582885E+00  1.34155551E+01
  50   50   50     Ru   44  --   6.30979256E+01  4.01463571E+01  1.01131746E+00  1.34105544E+01
  51   51   51     Hg   80  --   1.16833400E+02  8.59876934E+01  3.78730386E+00  1.84946017E+01
  52   52   52     Hg   80  --   1.11262386E+02  7.19286412E+01 -3.10007102E-01  1.84753805E+01
  53   53   53     Pb   82  --   1.09811959E+02  7.79377235E+01  3.28854775E-01  1.38655770E+01
  54   54   54     Pb   82  --   8.39344660E+01  8.15336959E+01  4.12076006E+00  1.34255429E+01
  55   55   55     Pb   82  --   1.47545106E+02  7.67759571E+01  1.35373666E+00  1.42416244E+01
  56   56   56     Pb   82  --   8.73664416E+01  7.24733454E+01  5.08227889E-01  1.34614571E+01
------------------------------------------------------------------------------------------------
  Sum                            5.20303239E+03  1.09703973E+03  1.87405647E-11  5.02000005E+02
```

The error bar is the root of the sum of the squares of the two changes in each element's mean. It covers the settings and the choice between these two functionals, and not the choice of how to divide space.

| Element | First run (e) | Lighter settings (e) | HSE06 (e) | ± |
| --- | --- | --- | --- | --- |
| Hg | +1.469 | +1.473 | +1.515 | 0.043 |
| Ge | +2.782 | +2.780 | +2.802 | 0.022 |
| Ru | +2.563 | +2.556 | +2.585 | 0.031 |
| Pb | +2.204 | +2.205 | +2.251 | 0.046 |
| F | -0.632 | -0.631 | -0.641 | 0.010 |

Hirshfeld's rule divides space otherwise. It shares the density at each point among the atoms in proportion to their free, neutral densities, and usually gives smaller charges. Here it was applied to the smooth valence density of the first run.

```
* Integrated atomic properties
# Integrable properties 1 to 4
# Id   cp   ncp   Name  Z   mult     Volume            Pop             Lap          electrons
  1    1    1      F    9   --   6.69292067E+01  9.16991456E+00 -1.93455496E+00  7.23260638E+00
  2    2    2      F    9   --   6.85401706E+01  9.13758936E+00 -1.60472631E+00  7.18873363E+00
  3    3    3      F    9   --   7.47016177E+01  9.12561193E+00 -1.42374218E+00  7.18520668E+00
  4    4    4      F    9   --   7.43666648E+01  9.16280162E+00 -1.44728415E+00  7.21495507E+00
  5    5    5      F    9   --   7.05621824E+01  9.12272973E+00 -2.02931857E+00  7.19926451E+00
  6    6    6      F    9   --   7.56858410E+01  9.29265796E+00 -1.50758194E+00  7.19456689E+00
  7    7    7      F    9   --   7.52970645E+01  9.18470234E+00 -1.47403165E+00  7.22343348E+00
  8    8    8      F    9   --   6.86641468E+01  9.18826307E+00 -1.58595737E+00  7.21138242E+00
  9    9    9      F    9   --   7.92981522E+01  9.17663222E+00 -1.45662394E+00  7.19922634E+00
  10   10   10     F    9   --   6.29420321E+01  9.26341080E+00 -1.74560828E+00  7.16931386E+00
  11   11   11     F    9   --   6.85941537E+01  9.17330368E+00 -1.85807803E+00  7.23198225E+00
  12   12   12     F    9   --   6.08081093E+01  9.43364479E+00 -2.11415273E+00  7.20411893E+00
  13   13   13     F    9   --   7.73032343E+01  9.10584481E+00 -1.28257910E+00  7.16696301E+00
  14   14   14     F    9   --   6.57454197E+01  9.18698434E+00 -1.78004014E+00  7.18733134E+00
  15   15   15     F    9   --   6.71702014E+01  9.17446129E+00 -1.83585893E+00  7.22816958E+00
  16   16   16     F    9   --   6.91215973E+01  9.19675933E+00 -1.63135430E+00  7.19473307E+00
  17   17   17     F    9   --   6.36441053E+01  9.14646628E+00 -1.69496311E+00  7.20122437E+00
  18   18   18     F    9   --   6.90733887E+01  9.26511993E+00 -1.69374366E+00  7.22506177E+00
  19   19   19     F    9   --   6.51749415E+01  9.57721702E+00 -1.94250353E+00  7.22620937E+00
  20   20   20     F    9   --   6.59797085E+01  9.19840090E+00 -1.72850573E+00  7.23112250E+00
  21   21   21     F    9   --   7.13564455E+01  9.27922208E+00 -1.61741062E+00  7.20377727E+00
  22   22   22     F    9   --   7.54301347E+01  9.21521912E+00 -1.67528934E+00  7.22944859E+00
  23   23   23     F    9   --   7.57141964E+01  9.15666899E+00 -1.63016714E+00  7.20821465E+00
  24   24   24     F    9   --   7.97575163E+01  9.16941986E+00 -1.63885198E+00  7.19398153E+00
  25   25   25     F    9   --   6.68948359E+01  9.18060335E+00 -2.04855624E+00  7.19340212E+00
  26   26   26     F    9   --   7.35287824E+01  9.19720916E+00 -1.74911724E+00  7.24286689E+00
  27   27   27     F    9   --   7.45029619E+01  9.32195549E+00 -1.87252877E+00  7.19591904E+00
  28   28   28     F    9   --   7.73713382E+01  9.19058625E+00 -1.68121318E+00  7.20705580E+00
  29   29   29     F    9   --   6.26062017E+01  9.11902775E+00 -2.04102647E+00  7.18200894E+00
  30   30   30     F    9   --   7.45800351E+01  9.19659083E+00 -1.85641736E+00  7.23029931E+00
  31   31   31     F    9   --   8.43070855E+01  9.19604500E+00 -1.31928885E+00  7.18617719E+00
  32   32   32     F    9   --   6.24915336E+01  9.14934281E+00 -1.87390895E+00  7.19090220E+00
  33   33   33     F    9   --   6.13720397E+01  9.16906496E+00 -2.25064826E+00  7.16767336E+00
  34   34   34     F    9   --   6.33820504E+01  9.24921092E+00 -2.09265747E+00  7.21563508E+00
  35   35   35     F    9   --   6.94470310E+01  9.15143836E+00 -1.59568032E+00  7.20528001E+00
  36   36   36     F    9   --   6.70095814E+01  9.39778010E+00 -2.11551467E+00  7.18765729E+00
  37   37   37     F    9   --   7.12297402E+01  9.21643774E+00 -1.80368018E+00  7.19558997E+00
  38   38   38     F    9   --   7.07433934E+01  9.23133182E+00 -1.92948549E+00  7.21526932E+00
  39   39   39     F    9   --   6.80109591E+01  9.20353590E+00 -1.88526689E+00  7.23936830E+00
  40   40   40     F    9   --   8.00108876E+01  9.19953668E+00 -1.38569650E+00  7.18565522E+00
  41   41   41     F    9   --   7.94674319E+01  9.14761287E+00 -1.40086332E+00  7.18131386E+00
  42   42   42     F    9   --   6.54748976E+01  9.43867873E+00 -2.06491821E+00  7.19816214E+00
  43   43   43     F    9   --   7.04672543E+01  9.14601765E+00 -1.67782266E+00  7.19532798E+00
  44   44   44     F    9   --   7.79260493E+01  9.32751281E+00 -1.59637084E+00  7.20199279E+00
  45   45   45     Ge   32  --   1.34057936E+02  3.00944818E+01  8.12921725E+00  1.33545896E+01
  46   46   46     Ge   32  --   1.31810681E+02  2.99054445E+01  7.93492826E+00  1.33239843E+01
  47   47   47     Ge   32  --   1.48673705E+02  2.97912909E+01  7.46679362E+00  1.32622693E+01
  48   48   48     Ru   44  --   1.54559167E+02  4.14649790E+01  6.92078094E+00  1.51401975E+01
  49   49   49     Ru   44  --   1.55951640E+02  4.16399845E+01  6.91969375E+00  1.51302899E+01
  50   50   50     Ru   44  --   1.56951359E+02  4.18556856E+01  6.89537503E+00  1.51229947E+01
  51   51   51     Hg   80  --   1.71114925E+02  8.93494217E+01  3.40025134E+00  1.93028435E+01
  52   52   52     Hg   80  --   1.62929063E+02  8.36175196E+01  3.55385360E+00  1.93068987E+01
  53   53   53     Pb   82  --   2.21871917E+02  7.54545487E+01  6.09603772E+00  1.53133554E+01
  54   54   54     Pb   82  --   1.93253498E+02  7.64213162E+01  7.30901143E+00  1.52312159E+01
  55   55   55     Pb   82  --   2.49557761E+02  7.50696654E+01  4.88088204E+00  1.53178965E+01
  56   56   56     Pb   82  --   2.09616417E+02  7.49075838E+01  7.06676460E+00  1.52248808E+01
------------------------------------------------------------------------------------------------
  Sum                            5.20303239E+03  1.09510449E+03  8.32223179E-12  5.02000000E+02
```

critic2 took 19.2 s, reading the grids included, with 16 threads (AMD EPYC).

| Element | Valence | Mean N | Hirshfeld charge (e) | Bader charge (e) |
| --- | --- | --- | --- | --- |
| Hg | 20 | 19.305 | +0.695 | +1.469 |
| Ge | 14 | 13.314 | +0.686 | +2.782 |
| Ru | 16 | 15.131 | +0.869 | +2.563 |
| Pb | 16 | 15.272 | +0.728 | +2.204 |
| F | 7 | 7.204 | -0.204 | -0.632 |

The nominal charges are oxidation states that were assumed with the composition, and not calculated, so they need not be this structure's. Against them the mean Bader charges are Hg +1.47 for +2 (73%), Ge +2.78 for +4 (70%), Ru +2.56 for +4 (64%), Pb +2.20 for +4 (55%) and F -0.63 for -1 (63%).

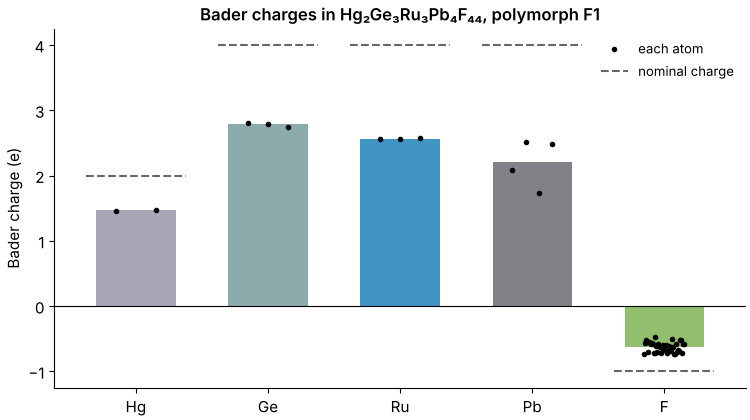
The Bader charge of each atom (dots) and each element's mean (bars), with the assumed nominal charges (dashed).

Neighbours are pairs with no third atom in the sphere that they span, and within 1.2 times either atom's nearest distance, with each distance scaled by the two covalent radii. A contact with under a fifth of the density of the densest one between the same elements is left out, as is one whose line dips twice. Along each pair's straight line the density of all electrons was interpolated, and its least value found. That lies close to the bond critical point of an unbent bond. It is low where closed shells touch, and higher where electrons are shared. Its place divides the distance into two radii.

| Pair | Distance (Å) | In the cell | Least density (e/Å³) | First radius (Å) | Second radius (Å) |
| --- | --- | --- | --- | --- | --- |
| Ru2–F13 | 1.812 | 1 | 1.204 | 0.96 | 0.85 |
| Ru3–F41 | 1.832 | 1 | 1.139 | 0.97 | 0.86 |
| Ru1–F31 | 1.834 | 1 | 1.131 | 0.97 | 0.86 |
| Ru2–F40 | 1.835 | 1 | 1.131 | 0.97 | 0.86 |
| Ru1–F3 | 1.843 | 1 | 1.096 | 0.98 | 0.87 |
| Ru1–F2 | 1.859 | 1 | 1.038 | 0.97 | 0.89 |
| Ru3–F6 | 1.863 | 1 | 1.036 | 0.97 | 0.89 |
| Ru2–F4 | 1.868 | 1 | 1.022 | 0.97 | 0.90 |
| Ru1–F35 | 1.869 | 1 | 1.014 | 0.97 | 0.90 |
| Ru2–F44 | 1.870 | 1 | 1.014 | 0.97 | 0.90 |
| Ru3–F10 | 1.870 | 1 | 0.998 | 0.97 | 0.90 |
| Ru3–F43 | 1.871 | 1 | 1.003 | 0.97 | 0.90 |
| Ru3–F7 | 1.873 | 1 | 1.001 | 0.97 | 0.90 |
| Ru2–F8 | 1.894 | 1 | 0.939 | 0.98 | 0.91 |
| Ru3–F14 | 1.897 | 1 | 0.922 | 0.99 | 0.91 |
| Ru1–F16 | 1.901 | 1 | 0.926 | 0.99 | 0.91 |
| Ru1–F17 | 1.902 | 1 | 0.913 | 0.99 | 0.91 |
| Ru2–F32 | 1.950 | 1 | 0.779 | 1.01 | 0.94 |
| Ge3–F23 | 1.697 | 1 | 1.137 | 0.81 | 0.88 |
| Ge3–F37 | 1.710 | 1 | 1.095 | 0.82 | 0.89 |
| Ge3–F27 | 1.715 | 1 | 1.079 | 0.82 | 0.89 |
| Ge2–F26 | 1.737 | 1 | 1.030 | 0.83 | 0.90 |
| Ge1–F11 | 1.781 | 1 | 0.909 | 0.85 | 0.93 |
| Ge2–F42 | 1.788 | 1 | 0.893 | 0.86 | 0.93 |
| Ge1–F15 | 1.789 | 1 | 0.897 | 0.86 | 0.93 |
| Ge2–F34 | 1.789 | 1 | 0.889 | 0.86 | 0.93 |
| Ge1–F1 | 1.799 | 1 | 0.874 | 0.86 | 0.94 |
| Ge1–F19 | 1.812 | 1 | 0.831 | 0.87 | 0.94 |
| Ge1–F5 | 1.816 | 1 | 0.826 | 0.87 | 0.94 |
| Ge2–F25 | 1.817 | 1 | 0.831 | 0.87 | 0.94 |
| Ge2–F29 | 1.832 | 1 | 0.795 | 0.88 | 0.95 |
| Ge3–F36 | 1.852 | 1 | 0.749 | 0.89 | 0.96 |
| Ge1–F12 | 1.853 | 1 | 0.739 | 0.89 | 0.96 |
| Ge3–F33 | 1.902 | 1 | 0.650 | 0.91 | 0.99 |
| Ge2–F33 | 1.925 | 1 | 0.610 | 0.92 | 1.00 |
| Pb4–F9 | 1.969 | 1 | 0.907 | 1.06 | 0.91 |
| Pb4–F24 | 1.987 | 1 | 0.862 | 1.07 | 0.91 |
| Pb2–F21 | 2.004 | 1 | 0.826 | 1.08 | 0.92 |
| Pb2–F28 | 2.008 | 1 | 0.822 | 1.08 | 0.92 |
| Pb2–F20 | 2.084 | 1 | 0.665 | 1.13 | 0.96 |
| Pb4–F39 | 2.107 | 1 | 0.627 | 1.14 | 0.97 |
| Pb4–F38 | 2.120 | 1 | 0.603 | 1.14 | 0.98 |
| Pb1–F18 | 2.148 | 1 | 0.572 | 1.16 | 0.99 |
| Pb1–F30 | 2.166 | 1 | 0.553 | 1.17 | 1.00 |
| Pb1–F22 | 2.171 | 1 | 0.542 | 1.17 | 1.00 |
| Pb2–F32 | 2.215 | 1 | 0.465 | 1.20 | 1.02 |
| Pb2–F12 | 2.216 | 1 | 0.463 | 1.20 | 1.02 |
| Pb1–F38 | 2.235 | 1 | 0.450 | 1.21 | 1.03 |
| Pb2–F36 | 2.245 | 1 | 0.438 | 1.21 | 1.03 |
| Pb2–F29 | 2.273 | 1 | 0.411 | 1.20 | 1.07 |
| Pb3–F30 | 2.279 | 1 | 0.406 | 1.23 | 1.05 |
| Pb3–F39 | 2.329 | 1 | 0.355 | 1.26 | 1.07 |
| Pb4–F5 | 2.335 | 1 | 0.351 | 1.24 | 1.10 |
| Pb4–F25 | 2.352 | 1 | 0.335 | 1.25 | 1.11 |
| Pb1–F10 | 2.388 | 1 | 0.308 | 1.29 | 1.10 |
| Pb1–F42 | 2.406 | 1 | 0.302 | 1.30 | 1.11 |
| Pb3–F34 | 2.465 | 1 | 0.250 | 1.33 | 1.13 |
| Pb3–F43 | 2.579 | 1 | 0.190 | 1.39 | 1.19 |
| Hg2–F18 | 2.163 | 1 | 0.513 | 1.17 | 0.99 |
| Hg1–F22 | 2.183 | 1 | 0.496 | 1.18 | 1.00 |
| Hg1–F20 | 2.239 | 1 | 0.427 | 1.21 | 1.03 |
| Hg1–F19 | 2.267 | 1 | 0.391 | 1.22 | 1.04 |
| Hg2–F17 | 2.283 | 1 | 0.377 | 1.23 | 1.05 |
| Hg1–F16 | 2.313 | 1 | 0.357 | 1.25 | 1.06 |
| Hg2–F11 | 2.390 | 1 | 0.293 | 1.29 | 1.10 |
| Hg2–F8 | 2.394 | 1 | 0.288 | 1.29 | 1.10 |
| Hg2–F15 | 2.403 | 1 | 0.290 | 1.30 | 1.11 |
| Hg2–F2 | 2.417 | 1 | 0.272 | 1.31 | 1.11 |
| Hg1–F1 | 2.473 | 1 | 0.246 | 1.34 | 1.14 |
| Hg2–F21 | 2.494 | 1 | 0.226 | 1.35 | 1.15 |
| Hg2–F6 | 2.537 | 1 | 0.209 | 1.37 | 1.17 |

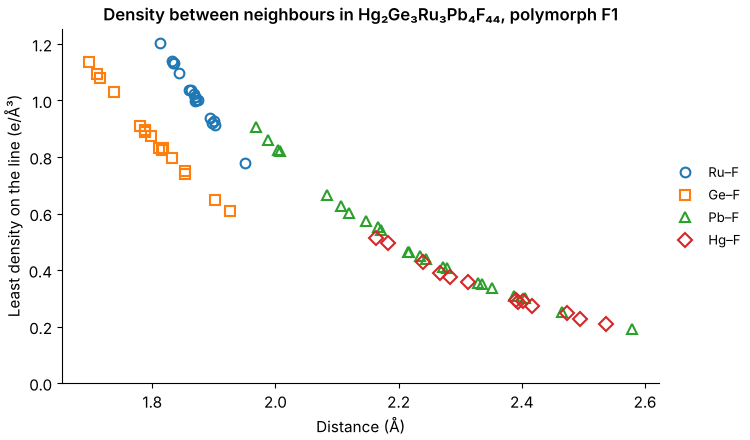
The least electron density on the straight line between each pair of neighbours, against their distance.

This is the density in e/Å³ along the densest contact of each pair of elements, against the share of the way from the first atom to the second.

| Share | Ru–F, 1.81 Å | Ge–F, 1.70 Å | Pb–F, 1.97 Å | Hg–F, 2.16 Å |
| --- | --- | --- | --- | --- |
| 0.15 | 54.2 | 66.7 | 81.3 | 55.7 |
| 0.20 | 15.4 | 33.6 | 27.5 | 19.9 |
| 0.25 | 9.3 | 14.5 | 14.8 | 10.5 |
| 0.30 | 6.22 | 6.16 | 7.95 | 5.46 |
| 0.35 | 3.85 | 2.85 | 4.13 | 2.77 |
| 0.40 | 2.36 | 1.6 | 2.22 | 1.46 |
| 0.45 | 1.57 | 1.19 | 1.34 | 0.839 |
| 0.50 | 1.24 | 1.16 | 0.98 | 0.575 |
| 0.55 | 1.23 | 1.35 | 0.911 | 0.514 |
| 0.60 | 1.49 | 1.76 | 1.07 | 0.616 |
| 0.65 | 2.04 | 2.42 | 1.47 | 0.919 |
| 0.70 | 2.97 | 3.48 | 2.21 | 1.54 |
| 0.75 | 4.49 | 5.09 | 3.5 | 2.69 |
| 0.80 | 6.75 | 7.35 | 5.59 | 4.74 |
| 0.85 | 9.73 | 10.2 | 8.5 | 7.94 |

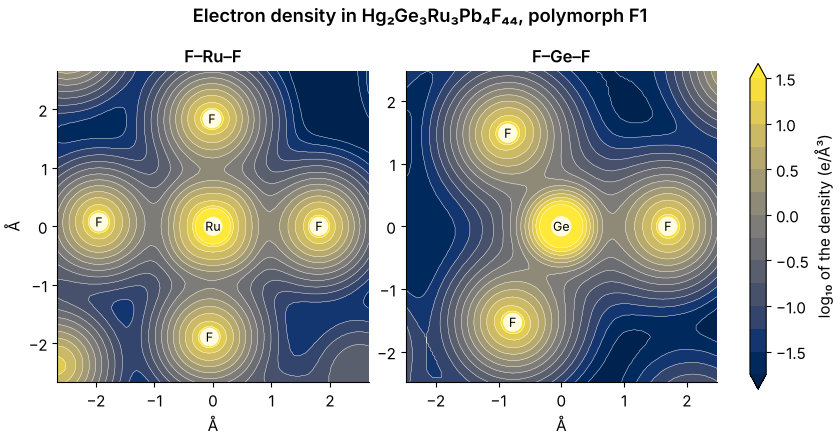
The density of all electrons in planes through F–Ru–F and F–Ge–F, with contours a quarter of a decade apart. Atoms within 0.35 Å of a plane are labelled.

The electron localisation function, ELF, is near 1 where electrons pair, 0.5 in a uniform gas, and near 0 between closed shells. It was found from the smooth valence orbitals, as the mean of the two spins', on a grid of 48×48×80 points, so it is only qualitative near a nucleus, and means nothing inside the cores. These are its values along the same lines.

| Share | Ru–F | Ge–F | Pb–F | Hg–F |
| --- | --- | --- | --- | --- |
| 0.25 | 0.67 | 0.02 | 0.24 | 0.59 |
| 0.30 | 0.64 | 0.07 | 0.15 | 0.55 |
| 0.35 | 0.55 | 0.14 | 0.17 | 0.47 |
| 0.40 | 0.41 | 0.21 | 0.26 | 0.35 |
| 0.45 | 0.27 | 0.29 | 0.33 | 0.22 |
| 0.50 | 0.23 | 0.41 | 0.34 | 0.13 |
| 0.55 | 0.35 | 0.58 | 0.36 | 0.14 |
| 0.60 | 0.56 | 0.72 | 0.48 | 0.29 |
| 0.65 | 0.72 | 0.78 | 0.65 | 0.55 |
| 0.70 | 0.77 | 0.77 | 0.74 | 0.74 |
| 0.75 | 0.75 | 0.72 | 0.74 | 0.79 |

| Pair | Mean ELF where the density is least |
| --- | --- |
| Ru–F | 0.22 |
| Ge–F | 0.30 |
| Pb–F | 0.18 |
| Hg–F | 0.08 |

Its maxima above 0.6 that lie over 0.45 Å from every nucleus mark bonding pairs, lone pairs, or the closed outer shell of an anion or a cation. One this close to a heavy atom can lie inside its core. In a void with almost no density the function is unreliable. Those over 0.5 Å beyond the nearest atom's covalent radius aren't listed. This is the highest beside each site.

| Nearest site | ELF | Fractional position | Distance (Å) | Next nearest | Its distance (Å) |
| --- | --- | --- | --- | --- | --- |
| F21 | 0.87 | 0.479 0.000 0.562 | 0.57 | Pb2 | 2.18 |
| F33 | 0.86 | 0.292 0.812 0.262 | 0.57 | Ge3 | 2.13 |
| F24 | 0.86 | 0.021 0.688 0.138 | 0.55 | Pb4 | 2.15 |
| F29 | 0.86 | 0.479 0.042 0.400 | 0.58 | Ge2 | 2.09 |
| F37 | 0.86 | 0.188 0.583 0.275 | 0.56 | Ge3 | 2.00 |
| F20 | 0.86 | 0.229 0.396 0.588 | 0.56 | Pb2 | 2.30 |
| F9 | 0.86 | 0.750 0.104 0.975 | 0.53 | Pb4 | 2.09 |
| F28 | 0.86 | 0.042 0.354 0.462 | 0.54 | Pb2 | 2.13 |
| F27 | 0.86 | 0.604 0.604 0.275 | 0.53 | Ge3 | 1.91 |
| F15 | 0.86 | 0.771 0.083 0.812 | 0.56 | Ge1 | 2.07 |
| F5 | 0.86 | 0.979 0.771 0.938 | 0.56 | Ge1 | 2.05 |
| F23 | 0.86 | 0.312 0.583 0.500 | 0.56 | Ge3 | 1.88 |
| F36 | 0.86 | 0.479 0.312 0.425 | 0.55 | Ge3 | 2.12 |
| F18 | 0.86 | 0.417 0.000 0.912 | 0.55 | F6 | 2.21 |
| F42 | 0.86 | 0.396 0.979 0.112 | 0.54 | Ge2 | 2.06 |
| F32 | 0.86 | 0.146 0.896 0.462 | 0.55 | Ru2 | 2.13 |
| F38 | 0.86 | 0.167 0.979 0.012 | 0.53 | Pb4 | 2.33 |
| F6 | 0.86 | 0.396 0.729 0.938 | 0.55 | Ru3 | 2.16 |
| F25 | 0.86 | 0.667 0.875 0.262 | 0.53 | Ge2 | 2.11 |
| F2 | 0.86 | 0.521 0.229 0.638 | 0.55 | Ru1 | 2.05 |
| F22 | 0.86 | 0.188 0.500 0.875 | 0.55 | Pb1 | 2.32 |
| F12 | 0.86 | 0.000 0.021 0.650 | 0.54 | Ge1 | 1.99 |
| F16 | 0.86 | 0.833 0.312 0.662 | 0.51 | Ru1 | 2.14 |
| F17 | 0.86 | 0.688 0.688 0.662 | 0.53 | Ru1 | 2.17 |
| F14 | 0.86 | 0.708 0.833 0.988 | 0.54 | Ru3 | 2.13 |
| F10 | 0.86 | 0.521 0.333 0.062 | 0.56 | Ru3 | 2.15 |
| F11 | 0.86 | 0.250 0.792 0.800 | 0.56 | Ge1 | 1.96 |
| F19 | 0.86 | 0.938 0.771 0.725 | 0.57 | Ge1 | 2.08 |
| F1 | 0.86 | 0.000 0.167 0.862 | 0.57 | Ge1 | 2.05 |
| F30 | 0.86 | 0.104 0.438 0.088 | 0.55 | Pb1 | 2.37 |
| F39 | 0.86 | 0.833 0.104 0.225 | 0.55 | F25 | 2.28 |
| F34 | 0.86 | 0.167 0.062 0.300 | 0.55 | Ge2 | 1.96 |
| F8 | 0.86 | 0.729 0.021 0.588 | 0.56 | Ru2 | 2.06 |
| F4 | 0.86 | 0.979 0.604 0.538 | 0.53 | Ru2 | 2.13 |
| F26 | 0.86 | 0.521 0.250 0.188 | 0.56 | Ge2 | 1.93 |
| F13 | 0.86 | 0.646 0.833 0.438 | 0.53 | Ru2 | 2.07 |
| F3 | 0.86 | 0.333 0.583 0.638 | 0.58 | Ru1 | 2.11 |
| F44 | 0.86 | 0.771 0.125 0.438 | 0.54 | Ru2 | 2.04 |
| F41 | 0.86 | 0.375 0.604 0.125 | 0.56 | Ru3 | 2.04 |
| F40 | 0.86 | 0.938 0.750 0.350 | 0.55 | Ru2 | 2.06 |
| F7 | 0.86 | 0.833 0.500 0.925 | 0.54 | Ru3 | 2.08 |
| F43 | 0.86 | 0.812 0.438 0.088 | 0.55 | Ru3 | 2.09 |
| F35 | 0.86 | 0.521 0.458 0.850 | 0.55 | Ru1 | 2.16 |
| F31 | 0.86 | 0.583 0.458 0.525 | 0.55 | Ru1 | 2.09 |
| Ru2 | 0.79 | 0.833 0.833 0.512 | 0.54 | F13 | 1.56 |
| Ru1 | 0.79 | 0.625 0.479 0.662 | 0.54 | F31 | 1.58 |
| Ru3 | 0.79 | 0.604 0.562 0.988 | 0.52 | F7 | 1.56 |
| Hg1 | 0.61 | 0.062 0.438 0.712 | 0.51 | F20 | 1.73 |

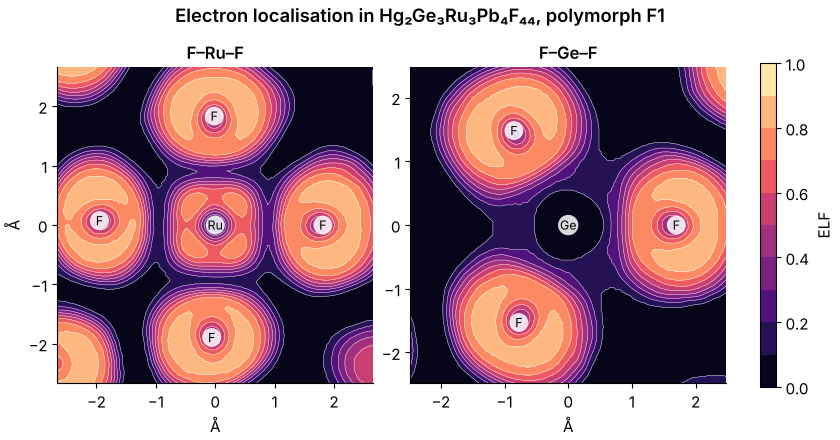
The electron localisation function of the valence electrons in planes through F–Ru–F and F–Ge–F. Atoms within 0.35 Å of a plane are labelled, and values inside their cores mean nothing. Any specks or ragged edges where the density is low are numerical noise.

VASP averages an electron's electrostatic energy in the smooth density over a small sphere round each nucleus. Between atoms of one element, a lower energy tends to bind the core electrons more tightly. It isn't a core level, which also feels exchange and correlation, and the true shape of the atom's own shells inside its sphere. So calculated core levels can split by more or less. These are VASP's values in eV, with the atoms in order of atomic number.

```
 average (electrostatic) potential at core
       1-120.9422       2-122.0155       3-121.7493       4-121.3804       5-121.2025
       6-121.6155       7-121.3403       8-121.5153       9-120.7960      10-121.9246
      11-120.8418      12-121.4333      13-121.6310      14-121.8539      15-120.8648
      16-121.8564      17-122.1059      18-120.7540      19-121.0833      20-120.9369
      21-121.3290      22-120.7164      23-121.1708      24-121.2053      25-121.5060
      26-120.4379      27-121.6796      28-121.2189      29-121.6989      30-120.6119
      31-121.4802      32-121.9238      33-121.9232      34-121.1906      35-121.5988
      36-121.7423      37-121.4960      38-120.8989      39-120.5524      40-121.4087
      41-121.3742      42-121.2915      43-121.5385      44-121.4129      45 -38.9907
      46 -39.2606      47 -39.5595      48-107.1048      49-106.9201      50-106.9675
      51 -98.7813      52 -98.8377      53 -59.7457      54 -60.7027      55 -59.6586
      56 -60.3759
```

| Site | Energy at the core (eV) | Below the element's mean (eV) | Madelung potential of the Bader charges (V) | Of the nominal charges (V) |
| --- | --- | --- | --- | --- |
| Hg1 | -98.781 | -0.03 | -14.12 | -23.36 |
| Hg2 | -98.838 | +0.03 | -14.30 | -24.05 |
| Ge1 | -38.991 | -0.28 | -28.21 | -42.09 |
| Ge2 | -39.261 | -0.01 | -27.64 | -36.38 |
| Ge3 | -39.559 | +0.29 | -26.85 | -38.42 |
| Ru1 | -107.105 | +0.11 | -23.89 | -43.03 |
| Ru2 | -106.920 | -0.08 | -24.17 | -41.24 |
| Ru3 | -106.968 | -0.03 | -24.49 | -38.99 |
| Pb1 | -59.746 | -0.38 | -18.81 | -31.66 |
| Pb2 | -60.703 | +0.58 | -21.83 | -35.57 |
| Pb3 | -59.659 | -0.46 | -15.64 | -27.64 |
| Pb4 | -60.376 | +0.26 | -22.29 | -32.69 |
| F1 | -120.942 | -0.40 | +10.11 | +13.02 |
| F2 | -122.016 | +0.67 | +8.18 | +9.40 |
| F3 | -121.749 | +0.40 | +6.81 | +7.72 |
| F4 | -121.380 | +0.03 | +7.24 | +8.30 |
| F5 | -121.203 | -0.14 | +9.98 | +14.61 |
| F6 | -121.615 | +0.27 | +7.09 | +10.47 |
| F7 | -121.340 | -0.01 | +7.31 | +10.47 |
| F8 | -121.515 | +0.17 | +7.75 | +8.53 |
| F9 | -120.796 | -0.55 | +6.08 | +12.07 |
| F10 | -121.925 | +0.58 | +7.93 | +15.02 |
| F11 | -120.842 | -0.50 | +9.42 | +10.46 |
| F12 | -121.433 | +0.09 | +10.87 | +12.86 |
| F13 | -121.631 | +0.28 | +6.15 | +8.59 |
| F14 | -121.854 | +0.51 | +8.79 | +14.84 |
| F15 | -120.865 | -0.48 | +9.37 | +10.57 |
| F16 | -121.856 | +0.51 | +8.12 | +9.04 |
| F17 | -122.106 | +0.76 | +8.77 | +8.64 |
| F18 | -120.754 | -0.59 | +6.51 | +10.40 |
| F19 | -121.083 | -0.26 | +9.59 | +10.00 |
| F20 | -120.937 | -0.41 | +7.92 | +9.09 |
| F21 | -121.329 | -0.02 | +7.12 | +8.23 |
| F22 | -120.716 | -0.63 | +6.53 | +10.69 |
| F23 | -121.171 | -0.18 | +9.17 | +11.38 |
| F24 | -121.205 | -0.14 | +6.27 | +14.63 |
| F25 | -121.506 | +0.16 | +10.47 | +17.45 |
| F26 | -120.438 | -0.91 | +9.59 | +16.80 |
| F27 | -121.680 | +0.33 | +10.02 | +16.85 |
| F28 | -121.219 | -0.13 | +7.81 | +14.06 |
| F29 | -121.699 | +0.35 | +10.50 | +15.71 |
| F30 | -120.612 | -0.73 | +6.63 | +17.43 |
| F31 | -121.480 | +0.13 | +6.51 | +8.17 |
| F32 | -121.924 | +0.58 | +9.48 | +13.67 |
| F33 | -121.923 | +0.58 | +11.64 | +17.77 |
| F34 | -121.191 | -0.16 | +10.46 | +19.80 |
| F35 | -121.599 | +0.25 | +8.09 | +11.15 |
| F36 | -121.742 | +0.40 | +10.99 | +16.07 |
| F37 | -121.496 | +0.15 | +9.48 | +16.55 |
| F38 | -120.899 | -0.45 | +7.89 | +16.29 |
| F39 | -120.552 | -0.79 | +7.52 | +17.23 |
| F40 | -121.409 | +0.06 | +6.53 | +12.08 |
| F41 | -121.374 | +0.03 | +6.37 | +13.12 |
| F42 | -121.291 | -0.06 | +10.03 | +18.20 |
| F43 | -121.538 | +0.19 | +7.45 | +16.11 |
| F44 | -121.413 | +0.07 | +7.46 | +13.70 |

The Madelung potentials are Ewald sums over point charges at the other nuclei. A higher one binds electrons more tightly, but it leaves out the atom's own charge and the shapes of its neighbours, so it need not follow small shifts. Their energy, E = ½ Σ qV, is -7.78 eV per atom with the Bader charges and -19.04 with the nominal ones.

## Elastic constants of Hg2Ge3Ru3Pb4F44, polymorph F1

The elastic tensor says how hard the crystal is to deform in each way, and so whether it is mechanically stable, how stiff a polycrystal or a film of it would be, and how fast sound travels in it. It is found here by straining the cell a little, relaxing the atoms and reading the stress.

The values are for this polymorph's structure F2-1.

### The set-up

The calculations are in VASP, with the projector augmented-wave method, plane waves up to 600 eV and r²SCAN+rVV10 with a Hubbard U of 2.1 eV on Ru's d shell (fitted to HSE06's moment). The cell has 56 atoms, and its k-mesh is 3×3×2, centred on Γ. There is no spin–orbit coupling. Every distorted cell keeps that mesh and the same Fourier grids, of which the finer is 120×120×192, so that the errors of the grids cancel between cells. VASP calculates one fixed geometry at a time, which is called a point, and a quasi-Newton optimiser outside it moves the atoms between points, with a first guess at the curvatures that it corrects as it goes. The U comes from a separate calculation on this compound, and is held fixed as the cell is strained. No error bar here covers its uncertainty. The spins are in the lowest collinear order that fits this cell. A larger cell may hold a lower one. The cell's moment is 2.00 μB, and the moments within the atoms' spheres are 1.60, -1.61, 1.60 μB on Ru.

The U and these settings move the minimum a little, so the cell was relaxed again, from where an earlier relaxation had ended, and then the atoms alone. The points' volumes were 774.94, 790.53, 769.14, 774.10, 767.77, 773.51, 771.76, 764.93, 770.94, 771.72, 779.01, 773.58, 772.37, 772.76, 772.76, 772.76, 772.76, 772.76, 772.76, 772.76, 772.76, 772.76, 772.76 and 772.76 Å³. The second is a deliberate change, which tests the stress against the energy. A soft crystal's stress depends strongly on where its atoms sit, so the limit on forces is 3 meV/Å, or 6 after eight points. VASP's input for the last of these points was:

```
ENCUT = 600
PREC = Normal
LASPH = True
GGA_COMPAT = False
LMAXMIX = 6
LREAL = False
ISIF = 2
ALGO = Normal
EDIFF = 2.8e-06
NELM = 100
NELMIN = 14
NBANDS = 303
ISMEAR = 0
SIGMA = 0.03
NGXF = 120
NGYF = 120
NGZF = 192
NGX = 50
NGY = 50
NGZ = 90
AMIX = 0.2
AMIX_MAG = 0.6
BMIX_MAG = 0.3
AMIN = 0.03
ISPIN = 2
MAGMOM = 0.0 0.0 0.0 0.0 0.0 0.0 0.0 0.0 0.0 0.0 0.0 0.0 0.0 0.0 0.0 0.0 0.0 0.0 0.0 0.0 0.0 0.0 0.0 0.0 0.0 0.0 0.0 0.0 0.0 0.0 0.0 0.0 0.0 0.0 0.0 0.0 0.0 0.0 0.0 0.0 0.0 0.0 0.0 0.0 0.0 0.0 0.0 2.093 -2.106 2.083 0.0 0.0 0.0 0.0 0.0 0.0
LDAU = True
LDAUTYPE = 2
LDAUL = -1 -1 2 -1 -1
LDAUU = 0.0 0.0 2.1 0.0 0.0
LDAUJ = 0 0 0 0 0
METAGGA = R2SCAN
LUSE_VDW = True
IVDW_NL = 2
BPARAM = 11.95
CPARAM = 0.0093
```

At the first point the electrons settled in these cycles, whose columns are the step, the energy in eV, its change, the change of the band energy, the number of evaluations, and the residuals of the orbitals and of the density:

```
DAV:   1     0.147614926950E+05    0.14761E+05   -0.22498E+05 17220   0.358E+03
DAV:   2     0.380347511530E+04   -0.10958E+05   -0.10293E+05 12960   0.154E+03
DAV:   3    -0.106762620899E+02   -0.38142E+04   -0.35186E+04 16900   0.687E+02
DAV:   4    -0.851018285944E+03   -0.84034E+03   -0.81016E+03 21390   0.348E+02
DAV:   5    -0.927951163285E+03   -0.76933E+02   -0.75512E+02 24150   0.134E+02
DAV:   6    -0.931486533752E+03   -0.35354E+01   -0.35071E+01 23920   0.300E+01    0.812E+01
DAV:   7    -0.675993233331E+03    0.25549E+03   -0.15348E+02 20910   0.591E+01    0.508E+01
DAV:   8    -0.674144756982E+03    0.18485E+01   -0.28042E+01 23310   0.307E+01    0.404E+01
DAV:   9    -0.673486506440E+03    0.65825E+00   -0.18245E+01 23520   0.396E+01    0.219E+01
DAV:  10    -0.674298597367E+03   -0.81209E+00   -0.62040E+00 22560   0.134E+01    0.135E+01
DAV:  11    -0.674253751220E+03    0.44846E-01   -0.18312E+00 20240   0.108E+01    0.386E+00
DAV:  12    -0.674243837466E+03    0.99138E-02   -0.55252E-01 22030   0.523E+00    0.241E+00
DAV:  13    -0.674251675363E+03   -0.78379E-02   -0.11309E-01 23220   0.166E+00    0.112E+00
DAV:  14    -0.674249238184E+03    0.24372E-02   -0.10359E-02 18400   0.786E-01    0.757E-01
DAV:  15    -0.674249656052E+03   -0.41787E-03   -0.81823E-03 22880   0.564E-01    0.362E-01
DAV:  16    -0.674250050008E+03   -0.39396E-03   -0.27272E-03 23410   0.399E-01    0.267E-01
DAV:  17    -0.674250106589E+03   -0.56582E-04   -0.63732E-04 23490   0.139E-01    0.183E-01
DAV:  18    -0.674250107235E+03   -0.64538E-06   -0.11679E-04 22830   0.124E-01    0.132E-01
DAV:  19    -0.674250078190E+03    0.29045E-04   -0.10216E-04 21480   0.124E-01    0.276E-02
DAV:  20    -0.674250081447E+03   -0.32568E-05   -0.11940E-04 21150   0.701E-02    0.283E-02
DAV:  21    -0.674250079287E+03    0.21598E-05   -0.63493E-06  9810   0.177E-02
```

For each point the next listing has VASP's last cycle, its energy in eV and its stress, and then the largest force. The stress is in kbar, in the order xx, yy, zz, xy, yz, zx, and is positive in compression. Below, stresses are multiplied by −0.1, to be in GPa and positive in tension, and are put in the order xx, yy, zz, yz, xz, xy.

```
point 1
DAV:  21    -0.674250079287E+03    0.21598E-05   -0.63493E-06  9810   0.177E-02
   1 F= -.67425008E+03 E0= -.67425008E+03  d E =-.632929E-20  mag=     1.9999
  in kB      -4.11160    -4.30670    -4.43513     0.11272    -0.11615    -0.01904
  largest force 63.2 meV/Å
point 2
DAV:  17    -0.674203763840E+03    0.24469E-05   -0.43197E-06 10110   0.224E-02
   1 F= -.67420376E+03 E0= -.67420376E+03  d E =-.938499E-19  mag=     2.0000
  in kB     -10.24487    -9.78197   -10.04687     0.37889    -0.08925     0.16865
  largest force 265.8 meV/Å
point 3
DAV:  16    -0.674246759153E+03    0.12993E-05   -0.24454E-06  7680   0.157E-02
   1 F= -.67424676E+03 E0= -.67424676E+03  d E =-.175192E-25  mag=     2.0000
  in kB      -2.88986    -2.80299    -2.58034     0.04327     0.00671     0.00179
  largest force 103.3 meV/Å
point 4
DAV:  10    -0.674252448292E+03    0.10828E-06   -0.35367E-06  9330   0.216E-02
   1 F= -.67425245E+03 E0= -.67425245E+03  d E =-.784221E-26  mag=     2.0000
  in kB      -7.51549    -7.53644    -7.62057    -0.02934     0.07307     0.02408
  largest force 24.9 meV/Å
point 5
DAV:  14    -0.674219408504E+03   -0.13186E-05   -0.63858E-06  9050   0.267E-02
   1 F= -.67421941E+03 E0= -.67421941E+03  d E =-.916958E-28  mag=     2.0000
  in kB       2.89643     3.79253     4.11449    -0.52152     0.32792     0.03829
  largest force 215.9 meV/Å
point 6
DAV:  28    -0.674250797504E+03   -0.35716E-05   -0.25848E-05 10480   0.573E-02
   1 F= -.67425080E+03 E0= -.67425080E+03  d E =-.650347E-20  mag=     1.9982
  in kB      -4.09542    -3.98598    -4.06257    -0.02752     0.03215    -0.00490
  largest force 22.5 meV/Å
point 7
DAV:   9    -0.674251258565E+03    0.93495E-06   -0.25232E-05 14990   0.307E-02
   1 F= -.67425126E+03 E0= -.67425126E+03  d E =-.151641E-15  mag=     2.0000
  in kB      -2.57509    -2.55703    -2.51816     0.01978    -0.04579    -0.02151
  largest force 20.0 meV/Å
point 8
DAV:  16    -0.674222931137E+03    0.10263E-05   -0.38232E-06  7610   0.246E-02
   1 F= -.67422293E+03 E0= -.67422293E+03  d E =-.161139E-24  mag=     2.0000
  in kB      -2.37931    -2.78049    -2.15254     0.14772    -0.13989    -0.18474
  largest force 104.2 meV/Å
point 9
DAV:  13    -0.674250932759E+03   -0.15890E-05   -0.56361E-06  9790   0.159E-02
   1 F= -.67425093E+03 E0= -.67425093E+03  d E =-.829468E-12  mag=     2.0000
  in kB      -2.84246    -2.85206    -2.80783    -0.07092    -0.07726    -0.03832
  largest force 21.5 meV/Å
point 10
DAV:   9    -0.674251906534E+03   -0.91992E-06   -0.37914E-06  9070   0.125E-02
   1 F= -.67425191E+03 E0= -.67425191E+03  d E =-.104580E-11  mag=     2.0000
  in kB      -3.89896    -3.99702    -3.93842     0.02852    -0.01704     0.01420
  largest force 20.2 meV/Å
point 11
DAV:  13    -0.674217431799E+03   -0.22404E-05   -0.10972E-05 11570   0.255E-02
   1 F= -.67421743E+03 E0= -.67421743E+03  d E =-.336556E-17  mag=     2.0000
  in kB      -8.38834    -8.36795    -8.41847     0.58099     0.13356     0.08819
  largest force 139.2 meV/Å
point 12
DAV:  13    -0.674252020238E+03   -0.22911E-05   -0.11536E-05 11850   0.308E-02
   1 F= -.67425202E+03 E0= -.67425202E+03  d E =-.120258E-11  mag=     2.0000
  in kB      -5.59058    -5.65890    -5.60598     0.02939     0.02489     0.04988
  largest force 33.6 meV/Å
point 13
DAV:   9    -0.674252443065E+03   -0.13516E-05   -0.16274E-05 12390   0.209E-02
   1 F= -.67425244E+03 E0= -.67425244E+03  d E =-.384504E-11  mag=     2.0000
  in kB      -3.34135    -3.37367    -3.38010     0.04861     0.01444     0.00775
  largest force 12.6 meV/Å
point 14
DAV:   9    -0.674252358212E+03    0.15970E-05   -0.34999E-06  7670   0.126E-02
   1 F= -.67425236E+03 E0= -.67425236E+03  d E =-.831314E-11  mag=     2.0000
  in kB      -4.25079    -4.18268    -4.19356    -0.05242    -0.02620    -0.04000
  largest force 15.9 meV/Å
point 15
DAV:   5    -0.674252355238E+03   -0.55523E-07   -0.10970E-06  7000   0.774E-03
   1 F= -.67425236E+03 E0= -.67425236E+03  d E =-.844764E-11  mag=     2.0000
  in kB      -4.14799    -4.08063    -4.09143    -0.05599    -0.02749    -0.04296
  largest force 14.1 meV/Å
point 16
DAV:  12    -0.674251966686E+03    0.28704E-06   -0.29798E-06  8160   0.121E-02
   1 F= -.67425197E+03 E0= -.67425197E+03  d E =-.483772E-26  mag=     2.0000
  in kB      -3.99103    -4.23985    -4.11973     0.02563    -0.02155    -0.03290
  largest force 26.5 meV/Å
point 17
DAV:  11    -0.674252525248E+03   -0.75341E-06   -0.15148E-05 12700   0.280E-02
   1 F= -.67425253E+03 E0= -.67425253E+03  d E =-.303473E-12  mag=     2.0000
  in kB      -4.07852    -4.06053    -4.03008    -0.01567    -0.01132    -0.05846
  largest force 12.0 meV/Å
point 18
DAV:   7    -0.674252402247E+03    0.16725E-06   -0.18213E-05 15120   0.270E-02
   1 F= -.67425240E+03 E0= -.67425240E+03  d E =-.160513E-24  mag=     2.0000
  in kB      -4.15117    -4.15039    -4.24483    -0.02007    -0.00200    -0.05769
  largest force 20.4 meV/Å
point 19
DAV:  14    -0.674250897925E+03   -0.48451E-07   -0.62121E-07  7000   0.547E-03
   1 F= -.67425090E+03 E0= -.67425090E+03  d E =-.230676E-14  mag=     2.0000
  in kB      -3.74907    -3.68592    -4.12825     0.10827     0.06362    -0.10780
  largest force 53.7 meV/Å
point 20
DAV:  14    -0.674252353323E+03   -0.29759E-07   -0.11511E-06  7040   0.677E-03
   1 F= -.67425235E+03 E0= -.67425235E+03  d E =-.242459E-26  mag=     2.0000
  in kB      -3.98518    -3.88451    -4.08713     0.04787     0.02176    -0.08434
  largest force 8.0 meV/Å
point 21
DAV:  14    -0.674252484910E+03   -0.25968E-07   -0.16715E-07  6930   0.249E-03
   1 F= -.67425248E+03 E0= -.67425248E+03  d E =-.179001E-25  mag=     2.0000
  in kB      -3.97935    -3.91363    -4.03803     0.04425     0.01017    -0.06720
  largest force 4.9 meV/Å
point 22
DAV:  14    -0.674252486704E+03   -0.22352E-07   -0.20750E-07  6850   0.268E-03
   1 F= -.67425249E+03 E0= -.67425249E+03  d E =-.680769E-25  mag=     2.0000
  in kB      -4.03908    -3.99620    -4.07563     0.02120     0.01367    -0.06610
  largest force 5.6 meV/Å
point 23
DAV:  14    -0.674252532882E+03   -0.21602E-07   -0.16922E-07  6550   0.252E-03
   1 F= -.67425253E+03 E0= -.67425253E+03  d E =-.249238E-25  mag=     2.0000
  in kB      -4.03145    -3.98926    -4.07052     0.01275     0.01095    -0.05834
  largest force 2.4 meV/Å
point 24
DAV:  14    -0.674252532916E+03    0.13315E-08   -0.69776E-09  6400   0.518E-04
   1 F= -.67425253E+03 E0= -.67425253E+03  d E =-.239687E-25  mag=     2.0000
  in kB      -4.03094    -3.98890    -4.06990     0.01264     0.01055    -0.05823
  largest force 2.4 meV/Å
```

The last point's cell, and its atoms' positions in Å and forces in eV/Å, follow. The atoms are in the order 44 F, 3 Ge, 3 Ru, 2 Hg and 4 Pb.

```
  volume of cell :      772.76
      direct lattice vectors                 reciprocal lattice vectors
     7.817405637  0.001940963 -0.004954216     0.127911248 -0.022730030 -0.022204872
     1.369605253  7.712664382 -0.005457333    -0.000046162  0.129649478 -0.022046089
     2.611900785  2.179934605 12.814373113     0.000049433  0.000046427  0.078019398

 POSITION                                       TOTAL-FORCE (eV/Angst)
 -----------------------------------------------------------------------------------
      8.43297      7.62283      2.09773         0.000234     -0.001332      0.000496
      7.54448      4.47524      4.07250        -0.000321     -0.000764      0.000248
      5.18574      5.72624      4.05601         0.000001     -0.000513      0.000413
      3.96717      1.33687      5.57356        -0.000150     -0.000193      0.000254
      1.47171      0.14562      0.76535        -0.000024      0.000707      0.000464
      3.23322      4.25293      0.95639         0.000047      0.000766     -0.000123
      4.20028      1.87087      1.12351        -0.000177      0.000992      0.000013
      1.68317      2.60056      5.01304         0.000297     -0.000089      0.000922
      9.70105      4.04355     12.70635        -0.000251     -0.000067      0.000605
      8.07365      5.91079     12.43608        -0.000229      0.000254     -0.000507
      2.68303      6.21581      2.69024         0.001438      0.000753      0.000776
      9.64544      8.04280      4.27681         0.000275     -0.000048      0.000766
      3.42948      3.66854      6.71269        -0.000122     -0.000874      0.000515
      4.58491      4.50120     12.41243        -0.000220      0.000457      0.000079
      8.53732      2.00951      2.37308        -0.001411     -0.000487      0.000378
      6.21193      2.12924      3.88829        -0.001013     -0.000731     -0.000475
      3.94769      3.39690      3.85836        -0.000724     -0.000145      0.000298
      8.44836      4.54889      1.40126         0.001030     -0.000235      0.001244
      2.64487      0.63317      3.07419        -0.000484      0.002137     -0.000127
      7.30646      7.03758      4.91540         0.000101     -0.000115     -0.000007
      1.97951      5.35283      5.15504        -0.000249     -0.000484      0.000124
      5.82985      6.81718      1.48076        -0.001129      0.001319      0.000092
      5.11564      6.41881      6.70718         0.000131     -0.000266      0.000090
      4.61083      2.13836     10.65986         0.000395      0.000961     -0.000371
      3.22748      4.42934      9.80181        -0.000011      0.000105     -0.000420
      8.69469      5.52910      9.79635        -0.000000      0.000174     -0.000698
      5.91572      4.58478      8.82162         0.000219     -0.000097     -0.000046
      8.30314      8.56413      7.03670        -0.000042     -0.000667     -0.000330
     10.13544      5.79429      7.70589         0.000240      0.000041      0.000146
      8.44193      8.59837     11.38334        -0.000117      0.000336     -0.000965
      5.78636      3.81112      5.82659        -0.000207     -0.000568      0.000310
      3.08882      8.03681      6.50708         0.000112     -0.000347      0.000200
      4.31069      6.57239      9.09216         0.000631     -0.000130     -0.000628
      9.90177      7.77841      9.16935         0.000475      0.000124     -0.000331
      5.81552      4.05461      2.13422        -0.000561      0.000149      0.000346
      7.50643      5.78712      7.28308        -0.000043     -0.000553     -0.000596
      6.67461      7.49673      8.96178         0.000381     -0.000457     -0.000733
     11.39317      8.79293     12.26823         0.001619      0.000191     -0.000911
      9.23948      2.56753     10.24821        -0.000094      0.000473      0.000024
      3.39458      1.50620      8.14285         0.000462     -0.000737     -0.000007
      5.89909      6.31073     11.14425        -0.000229      0.000701     -0.000873
     10.66211      6.45422     11.22193         0.000053     -0.000422     -0.000752
      6.89428      3.82786     11.31226        -0.000236      0.000554     -0.000332
      8.93631      2.73744      7.54617         0.000323     -0.000593      0.000233
      2.33862      7.95283      2.50142        -0.000116      0.000018      0.000261
     10.31979      6.07231      9.50919         0.000406      0.000398      0.000738
      5.93069      6.17324      8.17513         0.000175     -0.000035     -0.000890
      5.75470      3.97164      3.99818        -0.000055      0.000176     -0.000903
      2.58266      2.06938      6.59456         0.000111     -0.000183      0.000199
      6.35874      5.16765     12.50203        -0.000214      0.000432     -0.000142
      6.26016      8.05879      3.22082        -0.002200     -0.001085     -0.000048
      1.88000      3.99350      3.07946         0.001289     -0.000780      0.000294
      6.97166      5.51013      0.17203        -0.000010      0.000401     -0.000186
      9.02085      6.94259      6.09556        -0.000226     -0.000175     -0.000194
      7.11212      2.06428      9.43926         0.000114      0.000093      0.000692
      3.02314      2.90378     11.57902         0.000307      0.000464      0.000374
 -----------------------------------------------------------------------------------
    total drift:                                0.019717     -0.032877     -0.018680
```

This is the unstrained structure of polymorph F1. Reduced by its symmetry, with the conventional cell in Å and degrees and one atom of each site, it is:

```
P1; a 7.817, b 7.833, c 13.258, α 78.7, β 78.7, γ 79.9
Hg 0.546 0.974 0.252
Hg 0.081 0.450 0.241
Ge 0.063 0.976 0.196
Ge 0.971 0.577 0.743
Ge 0.437 0.620 0.638
Ru 0.557 0.427 0.312
Ru 0.137 0.123 0.515
Ru 0.418 0.394 0.976
Pb 0.763 0.710 0.014
Pb 0.861 0.765 0.476
Pb 0.653 0.059 0.737
Pb 0.064 0.121 0.904
F 0.859 0.942 0.164
F 0.773 0.490 0.318
F 0.443 0.653 0.317
F 0.353 0.050 0.435
F 0.168 0.002 0.060
F 0.296 0.530 0.075
F 0.470 0.218 0.088
F 0.045 0.227 0.391
F 0.867 0.244 0.992
F 0.622 0.492 0.971
F 0.142 0.746 0.210
F 0.956 0.948 0.335
F 0.206 0.327 0.524
F 0.209 0.310 0.969
F 0.994 0.208 0.186
F 0.660 0.190 0.304
F 0.342 0.355 0.301
F 0.946 0.558 0.110
F 0.256 0.014 0.240
F 0.665 0.804 0.384
F 0.017 0.580 0.403
F 0.558 0.851 0.116
F 0.360 0.684 0.524
F 0.304 0.042 0.832
F 0.095 0.358 0.765
F 0.769 0.500 0.765
F 0.457 0.400 0.689
F 0.711 0.955 0.550
F 0.994 0.581 0.602
F 0.632 0.863 0.889
F 0.524 0.365 0.455
F 0.068 0.898 0.508
F 0.200 0.651 0.710
F 0.886 0.806 0.716
F 0.604 0.478 0.167
F 0.667 0.589 0.569
F 0.484 0.774 0.700
F 0.985 0.869 0.958
F 0.896 0.107 0.800
F 0.219 0.016 0.636
F 0.364 0.572 0.870
F 0.968 0.589 0.876
F 0.544 0.247 0.883
F 0.913 0.188 0.589
Hg has 5 or 8 F at 2.16–2.53 Å; Ge has 5 or 6 F at 1.70–1.92 Å; Ru has 6 F at 1.81–1.95 Å; Pb has 6 or 7 F at 1.97–2.71 Å.
```

Tensors and directions refer to the frame that has x along a and y in the plane of a and b. In it the conventional cell's vectors, in Å, are:

```
a = 7.8174 0.0019 -0.0050
b = 1.3696 7.7127 -0.0055
c = 2.6119 2.1799 12.8144
```

### The strained cells

Hooke's law in Voigt's notation is σ = C ε, where the indices 1 to 6 stand for xx, yy, zz, yz, xz and xy, and a shear is the engineering strain, twice the tensor's entry. The symmetry of this cell leaves 21 independent constants. Each strain gives six stresses, and 6 strains fix them all. Each is taken with both signs, and half the difference of the two stresses is used, which cancels the stress at rest and the term of second order. In each run the first point has the atoms carried along by the strain, and the later ones relax them at a fixed cell. The last geometry is calculated again, from its own orbitals, since the stress settles later than the energy. The forces' change between such repeats is their noise, and can take them a little over the limit.

Strain 1 is ε₁ = 1%.

```
point 1
DAV:  23    -0.674201134033E+03    0.32778E-07   -0.14173E-05 11910   0.236E-02
   1 F= -.67420113E+03 E0= -.67420113E+03  d E =-.682639E-13  mag=     2.0000
  in kB     -25.80596   -10.53352   -10.58551    -1.46327    -0.49212    -0.07069
  largest force 406.8 meV/Å
point 2
DAV:  13    -0.674239387952E+03    0.12797E-05   -0.84307E-06 10300   0.157E-02
   1 F= -.67423939E+03 E0= -.67423939E+03  d E =-.182168E-22  mag=     2.0000
  in kB      -7.76257    -5.85508    -5.70372     0.56814     0.23082     0.45688
  largest force 77.8 meV/Å
point 3
DAV:  16    -0.674212275678E+03    0.21213E-05   -0.17947E-06  8100   0.183E-02
   1 F= -.67421228E+03 E0= -.67421228E+03  d E =-.129617E-27  mag=     2.0000
  in kB      -5.69031    -4.67115    -3.93088     0.58183     0.50323     0.20969
  largest force 347.0 meV/Å
point 4
DAV:  16    -0.674242324997E+03    0.42540E-06   -0.12061E-06  7600   0.734E-03
   1 F= -.67424232E+03 E0= -.67424232E+03  d E =-.126447E-11  mag=     2.0000
  in kB      -8.61530    -5.66399    -5.48704     0.33273     0.35523     0.28634
  largest force 15.4 meV/Å
point 5
DAV:  14    -0.674242390674E+03   -0.90826E-07   -0.36128E-07  7000   0.364E-03
   1 F= -.67424239E+03 E0= -.67424239E+03  d E =-.184282E-25  mag=     2.0000
  in kB      -8.80351    -5.92533    -5.48948     0.26494     0.29890     0.32404
  largest force 8.4 meV/Å
point 6
DAV:  14    -0.674242475821E+03   -0.30588E-07   -0.17427E-07  6900   0.258E-03
   1 F= -.67424248E+03 E0= -.67424248E+03  d E =-.871631E-11  mag=     2.0000
  in kB      -8.76318    -5.85508    -5.48438     0.31583     0.32379     0.32421
  largest force 3.5 meV/Å
point 7
DAV:  14    -0.674242474948E+03   -0.15498E-07   -0.16640E-07  6540   0.247E-03
   1 F= -.67424247E+03 E0= -.67424247E+03  d E =-.416490E-11  mag=     2.0000
  in kB      -8.72814    -5.82057    -5.47635     0.32637     0.29988     0.32465
  largest force 5.1 meV/Å
point 8
DAV:  14    -0.674242480789E+03   -0.19390E-07   -0.12663E-07  6400   0.217E-03
   1 F= -.67424248E+03 E0= -.67424248E+03  d E =-.275367E-11  mag=     2.0000
  in kB      -8.72929    -5.82668    -5.45977     0.31279     0.31575     0.32726
  largest force 4.2 meV/Å
point 9
DAV:  14    -0.674242483872E+03   -0.19769E-07   -0.11577E-07  6400   0.212E-03
   1 F= -.67424248E+03 E0= -.67424248E+03  d E =-.330089E-11  mag=     2.0000
  in kB      -8.73097    -5.81437    -5.46840     0.32665     0.31191     0.32832
  largest force 3.9 meV/Å
point 10
DAV:  14    -0.674242483920E+03   -0.10259E-08   -0.63162E-09  6400   0.526E-04
   1 F= -.67424248E+03 E0= -.67424248E+03  d E =-.301494E-11  mag=     2.0000
  in kB      -8.73064    -5.81424    -5.46797     0.32655     0.31152     0.32842
  largest force 2.9 meV/Å
```

The last point's cell, positions and forces are:

```
  volume of cell :      780.49
      direct lattice vectors                 reciprocal lattice vectors
     7.895579700  0.001941000 -0.004954200     0.126644800 -0.022730032 -0.022204871
     1.383301400  7.712664400 -0.005457300    -0.000045705  0.129649478 -0.022046089
     2.638019800  2.179934600 12.814373100     0.000048943  0.000046427  0.078019398

 POSITION                                       TOTAL-FORCE (eV/Angst)
 -----------------------------------------------------------------------------------
      8.52593      7.63974      2.11792         0.000060      0.000033      0.000257
      7.60000      4.44233      4.07560        -0.000192      0.000121     -0.000219
      5.25949      5.72998      4.04522         0.000067      0.000215     -0.000369
      3.98790      1.32711      5.55782        -0.000041      0.000074     -0.000034
      1.46016      0.13850      0.76635        -0.000424     -0.000324     -0.000351
      3.25371      4.23754      0.96739        -0.000097     -0.000069      0.000000
      4.23938      1.86151      1.12055         0.000300      0.000286      0.000058
      1.70967      2.59440      5.00477         0.000134      0.000135      0.000284
      9.82829      4.09337     12.69533         0.000274     -0.000402     -0.000270
      8.12347      5.90933     12.43346         0.000522      0.000361     -0.000205
      2.69440      6.21146      2.69978        -0.000361     -0.000133      0.000090
      9.75371      8.04555      4.28774         0.000265      0.000340      0.000373
      3.45309      3.65567      6.70517        -0.000041     -0.000329      0.000171
      4.64129      4.48727     12.41969         0.000086     -0.000139     -0.000219
      8.63386      2.01254      2.38377         0.000028      0.000162      0.000022
      6.24118      2.11757      3.88172         0.000019      0.000143      0.000207
      3.98805      3.41902      3.84576         0.000091      0.000087      0.000022
      8.53484      4.57317      1.41718        -0.000736      0.000482     -0.000939
      2.66262      0.61290      3.05730         0.000050     -0.000076     -0.000425
      7.39696      7.04562      4.91166        -0.000170      0.000416     -0.000115
      1.96520      5.34157      5.16124         0.000282      0.000155      0.000125
      5.92371      6.81121      1.46919         0.000508     -0.000708     -0.000349
      5.18979      6.42949      6.70021        -0.000046     -0.000078      0.000316
      4.62753      2.12800     10.67384         0.000027     -0.000249     -0.000002
      3.26403      4.43302      9.79874        -0.000065     -0.000069     -0.000073
      8.81683      5.55713      9.80914         0.000067      0.000170     -0.000085
      5.98630      4.59157      8.81680         0.000154     -0.000250      0.000034
      8.40349      8.56409      7.05271        -0.000194      0.000001      0.000257
     10.23577      5.79937      7.70424        -0.000137      0.000072     -0.000018
      8.54492      8.59005     11.38030         0.000115     -0.000590      0.000360
      5.81940      3.80801      5.81907        -0.000051      0.000057     -0.000014
      3.11789      8.02682      6.50171        -0.000188      0.000072     -0.000000
      4.36003      6.56397      9.07591         0.000039     -0.000065      0.000011
     10.03849      7.79097      9.17023         0.000209      0.000134      0.000119
      5.87639      4.04675      2.12546         0.000251     -0.000136     -0.000268
      7.58314      5.80449      7.29218        -0.000140      0.000096     -0.000232
      6.72838      7.50308      8.97062        -0.000119     -0.000196     -0.000247
     11.46003      8.82454     12.28453        -0.000578     -0.000233      0.000279
      9.33329      2.59464     10.25181        -0.000112     -0.000021     -0.000146
      3.41948      1.49056      8.13247        -0.000085     -0.000188     -0.000104
      5.94211      6.30593     11.15158        -0.000108     -0.000089     -0.000023
     10.80234      6.46548     11.21650        -0.000217     -0.000055      0.000316
      6.95131      3.82899     11.30746         0.000010     -0.000252     -0.000431
      9.03963      2.72400      7.54154        -0.000241     -0.000121     -0.000101
      2.35663      7.95162      2.50732         0.002460     -0.000345      0.001389
     10.44575      6.07945      9.50526        -0.000235     -0.000163     -0.000260
      5.99552      6.18093      8.17298        -0.000337     -0.000040      0.000371
      5.80343      3.96510      3.99015         0.000310     -0.000054      0.000078
      2.60595      2.05606      6.58682         0.000045      0.000427      0.000581
      6.41079      5.16124     12.50574        -0.001226      0.000286     -0.000077
      6.30700      8.04191      3.22190         0.000207      0.000508      0.000052
      1.88908      3.99552      3.08967        -0.000092      0.000178      0.000688
      7.04263      5.47873      0.16452         0.000124     -0.000093     -0.000269
      9.10857      6.94571      6.09766        -0.000203     -0.000425     -0.000128
      7.21746      2.06593      9.44792         0.000008      0.000124     -0.000282
      3.04564      2.91003     11.58502        -0.000277      0.000759     -0.000207
 -----------------------------------------------------------------------------------
    total drift:                                0.022565     -0.047715     -0.027975
```

Strain 1 reversed is ε₁ = −1%.

```
point 1
DAV:  21    -0.674194305576E+03   -0.90818E-06   -0.14436E-05 13410   0.238E-02
   1 F= -.67419431E+03 E0= -.67419431E+03  d E =-.993697E-26  mag=     2.0000
  in kB      19.55209     3.11606     3.01493     1.73560     0.58049    -0.06207
  largest force 441.4 meV/Å
point 2
DAV:  18    -0.674225491186E+03   -0.10191E-05   -0.61984E-06  9480   0.162E-02
   1 F= -.67422549E+03 E0= -.67422549E+03  d E =-.159622E-12  mag=     2.0000
  in kB      -0.53864    -3.30101    -2.85930    -0.59091    -0.39702    -0.46087
  largest force 168.0 meV/Å
point 3
DAV:  16    -0.674162674883E+03    0.14702E-05   -0.16535E-05 13770   0.328E-02
   1 F= -.67416267E+03 E0= -.67416267E+03  d E =-.647585E-12  mag=     2.0000
  in kB      -7.95479    -4.73867    -5.85405    -0.90215    -0.52299    -0.64880
  largest force 501.6 meV/Å
point 4
DAV:  15    -0.674238225945E+03    0.20708E-05   -0.27890E-05 16080   0.302E-02
   1 F= -.67423823E+03 E0= -.67423823E+03  d E =-.136998E-16  mag=     2.0000
  in kB       1.20000    -2.12251    -2.33835    -0.38837    -0.21575    -0.44323
  largest force 29.9 meV/Å
point 5
DAV:  14    -0.674235589232E+03    0.54351E-07   -0.19943E-06  7530   0.114E-02
   1 F= -.67423559E+03 E0= -.67423559E+03  d E =-.174926E-24  mag=     2.0000
  in kB       1.49320    -1.71422    -2.23792    -0.11716    -0.14957    -0.67110
  largest force 29.0 meV/Å
point 6
DAV:  14    -0.674238761312E+03   -0.97534E-07   -0.12002E-06  7040   0.849E-03
   1 F= -.67423876E+03 E0= -.67423876E+03  d E =-.969725E-14  mag=     2.0000
  in kB       1.12716    -2.11430    -2.35345    -0.29275    -0.18467    -0.49177
  largest force 8.3 meV/Å
point 7
DAV:  14    -0.674238799712E+03   -0.38010E-07   -0.23590E-07  7000   0.283E-03
   1 F= -.67423880E+03 E0= -.67423880E+03  d E =-.192264E-14  mag=     2.0000
  in kB       1.15445    -2.25617    -2.33239    -0.31890    -0.20029    -0.48136
  largest force 5.5 meV/Å
point 8
DAV:  14    -0.674238831269E+03   -0.22730E-07   -0.22176E-07  6510   0.295E-03
   1 F= -.67423883E+03 E0= -.67423883E+03  d E =-.354143E-14  mag=     2.0000
  in kB       1.12040    -2.28923    -2.40040    -0.31708    -0.20335    -0.49555
  largest force 3.0 meV/Å
point 9
DAV:  14    -0.674238834606E+03   -0.25590E-07   -0.11017E-07  6430   0.197E-03
   1 F= -.67423883E+03 E0= -.67423883E+03  d E =-.120621E-13  mag=     2.0000
  in kB       1.13280    -2.25528    -2.34342    -0.34315    -0.21261    -0.48417
  largest force 3.7 meV/Å
point 10
DAV:  14    -0.674238834609E+03   -0.72760E-11   -0.52322E-09  6400   0.464E-04
   1 F= -.67423883E+03 E0= -.67423883E+03  d E =-.195945E-13  mag=     2.0000
  in kB       1.13419    -2.25355    -2.34185    -0.34299    -0.21262    -0.48427
  largest force 1.9 meV/Å
```

The last point's cell, positions and forces are:

```
  volume of cell :      765.03
      direct lattice vectors                 reciprocal lattice vectors
     7.739231500  0.001941000 -0.004954200     0.129203282 -0.022730031 -0.022204872
     1.355909200  7.712664400 -0.005457300    -0.000046629  0.129649478 -0.022046089
     2.585781800  2.179934600 12.814373100     0.000049932  0.000046427  0.078019398

 POSITION                                       TOTAL-FORCE (eV/Angst)
 -----------------------------------------------------------------------------------
      8.34735      7.59786      2.08124        -0.000035     -0.000299     -0.000143
      7.48870      4.50204      4.06622        -0.000287      0.000492     -0.000950
      5.11458      5.72089      4.07000        -0.000409      0.000269      0.000171
      3.94593      1.34349      5.58746         0.000845      0.000091      0.000531
      1.48598      0.15472      0.76435        -0.000358      0.000005      0.000093
      3.20647      4.27737      0.93912        -0.000085     -0.000112     -0.000226
      4.15036      1.88854      1.12951         0.000191      0.000150      0.000299
      1.65583      2.60655      5.02538         0.000421     -0.000273     -0.000017
      9.56815      3.99387     12.72465         0.000263     -0.000226     -0.000663
      8.01870      5.91202     12.43862        -0.000422      0.000388      0.000167
      2.68550      6.22145      2.68340        -0.000158     -0.000228      0.000210
      9.54204      8.03793      4.26723        -0.000790      0.000065      0.000623
      3.40928      3.67807      6.72143        -0.000164     -0.000160      0.000110
      4.52009      4.52167     12.40684         0.000379     -0.000619      0.000238
      8.43965      2.00475      2.36264        -0.000034     -0.000383     -0.000115
      6.17732      2.13816      3.88921        -0.000124      0.000129     -0.000304
      3.90507      3.37746      3.87425        -0.000091      0.000131      0.000316
      8.35622      4.53140      1.39321         0.000127     -0.000382      0.000159
      2.63025      0.66221      3.09182        -0.000217     -0.000352     -0.000029
      7.21777      7.02610      4.91919        -0.000182      0.000634      0.000771
      1.99367      5.36163      5.14882        -0.000996      0.000036      0.000078
      5.73776      6.82862      1.48386        -0.000129      0.000325      0.000387
      5.04259      6.40196      6.71192         0.000074      0.000277      0.000114
      4.58457      2.14906     10.64869         0.000381      0.000052     -0.000151
      3.18990      4.42695      9.80720         0.000171     -0.000302     -0.000143
      8.57508      5.50842      9.78708        -0.000297     -0.000255     -0.000567
      5.84594      4.57645      8.82597         0.000044     -0.000079      0.000028
      8.20433      8.56364      7.01736        -0.000051      0.000045     -0.000065
     10.03500      5.78600      7.70762         0.000346     -0.000127     -0.000303
      8.33949      8.60235     11.38071        -0.000226     -0.000032     -0.000360
      5.75675      3.80771      5.83256         0.000404      0.000351      0.000182
      3.06184      8.04427      6.51507        -0.000051     -0.000076     -0.000578
      4.26261      6.58010      9.10435         0.000190     -0.000000     -0.000131
      9.76956      7.76768      9.16290         0.000028     -0.000073     -0.000015
      5.74811      4.06532      2.14231        -0.000370      0.000404     -0.000037
      7.43123      5.76760      7.27336         0.000085      0.000022      0.000168
      6.62165      7.48922      8.94931         0.000043      0.000370     -0.000314
     11.32362      8.76584     12.25660         0.000505      0.000251     -0.000181
      9.14167      2.54637     10.25085         0.000247      0.000039     -0.000229
      3.37425      1.51790      8.15255        -0.000985      0.000180      0.000166
      5.85286      6.31602     11.13212         0.000147     -0.000512     -0.000225
     10.52840      6.44966     11.22406        -0.000391     -0.000196     -0.000207
      6.82761      3.82611     11.31991         0.000347     -0.000024      0.000373
      8.83732      2.74816      7.55572        -0.000120      0.000114     -0.000739
      2.32694      7.95314      2.49649         0.000407      0.000310      0.001817
     10.19700      6.06688      9.51135         0.000094      0.000013      0.001229
      5.86698      6.16345      8.17565        -0.000260     -0.000833     -0.000919
      5.70530      3.97565      4.00524         0.000363      0.000835     -0.000576
      2.56156      2.07998      6.60323        -0.000123      0.000311      0.000739
      6.30036      5.17779     12.49729         0.000975     -0.000190     -0.000029
      6.21509      8.06647      3.21908         0.000012      0.001185     -0.000523
      1.87363      3.99027      3.06648         0.000026     -0.000632     -0.001182
      6.90077      5.54077      0.17555         0.000357     -0.000044     -0.000142
      8.93517      6.93763      6.09322         0.000556     -0.000545     -0.000293
      7.01067      2.06269      9.42700        -0.000066     -0.000248      0.000505
      2.99654      2.90225     11.57940        -0.000607     -0.000274      0.000882
 -----------------------------------------------------------------------------------
    total drift:                                0.041470     -0.022858     -0.017888
```

Strain 2 is ε₂ = 1%.

```
point 1
DAV:  21    -0.674203495876E+03    0.14435E-05   -0.19324E-05 14080   0.262E-02
   1 F= -.67420350E+03 E0= -.67420350E+03  d E =-.204884E-21  mag=     2.0000
  in kB     -10.79497   -25.17247   -10.93912     0.71485    -0.45739     0.19438
  largest force 447.0 meV/Å
point 2
DAV:  12    -0.674242476917E+03    0.21125E-05   -0.14919E-05 15130   0.210E-02
   1 F= -.67424248E+03 E0= -.67424248E+03  d E =-.450231E-15  mag=     2.0000
  in kB      -5.82733    -7.46177    -6.25823     0.38681     0.23977     0.02103
  largest force 55.7 meV/Å
point 3
DAV:  14    -0.674237296178E+03    0.22041E-05   -0.16301E-05 13450   0.268E-02
   1 F= -.67423730E+03 E0= -.67423730E+03  d E =-.102175E-21  mag=     2.0000
  in kB      -5.24518    -7.17306    -6.23562     0.20413     0.35060     0.07532
  largest force 141.9 meV/Å
point 4
DAV:  11    -0.674243129796E+03    0.53986E-06   -0.20294E-05 13950   0.303E-02
   1 F= -.67424313E+03 E0= -.67424313E+03  d E =-.214945E-26  mag=     2.0000
  in kB      -5.60724    -7.81408    -6.20270     0.15342     0.33812     0.04995
  largest force 19.4 meV/Å
point 5
DAV:  14    -0.674243385628E+03   -0.47861E-07   -0.34734E-07  7000   0.369E-03
   1 F= -.67424339E+03 E0= -.67424339E+03  d E =-.218651E-11  mag=     2.0000
  in kB      -5.69765    -8.40473    -6.26010     0.05524     0.28979     0.12477
  largest force 21.0 meV/Å
point 6
DAV:  14    -0.674243516073E+03   -0.34132E-07   -0.26777E-07  7000   0.338E-03
   1 F= -.67424352E+03 E0= -.67424352E+03  d E =-.493317E-11  mag=     2.0000
  in kB      -5.82151    -8.56892    -6.28526     0.13383     0.21917     0.10423
  largest force 7.6 meV/Å
point 7
DAV:  14    -0.674243538652E+03   -0.19609E-07   -0.33974E-07  7000   0.318E-03
   1 F= -.67424354E+03 E0= -.67424354E+03  d E =-.118647E-25  mag=     2.0000
  in kB      -5.83440    -8.45541    -6.24234     0.12156     0.22776     0.08694
  largest force 6.4 meV/Å
point 8
DAV:  14    -0.674243545953E+03   -0.97934E-08   -0.17940E-07  6980   0.253E-03
   1 F= -.67424355E+03 E0= -.67424355E+03  d E =-.313693E-26  mag=     2.0000
  in kB      -5.81029    -8.35279    -6.23737     0.13888     0.22195     0.09716
  largest force 7.0 meV/Å
point 9
DAV:  14    -0.674243558773E+03   -0.16036E-07   -0.20222E-07  6830   0.266E-03
   1 F= -.67424356E+03 E0= -.67424356E+03  d E =-.777739E-11  mag=     2.0000
  in kB      -5.79760    -8.46626    -6.27021     0.11985     0.23611     0.10260
  largest force 5.3 meV/Å
point 10
DAV:  14    -0.674243558817E+03   -0.12806E-08   -0.64548E-09  6400   0.560E-04
   1 F= -.67424356E+03 E0= -.67424356E+03  d E =-.713002E-11  mag=     2.0000
  in kB      -5.79578    -8.46448    -6.26880     0.11977     0.23597     0.10294
  largest force 2.5 meV/Å
```

The last point's cell, positions and forces are:

```
  volume of cell :      780.49
      direct lattice vectors                 reciprocal lattice vectors
     7.817405600  0.001960400 -0.004954200     0.127911249 -0.022504982 -0.022204872
     1.369605300  7.789791000 -0.005457300    -0.000046162  0.128365820 -0.022046089
     2.611900800  2.201733900 12.814373100     0.000049432  0.000045967  0.078019398

 POSITION                                       TOTAL-FORCE (eV/Angst)
 -----------------------------------------------------------------------------------
      8.42953      7.74608      2.09409         0.000037     -0.000106     -0.000221
      7.54235      4.50166      4.08734        -0.000510     -0.000373     -0.000113
      5.18984      5.76417      4.05681         0.000388     -0.000408     -0.000008
      3.96900      1.35843      5.56668         0.000146      0.000265     -0.000561
      1.46693      0.15904      0.76130        -0.000118      0.000013      0.000034
      3.22816      4.26102      0.96514        -0.000306      0.000119     -0.000107
      4.20989      1.88010      1.11724        -0.000512      0.000163      0.000207
      1.68453      2.62049      5.00788         0.000130      0.000248      0.000008
      9.70326      4.09796     12.69681        -0.000215     -0.000267      0.000119
      8.07226      5.96622     12.44354        -0.000756     -0.000751      0.000352
      2.65128      6.29793      2.67656         0.000007     -0.000456     -0.000134
      9.64511      8.12837      4.27706        -0.000309     -0.000116      0.000378
      3.40558      3.68350      6.72329        -0.000142     -0.000224      0.000118
      4.59306      4.53292     12.40754        -0.000067     -0.000147      0.000040
      8.56905      2.02861      2.37983        -0.000399     -0.000279      0.000116
      6.19997      2.16202      3.88561        -0.000069      0.001373      0.000161
      3.93923      3.44065      3.85466        -0.000308      0.000359      0.000477
      8.44270      4.60909      1.41121         0.001505     -0.001269      0.001532
      2.65368      0.61075      3.07507         0.000772     -0.000497      0.000889
      7.31747      7.09578      4.90087        -0.000114     -0.000251     -0.000201
      1.98641      5.41489      5.15312        -0.000062      0.000027      0.000113
      5.85303      6.87385      1.49342        -0.001063      0.000866      0.001613
      5.11934      6.48329      6.70840        -0.000214      0.000479     -0.000011
      4.59899      2.17347     10.65431         0.000271      0.000063     -0.000372
      3.21806      4.49371      9.81581        -0.000239      0.000226     -0.000073
      8.69665      5.60917      9.80248        -0.000192      0.000252      0.000258
      5.92390      4.64267      8.81644        -0.000185      0.001288     -0.000310
      8.30491      8.62352      7.03898         0.000342     -0.000258      0.000179
     10.14038      5.86602      7.70962        -0.000071      0.000176     -0.000198
      8.43910      8.68975     11.38668        -0.000819      0.001020     -0.001624
      5.76735      3.84658      5.82825         0.000104     -0.000098      0.000642
      3.09496      8.11301      6.49329         0.000158      0.000323      0.000121
      4.31454      6.62989      9.09593         0.000682     -0.000472     -0.000135
      9.91046      7.85291      9.17784         0.000189     -0.000349      0.000144
      5.81781      4.09478      2.13626        -0.000948     -0.000571      0.001668
      7.51154      5.85348      7.27846         0.000169     -0.000031     -0.000077
      6.67252      7.55901      8.96391        -0.000373     -0.000704     -0.000129
     11.36666      8.91162     12.27498         0.000977      0.000964     -0.000394
      9.24174      2.60155     10.23679        -0.000060      0.000213     -0.000098
      3.38852      1.50650      8.13487         0.000091      0.000225     -0.000166
      5.89962      6.35556     11.15066        -0.000017      0.000117     -0.000123
     10.67118      6.53306     11.22781         0.000099     -0.000631     -0.001272
      6.90436      3.87648     11.30406         0.000142     -0.000294     -0.000388
      8.92086      2.72565      7.53959         0.000094     -0.000240     -0.000076
      2.34003      8.04372      2.50147        -0.000044      0.000752     -0.001952
     10.32459      6.14225      9.51573         0.000581      0.001113      0.001174
      5.93609      6.23258      8.17502         0.001775     -0.001400      0.000696
      5.74926      4.00785      3.99948        -0.000148      0.000191     -0.000697
      2.57662      2.07572      6.58856        -0.000385     -0.000617      0.000773
      6.36341      5.20644     12.50220         0.000231      0.000249      0.000077
      6.27014      8.14737      3.21928         0.000969      0.000168     -0.002094
      1.87618      4.05069      3.08517        -0.000173      0.000406     -0.002199
      6.96799      5.56177      0.16898        -0.000154      0.000072     -0.000192
      9.02781      7.00846      6.09058        -0.000480      0.000069     -0.000323
      7.11952      2.06881      9.43910        -0.000185     -0.000355      0.001464
      3.01614      2.93980     11.58058        -0.000223     -0.000636      0.000894
 -----------------------------------------------------------------------------------
    total drift:                                0.002999     -0.018599     -0.005250
```

Strain 2 reversed is ε₂ = −1%.

```
point 1
DAV:  23    -0.674196032409E+03    0.20213E-05   -0.22876E-05 13500   0.241E-02
   1 F= -.67419603E+03 E0= -.67419603E+03  d E =-.600567E-16  mag=     2.0000
  in kB       3.18163    18.76630     3.22708    -0.75281     0.48187    -0.32538
  largest force 491.6 meV/Å
point 2
DAV:  14    -0.674233979894E+03   -0.25684E-08   -0.10083E-05 12550   0.307E-02
   1 F= -.67423398E+03 E0= -.67423398E+03  d E =-.667634E-23  mag=     2.0000
  in kB      -3.48185    -0.60498    -1.81653    -0.65999    -0.24892    -0.31499
  largest force 71.1 meV/Å
point 3
DAV:  15    -0.674214995178E+03   -0.24543E-06   -0.25885E-05 15650   0.269E-02
   1 F= -.67421500E+03 E0= -.67421500E+03  d E =-.830148E-16  mag=     2.0000
  in kB      -2.32320    -2.57162    -3.01747    -0.06860    -0.24282     0.05855
  largest force 279.1 meV/Å
point 4
DAV:  15    -0.674238140138E+03   -0.10759E-05   -0.25571E-05 14470   0.340E-02
   1 F= -.67423814E+03 E0= -.67423814E+03  d E =-.467200E-21  mag=     2.0000
  in kB      -2.73654    -0.38188    -1.90645    -0.46652    -0.27377    -0.18615
  largest force 24.1 meV/Å
point 5
DAV:  14    -0.674239172304E+03   -0.20460E-07   -0.71195E-07  7000   0.639E-03
   1 F= -.67423917E+03 E0= -.67423917E+03  d E =-.459243E-13  mag=     2.0000
  in kB      -1.92153     0.59939    -1.77601    -0.15709    -0.21539    -0.14679
  largest force 30.0 meV/Å
point 6
DAV:  14    -0.674239584192E+03   -0.33520E-07   -0.41615E-07  7000   0.392E-03
   1 F= -.67423958E+03 E0= -.67423958E+03  d E =-.106361E-16  mag=     2.0000
  in kB      -2.31542     0.40006    -1.86283    -0.23368    -0.18621    -0.20832
  largest force 12.2 meV/Å
point 7
DAV:  14    -0.674239631236E+03   -0.41939E-07   -0.28366E-07  7000   0.310E-03
   1 F= -.67423963E+03 E0= -.67423963E+03  d E =-.218484E-16  mag=     2.0000
  in kB      -2.35027     0.46874    -1.76309    -0.30454    -0.15489    -0.20391
  largest force 5.6 meV/Å
point 8
DAV:  14    -0.674239666923E+03   -0.26121E-07   -0.15265E-07  6800   0.252E-03
   1 F= -.67423967E+03 E0= -.67423967E+03  d E =-.445913E-16  mag=     2.0000
  in kB      -2.30442     0.53108    -1.78221    -0.27009    -0.16406    -0.19584
  largest force 2.8 meV/Å
point 9
DAV:  14    -0.674239668584E+03   -0.40593E-07   -0.16584E-07  6400   0.262E-03
   1 F= -.67423967E+03 E0= -.67423967E+03  d E =-.517779E-16  mag=     2.0000
  in kB      -2.30664     0.50769    -1.78414    -0.26613    -0.15553    -0.21599
  largest force 3.4 meV/Å
point 10
DAV:  14    -0.674239668636E+03   -0.22264E-08   -0.89425E-09  6400   0.620E-04
   1 F= -.67423967E+03 E0= -.67423967E+03  d E =-.653656E-16  mag=     2.0000
  in kB      -2.30396     0.51065    -1.78135    -0.26618    -0.15527    -0.21632
  largest force 2.0 meV/Å
```

The last point's cell, positions and forces are:

```
  volume of cell :      765.03
      direct lattice vectors                 reciprocal lattice vectors
     7.817405600  0.001921600 -0.004954200     0.127911249 -0.022959627 -0.022204872
     1.369605300  7.635537800 -0.005457300    -0.000046163  0.130959068 -0.022046089
     2.611900800  2.158135300 12.814373100     0.000049432  0.000046895  0.078019398

 POSITION                                       TOTAL-FORCE (eV/Angst)
 -----------------------------------------------------------------------------------
      8.43698      7.49823      2.10277        -0.001187     -0.000113     -0.000157
      7.55060      4.43831      4.05925         0.000379      0.000400     -0.000415
      5.18475      5.68037      4.05824        -0.000456     -0.000754     -0.000251
      3.96292      1.30726      5.58162         0.000360      0.000365      0.000695
      1.47745      0.14049      0.77208         0.000055     -0.000061     -0.000478
      3.24058      4.25116      0.94515         0.000578     -0.000398     -0.000603
      4.19506      1.86862      1.12706        -0.000538     -0.000434     -0.000051
      1.68317      2.57913      5.02063         0.000405      0.000107     -0.000234
      9.69738      3.98564     12.71215         0.000133     -0.000248      0.000329
      8.07878      5.86489     12.42883         0.000294     -0.000373     -0.000020
      2.72026      6.14224      2.70683         0.000275     -0.000828      0.000931
      9.64780      7.95861      4.27975        -0.000632      0.000493      0.000052
      3.45774      3.64802      6.70128        -0.000423     -0.001157      0.000869
      4.58184      4.47395     12.41454         0.000030      0.000095     -0.000123
      8.49701      1.99378      2.37014         0.000147      0.000733     -0.000249
      6.22185      2.08787      3.89003         0.000475      0.000535     -0.000175
      3.95806      3.34831      3.86176        -0.000046     -0.000223      0.000156
      8.45799      4.48830      1.39439        -0.000934      0.000521     -0.000433
      2.63451      0.67004      3.07003         0.000637     -0.000082      0.000059
      7.29659      6.97224      4.92431         0.000292     -0.000208      0.000175
      1.97380      5.29208      5.15706        -0.000692     -0.000383      0.000505
      5.80394      6.76030      1.46780         0.000585     -0.000075     -0.000310
      5.10114      6.34827      6.70244        -0.000054      0.000033     -0.000033
      4.63169      2.10848     10.66691         0.000093     -0.000146     -0.000114
      3.23385      4.36453      9.78720        -0.000220      0.000391      0.000276
      8.68535      5.43965      9.78990         0.000228      0.000384     -0.000038
      5.90021      4.53213      8.82743        -0.000154      0.000423     -0.000123
      8.29731      8.50691      7.02893         0.000164     -0.000063     -0.000317
     10.12380      5.71668      7.70227         0.000220     -0.000044     -0.000067
      8.45337      8.51404     11.38204        -0.000169     -0.000181      0.000223
      5.80942      3.76550      5.82505         0.000245      0.000211      0.000075
      3.07894      7.95948      6.52686         0.000024     -0.000092     -0.001113
      4.29726      6.51864      9.08717        -0.000188     -0.000231      0.000227
      9.87824      7.69784      9.15705         0.000225     -0.000353     -0.000075
      5.81775      4.01160      2.13332         0.000156      0.000202     -0.000345
      7.49223      5.72532      7.28719         0.000081      0.000313      0.000481
      6.66884      7.43855      8.95507        -0.000331     -0.000092      0.000165
     11.43606      8.66797     12.26152         0.000132      0.000235     -0.000165
      9.24484      2.52351     10.26130         0.000137      0.000404     -0.000031
      3.40087      1.50296      8.15227        -0.000487     -0.000352      0.000273
      5.90132      6.27171     11.13487         0.000364     -0.000083      0.000764
     10.64600      6.37499     11.21415        -0.000614     -0.000076      0.000262
      6.89122      3.78689     11.31897        -0.000392      0.000187      0.000062
      8.95391      2.74898      7.55484        -0.000060     -0.000163     -0.000411
      2.33566      7.86787      2.50404        -0.000496     -0.000504      0.000149
     10.30533      5.99846      9.50252        -0.000155     -0.000512     -0.000355
      5.91335      6.11858      8.17392        -0.000525      0.000426     -0.000362
      5.76375      3.92768      3.99733        -0.000072      0.001366      0.000045
      2.58898      2.05984      6.60185         0.001616     -0.001073     -0.000288
      6.35872      5.13594     12.49958        -0.001343     -0.000006      0.000034
      6.24379      7.96618      3.22417         0.000691      0.000642      0.000542
      1.89056      3.93725      3.07369        -0.000024      0.000375      0.000434
      6.98444      5.46629      0.17690         0.000208      0.000139     -0.000020
      9.01019      6.87540      6.10187         0.000468      0.000321      0.000016
      7.10977      2.06520      9.43959         0.000361     -0.000189     -0.000141
      3.03629      2.86727     11.57872         0.000132      0.000199     -0.000304
 -----------------------------------------------------------------------------------
    total drift:                               -0.013139      0.012708     -0.026880
```

Strain 3 is ε₃ = 1%.

```
point 1
DAV:  23    -0.674199993038E+03    0.23251E-05   -0.19690E-05 13630   0.271E-02
   1 F= -.67419999E+03 E0= -.67419999E+03  d E =-.144373E-18  mag=     2.0000
  in kB     -10.52070   -10.58417   -26.26006     1.93178     0.85811    -1.32677
  largest force 517.5 meV/Å
point 2
DAV:  15    -0.674237371782E+03    0.33040E-06   -0.68924E-06  9790   0.191E-02
   1 F= -.67423737E+03 E0= -.67423737E+03  d E =-.228655E-20  mag=     2.0000
  in kB      -5.77139    -6.48170    -9.28809     0.25120     0.23924     0.17006
  largest force 76.6 meV/Å
point 3
DAV:  16    -0.674212042605E+03   -0.32718E-06   -0.44040E-06  8420   0.135E-02
   1 F= -.67421204E+03 E0= -.67421204E+03  d E =-.191586E-19  mag=     2.0000
  in kB      -3.68925    -5.24290    -6.93901    -0.02621     0.28704     0.64138
  largest force 314.0 meV/Å
point 4
DAV:  16    -0.674239707766E+03    0.19277E-06   -0.18355E-06  7600   0.117E-02
   1 F= -.67423971E+03 E0= -.67423971E+03  d E =-.130485E-25  mag=     2.0000
  in kB      -5.48361    -6.19390    -9.78155     0.20869     0.35817     0.14032
  largest force 23.0 meV/Å
point 5
DAV:  14    -0.674239795057E+03    0.26652E-07   -0.42867E-07  7000   0.407E-03
   1 F= -.67423980E+03 E0= -.67423980E+03  d E =-.146597E-25  mag=     2.0000
  in kB      -5.45289    -6.26010    -9.93917     0.30890     0.36911     0.14276
  largest force 16.2 meV/Å
point 6
DAV:  14    -0.674239870388E+03   -0.16029E-07   -0.19794E-07  6610   0.273E-03
   1 F= -.67423987E+03 E0= -.67423987E+03  d E =-.176141E-26  mag=     2.0000
  in kB      -5.49145    -6.27425    -9.84273     0.25678     0.37201     0.14998
  largest force 2.1 meV/Å
point 7
DAV:  14    -0.674239870481E+03    0.21319E-08   -0.10541E-08  6400   0.605E-04
   1 F= -.67423987E+03 E0= -.67423987E+03  d E =-.186324E-26  mag=     2.0000
  in kB      -5.48905    -6.27207    -9.84054     0.25687     0.37238     0.14987
  largest force 2.5 meV/Å
```

The last point's cell, positions and forces are:

```
  volume of cell :      780.49
      direct lattice vectors                 reciprocal lattice vectors
     7.817405600  0.001941000 -0.005003700     0.127911249 -0.022730031 -0.021985022
     1.369605300  7.712664400 -0.005511900    -0.000046162  0.129649478 -0.021827811
     2.611900800  2.179934600 12.942516800     0.000049432  0.000046427  0.077246929

 POSITION                                       TOTAL-FORCE (eV/Angst)
 -----------------------------------------------------------------------------------
      8.43177      7.62523      2.14262         0.000432     -0.000123      0.000716
      7.53581      4.46899      4.09001        -0.000408     -0.000099      0.000508
      5.18942      5.73045      4.08524        -0.000313     -0.000031      0.000672
      3.95807      1.34198      5.60716        -0.000459      0.000362      0.000395
      1.45626      0.16069      0.79845        -0.000733     -0.000025      0.000780
      3.21792      4.23940      0.95924         0.000105      0.000104      0.000124
      4.19194      1.85925      1.10339        -0.000370      0.000510     -0.000464
      1.67410      2.61006      5.07986         0.000393     -0.000521      0.000888
      9.69955      4.05129     12.83155         0.000292      0.000424      0.000374
      8.06488      5.91192     12.56280        -0.000689     -0.000489     -0.000395
      2.68712      6.21539      2.72019        -0.000113      0.000790      0.000860
      9.65824      8.03163      4.32032         0.000288      0.000104      0.000104
      3.43190      3.66828      6.77133        -0.000090     -0.000396     -0.000067
      4.57391      4.49950     12.52891        -0.000137     -0.000331     -0.000035
      8.53269      2.01381      2.42171        -0.000179     -0.000464      0.000450
      6.18822      2.12453      3.90576         0.000179      0.001279     -0.000218
      3.93063      3.40972      3.89172         0.000690      0.000390      0.000536
      8.43535      4.56034      1.43340         0.000882     -0.000537      0.000794
      2.65154      0.63796      3.09446        -0.000424     -0.000642      0.000265
      7.31019      7.04450      4.97708         0.000203     -0.000012     -0.000184
      1.96895      5.35285      5.21577         0.000252      0.000396      0.000368
      5.85103      6.80977      1.48359        -0.000266      0.001017      0.001477
      5.11896      6.41875      6.79112         0.000439      0.000043     -0.000153
      4.60241      2.13070     10.78675        -0.000040      0.000259      0.000195
      3.22657      4.43258      9.91131         0.000064      0.000462      0.000001
      8.69773      5.53809      9.89317         0.000695      0.000033     -0.000356
      5.92899      4.58445      8.90276         0.000397     -0.000193     -0.000149
      8.31137      8.55789      7.11647         0.000050     -0.000732     -0.000460
     10.13547      5.80032      7.79587        -0.000092      0.000424      0.000393
      8.45946      8.60497     11.49928        -0.000198     -0.000113     -0.000119
      5.78017      3.81063      5.84664         0.000009     -0.000101     -0.001350
      3.09276      8.03332      6.56177         0.000080      0.000128      0.000012
      4.31816      6.56569      9.18207         0.000039      0.000040      0.000046
      9.91421      7.78373      9.26125         0.000037     -0.000274     -0.000475
      5.79511      4.05403      2.15508        -0.000395     -0.000089      0.000481
      7.51006      5.79500      7.35657         0.000490     -0.000021      0.000013
      6.68190      7.48813      9.05883         0.000383     -0.000627     -0.000501
     11.39246      8.80357     12.41365        -0.000178      0.000449     -0.000013
      9.25231      2.56447     10.36743        -0.000302      0.000107      0.000008
      3.41854      1.49281      8.18443        -0.000732      0.000757     -0.001267
      5.88964      6.31844     11.27065         0.000344     -0.000572      0.000534
     10.66506      6.46853     11.31607         0.000531      0.000125     -0.000322
      6.88443      3.83954     11.41717         0.000050     -0.000002      0.000158
      8.95330      2.72290      7.63107         0.000878     -0.000453     -0.001061
      2.33829      7.95484      2.53934         0.000724      0.000073     -0.001660
     10.32482      6.07395      9.60205        -0.000624     -0.000889      0.001798
      5.93718      6.17374      8.25793        -0.001552     -0.000188     -0.000311
      5.74413      3.96807      4.01858        -0.000741     -0.001408     -0.001928
      2.58716      2.06813      6.64981         0.000448      0.000088      0.000598
      6.34994      5.16716     12.62249         0.000851     -0.000124      0.000819
      6.26049      8.01645      3.25616         0.000361      0.001089     -0.001899
      1.87113      3.99806      3.11134        -0.000858      0.000200     -0.001156
      6.97663      5.49964      0.16183        -0.000056      0.000286     -0.000298
      9.02507      6.94508      6.16032        -0.000308     -0.000216     -0.000286
      7.13426      2.06018      9.54831         0.000306      0.000076      0.000525
      3.02583      2.90918     11.71127        -0.000637     -0.000341      0.000233
 -----------------------------------------------------------------------------------
    total drift:                               -0.000033     -0.027597      0.006530
```

Strain 3 reversed is ε₃ = −1%.

```
point 1
DAV:  21    -0.674192261344E+03    0.22063E-05   -0.60951E-06  9710   0.183E-02
   1 F= -.67419226E+03 E0= -.67419226E+03  d E =-.178519E-26  mag=     1.9999
  in kB       3.01856     3.18107    19.93746    -2.07723    -0.95280     1.36841
  largest force 581.0 meV/Å
point 2
DAV:  12    -0.674232392648E+03   -0.34210E-06   -0.17631E-05 14450   0.211E-02
   1 F= -.67423239E+03 E0= -.67423239E+03  d E =-.274737E-23  mag=     2.0000
  in kB      -2.74007    -1.66331     2.14953    -0.26668    -0.29954    -0.26053
  largest force 51.5 meV/Å
point 3
DAV:  12    -0.674233283131E+03    0.14847E-06   -0.19731E-06  7690   0.118E-02
   1 F= -.67423328E+03 E0= -.67423328E+03  d E =-.647114E-14  mag=     2.0000
  in kB      -2.60826    -1.99456     1.36906    -0.25798    -0.34007    -0.40450
  largest force 45.9 meV/Å
point 4
DAV:  11    -0.674233651314E+03    0.39468E-06   -0.81527E-06  9510   0.229E-02
   1 F= -.67423365E+03 E0= -.67423365E+03  d E =-.144782E-25  mag=     2.0000
  in kB      -2.69058    -1.79866     1.95358    -0.35417    -0.39695    -0.32928
  largest force 48.1 meV/Å
point 5
DAV:  14    -0.674232854618E+03   -0.27350E-07   -0.15172E-06  7630   0.106E-02
   1 F= -.67423285E+03 E0= -.67423285E+03  d E =-.851642E-13  mag=     2.0000
  in kB      -2.30371    -1.43446     2.61746    -0.40107    -0.34493    -0.06641
  largest force 33.6 meV/Å
point 6
DAV:  14    -0.674234526456E+03   -0.95359E-07   -0.64537E-07  7030   0.616E-03
   1 F= -.67423453E+03 E0= -.67423453E+03  d E =-.443182E-20  mag=     2.0000
  in kB      -2.71829    -1.91318     2.16106    -0.47029    -0.38210    -0.23563
  largest force 6.5 meV/Å
point 7
DAV:  14    -0.674234596454E+03    0.42855E-08   -0.33362E-07  7000   0.387E-03
   1 F= -.67423460E+03 E0= -.67423460E+03  d E =-.181645E-15  mag=     2.0000
  in kB      -2.41906    -1.65786     2.28315    -0.32364    -0.32637    -0.24928
  largest force 17.0 meV/Å
point 8
DAV:  14    -0.674234725143E+03   -0.22148E-07   -0.21080E-07  6600   0.292E-03
   1 F= -.67423473E+03 E0= -.67423473E+03  d E =-.158410E-16  mag=     2.0000
  in kB      -2.37399    -1.58869     2.31442    -0.31922    -0.33504    -0.25851
  largest force 2.5 meV/Å
point 9
DAV:  14    -0.674234707948E+03   -0.26994E-07   -0.21856E-07  7000   0.285E-03
   1 F= -.67423471E+03 E0= -.67423471E+03  d E =-.221373E-17  mag=     2.0000
  in kB      -2.48784    -1.70689     2.18701    -0.32513    -0.34679    -0.26004
  largest force 5.1 meV/Å
point 10
DAV:  14    -0.674234708052E+03   -0.66939E-09   -0.74821E-09  6400   0.523E-04
   1 F= -.67423471E+03 E0= -.67423471E+03  d E =-.551877E-17  mag=     2.0000
  in kB      -2.48792    -1.70742     2.18715    -0.32515    -0.34692    -0.25980
  largest force 4.5 meV/Å
```

The last point's cell, positions and forces are:

```
  volume of cell :      765.03
      direct lattice vectors                 reciprocal lattice vectors
     7.817405600  0.001941000 -0.004904700     0.127911249 -0.022730031 -0.022429163
     1.369605300  7.712664400 -0.005402700    -0.000046163  0.129649478 -0.022268777
     2.611900800  2.179934600 12.686229400     0.000049433  0.000046426  0.078807473

 POSITION                                       TOTAL-FORCE (eV/Angst)
 -----------------------------------------------------------------------------------
      8.43385      7.61509      2.05789        -0.000019      0.000962     -0.000820
      7.55531      4.46650      4.05723        -0.000458      0.000463     -0.000837
      5.18449      5.71262      4.02444        -0.000023      0.001527     -0.000197
      3.97569      1.32590      5.54948         0.000307      0.000194     -0.001886
      1.48440      0.14217      0.73597         0.000455     -0.000688      0.000451
      3.25012      4.27322      0.94940        -0.000233     -0.000282      0.001090
      4.21041      1.88825      1.13677        -0.000162      0.000351     -0.000727
      1.69591      2.58958      4.95018        -0.001215      0.000335      0.000328
      9.70017      4.03590     12.57798         0.001205      0.000166      0.000332
      8.08554      5.91912     12.30801         0.002197      0.001848     -0.000032
      2.68862      6.22381      2.66216        -0.000627     -0.000106      0.000000
      9.63587      8.05420      4.23772        -0.000903      0.000378     -0.001620
      3.42830      3.66400      6.66083         0.000444      0.001410     -0.000574
      4.59928      4.51060     12.29145        -0.000677      0.000546     -0.000283
      8.53081      2.00933      2.33167         0.000307      0.000243     -0.000315
      6.22992      2.12267      3.87249         0.000143     -0.000124     -0.000184
      3.96429      3.37793      3.82520        -0.001570     -0.000088     -0.001751
      8.46267      4.54426      1.37591        -0.002598      0.001176     -0.002868
      2.63741      0.64510      3.05104         0.000590     -0.001643      0.001229
      7.30472      7.02021      4.84875        -0.000780      0.000142     -0.000518
      1.99018      5.35111      5.09398         0.000019      0.000376      0.000013
      5.80394      6.82520      1.47527         0.001546     -0.003257     -0.002665
      5.10623      6.41098      6.62060         0.000589     -0.001124     -0.000095
      4.62709      2.15352     10.53637        -0.000650      0.000290      0.000366
      3.22823      4.42687      9.69170         0.000296     -0.000355      0.000827
      8.68997      5.51694      9.69751         0.000246      0.000795      0.000616
      5.89894      4.58607      8.74137         0.000563     -0.000329      0.000655
      8.29122      8.57029      6.94947        -0.000238      0.000253      0.000317
     10.13405      5.78382      7.61522         0.000040      0.000293      0.000451
      8.43089      8.59787     11.26683         0.001657     -0.002399      0.003480
      5.79170      3.80261      5.80641        -0.000519     -0.000440     -0.003373
      3.08255      8.03770      6.45683        -0.000205     -0.000449     -0.000104
      4.29980      6.58068      9.00063        -0.000314      0.000256      0.000558
      9.88289      7.77074      9.07245         0.000348      0.000401      0.000857
      5.83866      4.04769      2.11360         0.001835      0.001295     -0.000537
      7.49862      5.77764      7.20895         0.000072      0.000210      0.000161
      6.66290      7.50849      8.85573         0.000327      0.000146      0.000216
     11.40767      8.77934     12.12006        -0.003059     -0.001952      0.001479
      9.22905      2.56848     10.13119        -0.000108      0.000323      0.001230
      3.36205      1.51625      8.10932         0.001386      0.000412     -0.001180
      5.91272      6.31188     11.01352        -0.000151     -0.000483      0.001110
     10.65692      6.44191     11.12527        -0.000213      0.001251      0.002308
      6.90851      3.82501     11.20264        -0.000714      0.000377     -0.000050
      8.91600      2.75182      7.46139        -0.000269      0.000055      0.001397
      2.33726      7.95630      2.46774         0.000070     -0.000479      0.000430
     10.31217      6.07004      9.41494        -0.000025     -0.000762     -0.002768
      5.91882      6.17258      8.09058        -0.000542      0.000789     -0.000335
      5.76665      3.96495      3.97722         0.000838     -0.001113      0.003744
      2.57633      2.06760      6.54428         0.000318     -0.000863      0.001032
      6.37118      5.17598     12.37705        -0.001435     -0.000423     -0.000208
      6.25247      8.09010      3.19077         0.001456     -0.000447      0.001212
      1.89523      3.99041      3.04618        -0.000797     -0.001214      0.002295
      6.97421      5.52860      0.18203         0.000507      0.000469     -0.001109
      9.01478      6.93663      6.03230         0.000828      0.000693      0.000448
      7.09207      2.07315      9.32933         0.000301      0.000633     -0.002514
      3.02374      2.90087     11.44661        -0.000390     -0.000044     -0.001085
 -----------------------------------------------------------------------------------
    total drift:                                0.017573     -0.018070     -0.036279
```

Strain 4 is ε₄ = 1.5%.

```
point 1
DAV:  21    -0.674215084360E+03    0.14554E-05   -0.76555E-06 10680   0.173E-02
   1 F= -.67421508E+03 E0= -.67421508E+03  d E =-.966186E-17  mag=     1.9999
  in kB      -4.72109    -4.49412    -2.48536     0.39399   -10.22714     2.65881
  largest force 440.7 meV/Å
point 2
DAV:  12    -0.674243149899E+03   -0.33485E-06   -0.89941E-06 11390   0.176E-02
   1 F= -.67424315E+03 E0= -.67424315E+03  d E =-.107579E-14  mag=     2.0000
  in kB      -3.80234    -3.77746    -3.52508     0.00665    -1.94351    -0.06708
  largest force 37.7 meV/Å
point 3
DAV:  10    -0.674243004900E+03    0.95247E-06   -0.18800E-05 13670   0.197E-02
   1 F= -.67424300E+03 E0= -.67424300E+03  d E =-.757881E-14  mag=     2.0000
  in kB      -3.24849    -3.38863    -3.36271    -0.00574    -1.82604    -0.16672
  largest force 61.4 meV/Å
point 4
DAV:  10    -0.674242864937E+03    0.14535E-05   -0.23011E-05 17150   0.226E-02
   1 F= -.67424286E+03 E0= -.67424286E+03  d E =-.723222E-17  mag=     2.0000
  in kB      -3.62864    -3.61713    -3.27820    -0.07411    -2.11388    -0.16483
  largest force 43.3 meV/Å
point 5
DAV:  14    -0.674244099696E+03   -0.43074E-08   -0.46212E-07  7000   0.552E-03
   1 F= -.67424410E+03 E0= -.67424410E+03  d E =-.336459E-26  mag=     2.0000
  in kB      -3.62564    -3.68934    -3.41881     0.00539    -2.13600    -0.08467
  largest force 6.7 meV/Å
point 6
DAV:  14    -0.674244109127E+03   -0.64683E-08   -0.25021E-07  7000   0.309E-03
   1 F= -.67424411E+03 E0= -.67424411E+03  d E =-.541655E-27  mag=     2.0000
  in kB      -3.67140    -3.75455    -3.34724    -0.08657    -2.13518    -0.06936
  largest force 4.3 meV/Å
point 7
DAV:  14    -0.674244144018E+03   -0.16596E-07   -0.15684E-07  6570   0.242E-03
   1 F= -.67424414E+03 E0= -.67424414E+03  d E =-.550757E-27  mag=     2.0000
  in kB      -3.68364    -3.70860    -3.42245    -0.05301    -2.10806    -0.10115
  largest force 3.5 meV/Å
point 8
DAV:  14    -0.674244149734E+03   -0.10194E-07   -0.12529E-07  6570   0.217E-03
   1 F= -.67424415E+03 E0= -.67424415E+03  d E =-.748827E-27  mag=     2.0000
  in kB      -3.67143    -3.73101    -3.42961    -0.03010    -2.13528    -0.08412
  largest force 3.8 meV/Å
point 9
DAV:  14    -0.674244152402E+03   -0.97352E-08   -0.10540E-07  6470   0.195E-03
   1 F= -.67424415E+03 E0= -.67424415E+03  d E =-.627255E-27  mag=     2.0000
  in kB      -3.71231    -3.73767    -3.41954    -0.05466    -2.14012    -0.08296
  largest force 3.4 meV/Å
point 10
DAV:  14    -0.674244152428E+03   -0.97498E-09   -0.64184E-09  6400   0.536E-04
   1 F= -.67424415E+03 E0= -.67424415E+03  d E =-.579951E-27  mag=     2.0000
  in kB      -3.71347    -3.73876    -3.42098    -0.05465    -2.13997    -0.08299
  largest force 1.7 meV/Å
```

The last point's cell, positions and forces are:

```
  volume of cell :      772.72
      direct lattice vectors                 reciprocal lattice vectors
     7.817405600  0.001903800 -0.004939600     0.127911249 -0.022564764 -0.022035636
     1.369605300  7.712623500  0.052387700    -0.000046162  0.129822125 -0.023019755
     2.611900800  2.276042400 12.830722600     0.000049432 -0.000538749  0.078023439

 POSITION                                       TOTAL-FORCE (eV/Angst)
 -----------------------------------------------------------------------------------
      8.45046      7.63264      2.16298        -0.000033     -0.000044     -0.000361
      7.54515      4.50810      4.09204         0.000365     -0.000273      0.000001
      5.19384      5.75337      4.09571         0.000121     -0.000023     -0.000373
      3.96626      1.38575      5.61283        -0.000075      0.000225     -0.000048
      1.48617      0.14459      0.76923        -0.000116     -0.000074      0.000004
      3.22599      4.26371      0.95808        -0.000163      0.000239     -0.000398
      4.18847      1.88522      1.16240         0.000085     -0.000073      0.000157
      1.68150      2.63849      5.02598         0.000154      0.000015     -0.000601
      9.70124      4.12107     12.73332         0.000192     -0.000200     -0.000227
      8.07701      5.98898     12.48205        -0.000564      0.000129      0.000089
      2.70014      6.22807      2.75482         0.000368      0.000211     -0.000132
      9.66027      8.07069      4.33658        -0.000116      0.000323     -0.000263
      3.42334      3.72454      6.73137        -0.000100      0.000175     -0.000035
      4.58214      4.59800     12.43887         0.000300     -0.000172      0.000186
      8.55922      2.02150      2.37004        -0.000044      0.000415     -0.000536
      6.21625      2.15765      3.89571        -0.000313     -0.000239     -0.000362
      3.95008      3.42681      3.89183        -0.000005      0.000222     -0.000531
      8.44735      4.55944      1.43996        -0.000277      0.000253     -0.000120
      2.66039      0.64046      3.08558         0.000029      0.000779     -0.001111
      7.29957      7.08538      4.97219         0.000401     -0.000222     -0.000752
      1.94798      5.39309      5.21515        -0.000005      0.000074     -0.000578
      5.85203      6.84789      1.50032        -0.000089      0.000034     -0.000366
      5.10205      6.44666      6.74885         0.000140      0.000150     -0.000504
      4.61075      2.22041     10.68182         0.000163     -0.000100      0.000634
      3.22708      4.51316      9.85232         0.000174     -0.000115      0.000348
      8.69325      5.61187      9.85435        -0.000137     -0.000115      0.000594
      5.90298      4.65316      8.88281         0.000089     -0.000274      0.000197
      8.30187      8.62396      7.08000         0.000209      0.000176     -0.000008
     10.13062      5.85368      7.76350        -0.000165      0.000130     -0.000156
      8.43313      8.66748     11.42725        -0.000194     -0.000033      0.000512
      5.79723      3.82665      5.85294        -0.000191      0.000034      0.000259
      3.08516      8.09239      6.58272        -0.000063     -0.000063     -0.000348
      4.30539      6.65170      9.13484        -0.000129      0.000045      0.000085
      9.89572      7.85836      9.21055        -0.000064     -0.000033      0.000151
      5.80255      4.09042      2.15944        -0.000100      0.000204     -0.000350
      7.49771      5.83586      7.33697         0.000024      0.000004      0.000013
      6.66663      7.57090      8.98377        -0.000103     -0.000365      0.000230
     11.39625      8.87571     12.35341         0.000298     -0.000023      0.000123
      9.23742      2.64404     10.27275         0.000142     -0.000257      0.000413
      3.37520      1.57408      8.17650        -0.000009     -0.000049      0.000622
      5.91514      6.39145     11.16563         0.000066     -0.000632     -0.000064
     10.66566      6.54859     11.26918         0.000344      0.000086      0.000294
      6.89390      3.90215     11.36677         0.000105      0.000074      0.000646
      8.92409      2.80064      7.55663        -0.000233     -0.000045      0.000259
      2.35499      7.96674      2.56281         0.000313     -0.000055      0.000605
     10.31689      6.15646      9.56196         0.000001      0.000022     -0.000674
      5.92149      6.23559      8.21978        -0.000555     -0.000498      0.000372
      5.75816      3.99771      4.02601        -0.000238     -0.000078      0.001698
      2.57781      2.12353      6.61718         0.000385     -0.000022      0.000850
      6.35622      5.25813     12.53713         0.000346     -0.000441     -0.000274
      6.27791      8.07566      3.25559        -0.000518     -0.000440      0.000431
      1.88636      4.01759      3.10964        -0.000071      0.000312      0.000066
      6.95952      5.49877      0.20884        -0.000089      0.000376      0.000463
      9.01643      6.99369      6.15483         0.000034      0.000123     -0.000259
      7.11843      2.15376      9.44094        -0.000048      0.000051     -0.000631
      3.02467      2.98425     11.60445        -0.000044      0.000080     -0.000242
 -----------------------------------------------------------------------------------
    total drift:                                0.006323     -0.029928     -0.028559
```

Strain 4 reversed is ε₄ = −1.5%.

```
point 1
DAV:  21    -0.674214892740E+03   -0.11877E-05   -0.16222E-05 14410   0.231E-02
   1 F= -.67421489E+03 E0= -.67421489E+03  d E =-.263943E-21  mag=     1.9999
  in kB      -3.18103    -3.14919    -5.27261    -0.47137    10.31732    -2.79228
  largest force 444.2 meV/Å
point 2
DAV:  12    -0.674241999618E+03   -0.72153E-06   -0.11591E-05 11910   0.190E-02
   1 F= -.67424200E+03 E0= -.67424200E+03  d E =-.256337E-24  mag=     2.0000
  in kB      -4.79250    -4.52760    -4.41292    -0.19508     1.94646    -0.24200
  largest force 47.8 meV/Å
point 3
DAV:  15    -0.674237320279E+03   -0.12472E-05   -0.21465E-05 13200   0.193E-02
   1 F= -.67423732E+03 E0= -.67423732E+03  d E =-.447928E-19  mag=     2.0000
  in kB      -4.23219    -4.15764    -4.62942    -0.03448     1.51880     0.28226
  largest force 155.8 meV/Å
point 4
DAV:  12    -0.674243632737E+03    0.26863E-05   -0.56033E-06  9210   0.245E-02
   1 F= -.67424363E+03 E0= -.67424363E+03  d E =-.337358E-18  mag=     2.0000
  in kB      -4.74408    -4.43181    -4.51928    -0.14064     2.06891    -0.03774
  largest force 12.6 meV/Å
point 5
DAV:  14    -0.674243654123E+03   -0.14743E-06   -0.62416E-07  7000   0.584E-03
   1 F= -.67424365E+03 E0= -.67424365E+03  d E =-.625697E-12  mag=     2.0000
  in kB      -4.42223    -4.10945    -4.55897     0.06832     2.29854     0.02910
  largest force 41.8 meV/Å
point 6
DAV:  14    -0.674244090310E+03   -0.34692E-07   -0.27098E-07  7000   0.338E-03
   1 F= -.67424409E+03 E0= -.67424409E+03  d E =-.500914E-13  mag=     2.0000
  in kB      -4.59582    -4.28465    -4.59147    -0.06959     2.26878    -0.08969
  largest force 10.5 meV/Å
point 7
DAV:  14    -0.674244098506E+03   -0.17368E-07   -0.57035E-07  7000   0.477E-03
   1 F= -.67424410E+03 E0= -.67424410E+03  d E =-.628532E-12  mag=     2.0000
  in kB      -4.55635    -4.33195    -4.52020    -0.07414     2.27187    -0.20182
  largest force 21.1 meV/Å
point 8
DAV:  14    -0.674244182111E+03   -0.39945E-08   -0.33837E-07  7000   0.326E-03
   1 F= -.67424418E+03 E0= -.67424418E+03  d E =-.155537E-12  mag=     2.0000
  in kB      -4.57968    -4.28869    -4.55149    -0.09278     2.26825    -0.15099
  largest force 3.6 meV/Å
point 9
DAV:  14    -0.674244176097E+03   -0.21973E-07   -0.17717E-07  6830   0.260E-03
   1 F= -.67424418E+03 E0= -.67424418E+03  d E =-.406525E-12  mag=     2.0000
  in kB      -4.58977    -4.29150    -4.54463    -0.06206     2.23960    -0.14472
  largest force 5.2 meV/Å
point 10
DAV:  14    -0.674244176128E+03   -0.82582E-08   -0.78101E-09  6400   0.599E-04
   1 F= -.67424418E+03 E0= -.67424418E+03  d E =-.521599E-12  mag=     2.0000
  in kB      -4.58816    -4.28977    -4.54330    -0.06201     2.23960    -0.14492
  largest force 5.2 meV/Å
```

The last point's cell, positions and forces are:

```
  volume of cell :      772.72
      direct lattice vectors                 reciprocal lattice vectors
     7.817405600  0.001978200 -0.004968800     0.127911249 -0.022897856 -0.022376606
     1.369605300  7.712705300 -0.063302300    -0.000046163  0.129491417 -0.021074903
     2.611900800  2.083826800 12.798023600     0.000049433  0.000631608  0.078024135

 POSITION                                       TOTAL-FORCE (eV/Angst)
 -----------------------------------------------------------------------------------
      8.41578      7.60026      2.03262         0.000131      0.000346     -0.000921
      7.54408      4.42800      4.05630         0.000547     -0.000293     -0.000875
      5.17982      5.68969      4.01912        -0.000128     -0.000786     -0.000850
      3.96825      1.28375      5.54446        -0.000541      0.000638      0.000566
      1.45678      0.15293      0.76166         0.000219      0.000074     -0.000389
      3.24193      4.24349      0.95621         0.001458     -0.001066     -0.002717
      4.21558      1.85849      1.07625        -0.000118      0.000255     -0.000341
      1.68631      2.55961      5.00335        -0.000368      0.000416     -0.001607
      9.70115      3.96508     12.67932         0.000901     -0.000191     -0.000108
      8.07508      5.84242     12.39349        -0.000731     -0.000210     -0.000119
      2.67547      6.20721      2.62802         0.000027     -0.000550     -0.000665
      9.63151      8.01224      4.21818        -0.000099      0.000556     -0.001530
      3.43408      3.60996      6.70020         0.000475      0.000644      0.000550
      4.59334      4.40973     12.38042         0.000452      0.000667     -0.000078
      8.50213      1.99620      2.37846         0.000355     -0.000168     -0.000490
      6.20072      2.08935      3.87971         0.000210     -0.000794     -0.000152
      3.94288      3.36075      3.82536        -0.000047     -0.000444      0.000203
      8.44865      4.53692      1.36513        -0.000981      0.000625     -0.001196
      2.62732      0.64043      3.05946         0.000052     -0.000335     -0.000648
      7.31280      6.98216      4.85630        -0.000273      0.000067     -0.000122
      2.01021      5.30905      5.09599        -0.000276      0.000120     -0.000079
      5.79856      6.78352      1.45789         0.000716     -0.000699     -0.001351
      5.12265      6.38040      6.66409        -0.000660      0.000523     -0.000164
      4.61680      2.06571     10.63443        -0.000293      0.000483      0.000667
      3.22559      4.35081      9.75009         0.000239     -0.000146      0.000695
      8.69451      5.45582      9.73958        -0.000751      0.000126      0.000850
      5.92608      4.51688      8.76361        -0.000402     -0.000866      0.001195
      8.30320      8.50232      6.98851         0.000598      0.000186      0.001542
     10.13768      5.73755      7.65068         0.000067      0.000825      0.001148
      8.45617      8.53839     11.34000         0.000098     -0.000044      0.000477
      5.77322      3.78328      5.80109         0.000520     -0.000060     -0.000644
      3.09120      7.97916      6.43335        -0.000164      0.000244      0.000414
      4.31536      6.49562      9.04957         0.000045      0.000223      0.001046
      9.91035      7.70478      9.12935         0.000369      0.001456      0.000958
      5.82899      4.01319      2.11120        -0.000093     -0.000481     -0.001804
      7.51105      5.73414      7.22699        -0.000436      0.000641      0.000715
      6.68044      7.42341      8.93028        -0.000529      0.000714      0.001666
     11.40347      8.70872     12.17462         0.000211     -0.000536     -0.000144
      9.24256      2.49658     10.22449        -0.000643      0.000156      0.000335
      3.40602      1.43789      8.11716        -0.000117     -0.000531      0.001890
      5.88859      6.24180     11.12345        -0.000139      0.000218      0.000435
     10.65951      6.36302     11.17653        -0.000816     -0.000231      0.001027
      6.90185      3.76764     11.24956        -0.001050      0.001338      0.002525
      8.94347      2.67397      7.53584        -0.000619      0.000119      0.000741
      2.32128      7.93984      2.44032        -0.001285     -0.000407      0.000547
     10.32187      5.99477      9.45852        -0.000082     -0.003601     -0.003725
      5.93592      6.10891      8.12832         0.003117     -0.000231     -0.000803
      5.75061      3.93477      3.97117         0.000903      0.001310      0.001086
      2.58506      2.01320      6.57681         0.001013     -0.000872     -0.001473
      6.36666      5.08477     12.46388        -0.001674     -0.000318      0.000751
      6.23570      8.02796      3.18773         0.001160     -0.000435      0.001319
      1.87529      3.96525      3.04678         0.000618     -0.000664      0.000763
      6.99253      5.53262      0.13457        -0.000353      0.000745      0.002699
      9.02388      6.88779      6.03600        -0.000508     -0.000041     -0.001623
      7.10771      1.98003      9.43619        -0.000341      0.000501     -0.001606
      3.02580      2.82825     11.55138         0.000018      0.000783     -0.000586
 -----------------------------------------------------------------------------------
    total drift:                                0.022676     -0.000668      0.008867
```

Strain 5 is ε₅ = 1.5%.

```
point 1
DAV:  21    -0.674215094690E+03    0.12090E-05   -0.61363E-06  9790   0.189E-02
   1 F= -.67421509E+03 E0= -.67421509E+03  d E =-.233981E-17  mag=     1.9999
  in kB      -3.93048    -3.61444    -5.99097    -0.58791     2.72729   -10.18626
  largest force 328.4 meV/Å
point 2
DAV:  12    -0.674242260683E+03   -0.32935E-06   -0.15368E-05 12970   0.192E-02
   1 F= -.67424226E+03 E0= -.67424226E+03  d E =-.467033E-20  mag=     2.0000
  in kB      -3.39971    -3.89461    -3.62204    -0.07909     0.04572    -2.05985
  largest force 37.8 meV/Å
point 3
DAV:  11    -0.674242702300E+03   -0.53485E-06   -0.85682E-06 10230   0.239E-02
   1 F= -.67424270E+03 E0= -.67424270E+03  d E =-.309770E-20  mag=     2.0000
  in kB      -3.47079    -3.78604    -3.38888     0.27373    -0.07690    -1.80510
  largest force 55.4 meV/Å
point 4
DAV:  13    -0.674232631680E+03   -0.93024E-06   -0.67998E-06  9310   0.163E-02
   1 F= -.67423263E+03 E0= -.67423263E+03  d E =-.383378E-24  mag=     2.0000
  in kB      -3.49613    -4.10916    -4.11711     1.08958     0.00580    -1.66186
  largest force 105.7 meV/Å
point 5
DAV:  14    -0.674243469786E+03   -0.67393E-06   -0.15455E-06  7310   0.105E-02
   1 F= -.67424347E+03 E0= -.67424347E+03  d E =-.198763E-26  mag=     2.0000
  in kB      -3.59143    -3.78282    -3.70982     0.26398     0.07584    -2.07426
  largest force 15.9 meV/Å
point 6
DAV:  14    -0.674243719736E+03   -0.42812E-07   -0.31559E-07  7000   0.366E-03
   1 F= -.67424372E+03 E0= -.67424372E+03  d E =-.115507E-10  mag=     2.0000
  in kB      -3.54187    -3.81345    -3.80067     0.26797     0.12426    -2.23144
  largest force 8.3 meV/Å
point 7
DAV:  14    -0.674243822095E+03   -0.28653E-07   -0.27520E-07  7000   0.314E-03
   1 F= -.67424382E+03 E0= -.67424382E+03  d E =-.194436E-25  mag=     2.0000
  in kB      -3.59039    -3.87050    -3.83486     0.20947     0.11922    -2.28859
  largest force 4.4 meV/Å
point 8
DAV:  14    -0.674243824209E+03    0.34561E-08   -0.16037E-07  6470   0.244E-03
   1 F= -.67424382E+03 E0= -.67424382E+03  d E =-.662339E-11  mag=     2.0000
  in kB      -3.54258    -3.83446    -3.76740     0.23555     0.10399    -2.23096
  largest force 5.1 meV/Å
point 9
DAV:  14    -0.674243835714E+03   -0.15134E-07   -0.13891E-07  6470   0.231E-03
   1 F= -.67424384E+03 E0= -.67424384E+03  d E =-.218039E-11  mag=     2.0000
  in kB      -3.49753    -3.78071    -3.75251     0.25577     0.08477    -2.23902
  largest force 3.2 meV/Å
point 10
DAV:  21    -0.674243847523E+03   -0.56923E-06   -0.13838E-05 13200   0.218E-02
   1 F= -.67424385E+03 E0= -.67424385E+03  d E =-.404542E-11  mag=     1.9999
  in kB      -3.53079    -3.82650    -3.80052     0.25906     0.08255    -2.23817
  largest force 7.9 meV/Å
point 11
DAV:   8    -0.674243664794E+03    0.12123E-05   -0.44226E-06  8630   0.134E-02
   1 F= -.67424366E+03 E0= -.67424366E+03  d E =-.185811E-24  mag=     2.0000
  in kB      -3.69961    -3.94130    -3.82935     0.23512     0.06385    -2.26981
  largest force 19.6 meV/Å
point 12
DAV:   7    -0.674243815685E+03    0.37764E-06   -0.48909E-06  9120   0.161E-02
   1 F= -.67424382E+03 E0= -.67424382E+03  d E =-.462996E-15  mag=     2.0000
  in kB      -3.66393    -3.93797    -3.87965     0.23181     0.07414    -2.26967
  largest force 11.4 meV/Å
point 13
DAV:   6    -0.674243836473E+03   -0.93624E-06   -0.86362E-06 10480   0.160E-02
   1 F= -.67424384E+03 E0= -.67424384E+03  d E =-.267525E-14  mag=     2.0000
  in kB      -3.58372    -3.87830    -3.80037     0.23834     0.08315    -2.25890
  largest force 6.2 meV/Å
point 14
DAV:  14    -0.674243704511E+03   -0.90826E-07   -0.13862E-06  7330   0.657E-03
   1 F= -.67424370E+03 E0= -.67424370E+03  d E =-.758042E-12  mag=     2.0000
  in kB      -3.41111    -3.74581    -3.62716     0.25193     0.10907    -2.23182
  largest force 22.0 meV/Å
point 15
DAV:  14    -0.674243792360E+03   -0.31112E-07   -0.29601E-07  7000   0.329E-03
   1 F= -.67424379E+03 E0= -.67424379E+03  d E =-.108855E-11  mag=     2.0000
  in kB      -3.46861    -3.81612    -3.72448     0.23552     0.09474    -2.25347
  largest force 8.6 meV/Å
point 16
DAV:  14    -0.674243503818E+03    0.22340E-06   -0.25631E-06  7430   0.896E-03
   1 F= -.67424350E+03 E0= -.67424350E+03  d E =-.765498E-14  mag=     2.0000
  in kB      -3.63523    -3.96010    -3.90247     0.24672     0.06670    -2.31957
  largest force 37.2 meV/Å
point 17
DAV:  14    -0.674243835066E+03   -0.37689E-08   -0.14423E-06  7390   0.618E-03
   1 F= -.67424384E+03 E0= -.67424384E+03  d E =-.116387E-10  mag=     2.0000
  in kB      -3.52330    -3.82482    -3.77845     0.24538     0.07841    -2.26665
  largest force 3.8 meV/Å
point 18
DAV:  14    -0.674243773841E+03   -0.23872E-07   -0.35182E-07  7000   0.332E-03
   1 F= -.67424377E+03 E0= -.67424377E+03  d E =-.401935E-11  mag=     2.0000
  in kB      -3.56306    -3.82494    -3.69062     0.23870     0.06108    -2.25285
  largest force 15.0 meV/Å
point 19
DAV:  14    -0.674243831356E+03   -0.20038E-07   -0.23880E-07  7000   0.291E-03
   1 F= -.67424383E+03 E0= -.67424383E+03  d E =-.311835E-26  mag=     2.0000
  in kB      -3.52233    -3.82258    -3.75752     0.24687     0.08465    -2.27928
  largest force 3.3 meV/Å
point 20
DAV:  14    -0.674243831391E+03    0.46566E-09   -0.77331E-09  6400   0.605E-04
   1 F= -.67424383E+03 E0= -.67424383E+03  d E =-.179521E-25  mag=     2.0000
  in kB      -3.52284    -3.82275    -3.75799     0.24703     0.08499    -2.27945
  largest force 2.6 meV/Å
```

The last point's cell, positions and forces are:

```
  volume of cell :      772.72
      direct lattice vectors                 reciprocal lattice vectors
     7.817368400  0.001941000  0.053676300     0.128084991 -0.022730032 -0.023165509
     1.369564400  7.712664400  0.004814700     0.000119190  0.129649478 -0.022046983
     2.708008600  2.179934600 12.833962400    -0.000535743  0.000046427  0.078023416

 POSITION                                       TOTAL-FORCE (eV/Angst)
 -----------------------------------------------------------------------------------
      8.46348      7.62814      2.18183        -0.000221      0.000057     -0.000177
      7.56926      4.48234      4.11099         0.000113      0.000036      0.000812
      5.21692      5.74034      4.10905         0.000098     -0.000159      0.000748
      4.01768      1.33478      5.56962         0.000047      0.000107      0.000272
      1.48815      0.14792      0.76603        -0.000052      0.000378     -0.000247
      3.22210      4.28276      0.95512        -0.000091     -0.000155      0.000137
      4.16377      1.89811      1.15877         0.000241      0.000103      0.000958
      1.72152      2.59704      5.03186        -0.000683      0.000615     -0.000111
      9.78620      4.03772     12.80639        -0.000303     -0.000238     -0.000246
      8.16080      5.90516     12.49015        -0.000394     -0.000215     -0.000685
      2.71574      6.22066      2.70992        -0.000259     -0.000140      0.000479
      9.68095      8.05233      4.35352        -0.000409      0.000281     -0.000383
      3.47074      3.66002      6.73053        -0.000301      0.000093      0.000992
      4.66231      4.51825     12.43575         0.000786      0.000324     -0.000513
      8.57227      2.01560      2.43436         0.000203      0.000175     -0.000117
      6.23511      2.14343      3.90615        -0.000835     -0.000043      0.000311
      3.96880      3.42013      3.89745         0.000218      0.000109      0.000151
      8.45149      4.56173      1.47690         0.000347     -0.000193      0.000034
      2.67409      0.63584      3.08165         0.000119     -0.000011      0.000171
      7.35422      7.03504      4.99003        -0.000386      0.000197      0.000726
      2.01779      5.34068      5.16540        -0.000034     -0.000035      0.000530
      5.86670      6.85269      1.52746         0.000171      0.000309      0.000111
      5.18771      6.40783      6.75189        -0.000118     -0.000020      0.001043
      4.69180      2.14708     10.67928        -0.000555      0.000811     -0.000627
      3.28767      4.42501      9.82196         0.000321     -0.000472     -0.000417
      8.75597      5.52702      9.86260        -0.000089     -0.000131     -0.000811
      5.97496      4.57615      8.87395         0.000337      0.000272     -0.000140
      8.36974      8.56106      7.10730        -0.000233     -0.000485      0.000053
     10.20498      5.79512      7.77942        -0.000002      0.000390      0.000031
      8.52360      8.59073     11.47273         0.000387      0.000045     -0.000516
      5.82117      3.80478      5.86154        -0.000815      0.000420     -0.000696
      3.15168      8.02075      6.51143         0.000203     -0.000154     -0.000283
      4.37569      6.57043      9.12980        -0.000140     -0.000091     -0.000199
      9.97015      7.77551      9.24626         0.000037     -0.000170     -0.000035
      5.81748      4.08022      2.16926         0.000442      0.000352     -0.000769
      7.57440      5.76522      7.34299         0.000034      0.000259     -0.000133
      6.73947      7.49436      8.99817        -0.000006     -0.000349     -0.000376
     11.49367      8.78490     12.36705         0.000219     -0.000102     -0.000805
      9.31977      2.55603     10.34337         0.000404      0.000148     -0.000314
      3.45547      1.48659      8.14209        -0.000353     -0.000281     -0.001441
      5.99909      6.30801     11.16650         0.000387     -0.001179      0.000198
     10.72543      6.44800     11.29812        -0.000352     -0.000777     -0.000243
      6.97912      3.81916     11.37068        -0.000114      0.001026      0.000291
      8.99322      2.71585      7.62902         0.000225     -0.000105      0.000105
      2.36954      7.95716      2.51668         0.000155      0.000075     -0.000020
     10.38266      6.06780      9.58307        -0.000089      0.000193     -0.001315
      5.99488      6.16374      8.22480        -0.000181      0.000298      0.000365
      5.77873      3.98177      4.03589         0.000115     -0.000199      0.002545
      2.63249      2.05781      6.60277         0.000409     -0.000446      0.001805
      6.44055      5.17555     12.54062         0.000257      0.000862     -0.002432
      6.28677      8.04321      3.30167        -0.000541     -0.000149      0.001144
      1.90835      3.99501      3.08037         0.000839     -0.000977      0.000527
      6.96852      5.49888      0.23466         0.000240     -0.000975     -0.000830
      9.07478      6.93720      6.16410         0.000313      0.000308      0.002394
      7.18874      2.05778      9.51895         0.000226      0.000061     -0.000449
      3.10529      2.90411     11.61053        -0.000335     -0.000052     -0.001605
 -----------------------------------------------------------------------------------
    total drift:                                0.001810     -0.008426     -0.029337
```

Strain 5 reversed is ε₅ = −1.5%.

```
point 1
DAV:  21    -0.674216146129E+03    0.48887E-07   -0.18189E-05 14910   0.232E-02
   1 F= -.67421615E+03 E0= -.67421615E+03  d E =-.497417E-26  mag=     2.0000
  in kB      -3.80562    -4.29328    -1.85902     0.55050    -2.72662    10.09642
  largest force 347.0 meV/Å
point 2
DAV:  13    -0.674242572108E+03    0.20538E-05   -0.96462E-06 11930   0.185E-02
   1 F= -.67424257E+03 E0= -.67424257E+03  d E =-.875459E-23  mag=     2.0000
  in kB      -4.85747    -4.30988    -4.15268    -0.09582    -0.08873     1.83905
  largest force 69.1 meV/Å
point 3
DAV:  16    -0.674229380935E+03   -0.26339E-08   -0.15813E-06  7670   0.885E-03
   1 F= -.67422938E+03 E0= -.67422938E+03  d E =-.177800E-18  mag=     2.0000
  in kB      -4.26461    -4.22323    -4.73053    -0.46173     0.54012     0.93565
  largest force 215.5 meV/Å
point 4
DAV:  15    -0.674244797026E+03   -0.70641E-06   -0.13188E-05 11670   0.219E-02
   1 F= -.67424480E+03 E0= -.67424480E+03  d E =-.840561E-19  mag=     2.0000
  in kB      -4.78433    -4.34123    -4.27987    -0.40564     0.03553     2.14716
  largest force 16.5 meV/Å
point 5
DAV:  14    -0.674244803433E+03   -0.40156E-07   -0.30721E-07  7000   0.377E-03
   1 F= -.67424480E+03 E0= -.67424480E+03  d E =-.389164E-16  mag=     2.0000
  in kB      -4.72737    -4.23028    -4.28445    -0.26278     0.00921     2.12453
  largest force 11.8 meV/Å
point 6
DAV:  14    -0.674244931844E+03   -0.23538E-07   -0.21250E-07  7000   0.295E-03
   1 F= -.67424493E+03 E0= -.67424493E+03  d E =-.256589E-16  mag=     2.0000
  in kB      -4.75471    -4.26179    -4.27329    -0.28649    -0.03251     2.07023
  largest force 5.5 meV/Å
point 7
DAV:  14    -0.674244940986E+03   -0.20664E-07   -0.23698E-07  6990   0.286E-03
   1 F= -.67424494E+03 E0= -.67424494E+03  d E =-.348794E-17  mag=     2.0000
  in kB      -4.79524    -4.27591    -4.23375    -0.35720    -0.00070     2.08726
  largest force 5.3 meV/Å
point 8
DAV:  14    -0.674244956137E+03   -0.16749E-07   -0.14214E-07  6400   0.233E-03
   1 F= -.67424496E+03 E0= -.67424496E+03  d E =-.177178E-16  mag=     2.0000
  in kB      -4.77441    -4.25242    -4.26745    -0.33110    -0.00779     2.08002
  largest force 4.0 meV/Å
point 9
DAV:  14    -0.674244958619E+03   -0.13002E-07   -0.10498E-07  6400   0.209E-03
   1 F= -.67424496E+03 E0= -.67424496E+03  d E =-.396043E-16  mag=     2.0000
  in kB      -4.78273    -4.29715    -4.26346    -0.33390    -0.01446     2.09240
  largest force 3.7 meV/Å
point 10
DAV:  14    -0.674244958652E+03    0.17462E-09   -0.62143E-09  6400   0.535E-04
   1 F= -.67424496E+03 E0= -.67424496E+03  d E =-.989027E-16  mag=     2.0000
  in kB      -4.78241    -4.29677    -4.26287    -0.33393    -0.01461     2.09263
  largest force 1.4 meV/Å
```

The last point's cell, positions and forces are:

```
  volume of cell :      772.72
      direct lattice vectors                 reciprocal lattice vectors
     7.817442800  0.001941000 -0.063584700     0.127751898 -0.022730031 -0.021246733
     1.369646200  7.712664400 -0.015729300    -0.000211520  0.129649478 -0.022047676
     2.515793000  2.179934600 12.794783800     0.000634613  0.000046426  0.078024158

 POSITION                                       TOTAL-FORCE (eV/Angst)
 -----------------------------------------------------------------------------------
      8.40927      7.61065      2.01172         0.000117      0.000035     -0.000289
      7.51907      4.45969      4.03788        -0.000179      0.000018      0.000151
      5.15439      5.70527      4.00701        -0.000043      0.000088      0.000091
      3.91768      1.33655      5.59109         0.000063      0.000116     -0.000289
      1.46249      0.15051      0.76452         0.000010     -0.000054     -0.000143
      3.24053      4.23420      0.94836         0.000110     -0.000208     -0.000215
      4.22842      1.85389      1.08833        -0.000173      0.000072     -0.000438
      1.64817      2.60192      4.99896        -0.000092     -0.000251     -0.000125
      9.61615      4.04799     12.60925        -0.000006      0.000083      0.000022
      7.98850      5.92148     12.38585        -0.000324     -0.000471      0.000593
      2.66143      6.21280      2.66957        -0.000202     -0.000106     -0.000342
      9.61295      8.03085      4.19977        -0.000168     -0.000110     -0.000069
      3.38703      3.67502      6.70431        -0.000272      0.000159     -0.000333
      4.50721      4.49304     12.38220         0.000239     -0.000009      0.000093
      8.50122      2.00332      2.31475         0.000012     -0.000239     -0.000266
      6.18642      2.10839      3.86589         0.000231      0.000612     -0.000206
      3.92485      3.36826      3.82057         0.000334     -0.000112     -0.000240
      8.44176      4.53538      1.33218         0.000736     -0.000261      0.000637
      2.61906      0.63630      3.06943         0.000053     -0.000324      0.000313
      7.25944      7.03491      4.83650        -0.000249      0.000142     -0.000443
      1.94205      5.36371      5.14354        -0.000178      0.000066     -0.000302
      5.79464      6.78588      1.42606        -0.000424      0.000014      0.000198
      5.03544      6.41678      6.66016         0.000228      0.000198     -0.000199
      4.53480      2.13641     10.64148        -0.000087      0.000224      0.000144
      3.16150      4.43451      9.77993         0.000006      0.000039      0.000206
      8.62893      5.53622      9.72956         0.000049     -0.000014      0.000249
      5.85605      4.59278      8.77147        -0.000213     -0.000026     -0.000251
      8.23506      8.56683      6.96139         0.000060     -0.000048     -0.000202
     10.06085      5.79209      7.63144         0.000059      0.000228     -0.000121
      8.36288      8.60701     11.29242        -0.000322      0.000337     -0.000208
      5.74993      3.80492      5.79222        -0.000100     -0.000214     -0.000472
      3.02441      8.05160      6.50612        -0.000027     -0.000009     -0.000211
      4.24262      6.57266      9.05264        -0.000048      0.000092      0.000325
      9.83286      7.78329      9.08967        -0.000021      0.000074      0.000175
      5.81055      4.02892      2.10124        -0.000076     -0.000105      0.000257
      7.43419      5.80779      7.21954        -0.000070      0.000096     -0.000051
      6.60443      7.50162      8.91496        -0.000010      0.000141     -0.000249
     11.30788      8.79758     12.16759         0.000228      0.000274     -0.000234
      9.15786      2.57915     10.15965         0.000075      0.000131      0.000190
      3.32462      1.52514      8.15441        -0.000006      0.000350      0.000001
      5.80630      6.31858     11.11396         0.000425     -0.000125      0.000334
     10.59771      6.46162     11.14361         0.000198      0.000041     -0.000213
      6.81227      3.84099     11.25597        -0.000082      0.000204      0.000367
      8.87449      2.75907      7.46603         0.000263     -0.000141     -0.000261
      2.31331      7.94931      2.48546         0.000366     -0.000306     -0.000633
     10.25310      6.07866      9.43335         0.000087     -0.000054      0.000174
      5.86241      6.18028      8.12268        -0.000041     -0.000184      0.001395
      5.72993      3.95448      3.96150        -0.000427     -0.000693      0.000765
      2.53062      2.07964      6.59353        -0.001004      0.000908      0.000042
      6.27747      5.16790     12.45995         0.000719     -0.000408      0.000799
      6.23475      8.06626      3.13667         0.000724      0.000294     -0.000692
      1.85479      3.99300      3.07961        -0.000238     -0.000237     -0.000636
      6.98295      5.52762      0.10661        -0.000103      0.000107      0.000012
      8.96614      6.94683      6.02507        -0.000100     -0.000234     -0.000002
      7.03548      2.07400      9.35907        -0.000062      0.000006      0.000251
      2.94410      2.90697     11.54813        -0.000047     -0.000205      0.000552
 -----------------------------------------------------------------------------------
    total drift:                                0.017844     -0.033005     -0.025950
```

Strain 6 is ε₆ = 1.5%.

```
point 1
DAV:  21    -0.674217406059E+03    0.24172E-05   -0.88224E-06 11010   0.204E-02
   1 F= -.67421741E+03 E0= -.67421741E+03  d E =-.370954E-26  mag=     1.9999
  in kB      -6.23773    -2.71699    -1.00140    -9.65572     0.47529    -0.62807
  largest force 323.2 meV/Å
point 2
DAV:  13    -0.674242170366E+03   -0.16116E-05   -0.37649E-06  8490   0.154E-02
   1 F= -.67424217E+03 E0= -.67424217E+03  d E =-.733061E-24  mag=     2.0000
  in kB      -3.16894    -3.40264    -3.85217    -1.11168     0.09736    -0.01297
  largest force 56.3 meV/Å
point 3
DAV:  11    -0.674243927038E+03   -0.48785E-07   -0.11896E-05 11750   0.233E-02
   1 F= -.67424393E+03 E0= -.67424393E+03  d E =-.263454E-13  mag=     2.0000
  in kB      -3.24925    -3.87872    -3.50714    -1.76363     0.08526     0.43164
  largest force 32.6 meV/Å
point 4
DAV:  10    -0.674243809072E+03    0.14195E-05   -0.21233E-05 17010   0.215E-02
   1 F= -.67424381E+03 E0= -.67424381E+03  d E =-.267610E-26  mag=     2.0000
  in kB      -3.63007    -3.85810    -3.30805    -2.33120     0.02549     0.33575
  largest force 54.4 meV/Å
point 5
DAV:  14    -0.674244129205E+03    0.10474E-06   -0.11544E-06  7630   0.809E-03
   1 F= -.67424413E+03 E0= -.67424413E+03  d E =-.117329E-12  mag=     2.0000
  in kB      -3.71780    -3.86654    -3.57862    -2.52632     0.01584     0.20627
  largest force 47.4 meV/Å
point 6
DAV:  14    -0.674244890388E+03   -0.69325E-07   -0.29146E-07  7000   0.359E-03
   1 F= -.67424489E+03 E0= -.67424489E+03  d E =-.227386E-13  mag=     2.0000
  in kB      -3.41814    -3.75097    -3.55573    -1.89210     0.02812     0.25896
  largest force 8.3 meV/Å
point 7
DAV:  14    -0.674244975797E+03   -0.13613E-07   -0.39630E-07  7000   0.397E-03
   1 F= -.67424498E+03 E0= -.67424498E+03  d E =-.579589E-15  mag=     2.0000
  in kB      -3.47508    -3.78772    -3.60013    -1.93760     0.05237     0.28699
  largest force 9.7 meV/Å
point 8
DAV:  14    -0.674244999143E+03   -0.16676E-07   -0.13934E-07  6580   0.232E-03
   1 F= -.67424500E+03 E0= -.67424500E+03  d E =-.437536E-14  mag=     2.0000
  in kB      -3.51671    -3.81923    -3.58352    -2.02487     0.01499     0.26327
  largest force 4.1 meV/Å
point 9
DAV:  14    -0.674245008318E+03   -0.25466E-09   -0.17847E-07  6510   0.238E-03
   1 F= -.67424501E+03 E0= -.67424501E+03  d E =-.465401E-12  mag=     2.0000
  in kB      -3.51144    -3.83108    -3.57022    -2.02558     0.02443     0.27671
  largest force 4.5 meV/Å
point 10
DAV:  14    -0.674245008340E+03   -0.50932E-09   -0.74227E-09  6400   0.549E-04
   1 F= -.67424501E+03 E0= -.67424501E+03  d E =-.758278E-24  mag=     2.0000
  in kB      -3.51095    -3.83066    -3.56953    -2.02563     0.02421     0.27710
  largest force 2.1 meV/Å
```

The last point's cell, positions and forces are:

```
  volume of cell :      772.72
      direct lattice vectors                 reciprocal lattice vectors
     7.817420200  0.060571500 -0.004954200     0.128088928 -0.023690698 -0.022204871
     1.427450300  7.722936400 -0.005457300    -0.001018590  0.129657118 -0.022046090
     2.628250300  2.199523900 12.814373100     0.000049087  0.000046058  0.078019398

 POSITION                                       TOTAL-FORCE (eV/Angst)
 -----------------------------------------------------------------------------------
      8.48594      7.71864      2.09954         0.000407      0.000297     -0.000034
      7.57446      4.50743      4.08931        -0.000566      0.000026     -0.000049
      5.22677      5.77072      4.06137        -0.000243     -0.000077     -0.000581
      3.97584      1.33977      5.56733         0.000456      0.000088     -0.000067
      1.46284      0.14797      0.76179        -0.000081     -0.000179      0.000080
      3.23929      4.27182      0.96438         0.000020      0.000184     -0.000440
      4.23906      1.90332      1.12551         0.000069      0.000365     -0.000400
      1.70250      2.60709      5.00651         0.000292     -0.000213      0.000214
      9.73948      4.15290     12.69027         0.000067     -0.000553     -0.000172
      8.09121      5.99269     12.43281        -0.001714     -0.001277      0.000022
      2.72904      6.24155      2.69320        -0.000017      0.000213     -0.000199
      9.70707      8.12375      4.28046        -0.000372     -0.000055      0.000308
      3.44660      3.66324      6.71787        -0.000568     -0.000680     -0.000103
      4.63243      4.51624     12.42223         0.000282     -0.000194     -0.000031
      8.54355      2.08405      2.37081        -0.000110      0.000074     -0.000044
      6.22609      2.16720      3.90096         0.000224      0.000047      0.000595
      3.97415      3.43730      3.86920         0.000659      0.000114      0.000130
      8.47232      4.64246      1.42585         0.001334     -0.000366      0.001599
      2.64547      0.64829      3.06464        -0.000175     -0.000243      0.000026
      7.37208      7.08015      4.89955         0.000078      0.000022     -0.000213
      2.03182      5.35966      5.15231         0.000061      0.000064     -0.000140
      5.88537      6.86077      1.48566        -0.000615      0.000762      0.000989
      5.17681      6.46371      6.70417         0.000064      0.000655     -0.000555
      4.62803      2.15189     10.66457         0.000229     -0.000140     -0.000259
      3.27980      4.44812      9.80426        -0.000143     -0.000234     -0.000072
      8.75181      5.61116      9.80071         0.000178      0.000047      0.000093
      5.98403      4.62902      8.81366        -0.000139     -0.000375     -0.000035
      8.34998      8.62745      7.03422         0.000056      0.000103     -0.000011
     10.19214      5.86787      7.70380        -0.000073      0.000028     -0.000233
      8.50544      8.68174     11.37514        -0.000519      0.000740     -0.000975
      5.80671      3.85441      5.83560        -0.000177      0.000048      0.000628
      3.14375      8.05352      6.50306         0.000252      0.000713     -0.000108
      4.36448      6.59498      9.08588         0.000039     -0.000307      0.000004
      9.96139      7.85542      9.16208        -0.000236     -0.000015     -0.000089
      5.84442      4.09262      2.14211        -0.000336     -0.000688      0.000758
      7.56782      5.84737      7.27905         0.000116     -0.000202      0.000248
      6.72884      7.53750      8.97395        -0.000385     -0.000689     -0.000238
     11.42679      8.89609     12.28159         0.000921      0.000659     -0.000280
      9.26989      2.64422     10.22994        -0.000370     -0.000173      0.000188
      3.39615      1.50059      8.13979        -0.000080      0.000106      0.000473
      5.90925      6.35284     11.15177        -0.000110     -0.000184     -0.000110
     10.72596      6.54016     11.21676         0.000518     -0.000268     -0.001043
      6.94354      3.88656     11.31005        -0.000163     -0.000169      0.000305
      8.94200      2.80035      7.53588         0.000051     -0.000067     -0.000174
      2.39304      7.97861      2.50185         0.000093      0.000136     -0.000466
     10.37672      6.14902      9.50639        -0.000547     -0.000549      0.001444
      5.99050      6.22107      8.17303        -0.000371      0.000655     -0.000134
      5.78319      4.01284      4.00624         0.000581      0.000415     -0.000822
      2.59115      2.06992      6.59034        -0.000678      0.000059     -0.000200
      6.39059      5.21463     12.50548         0.001557      0.000537      0.001212
      6.31974      8.11776      3.21792         0.000287      0.000212     -0.001889
      1.90981      4.00918      3.08431         0.000171      0.000385     -0.000987
      6.99839      5.55369      0.16140         0.000155      0.000199     -0.000133
      9.07781      7.01184      6.09084         0.000050     -0.000259     -0.000028
      7.13431      2.13316      9.42912         0.000043     -0.000091      0.001278
      3.03848      2.91605     11.58013        -0.000522      0.000291      0.000724
 -----------------------------------------------------------------------------------
    total drift:                               -0.015342     -0.021180     -0.012355
```

Strain 6 reversed is ε₆ = −1.5%.

```
point 1
DAV:  21    -0.674217561615E+03    0.55801E-06   -0.12708E-05 12780   0.209E-02
   1 F= -.67421756E+03 E0= -.67421756E+03  d E =-.402093E-15  mag=     1.9999
  in kB      -1.49970    -4.94631    -7.05326     9.76979    -0.39827     0.50543
  largest force 344.3 meV/Å
point 2
DAV:  13    -0.674243318062E+03   -0.22397E-05   -0.40787E-06  8840   0.169E-02
   1 F= -.67424332E+03 E0= -.67424332E+03  d E =-.223340E-24  mag=     2.0000
  in kB      -5.05437    -5.06043    -4.63669     1.49598    -0.11824    -0.05275
  largest force 38.6 meV/Å
point 3
DAV:  15    -0.674237739611E+03   -0.71935E-06   -0.18173E-05 11880   0.184E-02
   1 F= -.67423774E+03 E0= -.67423774E+03  d E =-.249325E-21  mag=     2.0000
  in kB      -3.77210    -3.56942    -4.15370     1.16180     0.10073    -0.46287
  largest force 174.7 meV/Å
point 4
DAV:  14    -0.674245344104E+03    0.15737E-05   -0.16678E-05 12750   0.261E-02
   1 F= -.67424534E+03 E0= -.67424534E+03  d E =-.360087E-19  mag=     2.0000
  in kB      -4.49749    -4.47632    -4.32673     1.71570    -0.03022    -0.29897
  largest force 19.8 meV/Å
point 5
DAV:  14    -0.674245614535E+03   -0.58681E-07   -0.43881E-07  7000   0.452E-03
   1 F= -.67424561E+03 E0= -.67424561E+03  d E =-.505240E-15  mag=     2.0000
  in kB      -4.08049    -4.08910    -4.41767     2.06205     0.01495    -0.41584
  largest force 17.5 meV/Å
point 6
DAV:  14    -0.674245810719E+03   -0.26965E-07   -0.29963E-07  7000   0.357E-03
   1 F= -.67424581E+03 E0= -.67424581E+03  d E =-.461523E-16  mag=     2.0000
  in kB      -4.28606    -4.23260    -4.55750     2.01578     0.01011    -0.40512
  largest force 6.2 meV/Å
point 7
DAV:  14    -0.674245811796E+03   -0.43146E-07   -0.34789E-07  7000   0.410E-03
   1 F= -.67424581E+03 E0= -.67424581E+03  d E =-.453166E-16  mag=     2.0000
  in kB      -4.52191    -4.52590    -4.66171     1.90354     0.01334    -0.38512
  largest force 10.3 meV/Å
point 8
DAV:  14    -0.674245891869E+03   -0.17913E-07   -0.15096E-07  6600   0.235E-03
   1 F= -.67424589E+03 E0= -.67424589E+03  d E =-.136865E-16  mag=     2.0000
  in kB      -4.43427    -4.43356    -4.57265     1.88783     0.03610    -0.41032
  largest force 3.7 meV/Å
point 9
DAV:  14    -0.674245889188E+03   -0.54570E-08   -0.12549E-07  6860   0.229E-03
   1 F= -.67424589E+03 E0= -.67424589E+03  d E =-.646537E-16  mag=     2.0000
  in kB      -4.35743    -4.34787    -4.52886     1.92581     0.02989    -0.41980
  largest force 4.1 meV/Å
point 10
DAV:  14    -0.674245889202E+03   -0.11278E-08   -0.65909E-09  6400   0.522E-04
   1 F= -.67424589E+03 E0= -.67424589E+03  d E =-.762374E-16  mag=     2.0000
  in kB      -4.35897    -4.34903    -4.53050     1.92602     0.02984    -0.41973
  largest force 3.3 meV/Å
```

The last point's cell, positions and forces are:

```
  volume of cell :      772.72
      direct lattice vectors                 reciprocal lattice vectors
     7.817391000 -0.056689500 -0.004954200     0.127747960 -0.021771921 -0.022204872
     1.311760300  7.702392400 -0.005457300     0.000926260  0.129656424 -0.022046088
     2.595551300  2.160345300 12.814373100     0.000049783  0.000046800  0.078019398

 POSITION                                       TOTAL-FORCE (eV/Angst)
 -----------------------------------------------------------------------------------
      8.38138      7.52200      2.09615        -0.000959     -0.001003     -0.000055
      7.51669      4.43735      4.05820        -0.000683     -0.000122     -0.000248
      5.14716      5.67774      4.05107        -0.000399     -0.000320      0.000393
      3.95660      1.32889      5.58080         0.000606     -0.000724     -0.000398
      1.48162      0.14817      0.77055        -0.000004      0.000597     -0.000306
      3.22995      4.23512      0.94774         0.000116      0.000900      0.000800
      4.16956      1.84172      1.11958        -0.000099     -0.000224     -0.000353
      1.66519      2.59393      5.02102         0.000087     -0.000598      0.000164
      9.66548      3.92947     12.71884        -0.001582      0.001514      0.000635
      8.06156      5.83504     12.44066        -0.000718     -0.000661     -0.000323
      2.64533      6.19526      2.68943        -0.001008     -0.000006      0.000113
      9.58533      7.96164      4.27499        -0.000448      0.000140      0.000713
      3.41484      3.66922      6.70913        -0.000438     -0.001233     -0.001054
      4.54592      4.48682     12.40053        -0.000142      0.000315     -0.000402
      8.52391      1.93713      2.37726         0.000413      0.000576      0.000456
      6.19604      2.08659      3.87528         0.000161     -0.001757     -0.000846
      3.92236      3.35382      3.84628         0.000480     -0.000840      0.000360
      8.42664      4.46167      1.38350        -0.000055      0.000458      0.000277
      2.64385      0.63003      3.08147        -0.000646      0.000790      0.000714
      7.24101      6.99178      4.92607         0.000506     -0.000749      0.001294
      1.92725      5.34746      5.16004        -0.000186     -0.000201      0.000111
      5.77218      6.77402      1.47250        -0.000587      0.000535     -0.000026
      5.04261      6.37182      6.70841         0.000463     -0.000457     -0.000346
      4.60120      2.12722     10.65347         0.000025      0.000302     -0.000432
      3.17377      4.40965      9.79927        -0.000670      0.000567      0.000033
      8.63125      5.43589      9.79194         0.000541      0.000348     -0.000385
      5.84085      4.54772      8.83101        -0.000345      0.000210      0.000101
      8.25208      8.50370      7.03518        -0.000028     -0.000022     -0.000040
     10.07331      5.71460      7.70779        -0.000299     -0.000621      0.000676
      8.38595      8.52062     11.39305         0.000173      0.000987     -0.000701
      5.76666      3.76311      5.81742         0.000197     -0.000393      0.000582
      3.02965      8.01907      6.51467        -0.000310      0.000213      0.000283
      4.24738      6.55446      9.09926        -0.000552      0.000618      0.000385
      9.82785      7.69464      9.17292         0.000389      0.000191     -0.000432
      5.79089      4.01510      2.12677        -0.000380      0.000595      0.000519
      7.43471      5.73585      7.28909         0.000786      0.000506     -0.000177
      6.61037      7.46159      8.94873        -0.000049      0.000892     -0.000363
     11.37332      8.68381     12.25253         0.001195     -0.000476     -0.000705
      9.21711      2.48087     10.26526        -0.000436      0.000001      0.000197
      3.39165      1.50761      8.14671         0.000344     -0.000415      0.000969
      5.89451      6.27123     11.13577        -0.000994      0.001202     -0.001166
     10.59196      6.36728     11.22475         0.000514     -0.000442     -0.001154
      6.85471      3.77421     11.31299         0.000419     -0.000508     -0.000814
      8.93107      2.67400      7.55768         0.000716     -0.000459     -0.000154
      2.28355      7.93061      2.50283         0.000462     -0.000418     -0.000436
     10.25359      5.99082      9.51115        -0.000301      0.000151      0.000770
      5.85628      6.13265      8.17832         0.000836     -0.001051     -0.000437
      5.72830      3.92624      3.99005         0.000605     -0.000095     -0.002528
      2.57363      2.06591      6.59975         0.000393      0.003064      0.001144
      6.33385      5.12393     12.49753         0.001055     -0.000083      0.001159
      6.19664      7.99639      3.22276        -0.000385     -0.001348      0.001360
      1.85416      3.97934      3.07641         0.000538      0.000215     -0.000583
      6.95285      5.47195      0.18312        -0.000930     -0.001390      0.001265
      8.95890      6.87297      6.10201        -0.000105     -0.000076     -0.000760
      7.09320      2.00049      9.44981         0.000070     -0.000360      0.000015
      3.01329      2.88851     11.57712         0.001649      0.001164      0.000137
 -----------------------------------------------------------------------------------
    total drift:                               -0.030960     -0.009096     -0.025663
```

### From the stresses to their changes

With a finite basis, VASP's normal stresses carry an offset, which its energies don't, and which falls as one over the volume. It can be read from any strain that changes the volume, provided that both its cells settled and stayed in the same state. Between the two signs, Simpson's rule gives the work per volume as (σ₊ + 4σ₀ + σ₋)·ε/3, and the excess of that over the rise in energy per volume, divided by the change in relative volume, is the offset.

| strain | work (MPa) | rise in energy (MPa) | change in relative volume | offset (GPa) |
| --- | --- | --- | --- | --- |
| 1 | 7.91 | -0.76 | 0.020 | 0.433 |
| 2 | 7.97 | -0.81 | 0.020 | 0.439 |
| 3 | 7.98 | -1.07 | 0.020 | 0.452 |

Their median, 0.439 GPa, times the unstrained volume over the cell's own, is taken off every normal stress from here on. The values span 0.019 GPa. That leaves the unstrained cell with a stress of -0.036 -0.040 -0.032 -0.001 0.006 -0.001 GPa.

Strain 1. Less the offset, the relaxed stress is 0.439 0.147 0.112 -0.031 -0.033 -0.033 GPa, and the opposite strain's -0.557 -0.218 -0.209 0.021 0.048 0.034. Half their difference is 0.498 0.182 0.161 -0.026 -0.041 -0.033 GPa. From the first points, with the atoms clamped, it is 2.272 0.687 0.684 0.054 0.000 0.160 GPa. The atoms relaxed away from where the strain put them. Taking half the difference between the two signs, the root mean square and the largest shift of each element are, in mÅ: F 27.1 and 61.5; Ge 15.3 and 22.3; Ru 13.4 and 14.9; Hg 18.6 and 20.7; Pb 23.6 and 34.0.

Strain 2. Less the offset, the relaxed stress is 0.145 0.412 0.192 -0.024 -0.010 -0.012 GPa, and the opposite strain's -0.213 -0.494 -0.265 0.016 0.022 0.027. Half their difference is 0.179 0.453 0.229 -0.020 -0.016 -0.019 GPa. From the first points, with the atoms clamped, it is 0.703 2.201 0.713 0.047 -0.026 -0.073 GPa. The atoms relaxed away from where the strain put them. Taking half the difference between the two signs, the root mean square and the largest shift of each element are, in mÅ: F 23.9 and 49.0; Ge 12.8 and 16.2; Ru 13.9 and 16.6; Hg 18.0 and 19.1; Pb 14.0 and 19.5.

Strain 3. Less the offset, the relaxed stress is 0.114 0.193 0.550 -0.037 -0.015 -0.026 GPa, and the opposite strain's -0.194 -0.273 -0.662 0.035 0.026 0.033. Half their difference is 0.154 0.233 0.606 -0.036 -0.020 -0.029 GPa. From the first points, with the atoms clamped, it is 0.681 0.693 2.314 -0.091 0.135 -0.200 GPa. The atoms relaxed away from where the strain put them. Taking half the difference between the two signs, the root mean square and the largest shift of each element are, in mÅ: F 21.9 and 53.5; Ge 9.2 and 10.8; Ru 16.8 and 22.4; Hg 27.7 and 37.0; Pb 18.8 and 26.7.

Strain 4. Less the offset, the relaxed stress is -0.067 -0.065 -0.097 0.214 0.008 0.005 GPa, and the opposite strain's 0.020 -0.010 0.015 -0.224 0.014 0.006. Half their difference is -0.044 -0.028 -0.056 0.219 -0.003 0.000 GPa. From the first points, with the atoms clamped, it is 0.077 0.067 -0.139 1.027 -0.273 -0.043 GPa. The atoms relaxed away from where the strain put them. Taking half the difference between the two signs, the root mean square and the largest shift of each element are, in mÅ: F 22.6 and 45.3; Ge 13.0 and 17.7; Ru 7.6 and 9.1; Hg 24.4 and 33.9; Pb 18.0 and 24.9.

Strain 5. Less the offset, the relaxed stress is -0.087 -0.057 -0.063 -0.008 0.228 -0.025 GPa, and the opposite strain's 0.039 -0.009 -0.013 0.001 -0.209 0.033. Half their difference is -0.063 -0.024 -0.025 -0.005 0.219 -0.029 GPa. From the first points, with the atoms clamped, it is 0.006 -0.034 0.207 -0.273 1.014 0.057 GPa. The atoms relaxed away from where the strain put them. Taking half the difference between the two signs, the root mean square and the largest shift of each element are, in mÅ: F 23.3 and 46.5; Ge 10.3 and 11.7; Ru 16.4 and 18.4; Hg 28.3 and 37.4; Pb 19.0 and 28.4.

Strain 6. Less the offset, the relaxed stress is -0.088 -0.056 -0.082 -0.002 -0.028 0.203 GPa, and the opposite strain's -0.003 -0.004 0.014 -0.003 0.042 -0.193. Half their difference is -0.042 -0.026 -0.048 0.000 -0.035 0.198 GPa. From the first points, with the atoms clamped, it is 0.237 -0.111 -0.303 -0.044 0.057 0.971 GPa. The atoms relaxed away from where the strain put them. Taking half the difference between the two signs, the root mean square and the largest shift of each element are, in mÅ: F 23.6 and 46.7; Ge 16.0 and 21.0; Ru 13.8 and 19.2; Hg 10.4 and 14.0; Pb 16.9 and 24.3.

### Checks

The energies give a second estimate of each strain's stiffness, ε·Cε/|ε|², which owes nothing to the stresses. It can be much noisier, since the number of plane waves changes in steps with the cell, and so is only a check against gross errors. The sag is the work done on a cell, by the trapezoid rule, less its rise in energy, as a mean over the two signs. It is near zero if the response is linear, and large if the atoms or electrons fell into another state.

| strain | stiffness from the stresses (GPa) | from the energies (GPa) | mean sag (meV/atom) | largest shift of an atom (mÅ) | largest stress that the fit misses (GPa) |
| --- | --- | --- | --- | --- | --- |
| 1 | 49.8 | 49.2 | 0.002 | 64.0 | 0.004 |
| 2 | 45.3 | 45.3 | 0.000 | 57.0 | 0.002 |
| 3 | 60.6 | 63.2 | -0.011 | 58.8 | 0.003 |
| 4 | 14.6 | 15.4 | -0.008 | 47.8 | 0.001 |
| 5 | 14.6 | 15.0 | -0.004 | 52.7 | 0.003 |
| 6 | 13.2 | 13.1 | 0.001 | 54.1 | 0.003 |

To test the k-mesh, strain 1's relaxed cells were calculated again on a 4×4×2 mesh, without relaxing further. Less the offset, the stress came out, in GPa, as:

```
strain 1          0.4396 0.1478 0.1141 -0.0311 -0.0328 -0.0330
strain 1 reversed -0.5535 -0.2148 -0.2055 0.0211 0.0483 0.0343
```

Divided by the strain's smallest component, 1%, the change in half their difference moves a constant by at most 0.11 GPa.

To test the strain's size, strain 6 was repeated at half of it.

For ε₆ = 0.75%, the points were:

```
point 1
DAV:  21    -0.674243084512E+03    0.10335E-05   -0.10090E-05 11850   0.185E-02
   1 F= -.67424308E+03 E0= -.67424308E+03  d E =-.196576E-25  mag=     1.9999
  in kB      -5.23586    -3.46245    -2.60971    -4.82438     0.23400    -0.34309
  largest force 164.2 meV/Å
point 2
DAV:  11    -0.674249210947E+03   -0.50099E-06   -0.42270E-06  7835   0.170E-02
   1 F= -.67424921E+03 E0= -.67424921E+03  d E =-.644976E-19  mag=     2.0000
  in kB      -3.64032    -3.71324    -3.81846    -0.63956     0.03233    -0.04613
  largest force 29.7 meV/Å
point 3
DAV:  11    -0.674247714592E+03    0.18157E-05   -0.38413E-06  8010   0.170E-02
   1 F= -.67424771E+03 E0= -.67424771E+03  d E =-.123651E-23  mag=     2.0000
  in kB      -3.26425    -3.83386    -3.97732    -0.39796     0.01706     0.20372
  largest force 80.7 meV/Å
point 4
DAV:  10    -0.674249788580E+03    0.12063E-05   -0.20040E-05 16080   0.229E-02
   1 F= -.67424979E+03 E0= -.67424979E+03  d E =-.358134E-14  mag=     2.0000
  in kB      -3.59121    -3.78613    -3.78659    -0.79304    -0.00843     0.07090
  largest force 11.8 meV/Å
point 5
DAV:  14    -0.674249928117E+03   -0.39596E-07   -0.24902E-07  7000   0.319E-03
   1 F= -.67424993E+03 E0= -.67424993E+03  d E =-.418926E-24  mag=     2.0000
  in kB      -3.78398    -3.98237    -3.82855    -1.01899     0.02026     0.15768
  largest force 10.2 meV/Å
point 6
DAV:  14    -0.674249978839E+03   -0.17317E-07   -0.13986E-07  6610   0.236E-03
   1 F= -.67424998E+03 E0= -.67424998E+03  d E =-.411451E-25  mag=     2.0000
  in kB      -3.81547    -3.96163    -3.82143    -1.01729     0.02127     0.13469
  largest force 3.1 meV/Å
point 7
DAV:  14    -0.674249972289E+03   -0.22585E-07   -0.20092E-07  6500   0.259E-03
   1 F= -.67424997E+03 E0= -.67424997E+03  d E =-.273116E-25  mag=     2.0000
  in kB      -3.80577    -3.94337    -3.81123    -1.00084     0.02257     0.11585
  largest force 4.6 meV/Å
point 8
DAV:  14    -0.674249984192E+03   -0.13591E-07   -0.11895E-07  6400   0.208E-03
   1 F= -.67424998E+03 E0= -.67424998E+03  d E =-.941591E-26  mag=     2.0000
  in kB      -3.81204    -3.94915    -3.82591    -1.01403     0.02861     0.12430
  largest force 4.6 meV/Å
point 9
DAV:  14    -0.674249982744E+03   -0.13133E-07   -0.10760E-07  6400   0.201E-03
   1 F= -.67424998E+03 E0= -.67424998E+03  d E =-.866485E-26  mag=     2.0000
  in kB      -3.82037    -3.97182    -3.82604    -1.02370     0.00654     0.13274
  largest force 4.3 meV/Å
point 10
DAV:  14    -0.674249982792E+03    0.54570E-09   -0.60263E-09  6400   0.470E-04
   1 F= -.67424998E+03 E0= -.67424998E+03  d E =-.748610E-26  mag=     2.0000
  in kB      -3.82096    -3.97234    -3.82666    -1.02370     0.00643     0.13291
  largest force 1.4 meV/Å
```

For ε₆ = −0.75%, the points were:

```
point 1
DAV:  21    -0.674244134614E+03    0.16346E-05   -0.87464E-06 10420   0.199E-02
   1 F= -.67424413E+03 E0= -.67424413E+03  d E =-.544890E-15  mag=     1.9999
  in kB      -2.83570    -4.54571    -5.61321     4.88788    -0.19934     0.22827
  largest force 169.3 meV/Å
point 2
DAV:  11    -0.674250310708E+03   -0.24810E-05   -0.20909E-05 14040   0.281E-02
   1 F= -.67425031E+03 E0= -.67425031E+03  d E =-.683814E-25  mag=     2.0000
  in kB      -4.62155    -4.58271    -4.26466     0.70978    -0.08671    -0.03330
  largest force 31.5 meV/Å
point 3
DAV:  13    -0.674246683981E+03    0.33480E-06   -0.15989E-05 12520   0.179E-02
   1 F= -.67424668E+03 E0= -.67424668E+03  d E =-.121781E-18  mag=     2.0000
  in kB      -4.18207    -4.08999    -4.09209     0.10204     0.04687    -0.16096
  largest force 141.2 meV/Å
point 4
DAV:  11    -0.674251111523E+03    0.14022E-05   -0.11908E-05 11410   0.262E-02
   1 F= -.67425111E+03 E0= -.67425111E+03  d E =-.347478E-13  mag=     2.0000
  in kB      -4.33012    -4.27411    -4.16406     0.80061    -0.02802    -0.16605
  largest force 6.1 meV/Å
point 5
DAV:  14    -0.674251126544E+03    0.44449E-07   -0.60067E-07  7000   0.538E-03
   1 F= -.67425113E+03 E0= -.67425113E+03  d E =-.240772E-12  mag=     2.0000
  in kB      -4.25865    -4.12359    -4.32117     1.05752     0.01396    -0.28241
  largest force 9.1 meV/Å
point 6
DAV:  14    -0.674251183025E+03   -0.24964E-07   -0.24650E-07  6660   0.289E-03
   1 F= -.67425118E+03 E0= -.67425118E+03  d E =-.609290E-12  mag=     2.0000
  in kB      -4.23664    -4.14840    -4.33924     1.07204    -0.00474    -0.23365
  largest force 6.1 meV/Å
point 7
DAV:  14    -0.674251205948E+03   -0.17295E-07   -0.26056E-07  6980   0.291E-03
   1 F= -.67425121E+03 E0= -.67425121E+03  d E =-.592256E-12  mag=     2.0000
  in kB      -4.29323    -4.28772    -4.32875     0.96612    -0.01026    -0.16399
  largest force 5.6 meV/Å
point 8
DAV:  14    -0.674251221602E+03   -0.18874E-07   -0.13168E-07  6470   0.221E-03
   1 F= -.67425122E+03 E0= -.67425122E+03  d E =-.882574E-12  mag=     2.0000
  in kB      -4.24987    -4.18431    -4.29376     1.00282     0.00181    -0.21162
  largest force 3.5 meV/Å
point 9
DAV:  14    -0.674251227204E+03   -0.11925E-07   -0.10986E-07  6400   0.193E-03
   1 F= -.67425123E+03 E0= -.67425123E+03  d E =-.960858E-12  mag=     2.0000
  in kB      -4.24493    -4.21166    -4.25862     0.98604    -0.00677    -0.20194
  largest force 4.5 meV/Å
point 10
DAV:  14    -0.674251227241E+03    0.14552E-10   -0.60765E-09  6400   0.509E-04
   1 F= -.67425123E+03 E0= -.67425123E+03  d E =-.981392E-12  mag=     2.0000
  in kB      -4.24561    -4.21245    -4.25947     0.98599    -0.00710    -0.20168
  largest force 2.9 meV/Å
```

Less the offset, the relaxed stress is -0.057 -0.042 -0.056 -0.001 -0.013 0.102 GPa, and the opposite strain's -0.014 -0.018 -0.013 0.001 0.020 -0.099. Half their difference is -0.021 -0.012 -0.022 -0.001 -0.017 0.100 GPa. Doubled, that is -0.042 -0.024 -0.043 -0.001 -0.033 0.201 GPa, against the whole strain's -0.042 -0.026 -0.048 0.000 -0.035 0.198. The difference has a part of 0.0022 GPa that is common to the three normal stresses, and at most 0.0034 GPa besides. The first is read as noise in the pressure, which any strain would have, and over a normal strain of 1% it is 0.22 GPa in a constant. The second holds noise as well as any curvature, and over the whole strain's smallest component, 1.5%, it is 0.23 GPa.

### The tensor

A least-squares fit of a tensor with the crystal's symmetry to all these stresses has 15 to spare. It leaves at most 0.36 GPa unexplained in a constant, and a standard deviation of 0.23 GPa. With the atoms relaxed it is, in GPa:

```
    49.8     18.1     15.8     -2.8     -4.2     -3.0
    18.1     45.3     23.1     -1.9     -1.6     -1.8
    15.8     23.1     60.6     -3.7     -1.8     -3.1
    -2.8     -1.9     -3.7     14.6     -0.3      0.0
    -4.2     -1.6     -1.8     -0.3     14.6     -2.1
    -3.0     -1.8     -3.1      0.0     -2.1     13.2
```

With the atoms clamped it is:

```
   227.2     69.5     68.3      5.2      0.3     15.9
    69.5    220.1     70.3      4.5     -2.4     -7.4
    68.3     70.3    231.4     -9.2     13.7    -20.1
     5.2      4.5     -9.2     68.5    -18.2     -2.9
     0.3     -2.4     13.7    -18.2     67.6      3.8
    15.9     -7.4    -20.1     -2.9      3.8     64.8
```

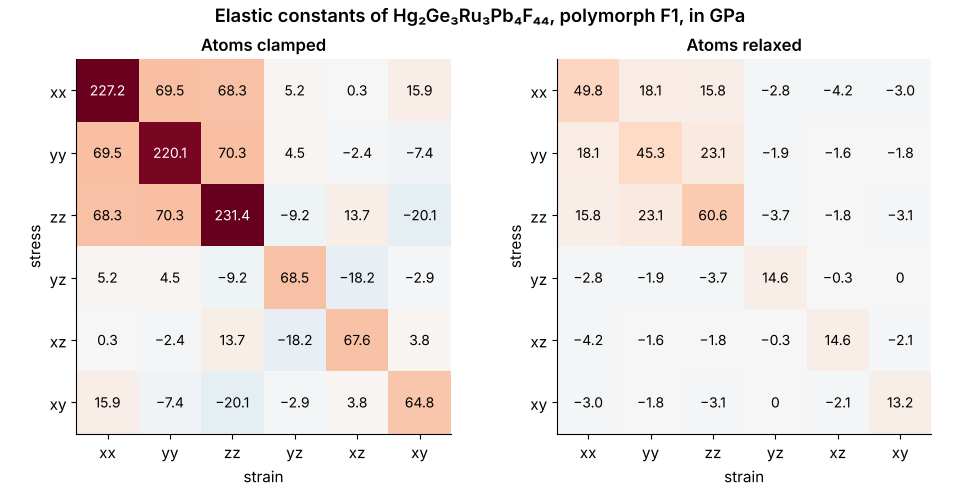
The elastic constants of polymorph F1 in GPa, with the atoms carried along by the strain (left) and after they relax (right). The atoms' own relaxation lowers the six diagonal constants by 74 to 80%.

The error bar of a constant is taken as the root of the summed squares of the fit's scatter, the change with the mesh and the change with the size of the strain, which is √(0.23² + 0.11² + 0.23²) = 0.34 GPa. A constant with an index of 1, 2 or 3 also has the noise in the pressure, which makes √(0.34² + 0.22²) = 0.41 GPa. It covers those alone, as far as the runs here test them. It leaves out the cutoff, the Fourier grids, the limit on forces, the stress left in the unstrained cell, the functional's error and the effect of temperature.

A crystal is mechanically stable if every strain costs energy, which needs all six eigenvalues to be positive in Kelvin's form, where each shear's row and column is multiplied by √2. They are 20.9, 26.6, 29.1, 31.7, 39.5 and 92.6 GPa. It is mechanically stable, since the tensor's least eigenvalue is 20.9 GPa, for a strain in the proportions ε₁ = 0.3, ε₂ = −0.21, ε₃ = 0.15, ε₄ = 0.29, ε₅ = 0.82, ε₆ = 1. This tests uniform strains only. The atoms relax within each strained cell's own size and symmetry, so an unstable vibration need not show.

### A polycrystal's moduli

The compliance is the tensor's inverse. In 1/TPa it is:

```
   24.91    -7.94    -2.80     3.21     6.68     4.99
   -7.94    30.00    -9.36    -0.06    -0.15     0.04
   -2.80    -9.36    21.24     3.66     1.35     3.33
    3.21    -0.06     3.66    70.10     2.96     2.08
    6.68    -0.15     1.35     2.96    72.71    13.57
    4.99     0.04     3.33     2.08    13.57    80.04
```

Voigt's bound gives every grain the same strain. With A = C₁₁ + C₂₂ + C₃₃ = 155.7, B = C₁₂ + C₁₃ + C₂₃ = 56.9 and D = C₄₄ + C₅₅ + C₆₆ = 42.3 GPa, the bulk modulus is (A + 2B)/9 = 29.9 GPa and the shear modulus (A − B + 3D)/15 = 15.1 GPa. Reuss's bound gives every grain the same stress. The same sums of the compliance are A′ = 76.14, B′ = -20.11 and D′ = 222.84 per TPa, so the bulk modulus is 1/(A′ + 2B′) = 27.8 GPa and the shear modulus 15/(4A′ − 4B′ + 3D′) = 14.2 GPa.

Hill's means of the two bounds are K = 28.9 GPa and G = 14.6 GPa. Young's modulus is then 9KG/(3K + G) = 37.6 GPa, and Poisson's ratio (3K − 2G)/(6K + 2G) = 0.283. The universal index of anisotropy comes from the ratios of the bounds, as 5 × 15.053/14.238 + 29.939/27.838 − 6 = 0.36, where an isotropic solid has 0.

Pugh's ratio K/G is 1.97. The larger it is, the more easily the crystal shears for its resistance to compression.

### How it depends on direction

Written with four indices, C_ijkl is the entry of Voigt's matrix, and S_ijkl is that of the compliance above, halved for each of its two pairs of indices that is a shear. Along a unit vector n, Young's modulus is 1/(S_ijkl n_i n_j n_k n_l), and the linear compressibility, by which a pressure shortens that direction, is S_ijkk n_i n_j. The shear modulus and Poisson's ratio also depend on a second direction at right angles, so the table has their ranges. The squares of the three sound speeds are the eigenvalues of C_ijkl n_j n_l over the density. The directions are those of the conventional cell.

| direction | Young's modulus (GPa) | linear compressibility (1/TPa) | shear modulus (GPa) | Poisson's ratio | sound speeds (km/s) |
| --- | --- | --- | --- | --- | --- |
| [1 0 0] | 40.2 | 14.16 | 11.1 to 16.0 | 0.09 to 0.34 | 1.41, 1.70, 3.01 |
| [0 1 0] | 33.1 | 14.17 | 11.8 to 14.5 | 0.22 to 0.31 | 1.50, 1.62, 2.82 |
| [0 0 1] | 40.5 | 12.22 | 12.7 to 14.9 | 0.07 to 0.43 | 1.52, 1.64, 3.17 |
| [1 1 0] | 31.1 | 17.66 | 12.9 to 15.1 | 0.10 to 0.35 | 1.53, 1.65, 2.77 |
| [1 −1 0] | 35.6 | 9.18 | 14.4 to 14.7 | 0.27 to 0.40 | 1.62, 1.65, 3.01 |
| [1 0 1] | 29.6 | 16.29 | 14.0 to 18.0 | 0.18 to 0.34 | 1.57, 1.79, 2.85 |
| [1 0 −1] | 42.0 | 7.67 | 14.6 to 16.5 | 0.28 to 0.40 | 1.62, 1.78, 3.23 |
| [0 1 1] | 33.2 | 16.38 | 11.5 to 15.1 | 0.12 to 0.33 | 1.44, 1.66, 2.87 |
| [0 1 −1] | 49.1 | 7.56 | 13.2 to 15.6 | 0.20 to 0.43 | 1.57, 1.68, 3.36 |
| [1 1 1] | 26.3 | 19.28 | 14.3 to 17.0 | 0.20 to 0.29 | 1.61, 1.75, 2.60 |
| [1 1 −1] | 44.5 | 6.92 | 13.5 to 19.0 | 0.33 to 0.37 | 1.56, 1.85, 3.29 |
| [1 −1 1] | 41.2 | 11.03 | 11.5 to 17.9 | 0.16 to 0.38 | 1.45, 1.79, 3.16 |
| [1 −1 −1] | 37.8 | 11.19 | 12.7 to 14.6 | 0.21 to 0.36 | 1.58, 1.64, 3.03 |

Over all directions, given as Cartesian unit vectors, Young's modulus runs from 25.3 GPa along (0.73, 0.46, 0.51) to 49.7 GPa along (0.02, -0.28, 0.96), and the linear compressibility runs from 6.61 per TPa along (-0.31, -0.29, 0.90) to 20.12 per TPa along (0.69, 0.58, 0.43). The shear modulus runs from 10.7 to 19.9 GPa, and Poisson's ratio from 0.06 to 0.46.

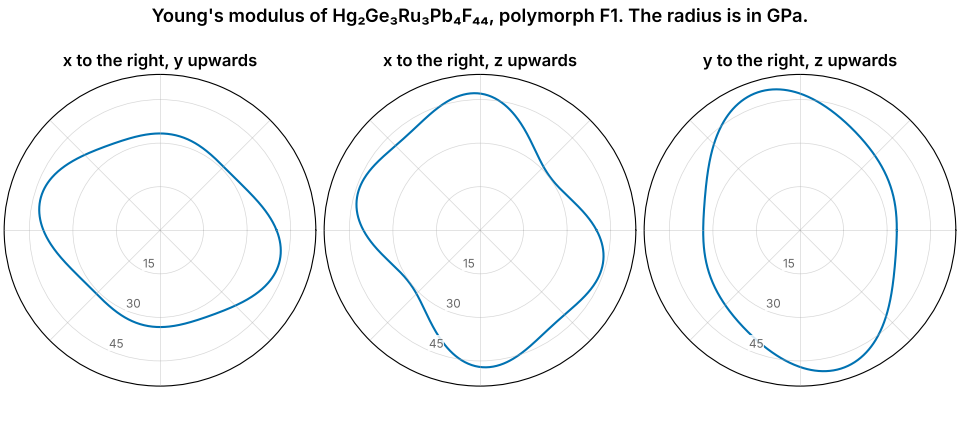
Young's modulus of polymorph F1 along each direction in the three Cartesian planes. An isotropic solid would give three equal circles. Over all directions, in these planes or not, it runs from 25.3 to 49.7 GPa.

### Sound and the Debye temperature

With the standard atomic masses, the cell's 2587.01 u in 772.76 Å³ make a density ρ of 5.559 g/cm³. In a polycrystal the longitudinal speed is √((K + 4G/3)/ρ) = 2.951 km/s and the transverse √(G/ρ) = 1.623 km/s. With these as v_l and v_t, Debye's mean speed is v = [(2/v_t³ + 1/v_l³)/3]^(−1/3) = 1.809 km/s. Averaging the single crystal's own 1/v³ over directions gives 1.797 km/s instead. With 56 atoms in the cell, Debye's wave number is k_D = (6π² N/V)^(1/3) = 1.6250 per Å, and the Debye temperature is ħ k_D v/k_B = 225 K. It governs the lattice's heat capacity at low temperatures, and ignores the optical branches.

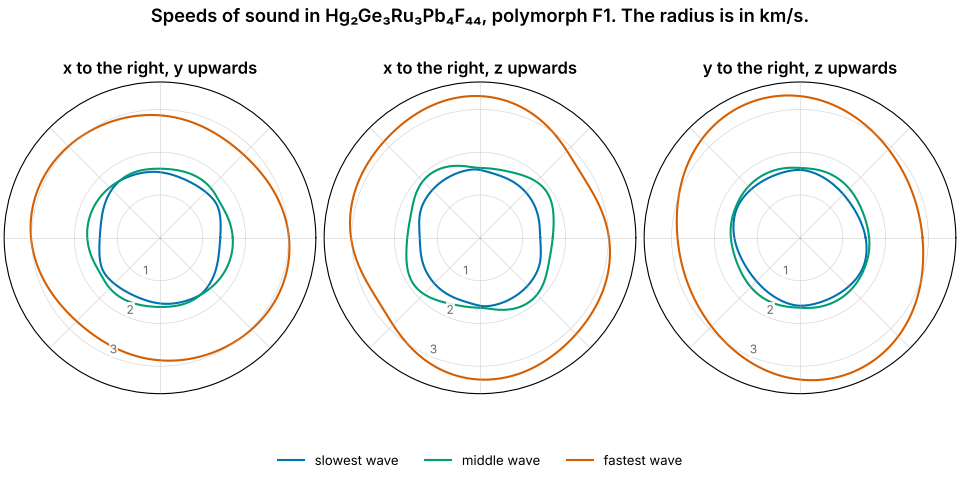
The phase speeds of the three sound waves of polymorph F1 along each direction in the three Cartesian planes. In these planes the slowest falls to 1.40 km/s, and the fastest reaches 3.37 km/s.

For error bars, the working above was repeated on 1,000 tensors. In each, every independent constant was shifted by a Gaussian draw with a standard deviation of 0.34 GPa. The noise in the pressure, 0.22 GPa, was drawn once for all the constants whose indices are both at most 3, and separately for each that has one such index. Half the range that holds the middle 68% of the results gives K = 28.9 ± 0.3 GPa, G = 14.6 ± 0.1 GPa, a Young's modulus of 37.6 ± 0.3 GPa, a Poisson's ratio of 0.283 ± 0.003, a longitudinal speed of 2.95 ± 0.01 km/s, a transverse speed of 1.62 ± 0.01 km/s and a Debye temperature of 225 ± 1 K. These leave out the uncertainty of Hill's mean itself, which the bounds put within ±1.1 GPa for K and ±0.4 GPa for G.

### Films

A film that is held to a substrate has an equal strain e in its plane and no stress on its faces. Its energy per volume is M e², where M is the plane's biaxial modulus, and its strain along the normal is proportional to e. The tensor gives these for the low-index planes:

| plane | biaxial modulus (GPa) | normal strain over e | energy at a misfit of 2% (meV/atom) |
| --- | --- | --- | --- |
| (1 0 0) | 58.3 | -0.66 | 2.0 |
| (0 1 0) | 48.3 | -0.88 | 1.7 |
| (0 0 1) | 52.2 | -0.62 | 1.8 |
| (1 1 0) | 58.6 | -0.74 | 2.0 |
| (1 0 1) | 58.3 | -0.80 | 2.0 |
| (1 0 −1) | 47.0 | -0.78 | 1.6 |
| (1 −1 0) | 48.0 | -0.87 | 1.7 |
| (0 1 1) | 56.8 | -0.83 | 2.0 |
| (0 1 −1) | 45.9 | -0.79 | 1.6 |
| (1 1 1) | 62.4 | -0.98 | 2.1 |
| (1 1 −1) | 49.7 | -0.72 | 1.7 |
| (1 −1 1) | 48.7 | -0.80 | 1.7 |
| (1 −1 −1) | 46.8 | -0.89 | 1.6 |

### How far to trust it

These are the constants of a perfect crystal at 0 K without vibrations. Warming usually softens a crystal, and pores soften a polycrystal much more. No error bar here covers the functional's own error. The cell has no centre of inversion, so a strain may polarise it. These constants are at zero electric field, and the sound speeds leave out the stiffening that such a polarisation would bring.

## Compression and biaxial strain of Hg2Ge3Ru3Pb4F44, polymorph F1

The elastic constants hold for small strains. These calculations go further, to see how the crystal stiffens under pressure, which of its bonds give way, and what it would cost to hold it to a substrate. They also follow its gap.

The values are for this polymorph's structure F2-1.

### The set-up

The settings and the unstrained structure are those of the elastic constants: VASP with plane waves up to 600 eV and r²SCAN+rVV10 with a Hubbard U of 2.1 eV on Ru's d shell (fitted to HSE06's moment), in a cell of 56 atoms with a 3×3×2 k-mesh. There is no spin–orbit coupling. The spins are in the lowest collinear order that fits this cell. A larger cell may hold a lower one. Normal stresses first have the finite basis's offset taken off, which the strained cells put at 0.439 GPa, with tension positive, times the unstrained volume over the cell's own. The unstrained cell keeps a stress of -0.036 -0.040 -0.032 -0.001 0.006 -0.001 GPa, with tension positive and in the order xx, yy, zz, yz, xz, xy. All pressures, stresses and energies here are counted from the unstrained cell's. A gap is the least over the k-mesh and the two k-points at which an earlier k-mesh had its band edges, so an edge that moved elsewhere, or to another k-point that was equivalent before the strain, would be missed. That earlier run had no U, so the true gap may be smaller even at rest. The k-points are in the calculated cell's reciprocal vectors. A relaxation starts from a guess in the open learned potential PET-OMat, as far as that stays near the start, and DFT takes it to forces under 10 meV/Å, or 20 after eight points. One that doesn't get there may end by repeating its best geometry. For each point the listings have VASP's last cycle, its energy in eV and its stress, and then the largest force. The stress is in kbar, in the order xx, yy, zz, xy, yz, zx, and is positive in compression, so a tenth of the mean of the first three is a pressure in GPa. The unstrained cell's last point was:

```
DAV:  14    -0.674252532916E+03    0.13315E-08   -0.69776E-09  6400   0.518E-04
   1 F= -.67425253E+03 E0= -.67425253E+03  d E =-.239687E-25  mag=     2.0000
  in kB      -4.03094    -3.98890    -4.06990     0.01264     0.01055    -0.05823
```

The levels, in eV, are:

```
on the mesh  k = 0.0000 0.3333 0.0000  spin 2  highest filled 0.0586  lowest empty 1.1242
on the mesh  k = 0.0000 0.0000 0.5000  spin 1  highest filled -1.4907  lowest empty 0.5036
at an edge   k = 0.0000 0.3333 0.0000  spin 1  highest filled -1.4973  lowest empty 0.6215
at an edge   k = 0.0000 0.0000 0.5000  spin 1  highest filled -1.4906  lowest empty 0.5036
at an edge   k = 0.0000 0.3333 0.0000  spin 2  highest filled 0.0585  lowest empty 1.1243
at an edge   k = 0.0000 0.0000 0.5000  spin 2  highest filled -0.0136  lowest empty 1.1053
```

The gap is 0.5036 − 0.0586 = 0.4450 eV.

### Under pressure

At each pressure the cell and the atoms relax to the least enthalpy, E + PV. The cell keeps its atoms and whatever symmetry it has, so a transition that needs a larger or less symmetric one would not show. Space groups are those found within 0.01 Å.

At a target of 1.50 GPa the points were:

```
point 1
DAV:  23    -0.673789976464E+03   -0.45079E-06   -0.39496E-06  9195   0.190E-02
   1 F= -.67378998E+03 E0= -.67378998E+03  d E =-.247433E-07  mag=     1.9999
  in kB       8.37902     8.40150     5.92572    -0.20384     0.81179    -0.84297
  largest force 647.6 meV/Å
point 2
DAV:  19    -0.673950075701E+03    0.28333E-07   -0.28361E-06  8325   0.113E-02
   1 F= -.67395008E+03 E0= -.67395008E+03  d E =-.363449E-19  mag=     2.0000
  in kB       7.59089     8.04669    10.22949     1.00143    -1.03593     0.48365
  largest force 746.6 meV/Å
point 3
DAV:  19    -0.673997056554E+03   -0.10616E-05   -0.11931E-05 12735   0.226E-02
   1 F= -.67399706E+03 E0= -.67399706E+03  d E =-.146747E-15  mag=     2.0000
  in kB       4.49271     5.63238     3.56912    -0.18576     0.05187    -0.93012
  largest force 316.7 meV/Å
point 4
DAV:  15    -0.674028461666E+03   -0.59887E-06   -0.11778E-05 13485   0.210E-02
   1 F= -.67402846E+03 E0= -.67402846E+03  d E =-.190099E-12  mag=     2.0000
  in kB      10.53951     9.05058     8.25960     0.09927     0.54354    -0.51684
  largest force 409.3 meV/Å
point 5
DAV:  13    -0.674069996680E+03    0.22496E-06   -0.48916E-06  9390   0.179E-02
   1 F= -.67407000E+03 E0= -.67407000E+03  d E =-.189394E-11  mag=     2.0000
  in kB      11.53310    11.98910    11.35696    -0.01865     0.26998    -0.02210
  largest force 231.1 meV/Å
point 6
DAV:  13    -0.674086312569E+03    0.37746E-06   -0.90345E-06 12810   0.186E-02
   1 F= -.67408631E+03 E0= -.67408631E+03  d E =-.542385E-14  mag=     2.0000
  in kB       7.89060     8.13016     8.17200    -0.22024     0.00389    -0.49017
  largest force 155.9 meV/Å
point 7
DAV:  11    -0.674084196360E+03    0.10629E-05   -0.17938E-05 14550   0.349E-02
   1 F= -.67408420E+03 E0= -.67408420E+03  d E =-.312062E-22  mag=     2.0000
  in kB      10.40844    10.26844    10.55150     0.23719    -0.58894    -0.05273
  largest force 107.3 meV/Å
point 8
DAV:  11    -0.674087884946E+03    0.12619E-05   -0.12599E-05 12180   0.243E-02
   1 F= -.67408788E+03 E0= -.67408788E+03  d E =-.263880E-21  mag=     2.0000
  in kB      11.14654    11.33747    11.06373     0.06900     0.27191    -0.10562
  largest force 68.7 meV/Å
point 9
DAV:  11    -0.674094800034E+03    0.16983E-05   -0.11494E-05 11430   0.155E-02
   1 F= -.67409480E+03 E0= -.67409480E+03  d E =-.867463E-16  mag=     2.0000
  in kB      10.28293    10.04615     9.90455    -0.10578     0.00305    -0.20595
  largest force 45.0 meV/Å
point 10
DAV:  10    -0.674094434017E+03   -0.37422E-06   -0.75493E-06 11130   0.162E-02
   1 F= -.67409443E+03 E0= -.67409443E+03  d E =-.227902E-20  mag=     2.0000
  in kB      10.65195    10.71315    10.79718    -0.12465    -0.06292    -0.08104
  largest force 50.7 meV/Å
point 11
DAV:   8    -0.674090701224E+03   -0.98611E-06   -0.73842E-06 11775   0.220E-02
   1 F= -.67409070E+03 E0= -.67409070E+03  d E =-.373041E-20  mag=     2.0000
  in kB      10.86539    11.06502    11.02007     0.11645     0.03676    -0.02584
  largest force 28.5 meV/Å
point 12
DAV:  10    -0.674093021899E+03    0.46380E-06   -0.34831E-06  8025   0.104E-02
   1 F= -.67409302E+03 E0= -.67409302E+03  d E =-.400277E-19  mag=     2.0000
  in kB      10.58565    10.59265    10.41787     0.05023    -0.00513    -0.09657
  largest force 23.0 meV/Å
point 13
DAV:  21    -0.674093034420E+03    0.11303E-05   -0.97092E-06 12420   0.192E-02
   1 F= -.67409303E+03 E0= -.67409303E+03  d E =-.217106E-14  mag=     1.9999
  in kB      10.61528    10.61892    10.44746     0.06517    -0.00100    -0.10981
  largest force 22.6 meV/Å
point 14
DAV:  11    -0.674090407723E+03    0.26867E-06   -0.62323E-06  9960   0.172E-02
   1 F= -.67409041E+03 E0= -.67409041E+03  d E =-.533788E-11  mag=     2.0000
  in kB      10.75140    10.79435    10.73671    -0.01279    -0.00454    -0.07729
  largest force 9.1 meV/Å
```

The last point's cell, positions and forces are:

```
  volume of cell :      737.61
      direct lattice vectors                 reciprocal lattice vectors
     7.685588930 -0.040455189 -0.048253230     0.129858421 -0.022502039 -0.021785674
     1.304933253  7.564713423 -0.035110358     0.000557319  0.131994948 -0.021896128
     2.484491434  2.088357747 12.652343218     0.000496798  0.000280469  0.078892895

 POSITION                                       TOTAL-FORCE (eV/Angst)
 -----------------------------------------------------------------------------------
      8.22069      7.28235      1.93870        -0.000383     -0.001024      0.000799
      7.42433      4.41287      3.96768         0.000431     -0.000047     -0.000393
      5.00335      5.58224      3.98933         0.000926     -0.002238      0.001452
      3.88730      1.26743      5.55892         0.000140     -0.000961     -0.000392
      1.50505      0.14309      0.74579        -0.000067     -0.000607      0.000302
      3.21566      4.25816      0.89230        -0.000124     -0.000224     -0.001865
      4.11495      1.85513      1.12045         0.001022      0.000766      0.000579
      1.59933      2.54515      4.95916        -0.001132     -0.000340     -0.004395
      9.37525      3.72671     12.52106         0.000384     -0.000476      0.002267
      7.92900      5.74540     12.25480        -0.003224      0.000297      0.000945
      2.66742      6.06923      2.63148         0.000854      0.000773     -0.000485
      9.37381      7.81573      4.13488         0.001867      0.001181     -0.003334
      3.40258      3.63090      6.61396        -0.000222     -0.000136     -0.001093
      4.40452      4.42028     12.22531         0.002912     -0.000059      0.000965
      8.25643      1.90617      2.25596         0.001412      0.000622     -0.000119
      6.14477      2.02764      3.84792        -0.000712     -0.000279     -0.002990
      3.86415      3.22292      3.80884         0.001256      0.000435     -0.001109
      8.29021      4.31715      1.24803         0.000486     -0.000119      0.000460
      2.55559      0.72317      3.06999        -0.001263      0.001333     -0.003220
      7.05115      6.84931      4.81730        -0.000098     -0.001007     -0.002754
      1.95201      5.24892      5.05656        -0.000948     -0.000146     -0.002720
      5.53817      6.66445      1.40837         0.000153      0.001051      0.002559
      4.86936      6.22482      6.57195        -0.000480      0.000192     -0.002063
      4.55064      2.05795     10.49475        -0.000423      0.002063      0.001821
      3.09326      4.26048      9.63218         0.000076     -0.000482      0.001999
      8.38558      5.22872      9.60013        -0.002400     -0.000532      0.000946
      5.66946      4.42837      8.70059        -0.000308     -0.000351      0.000040
      8.04412      8.40377      6.83388        -0.000916     -0.000976     -0.002682
      9.85356      5.54792      7.53578        -0.000316      0.000344     -0.001571
      8.18001      8.35965     11.16575        -0.000924     -0.001050      0.003253
      5.73313      3.69433      5.76765         0.000553      0.000196     -0.002150
      2.93872      7.88598      6.46126        -0.002465     -0.000741     -0.001068
      4.10936      6.44778      8.97183         0.000982     -0.000009      0.000188
      9.52524      7.51552      8.96120        -0.000098      0.001214     -0.000261
      5.70330      3.94134      2.08313        -0.001794      0.001797     -0.001433
      7.26071      5.59484      7.14491         0.000119      0.001583     -0.002900
      6.47534      7.34154      8.77441        -0.000261     -0.000360      0.001847
      3.58826      8.44410     12.00597         0.001414      0.000201      0.001391
      9.01124      2.35504     10.06993         0.000835      0.002074      0.002118
      3.30733      1.52122      8.11061        -0.000840      0.000666     -0.000777
      5.77225      6.17598     10.93153        -0.000196     -0.003659      0.003823
     10.31495      6.19678     11.03850        -0.000267     -0.001023      0.004035
      6.71429      3.67085     11.16468         0.000109      0.004930      0.004467
      8.74359      2.73595      7.42362        -0.001107      0.000497     -0.000719
      2.23645      7.77460      2.42431        -0.002906     -0.004764      0.001420
      9.99065      5.83840      9.33256         0.000204      0.006883     -0.005873
      5.69301      6.00997      8.03745        -0.000611     -0.000527      0.005074
      5.65019      3.85822      3.94013         0.001290     -0.000210      0.005505
      2.51133      2.05536      6.54349         0.003356      0.000993      0.001881
      6.19956      5.04961     12.31112         0.000582     -0.004340     -0.003765
      6.07540      7.89184      3.11866        -0.002070     -0.001812      0.006479
      1.84183      3.86216      2.99072         0.002824     -0.003511      0.001356
      6.87955      5.49704      0.14016         0.001153      0.000292     -0.003021
      8.77297      6.74071      5.96890         0.004572      0.002278      0.006502
      6.85972      1.99671      9.24277        -0.001386      0.000089     -0.003440
      2.93521      2.78300     11.40110        -0.001978     -0.000744     -0.007877
 -----------------------------------------------------------------------------------
    total drift:                               -0.018153      0.023872     -0.023010
```

The levels, in eV, are:

```
on the mesh  k = 0.0000 0.3333 0.0000  spin 2  highest filled 0.5157  lowest empty 1.5050
on the mesh  k = 0.0000 0.0000 0.5000  spin 1  highest filled -1.0869  lowest empty 0.9738
at an edge   k = 0.0000 0.3333 0.0000  spin 1  highest filled -1.0888  lowest empty 1.1014
at an edge   k = 0.0000 0.0000 0.5000  spin 1  highest filled -1.0869  lowest empty 0.9736
at an edge   k = 0.0000 0.3333 0.0000  spin 2  highest filled 0.5155  lowest empty 1.5050
at an edge   k = 0.0000 0.0000 0.5000  spin 2  highest filled 0.4325  lowest empty 1.4815
```

The gap is 0.9736 − 0.5157 = 0.4579 eV.

At a target of 4.00 GPa the points were:

```
point 1
DAV:  23    -0.673251111705E+03   -0.11522E-05   -0.38586E-06  9120   0.193E-02
   1 F= -.67325111E+03 E0= -.67325111E+03  d E =-.536278E-06  mag=     1.9998
  in kB      25.90278    25.97087    25.33976    -0.75145     0.55038    -0.76819
  largest force 599.9 meV/Å
point 2
DAV:  18    -0.673351833244E+03   -0.71464E-06   -0.26544E-05 15630   0.193E-02
   1 F= -.67335183E+03 E0= -.67335183E+03  d E =-.861284E-28  mag=     2.0000
  in kB      33.13753    32.73724    34.97032     0.82026    -0.47540     0.73319
  largest force 555.5 meV/Å
point 3
DAV:  18    -0.673354538359E+03    0.63463E-06   -0.12078E-05 11280   0.144E-02
   1 F= -.67335454E+03 E0= -.67335454E+03  d E =-.409962E-24  mag=     2.0000
  in kB      33.43458    33.38106    32.54038     0.15741     0.93807    -0.47334
  largest force 198.9 meV/Å
point 4
DAV:  14    -0.673372353876E+03   -0.21674E-05   -0.35254E-06  9015   0.139E-02
   1 F= -.67337235E+03 E0= -.67337235E+03  d E =-.103696E-12  mag=     2.0000
  in kB      36.57918    35.43476    34.43248     0.30268     0.71709    -0.21210
  largest force 177.3 meV/Å
point 5
DAV:  12    -0.673425617855E+03   -0.14365E-05   -0.37069E-06  9570   0.122E-02
   1 F= -.67342562E+03 E0= -.67342562E+03  d E =-.109512E-12  mag=     2.0000
  in kB      35.89396    35.60774    35.23038    -0.33482     0.08712     0.02420
  largest force 83.7 meV/Å
point 6
DAV:  12    -0.673418390138E+03    0.76002E-06   -0.53895E-06 10395   0.212E-02
   1 F= -.67341839E+03 E0= -.67341839E+03  d E =-.239839E-14  mag=     2.0000
  in kB      33.39675    33.64226    33.45445    -0.09868     0.34872    -0.14795
  largest force 80.2 meV/Å
point 7
DAV:  11    -0.673401254290E+03    0.20380E-05   -0.20799E-06  8100   0.143E-02
   1 F= -.67340125E+03 E0= -.67340125E+03  d E =-.459184E-20  mag=     2.0000
  in kB      35.24513    35.45960    35.44049     0.11399    -0.07902    -0.04990
  largest force 59.0 meV/Å
point 8
DAV:  11    -0.673394266180E+03    0.24515E-05   -0.13449E-05 13125   0.275E-02
   1 F= -.67339427E+03 E0= -.67339427E+03  d E =-.362169E-18  mag=     2.0000
  in kB      36.24946    36.29215    35.96801     0.05080     0.18347    -0.04428
  largest force 35.5 meV/Å
point 9
DAV:  21    -0.673394279353E+03    0.14044E-05   -0.13621E-05 14190   0.216E-02
   1 F= -.67339428E+03 E0= -.67339428E+03  d E =-.623809E-24  mag=     1.9999
  in kB      36.22262    36.25844    35.95063     0.05705     0.21415    -0.01593
  largest force 37.5 meV/Å
point 10
DAV:  12    -0.673399561188E+03    0.32731E-06   -0.65228E-06 10395   0.158E-02
   1 F= -.67339956E+03 E0= -.67339956E+03  d E =-.400888E-27  mag=     2.0000
  in kB      35.09435    35.23121    35.22259     0.05573     0.07208     0.09608
  largest force 85.0 meV/Å
point 11
DAV:  13    -0.673359064539E+03   -0.23104E-05   -0.10957E-05 13575   0.196E-02
   1 F= -.67335906E+03 E0= -.67335906E+03  d E =-.181899E-17  mag=     2.0000
  in kB      33.76104    33.72919    33.91886    -0.57841    -0.35895     0.13567
  largest force 214.0 meV/Å
point 12
DAV:  13    -0.673395120915E+03   -0.23073E-05   -0.11043E-05 13545   0.180E-02
   1 F= -.67339512E+03 E0= -.67339512E+03  d E =-.247992E-14  mag=     2.0000
  in kB      35.72126    35.66805    35.67188    -0.10248     0.04961     0.05250
  largest force 19.7 meV/Å
point 13
DAV:  11    -0.673399553314E+03    0.12844E-05   -0.70412E-06 10905   0.194E-02
   1 F= -.67339955E+03 E0= -.67339955E+03  d E =-.112734E-17  mag=     2.0000
  in kB      35.15268    35.05124    34.97601     0.02231    -0.04161     0.03385
  largest force 23.2 meV/Å
point 14
DAV:  12    -0.673398000963E+03   -0.12477E-05   -0.47973E-06 10455   0.156E-02
   1 F= -.67339800E+03 E0= -.67339800E+03  d E =-.437878E-19  mag=     2.0000
  in kB      34.72993    34.67799    34.39515     0.16221    -0.04439     0.06167
  largest force 38.5 meV/Å
point 15
DAV:  11    -0.673393062207E+03   -0.17630E-06   -0.88879E-06 11010   0.185E-02
   1 F= -.67339306E+03 E0= -.67339306E+03  d E =-.361500E-20  mag=     2.0000
  in kB      35.09918    35.11579    34.86461     0.13569    -0.02533    -0.09012
  largest force 24.4 meV/Å
point 16
DAV:  15    -0.673358321517E+03   -0.22687E-06   -0.26552E-06  8145   0.129E-02
   1 F= -.67335832E+03 E0= -.67335832E+03  d E =-.132104E-15  mag=     2.0000
  in kB      36.45590    36.00749    35.71785     0.08613    -0.33019    -0.67412
  largest force 91.3 meV/Å
point 17
DAV:  12    -0.673379674852E+03    0.80379E-06   -0.24097E-05 16185   0.363E-02
   1 F= -.67337967E+03 E0= -.67337967E+03  d E =-.266297E-21  mag=     2.0000
  in kB      36.11147    36.26736    36.20161    -0.11018     0.03137    -0.09843
  largest force 41.0 meV/Å
point 18
DAV:  21    -0.673379687655E+03    0.17997E-05   -0.14256E-05 14265   0.266E-02
   1 F= -.67337969E+03 E0= -.67337969E+03  d E =-.279338E-20  mag=     1.9999
  in kB      35.99250    36.14020    36.08781    -0.08984     0.02302    -0.14848
  largest force 33.8 meV/Å
point 19
DAV:  11    -0.673367053502E+03    0.26749E-06   -0.13226E-05 13365   0.216E-02
   1 F= -.67336705E+03 E0= -.67336705E+03  d E =-.172511E-23  mag=     2.0000
  in kB      35.90663    35.88128    35.65312    -0.20872     0.00336    -0.04243
  largest force 89.3 meV/Å
point 20
DAV:  11    -0.673382806151E+03   -0.22520E-05   -0.16102E-05 13980   0.208E-02
   1 F= -.67338281E+03 E0= -.67338281E+03  d E =-.545052E-18  mag=     2.0000
  in kB      35.43194    35.47499    35.41706     0.00181    -0.00398    -0.01834
  largest force 12.4 meV/Å
point 21
DAV:   8    -0.673382996428E+03    0.17622E-05   -0.13790E-05 13425   0.189E-02
   1 F= -.67338300E+03 E0= -.67338300E+03  d E =-.964250E-22  mag=     2.0000
  in kB      35.28893    35.28488    35.17542     0.00335     0.00683    -0.02732
  largest force 16.9 meV/Å
point 22
DAV:  10    -0.673378512833E+03   -0.19466E-05   -0.15684E-05 15735   0.180E-02
   1 F= -.67337851E+03 E0= -.67337851E+03  d E =-.787285E-24  mag=     2.0000
  in kB      35.51324    35.46368    35.28637    -0.09916     0.01191     0.06778
  largest force 19.6 meV/Å
point 23
DAV:   9    -0.673371265740E+03    0.68307E-07   -0.17934E-05 15420   0.298E-02
   1 F= -.67337127E+03 E0= -.67337127E+03  d E =-.476429E-23  mag=     2.0000
  in kB      36.02713    36.01187    35.91055    -0.09834     0.04268    -0.01277
  largest force 26.5 meV/Å
point 24
DAV:  11    -0.673370525330E+03   -0.45785E-06   -0.17929E-05 13125   0.258E-02
   1 F= -.67337053E+03 E0= -.67337053E+03  d E =-.152717E-21  mag=     2.0000
  in kB      36.01519    35.97936    35.95560     0.15084     0.02799    -0.27769
  largest force 47.9 meV/Å
point 25
DAV:  12    -0.673376406517E+03   -0.18216E-05   -0.58534E-06  9885   0.197E-02
   1 F= -.67337641E+03 E0= -.67337641E+03  d E =-.395611E-19  mag=     2.0000
  in kB      35.15250    35.20321    35.23477     0.59945    -0.01854    -0.58380
  largest force 85.2 meV/Å
point 26
DAV:  11    -0.673380222753E+03    0.48285E-06   -0.62248E-06  9915   0.195E-02
   1 F= -.67338022E+03 E0= -.67338022E+03  d E =-.251613E-20  mag=     2.0000
  in kB      35.32129    35.35378    35.29535     0.17134     0.04081    -0.20263
  largest force 18.2 meV/Å
```

The last point's cell, positions and forces are:

```
  volume of cell :      695.59
      direct lattice vectors                 reciprocal lattice vectors
     7.542791499 -0.103103218  0.013757643     0.132321076 -0.021789117 -0.023028155
     1.218107416  7.364591138  0.030977112     0.001895516  0.135569139 -0.023250194
     2.523945658  2.109606477 12.506635796    -0.000150252 -0.000311816  0.080040472

 POSITION                                       TOTAL-FORCE (eV/Angst)
 -----------------------------------------------------------------------------------
      8.16173      6.80837      2.04444         0.001710      0.000762     -0.001127
      7.25610      4.61171      3.75029        -0.000350      0.003157     -0.004698
      4.83242      5.61805      4.19178        -0.003363      0.005832      0.001406
      3.92147      1.28607      5.50228         0.003482     -0.001723     -0.003645
      2.88195      7.39372      0.77380         0.000169     -0.000348      0.001572
      3.03736      4.40617      0.57353        -0.001037      0.003184      0.001729
      3.69108      2.10247      1.39493        -0.000402     -0.001861      0.004827
      1.55479      2.50942      4.92187         0.000146     -0.002411      0.001171
      6.64754      1.26100      0.02630        -0.001601     -0.002264      0.002802
      7.87077      5.50180     12.27536        -0.001691     -0.004534      0.000682
      2.76881      5.76589      2.71445        -0.000409     -0.002137     -0.002831
      9.14427      7.53791      4.19461        -0.001460     -0.001283     -0.002068
      3.48784      3.65974      6.47083         0.001851      0.000982     -0.000795
      4.27283      4.42748     12.04404        -0.004087     -0.001859      0.001579
      8.20644      1.69243      2.19269         0.003843     -0.000985     -0.001286
      6.13644      2.19065      3.54325        -0.003450      0.004306     -0.007503
      3.78014      3.23584      3.88448         0.000136      0.001344      0.000183
      7.93081      3.96639      1.26522        -0.000758      0.000531     -0.001033
      2.60659      0.63319      3.17488         0.002206     -0.005843     -0.001055
      6.83966      6.77542      5.04518         0.000990      0.000285      0.003993
      1.80531      5.12531      5.08081        -0.002182      0.002460      0.001734
      5.54819      6.92949      1.28073        -0.001418     -0.003590     -0.002993
      4.76309      6.05098      6.62670         0.002332     -0.001761     -0.000139
      4.57891      1.98247     10.36289        -0.001163     -0.000970      0.003524
      3.05206      4.10175      9.58402        -0.000487     -0.001362      0.004260
      8.18422      4.83464      9.60712         0.000296      0.000606      0.002172
      5.45312      4.23869      8.65303        -0.001746     -0.004894     -0.002467
      7.96037      8.34693      6.81895         0.000047      0.003716      0.001167
      9.71449      5.27229      7.56609         0.002624     -0.002430      0.002040
      7.91883      7.97419     11.09210         0.001488      0.000739      0.000475
      5.84471      3.59181      5.67695        -0.000824      0.001662     -0.005114
      2.93015      7.72474      6.51472         0.003047     -0.000429      0.000845
      3.99233      6.36207      9.00911        -0.001881     -0.000243      0.001445
      9.15425      7.18901      8.88170        -0.001921     -0.001333      0.000714
      5.30213      4.27502      2.07727        -0.003647      0.002893     -0.013218
      7.14452      5.40003      7.26332        -0.001250      0.000711      0.001967
      6.35305      7.27420      8.66961         0.002032      0.003021      0.001004
      3.71551      8.08439     11.97984        -0.005762      0.000681      0.005495
      8.93577      2.02934     10.10851         0.000123     -0.002142      0.002125
      3.38071      1.62643      8.04338         0.001730      0.000351     -0.000242
      5.90073      5.86346     10.60162         0.002091     -0.003835      0.005860
     10.03548      5.98881     11.02216        -0.001301      0.001366     -0.000050
      6.60791      3.39182     11.37465        -0.000752     -0.002539      0.004175
      8.69553      2.75575      7.45486         0.002164     -0.002420      0.000916
      2.28397      7.45336      2.48252        -0.011533      0.013243      0.004843
      9.74043      5.57524      9.34416         0.000672      0.003592     -0.006266
      5.55694      5.86627      8.10911         0.004121      0.001536     -0.010374
      5.52907      3.94313      3.90678        -0.001284     -0.007262      0.015755
      2.56393      2.10549      6.47600        -0.005773     -0.000980     -0.000854
      6.09682      4.98298     12.20555         0.005292      0.004263     -0.011321
      6.08192      7.66380      3.21818         0.007502      0.001751     -0.004037
      1.77577      3.70013      2.88481         0.008471      0.000921      0.000284
      6.68108      5.37411      0.22713         0.001789      0.000696      0.000217
      8.61177      6.57747      6.10929        -0.001784     -0.001886      0.000353
      6.79815      2.01574      9.18625         0.000918     -0.002538     -0.000190
      2.99256      2.66660     11.33835         0.002041      0.001270      0.001995
 -----------------------------------------------------------------------------------
    total drift:                               -0.004849      0.028485      0.042199
```

The levels, in eV, are:

```
on the mesh  k = 0.0000 0.3333 0.0000  spin 2  highest filled 1.1444  lowest empty 1.9956
on the mesh  k = 0.0000 0.0000 0.5000  spin 1  highest filled -0.5065  lowest empty 1.6355
at an edge   k = 0.0000 0.3333 0.0000  spin 1  highest filled -0.4622  lowest empty 1.7744
at an edge   k = 0.0000 0.0000 0.5000  spin 1  highest filled -0.5064  lowest empty 1.6357
at an edge   k = 0.0000 0.3333 0.0000  spin 2  highest filled 1.1446  lowest empty 1.9953
at an edge   k = 0.0000 0.0000 0.5000  spin 2  highest filled 1.0509  lowest empty 1.9842
```

The gap is 1.6355 − 1.1446 = 0.4909 eV.

Together, the points are:

| pressure (GPa) | volume (Å³/atom) | energy (meV/atom) | a, b, c (Å) | space group | gap (eV) | cell's moment (μB) | largest atom's moment (μB) | Ge–F (Å) | Hg–F (Å) | Pb–F (Å) | Ru–F (Å) |
| --- | --- | --- | --- | --- | --- | --- | --- | --- | --- | --- | --- |
| 0.000 | 13.799 | 0.00 | 7.8174, 7.8333, 13.2583 | P1 | 0.445 | 2.00 | 1.61 | 1.8010 | 2.3510 | 2.2604 | 1.8698 |
| 1.500 | 13.172 | 2.90 | 7.6858, 7.6765, 13.0620 | P1 | 0.458 | 2.00 | 1.60 | 1.7976 | 2.3458 | 2.2540 | 1.8676 |
| 3.984 | 12.421 | 15.58 | 7.5435, 7.4647, 12.9320 | P1 | 0.491 | 2.00 | 1.59 | 1.7931 | 2.3597 | 2.2512 | 1.8647 |

By 1.50 GPa the crystal's lengths have changed by -1.54% on average, and its mean bond lengths by -0.19% for Ge–F, -0.22% for Hg–F, -0.29% for Pb–F and -0.12% for Ru–F. The columns of bonds follow the same pairs of atoms at every pressure, those that at rest are within 1.2 times an atom's nearest distance and under 1 Å longer than the sum of the covalent radii, or else under 1.1 times that sum, counting only a cation's distances to anions. No kind of bond shortens nearly as much as the cell, so the volume is lost largely by bending or from the spaces between the polyhedra.

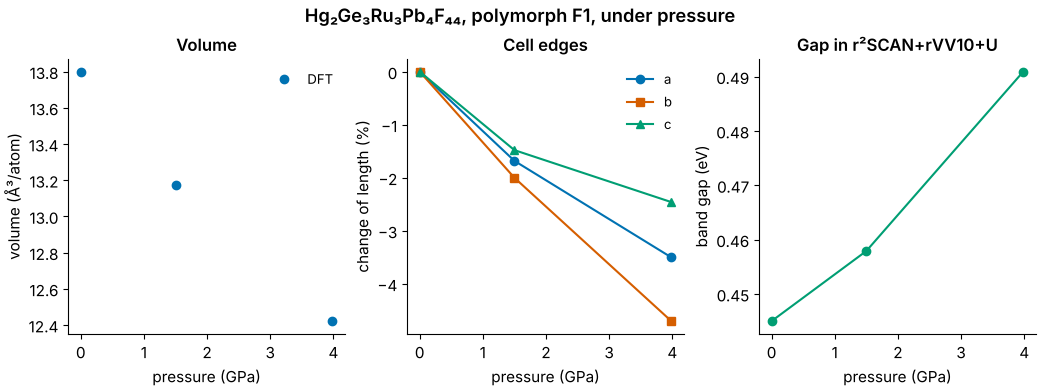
The volume of polymorph F1 against pressure (left), and the change in its cell's edges (middle) and its gap in DFT (right). That is the conventional P1 cell of these runs, whose a, b and c at rest are 7.82, 7.83 and 13.26 Å. At 3.98 GPa the volume is 10.0% smaller than at rest.

### As a strained film

The (0 0 1) planes are the lattice's most widely spaced, with the normal (0.00, 0.00, 1.00), and are the one orientation tried for a film. That plane is stretched or squeezed equally in all directions, as a substrate would hold it, with a positive misfit for a stretch, while the atoms, the thickness and the tilt of the cell's third axis relax. The cell is bulk crystal, with no surface or interface.

At a misfit of -2.0% the points were:

```
point 1
DAV:  21    -0.673641574711E+03    0.24848E-05   -0.17048E-05 14955   0.246E-02
   1 F= -.67364157E+03 E0= -.67364157E+03  d E =-.361874E-18  mag=     1.9999
  in kB      62.39023    60.48068    26.98159     2.28882     2.33762    -0.70619
  largest force 1265.1 meV/Å
point 2
DAV:  13    -0.674105484026E+03   -0.26442E-06   -0.20488E-05 18180   0.266E-02
   1 F= -.67410548E+03 E0= -.67410548E+03  d E =-.753573E-15  mag=     2.0000
  in kB      13.38700    11.80854    -0.92005     0.37062    -0.07509    -0.81387
  largest force 282.5 meV/Å
point 3
DAV:  19    -0.673957387721E+03   -0.78886E-07   -0.90786E-06 11115   0.208E-02
   1 F= -.67395739E+03 E0= -.67395739E+03  d E =-.150346E-06  mag=     2.0000
  in kB       5.42303     2.06537    -6.70055     0.22461    -0.26392     0.10483
  largest force 656.2 meV/Å
point 4
DAV:  19    -0.674134305316E+03   -0.20287E-06   -0.39624E-06  8100   0.157E-02
   1 F= -.67413431E+03 E0= -.67413431E+03  d E =-.132346E-18  mag=     2.0000
  in kB       9.13871     7.41050    -4.32843    -0.20681    -0.17859    -0.13202
  largest force 79.5 meV/Å
point 5
DAV:  12    -0.674140599567E+03   -0.23369E-05   -0.33983E-06  8685   0.127E-02
   1 F= -.67414060E+03 E0= -.67414060E+03  d E =-.264452E-19  mag=     2.0000
  in kB       7.91858     6.08807    -4.80425    -0.19753     0.03598    -0.13240
  largest force 56.9 meV/Å
point 6
DAV:  11    -0.674140500772E+03   -0.26774E-05   -0.11593E-05 11070   0.178E-02
   1 F= -.67414050E+03 E0= -.67414050E+03  d E =-.347637E-18  mag=     2.0000
  in kB       6.76191     5.11947    -4.44181    -1.06403     0.10099    -0.17588
  largest force 44.7 meV/Å
point 7
DAV:  11    -0.674142094303E+03   -0.76329E-06   -0.15551E-05 12825   0.262E-02
   1 F= -.67414209E+03 E0= -.67414209E+03  d E =-.882715E-19  mag=     2.0000
  in kB       7.28316     5.74722    -4.46468    -0.88165     0.16770    -0.00432
  largest force 34.4 meV/Å
point 8
DAV:  11    -0.674142520373E+03    0.80506E-06   -0.10129E-05 11235   0.210E-02
   1 F= -.67414252E+03 E0= -.67414252E+03  d E =-.140604E-13  mag=     2.0000
  in kB       8.55478     6.29328    -4.06913    -0.58872    -0.03897    -0.15320
  largest force 32.1 meV/Å
point 9
DAV:  11    -0.674142742762E+03    0.54949E-06   -0.20922E-06  8490   0.118E-02
   1 F= -.67414274E+03 E0= -.67414274E+03  d E =-.148093E-12  mag=     2.0000
  in kB       8.38590     6.44081    -4.13778    -0.57796    -0.01719    -0.07984
  largest force 20.8 meV/Å
point 10
DAV:  10    -0.674142975586E+03    0.76798E-06   -0.18747E-05 15825   0.183E-02
   1 F= -.67414298E+03 E0= -.67414298E+03  d E =-.238516E-11  mag=     2.0000
  in kB       7.63667     6.08641    -4.14132    -0.83450     0.06137    -0.02960
  largest force 22.0 meV/Å
point 11
DAV:  10    -0.674143421832E+03    0.68689E-06   -0.47526E-06  8940   0.117E-02
   1 F= -.67414342E+03 E0= -.67414342E+03  d E =-.262750E-18  mag=     2.0000
  in kB       7.45949     5.84643    -4.41883    -0.84319     0.02475    -0.03062
  largest force 14.8 meV/Å
```

The last point's cell, positions and forces are:

```
  volume of cell :      752.35
      direct lattice vectors                 reciprocal lattice vectors
     7.661042447  0.001888062 -0.028613147     0.130455862 -0.023211014 -0.021526015
     1.342206595  7.558404897 -0.015772584    -0.000113430  0.132278028 -0.021642032
     2.520184930  2.125968204 12.980898510     0.000287420  0.000109563  0.076962525

 POSITION                                       TOTAL-FORCE (eV/Angst)
 -----------------------------------------------------------------------------------
      8.25486      7.33431      2.07810         0.000038     -0.000477      0.002374
      7.41207      4.46465      4.02884        -0.002578     -0.000836     -0.000186
      5.02764      5.64845      4.11882         0.002149     -0.002928     -0.001819
      3.88207      1.30489      5.65055        -0.001900     -0.000800      0.003333
      1.48620      0.15983      0.81559        -0.003132      0.000928     -0.000873
      3.16654      4.25861      0.89543         0.000373      0.001594      0.001655
      4.08366      1.86692      1.11498        -0.000429      0.000204      0.002894
      1.59135      2.57599      5.12533         0.003253      0.000027      0.002482
      9.38788      3.80392     12.87643         0.010814     -0.002488     -0.002308
      7.93275      5.80182     12.60150         0.005927      0.000431     -0.000366
      2.72403      6.06114      2.72671         0.001293     -0.001265      0.004996
      9.43254      7.84029      4.27425         0.000475      0.002656      0.000672
      3.42190      3.65065      6.76839         0.002914     -0.004519      0.003889
      4.41060      4.45292     12.54397        -0.001594     -0.003825     -0.001366
      8.25218      1.96014      2.37496        -0.001725     -0.000179      0.000637
      6.10939      2.07379      3.92436         0.000499      0.001210      0.000419
      3.83742      3.29969      3.94936         0.001707      0.001098      0.003069
      8.24173      4.37055      1.35887        -0.008580      0.010277     -0.006397
      2.58830      0.73617      3.12801        -0.000982     -0.000875     -0.000492
      7.09320      6.90606      4.99809        -0.002213      0.002239      0.001725
      1.96173      5.24877      5.22143        -0.001564     -0.003571      0.001130
      5.62144      6.69580      1.45776        -0.001327     -0.000484     -0.001001
      4.93573      6.27237      6.81031        -0.002571      0.001496     -0.001476
      4.55358      2.07367     10.79408        -0.001039     -0.003451      0.002684
      3.14584      4.28869      9.91984        -0.002963      0.003551     -0.000556
      8.42459      5.30724      9.87068         0.003393      0.005490     -0.003183
      5.74134      4.46179      8.92530         0.005424     -0.000429      0.002164
      8.08157      8.43231      7.07288        -0.000328      0.000005      0.000723
      9.89157      5.63004      7.79285         0.003253     -0.000235     -0.000867
      8.23540      8.43103     11.48977        -0.000972     -0.003114      0.004009
      5.75236      3.74780      5.85860         0.000103     -0.001096     -0.001671
      2.99662      7.89455      6.61854         0.001450      0.002071     -0.001677
      4.17867      6.46534      9.21860         0.002943     -0.002995      0.002292
      9.58605      7.59314      9.23283         0.001263     -0.000529     -0.001781
      5.63020      3.99111      2.17514         0.000358     -0.000421     -0.001121
      7.31665      5.64558      7.35627         0.000540      0.001496     -0.000439
      6.54834      7.35100      9.05889        -0.002217      0.001767     -0.003922
      3.64565      8.48410     12.39931        -0.004338      0.005188      0.001328
      9.04639      2.41715     10.39066         0.002830      0.001375     -0.003414
      3.37624      1.51256      8.22441        -0.002655     -0.001920     -0.002734
      5.77776      6.22486     11.25914         0.001161      0.000855     -0.000826
     10.34512      6.29089     11.30926        -0.001321      0.003891      0.005912
      6.72471      3.73608     11.47225         0.000549     -0.002269     -0.001877
      8.76871      2.76233      7.65455         0.001675     -0.000131     -0.002684
      2.29630      7.77392      2.52943        -0.012420     -0.002837     -0.004639
     10.03449      5.90582      9.59642         0.005135      0.001532     -0.003269
      5.76392      6.04961      8.27316        -0.004230     -0.002156      0.000192
      5.63678      3.90673      4.03362         0.000692      0.003342     -0.004552
      2.53556      2.07281      6.68668        -0.001400      0.000136     -0.003799
      6.20329      5.09766     12.63971        -0.012008     -0.004225     -0.001014
      6.13921      7.85294      3.22994        -0.002946     -0.002082      0.008961
      1.84573      3.86918      3.07027         0.008834     -0.000119     -0.004378
      6.86861      5.48663      0.13723         0.011942     -0.004484      0.003707
      8.81316      6.80097      6.15832         0.002998     -0.000380     -0.002854
      6.90598      2.04758      9.52851         0.002572      0.000279      0.002008
      2.96851      2.81490     11.73655        -0.009124      0.001981      0.004289
 -----------------------------------------------------------------------------------
    total drift:                                0.031432      0.023340      0.014240
```

The levels, in eV, are:

```
on the mesh  k = 0.0000 0.3333 0.0000  spin 2  highest filled 0.3004  lowest empty 1.3103
on the mesh  k = 0.0000 0.0000 0.5000  spin 1  highest filled -1.2432  lowest empty 0.7512
at an edge   k = 0.0000 0.3333 0.0000  spin 1  highest filled -1.2503  lowest empty 0.8762
at an edge   k = 0.0000 0.0000 0.5000  spin 1  highest filled -1.2433  lowest empty 0.7510
at an edge   k = 0.0000 0.3333 0.0000  spin 2  highest filled 0.3001  lowest empty 1.3103
at an edge   k = 0.0000 0.0000 0.5000  spin 2  highest filled 0.2198  lowest empty 1.2875
```

The gap is 0.7510 − 0.3004 = 0.4506 eV.

At a misfit of +2.0% the points were:

```
point 1
DAV:  21    -0.673729059961E+03   -0.13657E-07   -0.44826E-06  8970   0.137E-02
   1 F= -.67372906E+03 E0= -.67372906E+03  d E =-.193657E-15  mag=     1.9999
  in kB     -57.02510   -55.44878   -28.93447    -1.24397    -1.69244     0.34872
  largest force 1029.3 meV/Å
point 2
DAV:  13    -0.674138477159E+03    0.16416E-05   -0.94302E-06 12990   0.200E-02
   1 F= -.67413848E+03 E0= -.67413848E+03  d E =-.920052E-18  mag=     2.0000
  in kB     -17.17659   -14.37963    -5.40831    -0.43661     0.41144     0.51286
  largest force 134.0 meV/Å
point 3
DAV:  16    -0.674062051696E+03    0.24300E-05   -0.41551E-06  9030   0.153E-02
   1 F= -.67406205E+03 E0= -.67406205E+03  d E =-.127325E-10  mag=     2.0000
  in kB     -12.63303   -13.47716    -1.44551    -0.26987    -0.16699    -0.10064
  largest force 640.7 meV/Å
point 4
DAV:  17    -0.674155135677E+03    0.27077E-05   -0.15880E-06  9090   0.180E-02
   1 F= -.67415514E+03 E0= -.67415514E+03  d E =-.498346E-22  mag=     2.0000
  in kB     -16.38694   -15.19193    -4.58822    -0.40550     0.03613     0.09725
  largest force 43.5 meV/Å
point 5
DAV:  12    -0.674159592479E+03   -0.59340E-06   -0.76125E-06 11220   0.131E-02
   1 F= -.67415959E+03 E0= -.67415959E+03  d E =-.461751E-13  mag=     2.0000
  in kB     -14.28327   -13.33827    -3.97849     0.55702    -0.18204    -0.10252
  largest force 39.7 meV/Å
point 6
DAV:  10    -0.674160167952E+03    0.16450E-05   -0.14055E-05 14865   0.185E-02
   1 F= -.67416017E+03 E0= -.67416017E+03  d E =-.485778E-13  mag=     2.0000
  in kB     -14.00843   -12.91392    -3.81978     0.35102     0.03092    -0.09976
  largest force 15.5 meV/Å
point 7
DAV:   8    -0.674160408867E+03    0.10506E-05   -0.16456E-05 15075   0.239E-02
   1 F= -.67416041E+03 E0= -.67416041E+03  d E =-.464597E-14  mag=     2.0000
  in kB     -14.35098   -13.26346    -4.33922     0.39942     0.09145    -0.02077
  largest force 12.5 meV/Å
point 8
DAV:  13    -0.674124484631E+03    0.15969E-05   -0.27026E-05 18600   0.347E-02
   1 F= -.67412448E+03 E0= -.67412448E+03  d E =-.610006E-29  mag=     2.0000
  in kB     -14.04142   -12.98108    -5.78392     1.48586     0.54704    -0.06318
  largest force 123.3 meV/Å
point 9
DAV:  15    -0.674158746362E+03    0.71916E-07   -0.60236E-06 10245   0.171E-02
   1 F= -.67415875E+03 E0= -.67415875E+03  d E =-.339378E-14  mag=     2.0000
  in kB     -13.60092   -12.95198    -4.22636     0.81619    -0.06187     0.04637
  largest force 37.3 meV/Å
point 10
DAV:  11    -0.674160336461E+03    0.69260E-06   -0.17777E-05 13950   0.270E-02
   1 F= -.67416034E+03 E0= -.67416034E+03  d E =-.235385E-13  mag=     2.0000
  in kB     -13.95185   -12.96567    -3.88871     0.55226    -0.00961    -0.07577
  largest force 11.0 meV/Å
```

The last point's cell, positions and forces are:

```
  volume of cell :      794.65
      direct lattice vectors                 reciprocal lattice vectors
     7.973768988  0.001994158  0.019075919     0.125471305 -0.022233496 -0.022796425
     1.397011362  7.866930813  0.016470133     0.000022251  0.127157726 -0.022593651
     2.702669570  2.252317148 12.678768381    -0.000188808 -0.000131730  0.078935663

 POSITION                                       TOTAL-FORCE (eV/Angst)
 -----------------------------------------------------------------------------------
      8.62134      7.91804      2.12688         0.009456     -0.003016      0.002841
      7.67114      4.47895      4.11127         0.001621      0.001202     -0.001180
      5.35875      5.82397      4.03850        -0.000599      0.000924     -0.000969
      4.04227      1.36933      5.48886        -0.001857     -0.000380     -0.000428
      1.45837      0.13860      0.72273        -0.000412     -0.001444     -0.000680
      3.27368      4.25959      0.99386        -0.001554      0.000887      0.002193
      4.29207      1.88942      1.15584        -0.000972     -0.000019     -0.000693
      1.76236      2.62620      4.91665        -0.000644     -0.000401     -0.001122
      9.99614      4.25873     12.56794         0.000084     -0.006712     -0.001637
      8.22233      6.03515     12.34867         0.001790      0.002361     -0.000461
      2.62789      6.37394      2.67229         0.001318      0.002435      0.000039
      9.85359      8.24561      4.29511         0.002969      0.001272      0.001302
      3.43987      3.68368      6.66138        -0.000285      0.000296     -0.000638
      4.76630      4.56546     12.29273        -0.000512      0.000665      0.002332
      0.84929      2.04954      2.35251        -0.001035     -0.000983      0.000754
      6.27302      2.19253      3.87619         0.002204     -0.000229     -0.001413
      4.03761      3.54570      3.82350        -0.001522     -0.000207     -0.000471
      8.62145      4.70210      1.45017        -0.006113     -0.000630     -0.005345
      4.09317      8.39582      3.04156         0.005091      0.000800      0.000822
      7.51973      7.17662      4.85885        -0.001700      0.000366     -0.001213
      1.98196      5.45612      5.11913        -0.001840      0.001013      0.000016
      6.05751      6.94458      1.51739         0.001040     -0.003496     -0.003681
      5.29946      6.58016      6.63099        -0.001632      0.000504     -0.003599
      4.65409      2.22630     10.53116         0.000738     -0.000916     -0.000508
      3.30162      4.59633      9.72280        -0.000150     -0.000261      0.000250
      8.96687      5.78342      9.76965        -0.001560     -0.000916      0.001458
      6.07487      4.72934      8.74701        -0.001212      0.002581     -0.000882
      8.52676      8.69992      7.02935        -0.001742      0.000438      0.000674
     10.37603      5.96836      7.65600        -0.000513     -0.000508     -0.000958
      8.65046      8.76962     11.29710         0.000328     -0.001274      0.003020
      5.83960      3.89087      5.82210        -0.000367      0.000210     -0.000480
      3.18120      8.18137      6.42045        -0.000067      0.000736      0.000461
      4.43964      6.70494      8.99276        -0.004001     -0.000601     -0.000092
     10.21853      7.98485      9.12428        -0.000908     -0.001934      0.001544
      5.96313      4.13692      2.12763        -0.000347      0.000716     -0.003051
      7.69408      5.94471      7.25032        -0.001625      0.000136     -0.000415
      6.79959      7.66112      8.89601        -0.001990     -0.001596     -0.001892
     11.51779      9.10276     12.20250        -0.001186     -0.003467      0.002575
      9.44823      2.71433     10.13229         0.000213      0.000068      0.000505
      3.42952      1.49738      8.05715        -0.001233      0.000406      0.001996
      6.05396      6.40099     11.04310        -0.001334      0.000897     -0.000492
     10.98955      6.65452     11.16114        -0.003884      0.001110      0.003405
      7.08904      3.93032     11.20551        -0.000371      0.000391     -0.000645
      9.11357      2.70754      7.45872        -0.003192      0.001130      0.001550
      2.38606      8.13391      2.49385         0.003628      0.000103      0.006585
     10.60543      6.26378      9.45469         0.001641      0.006981     -0.000222
      6.09235      6.31961      8.10918         0.010906     -0.001627      0.000623
      5.86256      4.05100      3.99268        -0.002017     -0.004720      0.005746
      2.63122      2.06565      6.50715         0.002163     -0.003137      0.000559
      6.52203      5.25706     12.39798        -0.005054     -0.001236     -0.001869
      6.38443      8.25133      3.22629         0.007509      0.000008     -0.002197
      1.90828      4.10681      3.07961         0.000880      0.003708     -0.000898
      7.10000      5.56656      0.20175         0.001628     -0.002800     -0.002215
      9.22457      7.08663      6.05952         0.000479      0.000822      0.000411
      7.34353      2.10406      9.36048         0.001019      0.002027     -0.002268
      3.08001      3.00763     11.45523        -0.003274      0.007316      0.000949
 -----------------------------------------------------------------------------------
    total drift:                                0.026300     -0.005168     -0.030163
```

The levels, in eV, are:

```
on the mesh  k = 0.0000 0.3333 0.0000  spin 2  highest filled -0.2512  lowest empty 0.9481
on the mesh  k = 0.0000 0.0000 0.5000  spin 1  highest filled -1.7343  lowest empty 0.2026
at an edge   k = 0.0000 0.3333 0.0000  spin 1  highest filled -1.7402  lowest empty 0.3126
at an edge   k = 0.0000 0.0000 0.5000  spin 1  highest filled -1.7343  lowest empty 0.2026
at an edge   k = 0.0000 0.3333 0.0000  spin 2  highest filled -0.2512  lowest empty 0.9480
at an edge   k = 0.0000 0.0000 0.5000  spin 2  highest filled -0.3186  lowest empty 0.9340
```

The gap is 0.2026 − (-0.2512) = 0.4538 eV.

The stress that the unstrained cell keeps does work on any strain, which would favour one sign. So the strain energy is the energy less V₀ σ₀:ε, where ε is the whole strain of the relaxed cell. Together, the points are:

| misfit (%) | energy (meV/atom) | strain energy (meV/atom) | from the elastic tensor (meV/atom) | mean tension in the plane (GPa) | strain along the normal (%) | space group | gap (eV) | cell's moment (μB) | largest atom's moment (μB) |
| --- | --- | --- | --- | --- | --- | --- | --- | --- | --- |
| -2.0 | 1.95 | 1.86 | 1.80 | -1.078 | 1.37 | P1 | 0.451 | 2.00 | 1.60 |
| 0.0 | 0.00 | 0.00 | 0.00 | 0.000 | 0.00 | P1 | 0.445 | 2.00 | 1.61 |
| 2.0 | 1.65 | 1.74 | 1.80 | 0.957 | -1.16 | P1 | 0.454 | 2.00 | 1.61 |

The elastic tensor gives this plane a biaxial modulus M of 52.2 GPa, an energy of M e² per volume, and a strain along the normal of -0.62 e. The strain energies depart from that as the response stops being linear.

A strain can split a band edge or change which band it is, so the gap's slope is given for each side, from the unstrained point and the nearest other. For each 1% by which the misfit rises it is -3 meV when squeezed and +4 meV when stretched.

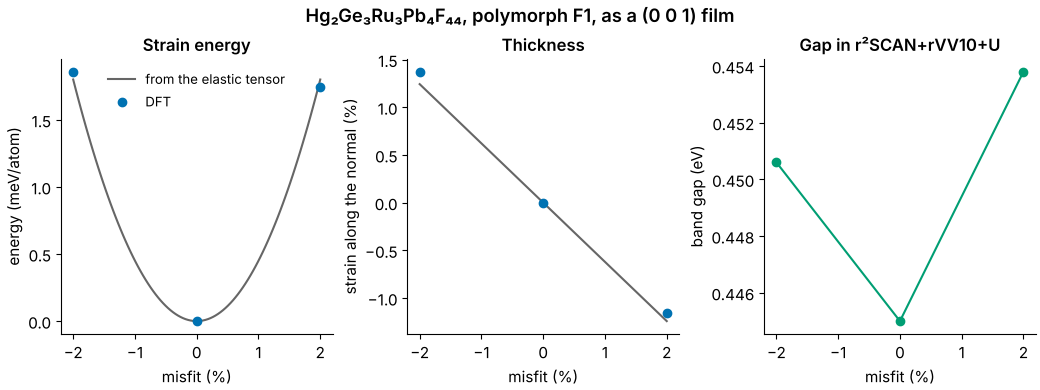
The strain energy of polymorph F1 when its (0 0 1) plane is stretched or squeezed equally in all directions (left), and its strain along the normal (middle) and its gap in DFT (right). The grey lines are what the elastic tensor predicts.

Between 1.50 and 3.98 GPa an atom of F moves by 0.54 Å, so the structure has rearranged, and any fits, slopes and changes of lengths use only the points before that.

Too few pressures are left for a fit.

### Runs that are left out

The relaxation at 7 GPa is left out, since its atoms were still moving when it stopped, with a force of 46 meV/Å. By then one Pb–F contact had come from 2.86 Å at rest to a bond's 2.55, so the structure was rearranging. Its last point was:

```
DAV:   8    -0.672203303871E+03    0.16906E-05   -0.64744E-06 11010   0.174E-02
   1 F= -.67220330E+03 E0= -.67220330E+03  d E =-.594127E-26  mag=     2.0000
  in kB      65.15122    65.00091    65.04729     0.01417    -0.02529    -0.10494
```

The last point's cell, positions and forces are:

```
  volume of cell :      658.66
      direct lattice vectors                 reciprocal lattice vectors
     7.531983387 -0.209402937  0.056036230     0.132386407 -0.020244837 -0.024476113
     1.108402698  7.190144005  0.047971694     0.004034246  0.138619132 -0.024245368
     2.558023134  2.049088465 12.140981201    -0.000626965 -0.000454276  0.082574433

 POSITION                                       TOTAL-FORCE (eV/Angst)
 -----------------------------------------------------------------------------------
      8.13860      6.51633      1.98158        -0.004824     -0.000458     -0.001872
      6.99901      4.73357      3.53226        -0.000993      0.002269      0.004514
      4.58585      5.46209      4.28598         0.001180      0.004239      0.002773
      4.00411      1.19932      5.36916         0.011879     -0.007104     -0.001980
      2.90588      7.22801      0.73999        -0.001922     -0.002354     -0.000943
      3.08175      4.47972      0.26052        -0.001295     -0.006670     -0.005443
      3.39344      2.20300      1.35579        -0.000270      0.000206      0.005233
      1.52782      2.31792      4.78570         0.001620      0.002246      0.003511
      9.23338      3.17405     12.15590        -0.016288      0.004332      0.012371
      7.86717      5.23223     12.03626        -0.008511     -0.002231     -0.002667
      2.70383      5.53308      2.61940         0.001680      0.004054     -0.002966
      8.99576      7.15862      4.14922        -0.001559      0.001563      0.005891
      3.51033      3.58388      6.17964         0.001385      0.005728      0.003400
      4.26637      4.41892     11.49677         0.004937      0.000938      0.001563
      0.71288      1.73664      2.10382        -0.001509      0.003861     -0.001085
      6.05388      2.26473      3.08744         0.007994     -0.019474     -0.006238
      3.67098      3.06804      3.71341        -0.001735     -0.003842     -0.001291
      7.68517      3.72938      1.26795         0.004977     -0.006422     -0.003585
      2.65854      0.54284      3.14478         0.006145      0.003253      0.002222
      6.69392      6.50912      5.21279        -0.004696     -0.003578      0.000576
      9.03839      4.68771      5.05624        -0.002620      0.014312      0.008595
      5.63457      7.05186      1.32496         0.006526     -0.008465      0.012216
      4.75120      5.73180      6.64173        -0.005807      0.003088     -0.007962
      4.63694      1.72418     10.06727        -0.002705      0.006065      0.002573
      3.06106      3.90346      9.29846        -0.002631      0.000050      0.001762
      8.23332      4.37428      9.45167         0.008526      0.001263      0.001020
      5.32118      3.93644      8.46506         0.008942      0.036989     -0.006733
      6.94948      1.04235      6.50657         0.000035      0.004696      0.003003
      2.23341      5.16645      7.34462         0.000493      0.004307     -0.000039
      7.78559      7.65083     10.83213        -0.001068      0.002769     -0.005618
      5.86482      3.34668      5.41692         0.004576     -0.001721      0.011122
      2.94558      7.43777      6.40083         0.002050      0.000015      0.001988
      3.95124      6.22080      8.93492         0.002381     -0.002867     -0.000970
      8.94678      6.78914      8.60902         0.000969      0.002072      0.002181
      4.99548      4.46078      1.98758        -0.012684     -0.002391     -0.003358
      7.15458      5.05919      7.30760        -0.005798      0.000624      0.001012
      6.31698      7.19531      8.17496         0.009367      0.011434      0.007540
      3.70895      7.78229     11.73314         0.004437     -0.003112      0.002649
      8.96305      1.63889      9.90371        -0.007201     -0.002501     -0.008672
      3.44205      1.64590      7.88487        -0.003054      0.004084     -0.006419
      6.14354      5.66269     10.00766        -0.008656     -0.010948      0.004036
      9.89935      5.74607     10.81270        -0.001268     -0.001902     -0.006672
      6.53820      3.19019     11.12194        -0.000192     -0.004911      0.000633
      8.77676      2.60825      7.33054        -0.005471     -0.003791      0.001587
      2.25327      7.23801      2.43503         0.004724     -0.001602     -0.001889
      9.71548      5.25774      9.16329        -0.000985     -0.004471      0.000885
      5.56795      5.63126      8.12722        -0.005974     -0.045298      0.002041
      5.34822      3.88400      3.74477         0.002467      0.011077      0.009936
      2.61876      2.02207      6.30531        -0.004076      0.012985      0.009446
      6.08803      4.87289     11.78558         0.003615      0.012133     -0.013176
      6.08266      7.36490      3.36357        -0.003898     -0.000945     -0.020796
      1.49118      3.68051      2.92422         0.003648      0.001973      0.001340
      6.56889      5.30181      0.30876        -0.008705      0.009021      0.009287
      8.53144      6.31361      6.15194         0.002523     -0.021717     -0.013966
      6.83861      1.94080      8.91459        -0.003950      0.003280     -0.001930
      3.07118      2.49959     10.99103         0.023269     -0.006145     -0.010638
 -----------------------------------------------------------------------------------
    total drift:                                0.018136      0.009773     -0.023892
```

### How far to trust it

These runs follow this polymorph alone, in its own cell and symmetry, so they would miss most transitions. These gaps are those of r²SCAN+rVV10+U, which are usually too small, so their changes mean more than their sizes.

## Ideal strength of Hg2Ge3Ru3Pb4F44, polymorph F1

The ideal strength is the highest stress that a perfect crystal bears before it gives way. A real one fails at its flaws far sooner, but the ideal strength sets the limit, and shows which bonds go first and whether shear or tension is the easier way to fail.

The values are for this polymorph's structure F2-1.

The settings and the unstrained structure are those of the elastic constants: VASP with plane waves up to 600 eV and r²SCAN+rVV10 with a Hubbard U of 2.1 eV on Ru's d shell (fitted to HSE06's moment), in a cell of 56 atoms with a 3×3×2 k-mesh. There is no spin–orbit coupling. The spins are in the lowest collinear order that fits this cell. A larger cell may hold a lower one. A load is applied in steps, each to the last one's relaxed cell. One strain is imposed, and the other five and the atoms relax until those stresses match the unstrained cell's, to forces under 10 meV/Å, or 20 after eight points. A relaxation starts from a guess in the open learned potential PET-OMat, where that stays near the start. That guess could break a bond too soon, so where the stress falls by over 3% straight after its highest, the step is done again without it. So only the first peak is found, which may be a slip or a change of structure rather than a fracture. The first pull is across the most widely spaced planes. The shear slides the most widely spaced planes along their shortest repeat, in one sense only. The cell keeps whatever symmetry the load leaves it, so a weaker way of failing that breaks that symmetry, or needs a larger cell, would be missed. The numbers of k-points and of points in the Fourier grids stay as they were, so along a stretch the k-mesh gets finer and the grids coarser.

For each point the listings have VASP's last cycle, its energy in eV and its stress, and then the largest force. The stress is in kbar, in the order xx, yy, zz, xy, yz, zx, and is positive in compression. In the tables it is multiplied by −0.1 and resolved on the load. It is the true stress, and the strain is the engineering one. Normal stresses first have the finite basis's offset taken off, which is 0.439 GPa, with tension positive, times the unstrained volume over the cell's own. The unstrained cell keeps a stress of -0.036 -0.040 -0.032 -0.001 0.006 -0.001 GPa, with tension positive and in the order xx, yy, zz, yz, xz, xy. Indices are the conventional cell's, and Cartesian directions refer to the frame that has x along a and y in the plane of a and b. The unstrained cell's last point was:

```
DAV:  14    -0.674252532916E+03    0.13315E-08   -0.69776E-09  6400   0.518E-04
   1 F= -.67425253E+03 E0= -.67425253E+03  d E =-.239687E-25  mag=     2.0000
  in kB      -4.03094    -3.98890    -4.06990     0.01264     0.01055    -0.05823
```

Gaps are followed on the k-mesh alone, whose points are in the calculated cell's reciprocal vectors, so the true one may be smaller.

The levels, in eV, are:

```
on the mesh  k = 0.0000 0.3333 0.0000  spin 2  highest filled 0.0586  lowest empty 1.1242
on the mesh  k = 0.0000 0.0000 0.5000  spin 1  highest filled -1.4907  lowest empty 0.5036
```

The gap is 0.5036 − 0.0586 = 0.4450 eV.

### The pull across (0 0 1)

In Cartesian axes the pull is along (0.00, 0.00, 1.00). Each step adds a strain of 4% to the last cell.

Step 1:

```
point 1
DAV:  21    -0.673449007072E+03   -0.95731E-06   -0.13338E-05 13800   0.217E-02
   1 F= -.67344901E+03 E0= -.67344901E+03  d E =-.841881E-18  mag=     2.0000
  in kB     -28.02599   -28.28628   -83.89858     6.76574     2.69731    -4.32309
  largest force 1771.7 meV/Å
point 2
DAV:  19    -0.674048766382E+03   -0.15329E-05   -0.10037E-05 11610   0.162E-02
   1 F= -.67404877E+03 E0= -.67404877E+03  d E =-.606646E-13  mag=     2.0000
  in kB      -3.90348    -4.17802   -15.19666     0.10502    -0.14071     0.92856
  largest force 608.0 meV/Å
point 3
DAV:  16    -0.673853710728E+03   -0.38168E-06   -0.54417E-06 10140   0.138E-02
   1 F= -.67385371E+03 E0= -.67385371E+03  d E =-.190947E-05  mag=     2.0000
  in kB       2.74770     0.86298   -15.67275    -1.31237    -0.44082     0.91758
  largest force 957.1 meV/Å
point 4
DAV:  20    -0.674076213806E+03    0.92448E-06   -0.10964E-05 11595   0.300E-02
   1 F= -.67407621E+03 E0= -.67407621E+03  d E =-.163278E-19  mag=     2.0000
  in kB      -5.62053    -6.13995   -28.39871     0.66101     0.52143    -0.31224
  largest force 395.1 meV/Å
point 5
DAV:  13    -0.674090292103E+03    0.62717E-06   -0.36963E-06  9825   0.187E-02
   1 F= -.67409029E+03 E0= -.67409029E+03  d E =-.369784E-25  mag=     2.0000
  in kB      -4.52624    -4.16469   -21.09049     0.14023     0.05809    -0.06230
  largest force 70.6 meV/Å
point 6
DAV:  11    -0.674091899783E+03    0.59065E-06   -0.28767E-06  8430   0.141E-02
   1 F= -.67409190E+03 E0= -.67409190E+03  d E =-.801394E-20  mag=     2.0000
  in kB      -3.55015    -3.47470   -19.97190    -0.06737    -0.11352     0.06892
  largest force 26.6 meV/Å
point 7
DAV:  11    -0.674092612370E+03   -0.34116E-06   -0.51821E-06  9525   0.162E-02
   1 F= -.67409261E+03 E0= -.67409261E+03  d E =-.105950E-20  mag=     2.0000
  in kB      -3.91747    -3.75120   -20.24823     0.05099    -0.10392    -0.04582
  largest force 24.4 meV/Å
point 8
DAV:  11    -0.674091680345E+03   -0.34885E-06   -0.20044E-05 14895   0.275E-02
   1 F= -.67409168E+03 E0= -.67409168E+03  d E =-.220499E-25  mag=     2.0000
  in kB      -4.25884    -4.15110   -20.57742     0.12026    -0.18075    -0.11220
  largest force 43.5 meV/Å
point 9
DAV:  11    -0.674092793197E+03    0.92181E-06   -0.17899E-05 14115   0.270E-02
   1 F= -.67409279E+03 E0= -.67409279E+03  d E =-.567005E-26  mag=     2.0000
  in kB      -4.09454    -4.10957   -20.57803     0.07269    -0.04697    -0.01738
  largest force 12.4 meV/Å
```

The last point's cell, positions and forces are:

```
  volume of cell :      786.89
      direct lattice vectors                 reciprocal lattice vectors
     7.771517259  0.028667611  0.008287737     0.128784394 -0.023443903 -0.021484528
     1.387972266  7.601171446  0.025508489    -0.000462744  0.131715954 -0.021689719
     2.626922006  2.205849524 13.339498740    -0.000079128 -0.000237309  0.075020160

 POSITION                                       TOTAL-FORCE (eV/Angst)
 -----------------------------------------------------------------------------------
      8.44129      7.50692      2.29919         0.002024      0.000351      0.000167
      7.49914      4.44989      4.17428         0.000261      0.001252     -0.000854
      5.16751      5.70015      4.23932         0.001481     -0.000410     -0.002179
      3.93069      1.34695      5.76422        -0.001360      0.002344      0.001104
      1.45479      0.19623      0.89588         0.001565      0.000576      0.001274
      3.15553      4.22025      0.95887         0.002882     -0.002652     -0.004344
      4.11968      1.84125      1.07214        -0.000209      0.003483     -0.002696
      1.64805      2.61777      5.29355         0.001599      0.000039      0.003066
      9.64846      4.04219     13.23985         0.000813      0.000618     -0.000168
      8.03761      5.92100     12.98297        -0.005869     -0.002740     -0.001703
      2.77464      6.10833      2.84619        -0.001674      0.001092     -0.000799
      9.68168      7.91835      4.47781         0.001880      0.000809     -0.004724
      3.46369      3.66948      6.95349        -0.000138      0.000547      0.000453
      4.52921      4.53023     12.89357         0.004167      0.002152      0.001929
      8.46975      2.03984      2.55826         0.001825     -0.001087      0.001339
      6.14572      2.09009      4.00926        -0.000389     -0.000123     -0.000414
      3.88952      3.38820      4.05832         0.000136     -0.002652     -0.000909
      8.35117      4.54561      1.56626         0.007455     -0.004630      0.006143
      2.68227      0.68460      3.17102         0.000111     -0.001848      0.002161
      7.29134      6.99717      5.19594        -0.001043      0.001494     -0.002601
      1.96102      5.28810      5.42610        -0.001160      0.001901      0.001861
      5.89104      6.73013      1.52257        -0.001167      0.002028      0.004531
      5.11760      6.36081      7.07863        -0.000024     -0.001282      0.004649
      4.63431      2.12988     11.18441        -0.001382      0.000297      0.000549
      3.25566      4.39409     10.24317        -0.000790      0.000424      0.000026
      8.66693      5.48445     10.20134        -0.000557      0.000689      0.000524
      5.95065      4.56740      9.20345        -0.001030      0.000120     -0.000630
      8.29390      8.51114      7.35405         0.000509     -0.001514     -0.000496
     10.10922      5.76245      8.09578        -0.001263      0.001582      0.001747
      8.50107      8.58926     11.89762         0.001289      0.002857     -0.005922
      5.79169      3.77089      5.96287        -0.001118     -0.001053      0.000577
      3.10704      7.93842      6.78442        -0.002400      0.000308      0.000516
      4.33142      6.52916      9.48199         0.000369     -0.000463     -0.000736
      9.86513      7.74530      9.54399         0.000151     -0.000225      0.001023
      5.70233      4.02065      2.27603         0.000065      0.000467     -0.001535
      7.50433      5.77812      7.62534        -0.000422     -0.001865     -0.000955
      6.70243      7.44302      9.37483        -0.000449     -0.002235     -0.000079
     11.46241      8.71178     12.88728         0.004777      0.005345     -0.000904
      9.27049      2.54591     10.75973        -0.000646      0.001713      0.002065
      3.46331      1.48745      8.35337        -0.001434      0.001054      0.000100
      5.86899      6.36435     11.66430         0.002488     -0.003435      0.002627
     10.60770      6.47332     11.61468        -0.001473     -0.006534     -0.009214
      6.85011      3.88724     11.77902        -0.000681      0.002764      0.004219
      8.95589      2.75623      7.89819        -0.001892      0.001847      0.002115
      2.38810      7.84564      2.67501        -0.004710     -0.001304      0.004239
     10.28709      6.04045      9.89802         0.003311     -0.001636      0.008613
      5.94247      6.15491      8.54769         0.003204     -0.002646      0.000826
      5.71128      3.92773      4.13765        -0.000842      0.005874     -0.000425
      2.59842      2.08065      6.84070         0.002957     -0.003699     -0.007721
      6.31363      5.19476     13.00815         0.001068      0.001120     -0.001029
      6.28898      7.81497      3.38018         0.000604      0.003411     -0.011935
      1.87242      3.95030      3.21414        -0.006156      0.000705     -0.001246
      6.98009      5.42751      0.15990        -0.005296      0.001863     -0.000328
      9.00239      6.90825      6.38975         0.001004      0.001224      0.001375
      7.15568      2.13253      9.88923         0.001232     -0.004041      0.005254
      3.06331      2.91274     12.10991        -0.003646     -0.004277     -0.000530
 -----------------------------------------------------------------------------------
    total drift:                                0.006840      0.013714     -0.033122
```

The levels, in eV, are:

```
on the mesh  k = 0.0000 0.3333 0.0000  spin 2  highest filled -0.1772  lowest empty 0.9325
on the mesh  k = 0.0000 0.0000 0.5000  spin 1  highest filled -1.5942  lowest empty 0.2688
```

The gap is 0.2688 − (-0.1772) = 0.4460 eV.

Step 2:

```
point 1
DAV:  24    -0.672986971809E+03    0.12622E-06   -0.41668E-06  8240   0.151E-02
   1 F= -.67298697E+03 E0= -.67298697E+03  d E =-.575932E-14  mag=     2.0000
  in kB     -27.13864   -27.03552   -96.47717     6.52904     1.76412    -4.09530
  largest force 1793.3 meV/Å
point 2
DAV:  19    -0.673584937595E+03   -0.19167E-05   -0.69570E-06  8920   0.161E-02
   1 F= -.67358494E+03 E0= -.67358494E+03  d E =-.103890E-27  mag=     2.0000
  in kB      -3.56280    -3.50362   -23.18254    -0.26695    -0.20347     1.11280
  largest force 603.6 meV/Å
point 3
DAV:  25    -0.673584937205E+03    0.45794E-06   -0.25294E-06  8865   0.123E-02
   1 F= -.67358494E+03 E0= -.67358494E+03  d E =-.483496E-18  mag=     2.0000
  in kB      -3.60705    -3.54022   -23.24948    -0.27017    -0.21780     1.12140
  largest force 602.8 meV/Å
point 4
DAV:  18    -0.673505081784E+03   -0.41624E-06   -0.50802E-06  9510   0.148E-02
   1 F= -.67350508E+03 E0= -.67350508E+03  d E =-.772033E-11  mag=     2.0000
  in kB      -0.34654    -2.53503   -31.32955    -0.23748    -0.51197     0.53017
  largest force 755.7 meV/Å
point 5
DAV:  19    -0.673646208177E+03    0.44927E-06   -0.56343E-06  9165   0.182E-02
   1 F= -.67364621E+03 E0= -.67364621E+03  d E =-.211881E-15  mag=     2.0000
  in kB      -5.37231    -5.42634   -34.63749     0.26446     0.10050    -0.08283
  largest force 81.1 meV/Å
point 6
DAV:  12    -0.673652866358E+03   -0.12616E-06   -0.87511E-06 11430   0.163E-02
   1 F= -.67365287E+03 E0= -.67365287E+03  d E =-.316747E-19  mag=     2.0000
  in kB      -4.18236    -4.11290   -32.16044    -0.02583     0.10586    -0.20964
  largest force 40.1 meV/Å
point 7
DAV:  12    -0.673653209136E+03   -0.13941E-07   -0.77791E-06 12555   0.157E-02
   1 F= -.67365321E+03 E0= -.67365321E+03  d E =-.113636E-16  mag=     2.0000
  in kB      -3.82439    -3.84244   -30.69950     0.05911     0.05210    -0.21850
  largest force 39.6 meV/Å
point 8
DAV:  10    -0.673654428429E+03    0.10387E-05   -0.13969E-05 14565   0.161E-02
   1 F= -.67365443E+03 E0= -.67365443E+03  d E =-.267256E-15  mag=     2.0000
  in kB      -3.59945    -3.58478   -30.52230     0.06779    -0.09257    -0.05235
  largest force 20.2 meV/Å
point 9
DAV:  11    -0.673654855900E+03   -0.56816E-06   -0.42264E-06  9225   0.126E-02
   1 F= -.67365486E+03 E0= -.67365486E+03  d E =-.235213E-15  mag=     2.0000
  in kB      -3.91602    -3.80836   -31.18614     0.01932    -0.02385    -0.08541
  largest force 18.1 meV/Å
point 10
DAV:   8    -0.673654961809E+03    0.10312E-05   -0.11643E-05 13665   0.214E-02
   1 F= -.67365496E+03 E0= -.67365496E+03  d E =-.595759E-16  mag=     2.0000
  in kB      -4.25734    -4.18146   -31.74985     0.00747     0.02228    -0.10483
  largest force 13.9 meV/Å
point 11
DAV:  14    -0.673622885263E+03   -0.18172E-05   -0.20016E-05 17760   0.280E-02
   1 F= -.67362289E+03 E0= -.67362289E+03  d E =-.318064E-18  mag=     2.0000
  in kB      -4.94457    -5.30475   -35.37530     0.26608     0.57014    -0.35832
  largest force 172.1 meV/Å
point 12
DAV:  15    -0.673654071174E+03    0.14922E-05   -0.19952E-05 16650   0.275E-02
   1 F= -.67365407E+03 E0= -.67365407E+03  d E =-.573912E-17  mag=     2.0000
  in kB      -3.71433    -3.73429   -31.54528     0.07729     0.03479    -0.12275
  largest force 30.3 meV/Å
point 13
DAV:  10    -0.673654177215E+03   -0.16328E-05   -0.17407E-05 15810   0.170E-02
   1 F= -.67365418E+03 E0= -.67365418E+03  d E =-.818887E-15  mag=     2.0000
  in kB      -3.63091    -3.69196   -31.48973     0.08043    -0.01417    -0.13042
  largest force 29.4 meV/Å
point 14
DAV:  11    -0.673654705269E+03   -0.11326E-06   -0.38932E-06  8805   0.122E-02
   1 F= -.67365471E+03 E0= -.67365471E+03  d E =-.175951E-13  mag=     2.0000
  in kB      -4.12550    -4.17446   -31.67394     0.05086    -0.08224    -0.10928
  largest force 28.9 meV/Å
point 15
DAV:   8    -0.673655014039E+03   -0.24322E-05   -0.20115E-05 14415   0.238E-02
   1 F= -.67365501E+03 E0= -.67365501E+03  d E =-.862108E-15  mag=     2.0000
  in kB      -3.67922    -3.61877   -31.22435     0.00080    -0.01561    -0.12337
  largest force 15.8 meV/Å
point 16
DAV:  15    -0.673619930812E+03   -0.13129E-05   -0.57121E-06  9630   0.140E-02
   1 F= -.67361993E+03 E0= -.67361993E+03  d E =-.100769E-23  mag=     2.0000
  in kB      -3.73730    -3.34412   -31.20839    -0.31676     0.02260     0.11442
  largest force 113.2 meV/Å
point 17
DAV:  25    -0.673619927207E+03    0.34980E-06   -0.19404E-06  8925   0.842E-03
   1 F= -.67361993E+03 E0= -.67361993E+03  d E =-.231233E-16  mag=     2.0000
  in kB      -3.60887    -3.19891   -31.06912    -0.32100     0.01489     0.11923
  largest force 114.3 meV/Å
point 18
DAV:  15    -0.673636999211E+03    0.19217E-05   -0.10750E-05 12915   0.211E-02
   1 F= -.67363700E+03 E0= -.67363700E+03  d E =-.280479E-13  mag=     2.0000
  in kB      -5.55438    -6.36338   -33.20076     0.63099    -0.15078    -0.38538
  largest force 188.4 meV/Å
point 19
DAV:  18    -0.673612432463E+03   -0.12068E-05   -0.10745E-05 11865   0.212E-02
   1 F= -.67361243E+03 E0= -.67361243E+03  d E =-.126986E-10  mag=     2.0000
  in kB      -3.14838    -4.54052   -32.99995     0.49787    -0.35539    -0.05799
  largest force 362.5 meV/Å
point 20
DAV:  17    -0.673652086143E+03    0.24472E-05   -0.25326E-06 10860   0.292E-02
   1 F= -.67365209E+03 E0= -.67365209E+03  d E =-.136691E-13  mag=     2.0000
  in kB      -3.85099    -3.55938   -30.69403    -0.12435     0.02214    -0.07585
  largest force 47.7 meV/Å
point 21
DAV:  13    -0.673654133226E+03   -0.13908E-05   -0.24550E-06  8475   0.933E-03
   1 F= -.67365413E+03 E0= -.67365413E+03  d E =-.794481E-14  mag=     2.0000
  in kB      -3.78573    -3.83585   -31.19065     0.12600    -0.07102    -0.06091
  largest force 38.0 meV/Å
point 22
DAV:  11    -0.673654914433E+03   -0.44958E-07   -0.12579E-05 12105   0.192E-02
   1 F= -.67365491E+03 E0= -.67365491E+03  d E =-.181093E-17  mag=     2.0000
  in kB      -3.97710    -3.78414   -31.23288     0.01211     0.00596    -0.12410
  largest force 27.2 meV/Å
point 23
DAV:  10    -0.673655149416E+03   -0.68478E-06   -0.14824E-05 15375   0.154E-02
   1 F= -.67365515E+03 E0= -.67365515E+03  d E =-.496767E-15  mag=     2.0000
  in kB      -3.90424    -3.79656   -31.14516     0.00886     0.01441    -0.04925
  largest force 11.3 meV/Å
point 24
DAV:   8    -0.673655201036E+03   -0.18329E-06   -0.22602E-05 15210   0.203E-02
   1 F= -.67365520E+03 E0= -.67365520E+03  d E =-.479436E-15  mag=     2.0000
  in kB      -4.13762    -4.14362   -31.57178     0.04172     0.02601    -0.05061
  largest force 11.1 meV/Å
point 25
DAV:  19    -0.673621471031E+03    0.16914E-05   -0.25052E-05 14895   0.199E-02
   1 F= -.67362147E+03 E0= -.67362147E+03  d E =-.168087E-12  mag=     2.0000
  in kB      -3.48936    -4.62810   -33.21849     0.37082     0.02935    -0.52265
  largest force 171.5 meV/Å
point 26
DAV:  16    -0.673654423160E+03    0.13596E-05   -0.32761E-06  8355   0.118E-02
   1 F= -.67365442E+03 E0= -.67365442E+03  d E =-.339020E-16  mag=     2.0000
  in kB      -3.69292    -3.82733   -31.29909     0.06613    -0.09223    -0.04042
  largest force 29.2 meV/Å
point 27
DAV:   8    -0.673654693047E+03    0.44028E-06   -0.79446E-06 11820   0.150E-02
   1 F= -.67365469E+03 E0= -.67365469E+03  d E =-.905118E-15  mag=     2.0000
  in kB      -3.76927    -3.79049   -31.35748     0.05336    -0.03569    -0.06541
  largest force 20.9 meV/Å
point 28
DAV:  15    -0.673630767368E+03    0.27753E-05   -0.12736E-05 13935   0.232E-02
   1 F= -.67363077E+03 E0= -.67363077E+03  d E =-.570214E-25  mag=     2.0000
  in kB      -6.35174    -5.29576   -33.71882     0.04661     0.44699    -0.32956
  largest force 213.6 meV/Å
point 29
DAV:  25    -0.673630761307E+03    0.68361E-06   -0.46033E-06  8460   0.160E-02
   1 F= -.67363076E+03 E0= -.67363076E+03  d E =-.451116E-17  mag=     2.0000
  in kB      -6.23806    -5.17645   -33.60671     0.04458     0.45012    -0.33213
  largest force 216.3 meV/Å
point 30
DAV:  20    -0.673591368727E+03    0.27506E-05   -0.39096E-06  8820   0.166E-02
   1 F= -.67359137E+03 E0= -.67359137E+03  d E =-.122746E-17  mag=     2.0000
  in kB      -3.31675    -3.88980   -32.63030    -0.12175    -0.10528    -0.34122
  largest force 464.2 meV/Å
point 31
DAV:  19    -0.673648466740E+03   -0.34519E-06   -0.12193E-05 12030   0.230E-02
   1 F= -.67364847E+03 E0= -.67364847E+03  d E =-.578258E-25  mag=     2.0000
  in kB      -3.69043    -3.31944   -31.07052     0.02453    -0.14773    -0.01235
  largest force 79.3 meV/Å
point 32
DAV:  12    -0.673655025071E+03    0.84111E-06   -0.51554E-06 10305   0.177E-02
   1 F= -.67365503E+03 E0= -.67365503E+03  d E =-.234922E-12  mag=     2.0000
  in kB      -3.99950    -3.89535   -31.34301    -0.07292     0.07044    -0.08332
  largest force 28.9 meV/Å
```

The last point's cell, positions and forces are:

```
  volume of cell :      802.17
      direct lattice vectors                 reciprocal lattice vectors
     7.715954138  0.059112065  0.019869647     0.129840547 -0.024205672 -0.020778549
     1.408198108  7.510318629  0.050480103    -0.000967856  0.133474375 -0.021239021
     2.637132320  2.228258069 13.883077873    -0.000182310 -0.000450681  0.072137102

 POSITION                                       TOTAL-FORCE (eV/Angst)
 -----------------------------------------------------------------------------------
      8.44882      7.42169      2.47402         0.003232     -0.000283     -0.007232
      7.41967      4.40807      4.30698         0.006511     -0.003118     -0.003970
      5.11437      5.66094      4.48948         0.002726     -0.004427     -0.000823
      3.88041      1.35062      6.00742        -0.002346     -0.001921     -0.001596
      1.45771      0.27100      1.04461         0.000589     -0.000710      0.005886
      3.06398      4.20287      0.95390         0.000753      0.000034      0.001198
      4.06191      1.83395      1.01600        -0.001207     -0.001804      0.000728
      1.59056      2.60827      5.59611        -0.002447      0.001458     -0.007424
      9.59896      4.06463     13.71567         0.000790      0.000149     -0.000757
      8.01256      5.98967     13.60150        -0.002893      0.001883      0.004319
      2.85017      6.00798      2.98049        -0.002685      0.001347     -0.006226
      9.69808      7.80036      4.66142        -0.000268      0.001284     -0.004891
      3.45291      3.65759      7.23215         0.001567     -0.002574      0.000230
      4.51058      4.56667     13.36970         0.001846      0.000305      0.003962
      8.40437      2.07237      2.77683        -0.000307      0.002711     -0.004346
      6.04041      2.04427      4.14023        -0.002021     -0.000544     -0.001378
      3.79183      3.37933      4.31147         0.006424      0.002383     -0.004792
      8.22125      4.54144      1.71847        -0.006175      0.004821     -0.012001
      2.72554      0.70187      3.29557        -0.007046      0.001793     -0.011739
      7.25723      6.95065      5.43453         0.003333     -0.001193     -0.006316
      1.93598      5.21720      5.71398         0.001202      0.000056     -0.006532
      5.95572      6.65700      1.55433        -0.001100      0.000310      0.000412
      5.09919      6.29588      7.45052        -0.000265      0.000384      0.004935
      4.71092      2.16312     11.69946        -0.001690     -0.000055      0.005638
      3.30022      4.37824     10.69347         0.001690     -0.006012      0.008205
      8.64581      5.44738     10.62679        -0.000638      0.003379      0.001666
      5.97646      4.55796      9.58527        -0.001668      0.000046      0.004061
      8.24038      8.46952      7.62754        -0.001424      0.001110     -0.001429
     10.08044      5.73910      8.50913         0.001212     -0.001185      0.006096
      8.56762      8.63002     12.43615         0.000355     -0.001250      0.006419
      5.76952      3.69285      6.14193         0.001403      0.001175     -0.007600
      3.10424      7.83545      7.06286        -0.004259     -0.001359      0.001763
      4.35413      6.50623      9.87933        -0.000679      0.001214      0.005090
      9.79798      7.73419      9.92568         0.003637      0.001420      0.005952
      5.53918      4.01441      2.47288        -0.000896      0.000668     -0.008569
      7.49156      5.76911      7.95816        -0.002285     -0.001031      0.002064
      6.72434      7.39999      9.76481        -0.000788      0.001596      0.000798
      3.86264      8.62111     13.45443        -0.001357      0.002087      0.000688
      9.31193      2.51884     11.24029         0.001290      0.004125      0.005267
      3.47484      1.45420      8.60088         0.002456      0.001166      0.004012
      5.87388      6.44787     12.20258         0.003841     -0.001399      0.003562
     10.56369      6.51939     12.00745        -0.006272      0.000250      0.004596
      6.86517      3.99010     12.26639        -0.001686      0.002542      0.005162
      8.91022      2.75856      8.24434        -0.005914      0.002740      0.005667
      2.44791      7.75581      2.84330         0.007113     -0.013584      0.024532
     10.25128      6.03791     10.29357         0.008640      0.001892     -0.010192
      5.94536      6.14102      8.91240         0.007282     -0.004279     -0.014945
      5.62914      3.87544      4.32309         0.000251     -0.000350      0.016152
      2.57730      2.07511      7.11173         0.002416      0.001207      0.001335
      6.29517      5.25016     13.53251        -0.001394      0.001620     -0.012292
      6.32272      7.57533      3.51452        -0.003926     -0.000314      0.001305
      1.85329      3.92445      3.33380        -0.006914      0.008256      0.005421
      7.03793      5.41016      0.12917         0.001651     -0.004062      0.003132
      8.94994      6.88182      6.66200         0.000643      0.004190      0.003221
      7.18526      2.22615     10.36498         0.002367     -0.002872     -0.007131
      3.11932      2.94740     12.58627        -0.004669     -0.005276     -0.011293
 -----------------------------------------------------------------------------------
    total drift:                                0.007925      0.012407     -0.087344
```

The levels, in eV, are:

```
on the mesh  k = 0.3333 0.3333 0.0000  spin 2  highest filled -0.4681  lowest empty 0.8251
on the mesh  k = 0.0000 0.0000 0.5000  spin 1  highest filled -1.7313  lowest empty -0.0177
```

The gap is -0.0177 − (-0.4681) = 0.4504 eV.

Step 3:

```
point 1
DAV:  26    -0.672346206210E+03   -0.60243E-06   -0.72870E-06 10016   0.320E-02
   1 F= -.67234621E+03 E0= -.67234621E+03  d E =-.106645E-13  mag=     2.0000
  in kB     -26.61035   -25.96187  -103.70005     5.96766     1.47394    -3.84798
  largest force 1803.1 meV/Å
point 2
DAV:  19    -0.673016808553E+03   -0.41771E-06   -0.99219E-06  9952   0.202E-02
   1 F= -.67301681E+03 E0= -.67301681E+03  d E =-.624025E-15  mag=     2.0000
  in kB      -4.80929    -4.83804   -32.44469    -0.86115     0.06371     1.63534
  largest force 667.1 meV/Å
point 3
DAV:  19    -0.672902046254E+03    0.57728E-06   -0.15792E-05 13944   0.258E-02
   1 F= -.67290205E+03 E0= -.67290205E+03  d E =-.807650E-13  mag=     2.0000
  in kB      -0.41411    -1.57183   -29.84167    -1.67387    -1.32543     2.03645
  largest force 1072.0 meV/Å
point 4
DAV:  26    -0.673016810267E+03    0.13675E-05   -0.46779E-06  9568   0.257E-02
   1 F= -.67301681E+03 E0= -.67301681E+03  d E =-.181733E-31  mag=     2.0000
  in kB      -4.88593    -4.90922   -32.56101    -0.86204     0.05740     1.63576
  largest force 668.1 meV/Å
point 5
DAV:  19    -0.673023626566E+03   -0.23421E-05   -0.11562E-05 11464   0.266E-02
   1 F= -.67302363E+03 E0= -.67302363E+03  d E =-.117910E-14  mag=     2.0000
  in kB      -2.59113    -3.26379   -34.33207    -0.34326    -0.79970     0.87088
  largest force 580.5 meV/Å
point 6
DAV:  20    -0.673084543430E+03    0.12403E-05   -0.35833E-06  8232   0.114E-02
   1 F= -.67308454E+03 E0= -.67308454E+03  d E =-.616917E-18  mag=     2.0000
  in kB      -6.65580    -5.40229   -30.82974    -0.04551    -1.21757    -1.58668
  largest force 472.8 meV/Å
point 7
DAV:  16    -0.673084161668E+03    0.79177E-07   -0.17941E-05 14832   0.297E-02
   1 F= -.67308416E+03 E0= -.67308416E+03  d E =-.148220E-15  mag=     2.0000
  in kB      -4.70248    -4.26106   -31.24910     0.13635     0.81252    -0.15516
  largest force 418.0 meV/Å
point 8
DAV:  20    -0.673152798406E+03    0.14714E-05   -0.73726E-06  9208   0.212E-02
   1 F= -.67315280E+03 E0= -.67315280E+03  d E =-.217564E-19  mag=     2.0000
  in kB      -3.64980    -3.69135   -26.94372    -0.66094     0.36087     0.49209
  largest force 227.1 meV/Å
point 9
DAV:  16    -0.673167156646E+03    0.13615E-05   -0.37391E-06  7568   0.167E-02
   1 F= -.67316716E+03 E0= -.67316716E+03  d E =-.239091E-20  mag=     2.0000
  in kB      -4.91074    -5.46751   -25.65522    -0.05490    -0.48958    -0.20377
  largest force 222.4 meV/Å
point 10
DAV:  14    -0.673183478908E+03   -0.75128E-06   -0.18527E-06  7328   0.102E-02
   1 F= -.67318348E+03 E0= -.67318348E+03  d E =-.192972E-29  mag=     2.0000
  in kB      -3.94049    -4.25705   -24.71838     0.27293    -0.13227    -0.05495
  largest force 109.1 meV/Å
point 11
DAV:  15    -0.673201618760E+03    0.13621E-05   -0.30683E-06  7384   0.166E-02
   1 F= -.67320162E+03 E0= -.67320162E+03  d E =-.418458E-22  mag=     2.0000
  in kB      -4.25009    -5.00634   -22.94240     0.01485     0.87773    -0.21710
  largest force 166.6 meV/Å
point 12
DAV:  16    -0.673232594536E+03    0.14334E-08   -0.19218E-06  7616   0.994E-03
   1 F= -.67323259E+03 E0= -.67323259E+03  d E =-.169565E-24  mag=     2.0000
  in kB      -4.59617    -6.41631   -22.16359     0.22282     1.08044     0.38313
  largest force 179.1 meV/Å
point 13
DAV:  25    -0.673232565582E+03   -0.51328E-06   -0.76493E-06  9520   0.122E-02
   1 F= -.67323257E+03 E0= -.67323257E+03  d E =-.545251E-12  mag=     2.0000
  in kB      -4.20387    -6.01116   -21.77588     0.22638     1.06906     0.39476
  largest force 171.6 meV/Å
point 14
DAV:  20    -0.673242840699E+03    0.78659E-06   -0.23809E-06  7824   0.114E-02
   1 F= -.67324284E+03 E0= -.67324284E+03  d E =-.458014E-12  mag=     2.0000
  in kB      -3.39537    -3.78604   -20.83766    -0.01405    -0.05888     0.53320
  largest force 314.6 meV/Å
point 15
DAV:  19    -0.673262852520E+03   -0.13641E-05   -0.15135E-05 11616   0.263E-02
   1 F= -.67326285E+03 E0= -.67326285E+03  d E =-.956701E-13  mag=     2.0000
  in kB      -6.30860    -3.88498   -20.49317     0.28905    -1.34796     0.39334
  largest force 407.3 meV/Å
point 16
DAV:  25    -0.673262839497E+03   -0.21576E-05   -0.17208E-05 14352   0.233E-02
   1 F= -.67326284E+03 E0= -.67326284E+03  d E =-.262288E-27  mag=     1.9999
  in kB      -6.31645    -3.88151   -20.49586     0.28247    -1.35651     0.38910
  largest force 403.9 meV/Å
point 17
DAV:  20    -0.673211141773E+03    0.53118E-06   -0.26604E-06  8288   0.179E-02
   1 F= -.67321114E+03 E0= -.67321114E+03  d E =-.101952E-12  mag=     2.0000
  in kB      -1.59488    -3.13381   -19.51502    -0.00927    -0.29353     0.73908
  largest force 609.1 meV/Å
point 18
DAV:  20    -0.673298923520E+03    0.21970E-05   -0.55814E-06  8848   0.179E-02
   1 F= -.67329892E+03 E0= -.67329892E+03  d E =-.281081E-11  mag=     2.0000
  in kB      -3.70678    -3.78086   -19.34606     0.28443    -0.07690     0.59803
  largest force 103.3 meV/Å
point 19
DAV:  12    -0.673319080744E+03    0.25964E-05   -0.15521E-05 13616   0.218E-02
   1 F= -.67331908E+03 E0= -.67331908E+03  d E =-.290442E-21  mag=     2.0000
  in kB      -3.79507    -4.07403   -19.86174     0.13258     0.01609     0.52068
  largest force 51.8 meV/Å
point 20
DAV:  15    -0.673337970378E+03    0.22723E-05   -0.72984E-06  9280   0.225E-02
   1 F= -.67333797E+03 E0= -.67333797E+03  d E =-.146524E-15  mag=     2.0000
  in kB      -4.07502    -4.76589   -19.89275     0.07638    -0.03055     0.41607
  largest force 110.2 meV/Å
point 21
DAV:  25    -0.673337943169E+03   -0.14029E-05   -0.14823E-06  8640   0.330E-02
   1 F= -.67333794E+03 E0= -.67333794E+03  d E =-.664647E-22  mag=     2.0000
  in kB      -3.68540    -4.36072   -19.53308     0.06962    -0.03599     0.39996
  largest force 111.4 meV/Å
point 22
DAV:  18    -0.673271544621E+03   -0.81193E-06   -0.18567E-06  8232   0.217E-02
   1 F= -.67327154E+03 E0= -.67327154E+03  d E =-.108016E-31  mag=     2.0000
  in kB      -4.82501    -5.42645   -19.21550     0.24183    -0.13377     0.34829
  largest force 566.0 meV/Å
point 23
DAV:  20    -0.673337963600E+03   -0.13324E-05   -0.69716E-06  9056   0.167E-02
   1 F= -.67333796E+03 E0= -.67333796E+03  d E =-.181366E-15  mag=     2.0000
  in kB      -4.00450    -4.69758   -19.82033     0.07224    -0.02247     0.39798
  largest force 110.8 meV/Å
```

The last point's cell, positions and forces are:

```
  volume of cell :      813.24
      direct lattice vectors                 reciprocal lattice vectors
     7.598441000  0.024510300  0.323387500     0.132767184 -0.024072127 -0.025460463
     1.354808700  7.437921500  0.032503100     0.000378875  0.134460587 -0.019093280
     3.157847100  2.053686800 14.525338800    -0.002956734  0.000235054  0.069454778

 POSITION                                       TOTAL-FORCE (eV/Angst)
 -----------------------------------------------------------------------------------
      8.44314      7.14519      2.81083         0.017687      0.007322      0.000291
      7.27263      4.27198      4.47579        -0.021859     -0.000983      0.002965
      4.98563      5.50651      5.01166         0.001282      0.001730      0.004623
      3.79652      1.14110      6.11808         0.004162      0.003817     -0.002759
      1.60605      0.21334      1.07136         0.005668      0.007112     -0.010768
      3.03016      4.56542      0.79048         0.038868     -0.076870     -0.069643
      3.72766      2.21066      1.42203        -0.029446      0.064620     -0.042988
      9.03938      2.33505      6.45354         0.004132     -0.006059      0.009956
      6.83572      1.66801      0.30845         0.013379     -0.015102      0.011373
      8.53318      5.71912     14.46726        -0.050973     -0.036200     -0.009939
      3.00338      5.93761      3.09859         0.002823      0.022196      0.000613
      9.61174      7.74495      4.97548        -0.018649     -0.000798      0.028228
      3.42920      3.44718      7.40727         0.000404     -0.005024     -0.006096
      4.95086      4.54031     14.16170         0.007746     -0.002267      0.002001
      8.33737      1.98802      3.04822        -0.004772     -0.043310      0.005093
      5.83556      2.01811      3.94636        -0.001060      0.013765     -0.003213
      3.60413      3.32398      4.46233         0.020830      0.008733      0.001761
      8.01969      4.35006      1.88939         0.034891     -0.017190      0.040806
      2.78591      0.73151      3.38070        -0.014670     -0.006407      0.010970
      7.13525      6.79733      5.70135         0.004352     -0.001965      0.006925
      9.54020      5.18901      6.13484         0.002517      0.002284     -0.005712
      5.94324      6.89974      1.68742        -0.001256      0.016548      0.037631
      5.54665      6.11176      8.11448         0.002035     -0.008677     -0.011450
      5.28070      1.96633     12.48120         0.007918     -0.001265     -0.020181
      3.97354      4.22065     11.63898         0.003374      0.006048     -0.001684
      9.10305      5.08402     11.72544         0.007351     -0.003024     -0.002344
      6.59045      4.50377     10.26422         0.003911      0.007964     -0.008486
      8.15638      8.48526      7.79595        -0.005171      0.001677     -0.015435
      3.12513      5.09762      9.36942         0.016208     -0.020564      0.034467
      8.90668      8.31184     13.28875        -0.018787      0.019349     -0.047187
      5.68256      3.25742      6.23507        -0.006485     -0.007694      0.002940
      3.16143      7.44182      7.45712         0.006650      0.008278     -0.012125
      4.89827      6.41193     10.61411         0.004713     -0.009783     -0.005441
     10.08130      7.36283     10.77260         0.006714     -0.003721     -0.001264
      5.30439      4.31513      2.71365         0.003925      0.004297     -0.001553
      7.98226      5.79056      8.57848         0.008577      0.002332     -0.017074
      7.18407      7.39623     10.34524        -0.014318     -0.014941     -0.028549
      4.40782      8.36438     14.15780         0.017596      0.033703     -0.010078
      9.81012      2.24423     12.25335        -0.008687      0.012142     -0.010390
      3.80878      1.23764      8.77503        -0.011387      0.012394     -0.014645
      6.55298      6.11465     12.76156         0.017739     -0.058484      0.055248
     10.96286      6.40625     12.95935         0.001861     -0.011372     -0.025779
      7.31727      3.63948     13.36534        -0.032381      0.059157      0.050900
      9.04380      2.37828      9.09541         0.021011     -0.014485     -0.028982
      2.51431      7.65467      2.83632         0.019488      0.026362      0.083298
     10.66547      5.74475     11.30141        -0.022552     -0.011577     -0.009344
      6.39882      6.07275      9.58466         0.010999      0.013426      0.051127
      5.46918      3.77408      4.49856         0.006848     -0.001761     -0.040792
      2.66662      1.80900      7.43470        -0.036721     -0.001194      0.020701
      6.75667      5.15208     14.31235         0.008339      0.051253     -0.001779
      6.21052      7.26659      3.80468        -0.003407      0.002600     -0.039649
      1.95028      3.88497      3.05199         0.011635     -0.010332     -0.051272
      6.88446      5.41845      0.37375         0.013655      0.022612      0.041011
      8.86478      6.89228      6.87611        -0.011997     -0.006696     -0.031285
      7.70922      2.06415     11.26959         0.000784     -0.008601      0.066827
      3.68818      2.79097     13.33060        -0.045496     -0.025372      0.018131
 -----------------------------------------------------------------------------------
    total drift:                               -0.021529      0.001325     -0.021149
```

The levels, in eV, are:

```
on the mesh  k = 0.3333 0.3333 0.5000  spin 2  highest filled -0.4756  lowest empty 0.6674
on the mesh  k = 0.0000 0.0000 0.5000  spin 1  highest filled -1.9435  lowest empty -0.0291
```

The gap is -0.0291 − (-0.4756) = 0.4465 eV.

The table follows the longest of each kind of bond that the unstrained crystal has, which are the contacts within 1.2 times an atom's nearest distance and under 1 Å longer than the sum of the covalent radii, or else under 1.1 times that sum, counting only a cation's distances to anions. Together, the steps are:

| strain (%) | stress (GPa) | energy (meV/atom) | volume (Å³/atom) | space group | gap on the mesh (eV) | cell's moment (μB) | largest atom's moment (μB) | longest Ge–F (Å) | longest Hg–F (Å) | longest Pb–F (Å) | longest Ru–F (Å) |
| --- | --- | --- | --- | --- | --- | --- | --- | --- | --- | --- | --- |
| 0.00 | -0.032 | 0.00 | 13.799 | P1 | 0.445 | 2.00 | 1.61 | 1.924 | 2.531 | 2.714 | 1.949 |
| 4.00 | 1.627 | 2.85 | 14.052 | P1 | 0.446 | 2.00 | 1.61 | 1.932 | 2.609 | 2.849 | 1.954 |
| 8.16 | 2.712 | 10.67 | 14.324 | P1 | 0.450 | 2.00 | 1.61 | 1.934 | 2.710 | 3.083 | 1.962 |
| 12.54 | 1.565 | 16.33 | 14.522 | P1 | 0.447 | 2.00 | 1.60 | 1.991 | 3.495 | 3.811 | 2.000 |

At step 3 the atoms were still moving when the relaxation stopped, with a force of 111 meV/Å, so that row is no relaxed state. In the relaxed steps the other five stresses stay within 0.020 GPa of the unstrained cell's. The first step's rise in stress over its strain is 41.5 GPa, where the elastic tensor, calculated separately, gives 47.1 for a very small one. The work of a step is the mean of stress times volume at its two ends, times its logarithmic strain, summed over the components. Up to step 2 that comes to 10.4 meV per atom, against a rise in energy of 10.7.

The stress was at its highest in the last relaxed step, and the next step did not settle, so that stress, 2.71 GPa at a strain of 8.2%, is only a lower bound on this path's strength.

### The shear on (0 0 −1) along [1 0 0]

In Cartesian axes the plane's normal is (0.00, 0.00, -1.00), and the side that it faces slides along (1.00, 0.00, 0.00). Each step adds a strain of 5.3% to the last cell. Step 3, where the stress falls, started without a guess.

Step 1:

```
point 1
DAV:  24    -0.673792605590E+03    0.33663E-06   -0.43898E-06  8340   0.164E-02
   1 F= -.67379261E+03 E0= -.67379261E+03  d E =-.962849E-16  mag=     2.0000
  in kB      -2.78411    -4.36083     5.63084     2.18475    -9.63884    35.76593
  largest force 1287.9 meV/Å
point 2
DAV:  16    -0.674141343058E+03    0.93079E-06   -0.49562E-06  8730   0.166E-02
   1 F= -.67414134E+03 E0= -.67414134E+03  d E =-.155318E-20  mag=     2.0000
  in kB      -4.29522    -4.52281    -3.59856    -0.46853    -0.26476     6.14297
  largest force 198.2 meV/Å
point 3
DAV:  17    -0.674004692450E+03    0.12243E-05   -0.23977E-05 15490   0.258E-02
   1 F= -.67400469E+03 E0= -.67400469E+03  d E =-.198259E-09  mag=     2.0000
  in kB       0.33920    -1.79791    -3.24438    -0.41535     1.95224     3.10441
  largest force 640.6 meV/Å
point 4
DAV:  19    -0.674163875498E+03   -0.18313E-05   -0.20363E-05 12760   0.288E-02
   1 F= -.67416388E+03 E0= -.67416388E+03  d E =-.193209E-22  mag=     2.0000
  in kB      -4.04248    -4.03395    -4.14385    -0.27525    -0.07661     7.20545
  largest force 82.6 meV/Å
point 5
DAV:  12    -0.674169488630E+03   -0.16165E-05   -0.37058E-06  9260   0.122E-02
   1 F= -.67416949E+03 E0= -.67416949E+03  d E =-.333644E-23  mag=     2.0000
  in kB      -4.45183    -4.29136    -4.77078    -0.01764     0.00984     6.53099
  largest force 97.9 meV/Å
point 6
DAV:  21    -0.674169509927E+03    0.26045E-05   -0.79849E-06 10280   0.212E-02
   1 F= -.67416951E+03 E0= -.67416951E+03  d E =-.731487E-13  mag=     1.9999
  in kB      -4.50637    -4.31696    -4.81616    -0.03571     0.00836     6.53293
  largest force 97.0 meV/Å
point 7
DAV:  13    -0.674174108318E+03   -0.46285E-06   -0.22147E-06  8390   0.182E-02
   1 F= -.67417411E+03 E0= -.67417411E+03  d E =-.800253E-17  mag=     2.0000
  in kB      -4.43795    -4.03038    -4.12837    -0.03931    -0.04503     5.88137
  largest force 66.3 meV/Å
point 8
DAV:  12    -0.674169931241E+03    0.13083E-05   -0.17708E-05 14200   0.208E-02
   1 F= -.67416993E+03 E0= -.67416993E+03  d E =-.463414E-14  mag=     2.0000
  in kB      -3.58575    -3.84717    -3.69414    -0.10894    -0.14069     5.21217
  largest force 160.7 meV/Å
point 9
DAV:  12    -0.674176215236E+03   -0.25057E-05   -0.59697E-06  8400   0.203E-02
   1 F= -.67417622E+03 E0= -.67417622E+03  d E =-.902458E-18  mag=     2.0000
  in kB      -3.97952    -3.79064    -4.00005    -0.05185    -0.02212     5.73547
  largest force 18.6 meV/Å
point 10
DAV:  10    -0.674177534703E+03   -0.23392E-05   -0.19775E-05 14450   0.194E-02
   1 F= -.67417753E+03 E0= -.67417753E+03  d E =-.521282E-20  mag=     2.0000
  in kB      -4.11538    -4.13625    -4.25258     0.08589    -0.03647     5.47163
  largest force 29.2 meV/Å
point 11
DAV:  11    -0.674178566630E+03   -0.10503E-05   -0.14664E-05 13100   0.291E-02
   1 F= -.67417857E+03 E0= -.67417857E+03  d E =-.653234E-21  mag=     2.0000
  in kB      -4.37163    -4.43821    -4.58038     0.14713    -0.07408     5.02401
  largest force 31.9 meV/Å
point 12
DAV:  12    -0.674177847226E+03   -0.10045E-05   -0.68991E-06 10270   0.160E-02
   1 F= -.67417785E+03 E0= -.67417785E+03  d E =-.200511E-19  mag=     2.0000
  in kB      -4.63044    -4.67336    -4.89874     0.23166    -0.13971     4.32952
  largest force 42.2 meV/Å
point 13
DAV:  11    -0.674178826850E+03   -0.23548E-05   -0.10229E-05 11520   0.258E-02
   1 F= -.67417883E+03 E0= -.67417883E+03  d E =-.190337E-17  mag=     2.0000
  in kB      -4.21723    -4.01729    -4.22910     0.06760    -0.05928     4.88342
  largest force 26.8 meV/Å
point 14
DAV:   8    -0.674178746358E+03   -0.12425E-05   -0.47548E-06  9430   0.154E-02
   1 F= -.67417875E+03 E0= -.67417875E+03  d E =-.215688E-17  mag=     2.0000
  in kB      -3.96659    -3.95266    -4.00084     0.03872     0.00032     4.93688
  largest force 20.6 meV/Å
point 15
DAV:  11    -0.674177836531E+03    0.69223E-07   -0.13198E-05 12290   0.247E-02
   1 F= -.67417784E+03 E0= -.67417784E+03  d E =-.425893E-18  mag=     2.0000
  in kB      -4.16314    -4.32251    -4.24172    -0.02042     0.04567     5.12936
  largest force 28.4 meV/Å
point 16
DAV:   8    -0.674178370985E+03    0.53986E-06   -0.26457E-05 15030   0.249E-02
   1 F= -.67417837E+03 E0= -.67417837E+03  d E =-.593673E-20  mag=     2.0000
  in kB      -4.22530    -4.15682    -4.34726     0.02943     0.00185     5.14029
  largest force 30.6 meV/Å
point 17
DAV:  12    -0.674172702230E+03   -0.51720E-06   -0.20225E-05 13720   0.292E-02
   1 F= -.67417270E+03 E0= -.67417270E+03  d E =-.319618E-25  mag=     2.0000
  in kB      -3.95825    -3.80752    -4.18852     0.08151    -0.05848     4.94228
  largest force 52.9 meV/Å
point 18
DAV:  12    -0.674178331570E+03    0.23420E-06   -0.51365E-06  9200   0.195E-02
   1 F= -.67417833E+03 E0= -.67417833E+03  d E =-.134647E-19  mag=     2.0000
  in kB      -3.69887    -3.75907    -3.69606    -0.01611     0.02002     5.02814
  largest force 38.4 meV/Å
point 19
DAV:  21    -0.674178354410E+03   -0.56823E-06   -0.14320E-05 13780   0.229E-02
   1 F= -.67417835E+03 E0= -.67417835E+03  d E =-.574685E-23  mag=     1.9998
  in kB      -3.82002    -3.84459    -3.83065    -0.00392     0.00557     5.03028
  largest force 37.1 meV/Å
point 20
DAV:  11    -0.674178584500E+03    0.22147E-06   -0.38054E-06  7970   0.166E-02
   1 F= -.67417858E+03 E0= -.67417858E+03  d E =-.113682E-10  mag=     2.0000
  in kB      -4.00313    -3.93687    -3.98713     0.00266     0.00334     4.92054
  largest force 27.7 meV/Å
point 21
DAV:  10    -0.674178265650E+03    0.20009E-05   -0.89674E-06 10750   0.148E-02
   1 F= -.67417827E+03 E0= -.67417827E+03  d E =-.732318E-16  mag=     2.0000
  in kB      -4.28924    -4.08645    -4.24839     0.02057    -0.00390     4.79903
  largest force 27.7 meV/Å
point 22
DAV:   8    -0.674178750638E+03    0.22828E-05   -0.17322E-05 13550   0.241E-02
   1 F= -.67417875E+03 E0= -.67417875E+03  d E =-.241874E-20  mag=     2.0000
  in kB      -4.02212    -3.89935    -4.07844     0.00186    -0.01014     4.90878
  largest force 13.0 meV/Å
point 23
DAV:   8    -0.674178527394E+03    0.18905E-05   -0.79367E-06 10310   0.199E-02
   1 F= -.67417853E+03 E0= -.67417853E+03  d E =-.906560E-20  mag=     2.0000
  in kB      -4.65464    -4.60573    -4.78038     0.04662     0.02106     4.97252
  largest force 70.3 meV/Å
point 24
DAV:   8    -0.674178764345E+03   -0.12269E-05   -0.76046E-06 10050   0.194E-02
   1 F= -.67417876E+03 E0= -.67417876E+03  d E =-.379479E-21  mag=     2.0000
  in kB      -3.63273    -3.61386    -3.69031     0.02950     0.01547     4.92321
  largest force 4.7 meV/Å
point 25
DAV:   9    -0.674178902791E+03   -0.45905E-06   -0.21748E-06  7160   0.954E-03
   1 F= -.67417890E+03 E0= -.67417890E+03  d E =-.201282E-20  mag=     2.0000
  in kB      -4.60116    -4.54912    -4.62258     0.03552     0.03136     4.90789
  largest force 18.0 meV/Å
point 26
DAV:   8    -0.674178824833E+03   -0.15831E-05   -0.66567E-06  9590   0.222E-02
   1 F= -.67417882E+03 E0= -.67417882E+03  d E =-.190974E-21  mag=     2.0000
  in kB      -3.98659    -3.93814    -4.02806     0.01633     0.01418     4.91365
  largest force 4.3 meV/Å
```

The last point's cell, positions and forces are:

```
  volume of cell :      768.00
      direct lattice vectors                 reciprocal lattice vectors
     7.754161581 -0.035535674 -0.004837876     0.128852170 -0.022080260 -0.015464736
     1.321595881  7.731142121 -0.026843640     0.000578423  0.129172721 -0.021714337
     1.902393545  2.141942986 12.792515595     0.000049943  0.000262704  0.078119294

 POSITION                                       TOTAL-FORCE (eV/Angst)
 -----------------------------------------------------------------------------------
      8.20073      7.55628      1.91936         0.001160      0.000973      0.000161
      7.25955      4.38065      4.20244        -0.001065     -0.001231     -0.000015
      4.84528      5.56532      4.02459         0.000395     -0.001192      0.000207
      3.61246      1.33802      5.80517         0.000022      0.000021      0.000626
      1.46086      0.20541      0.79862        -0.000533      0.000581      0.001442
      3.22139      4.18649      1.00875         0.000141     -0.000583     -0.000120
      4.21753      1.78458      1.05680         0.000669      0.000488     -0.000446
      1.39682      2.58649      5.01211         0.000808      0.000186      0.000111
      8.96622      3.94750     12.61299         0.000619      0.000256     -0.000103
      7.41897      5.91672     12.49035        -0.001613     -0.000023      0.000157
      2.46354      6.20324      2.61127        -0.000014      0.001052      0.000052
      9.26897      7.94423      4.19875        -0.000157      0.000074     -0.000603
      3.01815      3.69713      6.80634        -0.000145     -0.000937      0.001179
      3.93475      4.48654     12.34515         0.001122     -0.000164      0.000296
      8.29033      1.93978      2.40017         0.000089     -0.000471      0.000297
      5.97507      1.99564      4.01096        -0.000698      0.000151     -0.000512
      3.70323      3.19638      3.80926         0.000624      0.000369      0.000232
      8.28385      4.42217      1.35267         0.000746     -0.000615      0.001807
      2.46126      0.59115      3.16809        -0.000522     -0.000153      0.000139
      6.89268      6.96833      4.77885         0.000158     -0.000222     -0.000617
      1.71281      5.40182      5.12869        -0.000594      0.000096     -0.000137
      5.60130      6.63963      1.46090        -0.000538      0.001522      0.001027
      4.52276      6.35947      6.63854        -0.000785     -0.000725     -0.000668
      4.06781      2.15632     10.66815        -0.000072      0.001164      0.000084
      2.65399      4.43956      9.76608        -0.000801     -0.000124      0.000270
      8.06543      5.52203      9.74756        -0.002390      0.000064      0.000276
      5.36386      4.58283      8.77405         0.000239      0.000570     -0.000159
      7.75577      8.52021      6.94008         0.000146     -0.000830     -0.000897
      9.53257      5.75897      7.67755        -0.000520     -0.000128     -0.001101
      7.76502      8.61589     11.27665        -0.000350      0.001086     -0.000478
      5.40078      3.72603      5.88147        -0.000073     -0.000617     -0.001095
      2.61153      8.09046      6.54051        -0.000115      0.000439     -0.001308
      3.75279      6.56585      9.05211        -0.000454     -0.000591     -0.000292
      9.28656      7.76179      9.13349        -0.000069      0.000592     -0.000412
      5.69236      3.88179      2.20775        -0.000619      0.000019      0.000765
      6.93773      5.79971      7.19499        -0.000855      0.000492     -0.000605
      6.08838      7.49186      8.88532        -0.001020     -0.000134     -0.000308
      3.01457      8.75749     12.12038         0.002189      0.001110     -0.000215
      8.58257      2.54435     10.18055         0.000156      0.000056      0.000912
      2.83859      1.57650      8.30302        -0.001773     -0.001032     -0.000099
      5.27410      6.36294     11.16940        -0.000198     -0.000495      0.001294
      9.99881      6.41732     11.20346        -0.000146      0.000185     -0.000536
      6.26830      3.88284     11.23714         0.000044      0.001337      0.000879
      8.37625      2.76077      7.48629         0.000019     -0.000952     -0.000837
      2.14524      7.94833      2.46677         0.000586     -0.000358     -0.001129
      9.69804      6.05872      9.48355         0.003840      0.000752      0.001725
      5.36773      6.15578      8.09417         0.002200     -0.000826      0.000887
      5.48277      3.84497      4.04570         0.000425      0.000242     -0.000343
      2.16365      2.10072      6.67569         0.000064      0.000105      0.000908
      5.70722      5.15901     12.47770         0.001444      0.000590     -0.001111
      6.03132      8.09084      3.02802        -0.000720     -0.001657     -0.001385
      1.66988      3.99964      3.12467        -0.000354     -0.000412     -0.000596
      7.00252      5.62586      0.11276         0.000398      0.000490     -0.000810
      8.54331      6.90632      6.03443        -0.000706      0.000027      0.001457
      6.49472      2.03876      9.32670         0.000192     -0.000197      0.000534
      2.43151      2.90810     11.50767        -0.000595     -0.000419     -0.000789
 -----------------------------------------------------------------------------------
    total drift:                               -0.012158      0.023762      0.010920
```

The levels, in eV, are:

```
on the mesh  k = 0.0000 0.3333 0.0000  spin 2  highest filled 0.0286  lowest empty 1.2549
on the mesh  k = 0.0000 0.0000 0.5000  spin 1  highest filled -1.4003  lowest empty 0.4790
```

The gap is 0.4790 − 0.0286 = 0.4504 eV.

Step 2:

```
point 1
DAV:  24    -0.673598769195E+03    0.25363E-06   -0.17191E-05 12720   0.245E-02
   1 F= -.67359877E+03 E0= -.67359877E+03  d E =-.148523E-14  mag=     2.0000
  in kB      -3.81069    -3.45994     4.41748     3.82664    -8.99952    40.35866
  largest force 1351.9 meV/Å
point 2
DAV:  16    -0.673976303399E+03    0.17437E-05   -0.58414E-06  8760   0.143E-02
   1 F= -.67397630E+03 E0= -.67397630E+03  d E =-.210446E-22  mag=     2.0000
  in kB      -4.55636    -3.93205    -3.94194    -0.14179    -0.41695     9.55818
  largest force 252.7 meV/Å
point 3
DAV:  15    -0.673979446265E+03    0.19133E-05   -0.17100E-05 12768   0.268E-02
   1 F= -.67397945E+03 E0= -.67397945E+03  d E =-.227082E-19  mag=     2.0000
  in kB      -3.26638    -3.33811    -4.48031    -0.44734     0.39313     8.11667
  largest force 222.7 meV/Å
point 4
DAV:  16    -0.673981219988E+03    0.25304E-05   -0.65901E-06 10680   0.298E-02
   1 F= -.67398122E+03 E0= -.67398122E+03  d E =-.237604E-21  mag=     2.0000
  in kB      -6.52019    -5.62796    -6.91109     0.46454     0.49004     8.33679
  largest force 327.1 meV/Å
point 5
DAV:  24    -0.673981225044E+03    0.39999E-06   -0.16476E-06  7712   0.144E-02
   1 F= -.67398123E+03 E0= -.67398123E+03  d E =-.330434E-29  mag=     2.0000
  in kB      -6.46144    -5.57972    -6.85295     0.46512     0.48916     8.33698
  largest force 326.6 meV/Å
point 6
DAV:  16    -0.673861450128E+03    0.97287E-07   -0.11314E-05 11776   0.194E-02
   1 F= -.67386145E+03 E0= -.67386145E+03  d E =-.300104E-06  mag=     2.0000
  in kB       0.40022    -1.51209    -1.01047    -0.58318    -0.47157     6.71435
  largest force 744.1 meV/Å
point 7
DAV:  21    -0.674014815069E+03    0.16888E-05   -0.30709E-06  7184   0.105E-02
   1 F= -.67401482E+03 E0= -.67401482E+03  d E =-.749185E-19  mag=     2.0000
  in kB      -4.53049    -4.72222    -4.99426     0.09719     0.05106     8.10285
  largest force 46.8 meV/Å
point 8
DAV:  13    -0.674020933289E+03    0.24633E-05   -0.76635E-06 10088   0.192E-02
   1 F= -.67402093E+03 E0= -.67402093E+03  d E =-.632014E-11  mag=     2.0000
  in kB      -4.25205    -3.93985    -4.17580     0.11012    -0.02411     7.32731
  largest force 54.6 meV/Å
point 9
DAV:  11    -0.674022422800E+03   -0.27554E-07   -0.97812E-06  9440   0.223E-02
   1 F= -.67402242E+03 E0= -.67402242E+03  d E =-.300749E-26  mag=     2.0000
  in kB      -3.86787    -3.63183    -3.80226     0.10031    -0.01431     7.62683
  largest force 26.4 meV/Å
point 10
DAV:  12    -0.674022358471E+03   -0.16904E-06   -0.43937E-06  7840   0.143E-02
   1 F= -.67402236E+03 E0= -.67402236E+03  d E =-.346993E-26  mag=     2.0000
  in kB      -4.14080    -4.07188    -4.24348     0.01532     0.03243     7.59045
  largest force 23.1 meV/Å
point 11
DAV:  24    -0.674022358922E+03    0.88368E-06   -0.68959E-06  9288   0.164E-02
   1 F= -.67402236E+03 E0= -.67402236E+03  d E =-.208716E-19  mag=     1.9999
  in kB      -4.21257    -4.08045    -4.31100     0.01988     0.02928     7.59088
  largest force 23.7 meV/Å
point 12
DAV:  11    -0.674022913825E+03   -0.58144E-06   -0.11350E-05 10296   0.256E-02
   1 F= -.67402291E+03 E0= -.67402291E+03  d E =-.488137E-12  mag=     2.0000
  in kB      -4.12526    -4.08742    -4.16043     0.00418     0.00067     7.26263
  largest force 18.6 meV/Å
```

The last point's cell, positions and forces are:

```
  volume of cell :      764.39
      direct lattice vectors                 reciprocal lattice vectors
     7.675169125 -0.041775657 -0.004648550     0.130166221 -0.021826358 -0.008696854
     1.303659612  7.796378087 -0.054513192     0.000683818  0.128001536 -0.021282266
     1.205994545  2.112987107 12.747245764     0.000050392  0.000539435  0.078354134

 POSITION                                       TOTAL-FORCE (eV/Angst)
 -----------------------------------------------------------------------------------
      8.03538      7.68363      1.71024        -0.004965     -0.004156     -0.000168
      6.92522      4.31360      4.42826         0.001213     -0.004007     -0.005062
      4.46791      5.41545      4.00332         0.001213     -0.000267     -0.000340
      3.24153      1.33614      6.07477         0.001736      0.002069     -0.001984
      1.49887      0.29019      0.84803        -0.003235     -0.002097      0.000689
      3.22123      4.20634      1.02176         0.000499      0.001487     -0.000683
      4.24040      1.78378      0.96451        -0.000689     -0.002865      0.000789
      1.14439      2.56932      5.02195         0.000416      0.001831     -0.002637
      8.28846      3.97495     12.51373        -0.001072     -0.000980      0.001033
      6.78009      6.00093     12.52694         0.005555      0.004168      0.000217
      2.21972      6.22567      2.47423        -0.000284      0.000324      0.001024
      8.91931      7.91884      4.09307        -0.000039     -0.000919      0.000434
      2.55617      3.71456      6.94739        -0.000872     -0.004477      0.000625
      3.31195      4.54158     12.23650        -0.001760     -0.001576     -0.001006
      8.14463      1.92094      2.45820        -0.003673     -0.000784     -0.000211
      5.72202      1.89513      4.13675        -0.000079     -0.001320     -0.001028
      3.45201      3.01548      3.71520        -0.000766      0.000224      0.001699
      8.10284      4.35436      1.31370        -0.006487      0.007154     -0.008216
      3.61320      8.22255      3.24856        -0.001143      0.001498     -0.000886
      6.52443      6.92068      4.56551         0.002419      0.002614     -0.004544
      1.47071      5.46702      5.07910         0.001478     -0.000760     -0.001650
      5.53851      6.55685      1.41669         0.001483     -0.005285     -0.008747
      3.93666      6.31752      6.53841         0.003113     -0.000901     -0.002350
      3.54597      2.22393     10.67165        -0.003032      0.000603      0.001700
      2.07472      4.47481      9.70242         0.000191      0.001670      0.003264
      7.43723      5.61070      9.66417         0.002813     -0.001444      0.002810
      4.85652      4.61693      8.68837         0.000582      0.001402     -0.001171
      7.22788      8.52170      6.80673        -0.000429      0.003783     -0.000509
      8.92471      5.78381      7.60849         0.002252      0.000886     -0.001764
      7.12244      8.67086     11.15551         0.007765     -0.006665      0.014183
      4.92046      3.63863      5.93638         0.002766     -0.002013     -0.004344
      2.16300      8.16677      6.52999         0.002589      0.003785     -0.002978
      3.21644      6.57085      8.97467         0.000718      0.001721     -0.000787
      8.69873      7.81550      9.05446        -0.001205     -0.000655      0.003106
      5.58560      3.74385      2.31439         0.000032      0.000193     -0.002319
      6.38042      5.85727      7.04372         0.001363     -0.000356     -0.002663
      5.50543      7.54463      8.74050         0.000574      0.000789      0.000045
      2.51217      8.81565     11.96745        -0.009308     -0.006402      0.003793
      7.90019      2.58105     10.13166         0.002112     -0.000530      0.003218
      2.21991      1.61889      8.46459        -0.004571      0.001902     -0.006286
      4.67514      6.49063     11.14559        -0.000287     -0.000721      0.000882
      9.36796      6.46662     11.13803        -0.001277      0.003991      0.009136
      5.66962      4.01595     11.13567         0.000467     -0.003530      0.000979
      7.77069      2.77608      7.40748         0.001537      0.000443     -0.002917
      2.02880      7.99557      2.42566         0.005493      0.004837      0.003050
      9.08458      6.10855      9.41757         0.009045      0.008824     -0.013642
      4.83180      6.17035      7.97039        -0.005855     -0.001862      0.013594
      5.18279      3.73590      4.11258         0.001136      0.000425      0.009258
      1.71561      2.11452      6.76587         0.005294      0.001460      0.006683
      5.07649      5.23531     12.41107        -0.002822      0.000498     -0.001300
      5.85165      8.20545      2.81553        -0.010728     -0.001667      0.007087
      1.44172      4.05587      3.18517        -0.004470      0.001601      0.008224
      7.08335      5.77793      0.05020        -0.002734     -0.006384     -0.003200
      8.08006      6.92849      5.92485        -0.000535     -0.003709     -0.001907
      5.86654      2.01483      9.21809         0.001127      0.002074     -0.008390
      1.85561      2.94712     11.42921         0.005335      0.004075     -0.003830
 -----------------------------------------------------------------------------------
    total drift:                                0.011976     -0.050872      0.020388
```

The levels, in eV, are:

```
on the mesh  k = 0.3333 0.3333 0.0000  spin 2  highest filled 0.0260  lowest empty 1.3519
on the mesh  k = 0.0000 0.0000 0.5000  spin 1  highest filled -1.2800  lowest empty 0.4762
```

The gap is 0.4762 − 0.0260 = 0.4502 eV.

Step 3:

```
point 1
DAV:  21    -0.673390266877E+03    0.12146E-05   -0.18321E-05 14168   0.230E-02
   1 F= -.67339027E+03 E0= -.67339027E+03  d E =-.106264E-10  mag=     1.9999
  in kB      -4.51204    -2.90864     2.08245     5.38230    -7.57667    42.45127
  largest force 1419.4 meV/Å
point 2
DAV:  16    -0.673766280952E+03    0.87308E-06   -0.61274E-06  8656   0.158E-02
   1 F= -.67376628E+03 E0= -.67376628E+03  d E =-.241971E-17  mag=     2.0000
  in kB      -2.91949    -3.05871    -2.74904     0.23550    -0.47171    11.37836
  largest force 400.6 meV/Å
point 3
DAV:  16    -0.673676380916E+03    0.70903E-06   -0.73251E-06  9576   0.185E-02
   1 F= -.67367638E+03 E0= -.67367638E+03  d E =-.438878E-14  mag=     2.0000
  in kB      -6.18312    -5.51897    -7.53519    -0.63404     1.60115     7.44442
  largest force 642.3 meV/Å
point 4
DAV:  19    -0.673793651306E+03   -0.10786E-05   -0.86776E-06  9608   0.224E-02
   1 F= -.67379365E+03 E0= -.67379365E+03  d E =-.242276E-13  mag=     2.0000
  in kB      -4.72642    -3.37257    -4.09170     0.00799    -0.02934    11.93552
  largest force 179.3 meV/Å
point 5
DAV:  12    -0.673809463170E+03   -0.18816E-06   -0.15159E-05 12272   0.192E-02
   1 F= -.67380946E+03 E0= -.67380946E+03  d E =-.197145E-16  mag=     2.0000
  in kB      -5.51838    -4.46950    -5.50732     0.04718     0.10588    10.17530
  largest force 82.1 meV/Å
point 6
DAV:  14    -0.673819530228E+03   -0.17571E-05   -0.15811E-05 12992   0.284E-02
   1 F= -.67381953E+03 E0= -.67381953E+03  d E =-.207978E-25  mag=     2.0000
  in kB      -5.46814    -5.77218    -7.56873    -0.25897     0.47693     7.44444
  largest force 181.5 meV/Å
point 7
DAV:  12    -0.673829872662E+03   -0.24241E-05   -0.24182E-05 16048   0.305E-02
   1 F= -.67382987E+03 E0= -.67382987E+03  d E =-.603134E-11  mag=     2.0000
  in kB      -4.99648    -5.15588    -5.61709    -0.21615     0.50584     7.11519
  largest force 103.0 meV/Å
point 8
DAV:  15    -0.673826576823E+03    0.14940E-05   -0.10092E-05 11192   0.228E-02
   1 F= -.67382658E+03 E0= -.67382658E+03  d E =-.350543E-18  mag=     2.0000
  in kB      -4.75752    -4.20085    -3.24624     0.16816     0.45191     6.19427
  largest force 157.8 meV/Å
point 9
DAV:  12    -0.673842919835E+03   -0.40948E-06   -0.84315E-06 10928   0.163E-02
   1 F= -.67384292E+03 E0= -.67384292E+03  d E =-.927314E-13  mag=     2.0000
  in kB      -4.18828    -3.18087    -2.59490    -0.06603    -0.08999     6.92405
  largest force 88.7 meV/Å
point 10
DAV:  13    -0.673844460981E+03    0.12064E-05   -0.77576E-06 10696   0.301E-02
   1 F= -.67384446E+03 E0= -.67384446E+03  d E =-.147870E-11  mag=     2.0000
  in kB      -4.54285    -4.48100    -4.64176    -0.15421    -0.02769     6.31650
  largest force 121.4 meV/Å
point 11
DAV:  13    -0.673854351882E+03   -0.71849E-06   -0.18456E-05 13192   0.263E-02
   1 F= -.67385435E+03 E0= -.67385435E+03  d E =-.485721E-12  mag=     2.0000
  in kB      -5.25000    -5.38182    -5.93458    -0.16488     0.31356     5.90168
  largest force 152.8 meV/Å
point 12
DAV:  13    -0.673833224104E+03    0.22325E-05   -0.17406E-05 14064   0.361E-02
   1 F= -.67383322E+03 E0= -.67383322E+03  d E =-.546830E-19  mag=     2.0000
  in kB      -2.25277    -3.64512    -2.39617     0.29008    -0.03123     5.97176
  largest force 265.1 meV/Å
point 13
DAV:  21    -0.673854383040E+03    0.38880E-06   -0.82570E-06  9728   0.210E-02
   1 F= -.67385438E+03 E0= -.67385438E+03  d E =-.569246E-12  mag=     1.9996
  in kB      -5.58070    -5.73410    -6.27263    -0.16409     0.29965     5.90567
  largest force 149.8 meV/Å
point 14
DAV:  13    -0.673857222767E+03    0.13609E-05   -0.88254E-06 11336   0.290E-02
   1 F= -.67385722E+03 E0= -.67385722E+03  d E =-.293462E-11  mag=     2.0000
  in kB      -4.40110    -4.20295    -4.06898    -0.02413     0.09705     5.65767
  largest force 86.7 meV/Å
point 15
DAV:  17    -0.673851808689E+03   -0.30203E-06   -0.39443E-06  7376   0.165E-02
   1 F= -.67385181E+03 E0= -.67385181E+03  d E =-.136263E-24  mag=     2.0000
  in kB      -2.33947    -2.80292    -2.65866     0.03761    -0.09631     5.31154
  largest force 145.6 meV/Å
point 16
DAV:  13    -0.673859569783E+03    0.24394E-05   -0.13243E-06  7912   0.167E-02
   1 F= -.67385957E+03 E0= -.67385957E+03  d E =-.567430E-14  mag=     2.0000
  in kB      -3.83579    -3.94236    -3.81863    -0.09621     0.06494     5.69257
  largest force 11.1 meV/Å
point 17
DAV:  10    -0.673860592509E+03    0.20015E-05   -0.27662E-05 16680   0.258E-02
   1 F= -.67386059E+03 E0= -.67386059E+03  d E =-.153981E-28  mag=     2.0000
  in kB      -3.98858    -4.08808    -4.05725    -0.02410     0.04757     5.52908
  largest force 19.5 meV/Å
```

The last point's cell, positions and forces are:

```
  volume of cell :      761.85
      direct lattice vectors                 reciprocal lattice vectors
     7.626563447 -0.040816959 -0.004807709     0.131002449 -0.021892382 -0.001649689
     1.298878734  7.773949113 -0.020590256     0.000673871  0.128464741 -0.021678377
     0.523022910  2.162742479 12.832538495     0.000050161  0.000197924  0.077891503

 POSITION                                       TOTAL-FORCE (eV/Angst)
 -----------------------------------------------------------------------------------
      7.88015      7.68235      1.73709         0.006732      0.002662      0.005350
      6.46242      4.08672      4.79510         0.001297     -0.000517      0.002431
      4.22084      5.44494      3.99441         0.002322      0.001172     -0.005405
      2.86177      1.27410      6.49576        -0.001581      0.001006      0.002609
      1.51326      0.36016      1.07875        -0.000587      0.002367      0.004561
      3.40779      4.40322      0.81622         0.002608     -0.002131     -0.004287
      4.40298      1.93764      1.02243         0.000655      0.003738     -0.001734
      1.00325      2.59460      5.19489         0.001782      0.000330      0.002710
      7.71970      4.03595     12.62872         0.002695     -0.001125     -0.001156
      6.27503      6.06361     12.54379        -0.010880     -0.008976     -0.002633
      2.01580      6.22846      2.63606        -0.000026      0.001977      0.001994
      8.60776      7.94201      4.21243         0.001192     -0.001253     -0.000037
      2.16009      3.69021      7.31454         0.001304      0.000852      0.002695
      2.78687      4.60347     12.36595         0.002505     -0.001241     -0.000351
      7.88691      1.94190      2.58823        -0.001927     -0.000775     -0.000465
      5.21110      1.83336      4.00375        -0.003832      0.004028     -0.003147
      3.12373      3.17585      3.29624        -0.002083      0.003544     -0.007641
      8.21672      4.25358      1.24701         0.005922     -0.009591      0.007954
      3.38710      8.21805      3.53494        -0.001638      0.000186     -0.000332
      6.31435      6.76422      4.39690         0.001713     -0.000059      0.000963
      1.10077      5.43299      5.19616        -0.003064      0.002106      0.003654
      5.46350      6.49123      1.19032        -0.009649      0.006066      0.005719
      3.40275      6.24744      6.55121         0.002710     -0.000505      0.001699
      3.04561      2.26925     10.84687        -0.000349      0.001538      0.001442
      1.58716      4.53296      9.83218        -0.000422     -0.000796      0.001562
      6.89982      5.63793      9.74130         0.000754     -0.002279      0.002510
      4.41182      4.66416      8.72111        -0.000152      0.000602     -0.000469
      6.74805      8.55952      6.73903         0.001625      0.000147     -0.000286
      8.36116      5.76685      7.67680         0.000594     -0.000481      0.001111
      6.62025      8.64116     11.19064        -0.007689      0.005847     -0.016915
      4.13706      3.50971      5.75645        -0.006210      0.001230     -0.001385
      1.73515      8.17436      6.67601         0.001318      0.002884      0.001428
      2.70689      6.59401      8.97834         0.003298     -0.000250      0.000808
      8.12069      7.83975      9.05282         0.000704     -0.001017     -0.000487
      5.64261      3.91019      2.41086         0.000670      0.002022     -0.005618
      5.85446      5.92339      7.00407        -0.002431      0.000081      0.002114
      4.99878      7.57804      8.73994        -0.000730     -0.001556     -0.001958
      2.05059      8.86644     12.16026         0.012981      0.009342     -0.002771
      7.33612      2.63259     10.26645         0.000370      0.000464      0.001146
      1.60166      1.60112      8.73945        -0.001250     -0.001629      0.003496
      4.17955      6.46028     11.06678        -0.000259     -0.000886     -0.004591
      8.84359      6.58368     11.17364         0.002074     -0.005619     -0.010801
      5.12841      3.99544     11.26376         0.000804     -0.001568      0.001844
      7.26448      2.81590      7.47186         0.001121     -0.000055      0.001873
      1.85517      7.99970      2.58979        -0.006226     -0.003342     -0.005881
      8.53724      6.15409      9.47568        -0.001580      0.005429      0.006734
      4.32482      6.20285      7.97403         0.003753      0.002388      0.004514
      4.78310      3.70625      4.04756         0.001028     -0.007897      0.001872
      1.30318      2.11999      6.99955        -0.002351     -0.004308     -0.007045
      4.55550      5.32722     12.44865        -0.001305      0.003181      0.007931
      5.46972      8.05053      2.66539         0.005454     -0.008479     -0.004684
      0.88398      4.12596      3.37541        -0.001784      0.004696     -0.010490
      7.22076      5.76978      0.05200         0.006391      0.009238      0.007992
      7.63829      6.94412      5.96628        -0.002728      0.000368     -0.004564
      5.34055      2.08384      9.27845         0.000166     -0.003905      0.009293
      1.34834      3.02217     11.55298        -0.005807     -0.009252      0.005127
 -----------------------------------------------------------------------------------
    total drift:                                0.021997     -0.009133      0.010645
```

The levels, in eV, are:

```
on the mesh  k = 0.3333 0.3333 0.0000  spin 2  highest filled 0.0132  lowest empty 1.3945
on the mesh  k = 0.0000 0.0000 0.5000  spin 1  highest filled -1.2004  lowest empty 0.4780
```

The gap is 0.4780 − 0.0132 = 0.4648 eV.

The table follows the longest of each kind of bond that the unstrained crystal has, which are the contacts within 1.2 times an atom's nearest distance and under 1 Å longer than the sum of the covalent radii, or else under 1.1 times that sum, counting only a cation's distances to anions. Together, the steps are:

| strain (%) | stress (GPa) | energy (meV/atom) | volume (Å³/atom) | space group | gap on the mesh (eV) | cell's moment (μB) | largest atom's moment (μB) | longest Ge–F (Å) | longest Hg–F (Å) | longest Pb–F (Å) | longest Ru–F (Å) |
| --- | --- | --- | --- | --- | --- | --- | --- | --- | --- | --- | --- |
| 0.00 | -0.006 | 0.00 | 13.799 | P1 | 0.445 | 2.00 | 1.61 | 1.924 | 2.531 | 2.714 | 1.949 |
| 5.29 | 0.491 | 1.32 | 13.714 | P1 | 0.450 | 2.00 | 1.61 | 1.922 | 2.630 | 2.729 | 1.951 |
| 10.51 | 0.726 | 4.10 | 13.650 | P1 | 0.450 | 2.00 | 1.61 | 1.944 | 2.805 | 2.779 | 1.951 |
| 15.72 | 0.553 | 7.00 | 13.604 | P1 | 0.465 | 2.00 | 1.61 | 1.944 | 3.605 | 2.836 | 1.949 |

In the relaxed steps the other five stresses stay within 0.010 GPa of the unstrained cell's. The first step's rise in stress over its strain is 9.4 GPa, where the elastic tensor, calculated separately, gives 13.7 for a very small one. The work of a step is the mean of stress times volume at its two ends, times its logarithmic strain, summed over the components. Up to step 2 that comes to 3.9 meV per atom, against a rise in energy of 4.1.

The highest stress is 0.73 GPa, at step 2, so the peak lies at a strain between 5.3 and 15.7%. If the curve bends downwards, no step rises by more than the one before it, so the peak is at most 2 × 0.491 − (-0.006) = 0.99 GPa. The strength is then 0.73 to 0.99 GPa. At step 3 the bond that has stretched most in proportion, which need not be the longest, is Hg–F, from 2.53 Å at rest to 3.60.

### All the loads

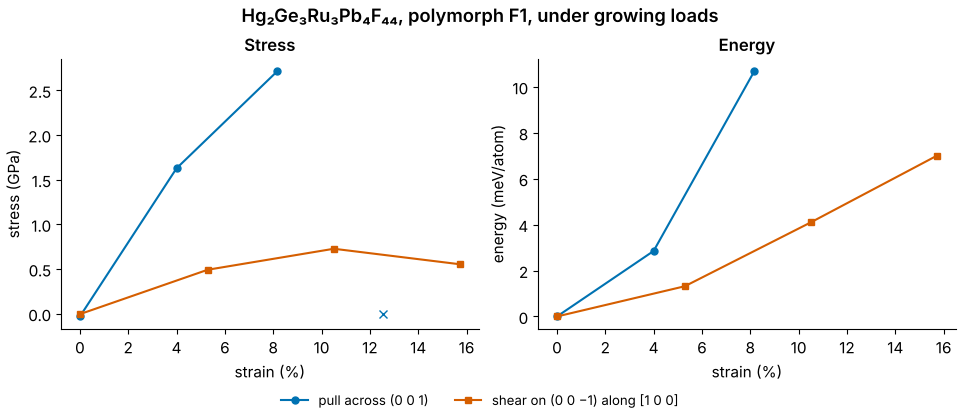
The stress (left) and the energy (right) of polymorph F1 along each load, with the other strains and the atoms relaxed at every step. A curve's peak, which lies near its highest point, is its ideal strength. A curve that ends without a peak gives only a lower bound on its strength. A cross at zero stress marks the strain of a further step, which isn't drawn since its atoms didn't settle.

In the pull across (0 0 1), step 2 stopped short of the limits, with a force of 29 meV/Å. In the pull across (0 0 1), the atoms were still moving when the last step stopped, with a force of 111 meV/Å. These strengths are for a perfect crystal at 0 K, with its symmetry kept, and along these loads alone. The weakest direction may be another, and vibrations and flaws would lower them all. Their ranges come from the steps' size alone, and leave out the k-mesh and the functional's error.

## Vibrations at the zone centre, in DFT: polymorph F1 of Hg2Ge3Ru3Pb4F44

The state of this polymorph that was run is F2-1.

### The relaxed cell

A calculation with spin can converge on a state that isn't the lowest. With a U, here 3.43 eV on Ru, several fillings of a partly filled shell can each be self-consistent too. So a single point in r²SCAN+rVV10+U came before the relaxation, on a coarse k-mesh and with scf.lower_state_search set to standard. At that setting our DFT code can try other magnetic orders of the same cell and keep a lower one. It doesn't always try any, and no setting proves that a state is the lowest.

That run ended at an energy of -141490.0536 eV, with a net moment of 2.00 μB in its cell. It left the order that it started from, going from parallel moments on 3 Ru to opposed moments (2 Ru up, 1 Ru down). The relaxed cell has a net moment of 2.00 μB, with opposed moments (2 Ru up, 1 Ru down). The table has each atom that was given a starting moment or ended either run with at least 0.3 μB. These moments needn't add up to the cell's.

| Atom | Start (μB) | After the single point (μB) | Relaxed (μB) |
|---|---:|---:|---:|
| Ru1 | 2.09 | 1.62 | 1.62 |
| Ru2 | 2.09 | -1.60 | -1.60 |
| Ru3 | 2.09 | 1.61 | 1.62 |
| Pb1 | -0.09 | -0.14 | -0.14 |
| Pb2 | -0.09 | 0.00 | 0.00 |
| Pb3 | -0.09 | -0.01 | -0.01 |
| Pb4 | -0.09 | 0.00 | 0.00 |

Frequencies are curvatures of the energy at its minimum, and a low one moves a lot with a small error in the structure. So the cell and the atoms were relaxed again with the settings that give the forces: r²SCAN+rVV10 with a Hubbard U of 3.43 eV on Ru in our DFT code, with projector-augmented waves up to 500 eV and a mesh of 5×5×3 k-points through Γ. All the runs here are without spin–orbit coupling. Our DFT code's steps follow, between which the energy can also shift slightly as the basis follows the cell. The aim was forces under 0.004 eV/Å and stresses under 0.01 GPa.

| Step | Energy above the lowest (meV/atom) | Largest force component (eV/Å) | Pressure (GPa) |
| --- | --- | --- | --- |
| 1 | 0.144 | 0.1932 | -0.248 |
| 2 | 0.034 | 0.0968 | -0.072 |
| 3 | 0.011 | 0.0296 | 0.008 |
| 4 | 0.010 | 0.0087 | 0.003 |
| 5 | 0.009 | 0.0075 | 0.002 |
| 6 | 0.009 | 0.0062 | 0.000 |
| 7 | 0.009 | 0.0029 | -0.001 |
| 8 | 0.000 | 0.0030 | -0.001 |

The volume went from 13.768 to 13.778 Å³ per atom. The total energy at rest is -2526.6082 eV per atom, which compares only with runs of the same build and settings and the same U. The space group is P1 and the point group 1. The gap on this mesh is 0.45 eV. The primitive cell that it returned, averaged over that symmetry, has these vectors, as rows in Å. They fix the Cartesian axes x, y and z of every tensor below:

```
 7.8170   0.0049  -0.0036
 1.3643   7.7066  -0.0025
 2.6069   2.1914  12.8073
```

| Atom | Fractional coordinates in the primitive cell | Moment (μB) |
| --- | --- | --- |
| F1 | 0.85236 0.94311 0.16962 | 0.00 |
| F2 | 0.76644 0.49216 0.32168 | 0.09 |
| F3 | 0.43690 0.65474 0.32042 | 0.13 |
| F4 | 0.34646 0.05157 0.43899 | -0.11 |
| F5 | 0.15995 0.00387 0.06423 | 0.00 |
| F6 | 0.28894 0.53179 0.07911 | 0.10 |
| F7 | 0.46355 0.21927 0.09188 | 0.12 |
| F8 | 0.03806 0.22850 0.39527 | -0.09 |
| F9 | 0.85993 0.24623 0.99593 | 0.00 |
| F10 | 0.61507 0.49424 0.97420 | 0.06 |
| F11 | 0.13587 0.74866 0.21471 | 0.00 |
| F12 | 0.95062 0.94934 0.33921 | 0.00 |
| F13 | 0.20011 0.32924 0.52765 | -0.14 |
| F14 | 0.20139 0.31131 0.97286 | 0.07 |
| F15 | 0.98699 0.20937 0.19013 | -0.01 |
| F16 | 0.65332 0.19155 0.30732 | 0.07 |
| F17 | 0.33558 0.35685 0.30507 | 0.06 |
| F18 | 0.93949 0.56087 0.11387 | -0.12 |
| F19 | 0.24934 0.01636 0.24368 | 0.00 |
| F20 | 0.65979 0.80560 0.38803 | 0.00 |
| F21 | 0.00969 0.58186 0.40681 | 0.00 |
| F22 | 0.55291 0.85282 0.11942 | -0.10 |
| F23 | 0.35276 0.68552 0.52761 | 0.00 |
| F24 | 0.29688 0.04320 0.83685 | 0.00 |
| F25 | 0.08701 0.36004 0.76965 | 0.00 |
| F26 | 0.76249 0.50283 0.76926 | 0.00 |
| F27 | 0.44940 0.40243 0.69250 | 0.00 |
| F28 | 0.70469 0.95663 0.55373 | 0.00 |
| F29 | 0.98616 0.58221 0.60622 | 0.00 |
| F30 | 0.62630 0.86498 0.89279 | -0.12 |
| F31 | 0.51828 0.36672 0.45859 | 0.15 |
| F32 | 0.06075 0.89960 0.51292 | -0.05 |
| F33 | 0.19280 0.65327 0.71334 | 0.00 |
| F34 | 0.87937 0.80773 0.71989 | 0.00 |
| F35 | 0.59773 0.48019 0.17027 | 0.10 |
| F36 | 0.65964 0.59188 0.57269 | 0.00 |
| F37 | 0.47668 0.77548 0.70333 | 0.00 |
| F38 | 0.97573 0.87165 0.96314 | -0.04 |
| F39 | 0.88927 0.10816 0.80442 | -0.01 |
| F40 | 0.21283 0.01759 0.63962 | -0.13 |
| F41 | 0.35582 0.57447 0.87408 | 0.14 |
| F42 | 0.96137 0.59187 0.88005 | -0.03 |
| F43 | 0.53636 0.24856 0.88679 | 0.10 |
| F44 | 0.90694 0.19024 0.59347 | -0.10 |
| Ge1 | 0.05613 0.97770 0.20023 | 0.00 |
| Ge2 | 0.96391 0.57919 0.74678 | 0.00 |
| Ge3 | 0.42936 0.62195 0.64193 | 0.00 |
| Ru1 | 0.55071 0.42822 0.31591 | 1.62 |
| Ru2 | 0.13032 0.12449 0.51874 | -1.60 |
| Ru3 | 0.41119 0.39591 0.97984 | 1.62 |
| Hg1 | 0.53929 0.97460 0.25599 | 0.00 |
| Hg2 | 0.07473 0.45203 0.24463 | -0.01 |
| Pb1 | 0.75582 0.71087 0.01808 | -0.14 |
| Pb2 | 0.85409 0.76693 0.48068 | 0.00 |
| Pb3 | 0.64742 0.06092 0.74122 | -0.01 |
| Pb4 | 0.05638 0.12280 0.90816 | 0.00 |

The spins are collinear and not all parallel, with 2.0 μB in the cell: opposed moments (2 Ru up, 1 Ru down), reached from a start in another order; the lowest order of the magnetic calculations needs a larger cell.

The U is the same as in the magnetic calculations, where it is calculated by linear response. A U belongs to its program's projectors, so this one is our DFT code's alone.

The tensors are averaged over the crystal's symmetry without its spins, which this order may break slightly.

### Displaced cells and force constants

Each atom that symmetry doesn't relate to an earlier one was moved by 0.015 Å, in as many directions as its site's symmetry needs, and in both senses unless symmetry turns one into the other. That takes 336 cells, where there would be 336 without symmetry. Our DFT code returned these energies in eV (at zero smearing) and forces along x, y and z in eV/Å, with the shifts in Å:

```
at rest; energy -141490.061777
F1 0.00009 0.00058 0.00005
F2 -0.00029 -0.00051 0.00024
F3 -0.00050 -0.00009 0.00036
F4 0.00005 0.00032 0.00001
F5 0.00042 0.00004 -0.00046
F6 -0.00010 0.00054 0.00077
F7 -0.00013 -0.00053 0.00062
F8 0.00081 0.00007 0.00057
F9 -0.00073 0.00062 0.00068
F10 -0.00013 -0.00002 -0.00030
F11 0.00015 0.00008 0.00030
F12 0.00034 -0.00015 -0.00118
F13 0.00006 -0.00025 -0.00003
F14 0.00016 0.00001 0.00007
F15 0.00040 0.00136 -0.00045
F16 -0.00044 0.00000 0.00032
F17 -0.00142 -0.00051 -0.00027
F18 0.00039 0.00049 0.00137
F19 0.00031 0.00008 -0.00018
F20 0.00013 -0.00052 0.00038
F21 -0.00019 0.00052 0.00038
F22 0.00012 -0.00017 0.00044
F23 0.00019 -0.00090 0.00031
F24 -0.00015 -0.00005 -0.00001
F25 0.00003 -0.00033 0.00016
F26 0.00037 -0.00020 0.00012
F27 -0.00067 -0.00011 -0.00089
F28 -0.00040 0.00062 0.00010
F29 0.00014 -0.00061 0.00045
F30 0.00042 -0.00031 0.00024
F31 0.00002 0.00029 0.00031
F32 -0.00018 -0.00036 -0.00018
F33 -0.00014 -0.00086 -0.00025
F34 0.00002 -0.00081 0.00105
F35 0.00008 -0.00053 0.00038
F36 -0.00034 0.00017 0.00005
F37 0.00007 0.00016 -0.00004
F38 -0.00002 0.00035 -0.00020
F39 0.00022 0.00002 -0.00026
F40 0.00038 -0.00024 0.00033
F41 -0.00004 0.00014 0.00041
F42 -0.00048 0.00009 0.00033
F43 -0.00009 0.00071 0.00072
F44 0.00030 0.00009 -0.00011
Ge1 -0.00237 -0.00169 0.00179
Ge2 -0.00003 0.00151 -0.00082
Ge3 0.00067 0.00195 0.00033
Ru1 0.00297 0.00103 -0.00099
Ru2 -0.00127 0.00117 -0.00129
Ru3 0.00065 -0.00080 -0.00118
Hg1 0.00046 -0.00019 -0.00038
Hg2 -0.00106 0.00007 -0.00162
Pb1 0.00065 -0.00072 0.00008
Pb2 -0.00013 -0.00134 -0.00120
Pb3 0.00023 -0.00033 -0.00085
Pb4 -0.00002 0.00005 -0.00055

F1 moved by 0.01500 0.00001 -0.00001; energy -141490.059754
F1 -0.27318 -0.03641 -0.04707
F2 -0.00174 -0.00017 0.00035
F3 0.00108 -0.00057 0.00016
F4 0.00150 -0.00023 -0.00080
F5 0.02263 0.00454 -0.02504
F6 0.00089 -0.00091 -0.00096
F7 0.00208 -0.00297 0.00365
F8 0.00164 -0.00027 0.00245
F9 -0.00287 0.00080 0.00105
F10 0.00105 0.00090 -0.00005
F11 0.02466 -0.02696 0.01040
F12 0.00177 0.00048 0.02636
F13 0.00040 0.00004 0.00003
F14 0.00251 0.00194 -0.00031
F15 0.01225 0.02803 0.00433
F16 -0.00240 -0.01100 -0.00290
F17 0.00229 -0.00076 0.00030
F18 -0.00356 0.00337 -0.00164
F19 0.00804 0.00156 0.00192
F20 -0.00699 0.00322 -0.00986
F21 -0.00164 0.00085 0.00210
F22 0.01111 0.01306 0.01430
F23 0.00045 -0.00096 0.00007
F24 0.00005 -0.00005 -0.00116
F25 -0.00011 0.00004 0.00004
F26 0.00021 -0.00013 0.00017
F27 -0.00053 -0.00008 -0.00105
F28 -0.00100 -0.00005 -0.00012
F29 0.00010 -0.00064 0.00086
F30 0.00075 -0.00087 0.00180
F31 0.00019 0.00008 -0.00045
F32 0.00092 0.00050 0.00110
F33 0.00007 -0.00087 -0.00033
F34 -0.00010 -0.00075 0.00122
F35 0.00024 -0.00038 0.00041
F36 -0.00011 0.00045 -0.00085
F37 0.00012 -0.00001 -0.00017
F38 -0.00320 -0.00071 0.00015
F39 -0.00022 -0.00005 -0.00035
F40 0.00070 -0.00035 0.00066
F41 0.00037 -0.00030 0.00079
F42 -0.00087 0.00042 0.00081
F43 0.00028 0.00039 0.00061
F44 0.00026 0.00012 0.00005
Ge1 0.18679 0.02755 0.03396
Ge2 0.00022 0.00098 -0.00128
Ge3 -0.00010 0.00222 0.00126
Ru1 -0.00101 0.00581 -0.00014
Ru2 -0.00440 0.00072 -0.00273
Ru3 -0.00489 0.00114 -0.00212
Hg1 0.00268 -0.00243 -0.00006
Hg2 -0.00018 0.00075 -0.00339
Pb1 0.00444 -0.01108 -0.00957
Pb2 0.00929 0.00215 -0.00554
Pb3 0.00020 0.00008 -0.00133
Pb4 0.00684 -0.00223 0.00784

F1 moved by -0.01500 -0.00001 0.00001; energy -141490.059850
F1 0.25366 0.03325 0.04155
F2 0.00119 -0.00083 0.00013
F3 -0.00210 0.00038 0.00056
F4 -0.00141 0.00086 0.00082
F5 -0.02118 -0.00435 0.02340
F6 -0.00110 0.00199 0.00250
F7 -0.00236 0.00197 -0.00248
F8 -0.00003 0.00041 -0.00132
F9 0.00138 0.00040 0.00039
F10 -0.00130 -0.00094 -0.00056
F11 -0.02384 0.02635 -0.00952
F12 -0.00123 -0.00073 -0.02859
F13 -0.00029 -0.00055 -0.00009
F14 -0.00221 -0.00192 0.00044
F15 -0.01149 -0.02496 -0.00521
F16 0.00164 0.01118 0.00360
F17 -0.00513 -0.00027 -0.00084
F18 0.00437 -0.00236 0.00441
F19 -0.00746 -0.00140 -0.00226
F20 0.00743 -0.00435 0.01078
F21 0.00127 0.00019 -0.00135
F22 -0.01132 -0.01383 -0.01385
F23 -0.00007 -0.00084 0.00054
F24 -0.00036 -0.00004 0.00113
F25 0.00018 -0.00071 0.00030
F26 0.00055 -0.00027 0.00006
F27 -0.00081 -0.00014 -0.00074
F28 0.00020 0.00130 0.00033
F29 0.00019 -0.00058 0.00003
F30 0.00010 0.00025 -0.00135
F31 -0.00015 0.00050 0.00108
F32 -0.00129 -0.00123 -0.00147
F33 -0.00037 -0.00085 -0.00016
F34 0.00015 -0.00086 0.00089
F35 -0.00007 -0.00069 0.00035
F36 -0.00058 -0.00012 0.00096
F37 0.00001 0.00032 0.00008
F38 0.00317 0.00146 -0.00042
F39 0.00069 0.00010 -0.00015
F40 0.00006 -0.00014 0.00000
F41 -0.00046 0.00059 0.00002
F42 -0.00009 -0.00025 -0.00015
F43 -0.00045 0.00102 0.00082
F44 0.00033 0.00007 -0.00028
Ge1 -0.17107 -0.02635 -0.02509
Ge2 -0.00029 0.00205 -0.00037
Ge3 0.00146 0.00167 -0.00060
Ru1 0.00694 -0.00377 -0.00185
Ru2 0.00189 0.00162 0.00016
Ru3 0.00620 -0.00278 -0.00020
Hg1 -0.00310 0.00234 -0.00015
Hg2 -0.00188 -0.00062 0.00016
Pb1 -0.00342 0.00969 0.00977
Pb2 -0.00964 -0.00487 0.00323
Pb3 0.00023 -0.00075 -0.00036
Pb4 -0.00674 0.00236 -0.00906

F1 moved by 0.00261 0.01477 0.00000; energy -141490.061196
F1 -0.08112 -0.06491 -0.02384
F2 0.00000 0.00045 0.00012
F3 -0.00076 0.00138 0.00005
F4 0.00027 0.00020 -0.00003
F5 0.00670 -0.00334 -0.00635
F6 -0.00001 0.00093 0.00072
F7 0.00000 -0.00052 0.00045
F8 0.00132 -0.00024 0.00196
F9 -0.00039 0.00160 -0.00296
F10 0.00049 0.00069 -0.00017
F11 -0.01462 0.00387 -0.00340
F12 0.00293 -0.00525 0.01094
F13 0.00019 -0.00006 0.00002
F14 0.00126 0.00069 -0.00006
F15 0.02330 0.03183 0.00497
F16 -0.00242 0.00297 0.00191
F17 -0.00062 -0.00009 -0.00018
F18 -0.00039 0.00551 0.00139
F19 0.00344 -0.00142 0.00056
F20 -0.00076 -0.00067 -0.00257
F21 -0.00031 0.00022 -0.00011
F22 0.00521 0.00212 0.00356
F23 0.00028 -0.00092 0.00029
F24 -0.00035 -0.00014 -0.00013
F25 -0.00001 -0.00002 -0.00003
F26 0.00036 -0.00012 0.00014
F27 -0.00061 -0.00009 -0.00091
F28 -0.00061 0.00039 0.00017
F29 0.00007 -0.00059 0.00043
F30 0.00060 -0.00068 0.00088
F31 0.00005 0.00057 0.00021
F32 0.00013 -0.00024 0.00036
F33 -0.00015 -0.00085 -0.00021
F34 0.00000 -0.00082 0.00119
F35 0.00015 0.00012 0.00001
F36 -0.00019 0.00026 -0.00023
F37 0.00009 0.00010 -0.00004
F38 -0.00108 -0.00022 0.00360
F39 0.00004 -0.00032 -0.00030
F40 0.00058 -0.00035 0.00067
F41 -0.00001 0.00025 0.00037
F42 -0.00061 0.00047 0.00080
F43 -0.00009 0.00086 0.00083
F44 0.00012 0.00016 0.00011
Ge1 0.06243 0.03598 0.01475
Ge2 0.00003 0.00104 -0.00119
Ge3 0.00042 0.00201 0.00045
Ru1 0.00294 -0.00400 -0.00039
Ru2 -0.00227 0.00104 -0.00258
Ru3 -0.00062 -0.00223 -0.00099
Hg1 -0.00420 0.00404 0.00349
Hg2 -0.00237 -0.00914 -0.00148
Pb1 -0.00296 -0.00623 -0.00689
Pb2 0.00270 0.00114 -0.00168
Pb3 0.00029 -0.00009 -0.00135
Pb4 0.00115 0.00263 0.00267

F1 moved by -0.00261 -0.01477 0.00000; energy -141490.061180
F1 0.07900 0.06625 0.02367
F2 -0.00060 -0.00147 0.00038
F3 -0.00025 -0.00154 0.00067
F4 -0.00017 0.00043 0.00005
F5 -0.00595 0.00334 0.00551
F6 -0.00019 0.00015 0.00081
F7 -0.00025 -0.00053 0.00079
F8 0.00031 0.00037 -0.00080
F9 -0.00107 -0.00034 0.00426
F10 -0.00075 -0.00073 -0.00044
F11 0.01501 -0.00355 0.00402
F12 -0.00233 0.00486 -0.01349
F13 -0.00008 -0.00045 -0.00008
F14 -0.00096 -0.00069 0.00020
F15 -0.02176 -0.02820 -0.00572
F16 0.00151 -0.00293 -0.00122
F17 -0.00222 -0.00094 -0.00036
F18 0.00116 -0.00467 0.00128
F19 -0.00288 0.00157 -0.00094
F20 0.00103 -0.00034 0.00334
F21 -0.00007 0.00083 0.00086
F22 -0.00512 -0.00244 -0.00270
F23 0.00009 -0.00088 0.00032
F24 0.00004 0.00004 0.00012
F25 0.00008 -0.00065 0.00035
F26 0.00039 -0.00029 0.00009
F27 -0.00072 -0.00012 -0.00088
F28 -0.00018 0.00085 0.00002
F29 0.00022 -0.00063 0.00046
F30 0.00024 0.00006 -0.00040
F31 -0.00002 0.00001 0.00043
F32 -0.00051 -0.00049 -0.00073
F33 -0.00014 -0.00087 -0.00029
F34 0.00004 -0.00080 0.00091
F35 0.00001 -0.00120 0.00076
F36 -0.00048 0.00008 0.00032
F37 0.00004 0.00021 -0.00005
F38 0.00108 0.00097 -0.00402
F39 0.00041 0.00036 -0.00023
F40 0.00018 -0.00014 -0.00001
F41 -0.00008 0.00003 0.00045
F42 -0.00034 -0.00030 -0.00015
F43 -0.00008 0.00055 0.00060
F44 0.00047 0.00003 -0.00034
Ge1 -0.06545 -0.04020 -0.01077
Ge2 -0.00009 0.00199 -0.00042
Ge3 0.00092 0.00189 0.00022
Ru1 0.00305 0.00607 -0.00162
Ru2 -0.00026 0.00132 0.00000
Ru3 0.00193 0.00065 -0.00137
Hg1 0.00533 -0.00459 -0.00440
Hg2 0.00017 0.00921 -0.00183
Pb1 0.00433 0.00482 0.00718
Pb2 -0.00300 -0.00387 -0.00065
Pb3 0.00016 -0.00057 -0.00034
Pb4 -0.00121 -0.00251 -0.00383

F1 moved by 0.00295 0.00248 0.01450; energy -141490.060947
F1 -0.10203 -0.03233 -0.08857
F2 -0.00051 -0.00046 -0.00024
F3 -0.00045 0.00025 0.00000
F4 -0.00016 0.00058 0.00033
F5 -0.01110 -0.00181 0.00077
F6 0.00023 0.00000 -0.00038
F7 0.00023 -0.00087 0.00031
F8 0.00148 0.00026 0.00138
F9 -0.00186 -0.00227 0.00440
F10 0.00030 0.00022 -0.00025
F11 0.00796 -0.00818 -0.00302
F12 0.01722 0.00263 0.03600
F13 0.00035 0.00014 0.00023
F14 -0.00050 -0.00051 -0.00004
F15 0.00841 0.01323 -0.00367
F16 -0.00176 0.00359 0.00088
F17 -0.00099 -0.00048 -0.00053
F18 -0.00056 0.00316 -0.00022
F19 0.00431 0.00029 -0.00121
F20 -0.00176 -0.00144 0.00281
F21 -0.00010 -0.00095 0.00061
F22 0.00570 0.00173 -0.00010
F23 0.00023 -0.00105 0.00097
F24 -0.00071 -0.00001 0.00079
F25 0.00012 -0.00120 0.00133
F26 0.00042 -0.00033 0.00079
F27 -0.00074 -0.00048 -0.00030
F28 -0.00087 0.00126 0.00173
F29 0.00055 -0.00088 0.00231
F30 0.00059 -0.00055 0.00107
F31 0.00000 0.00053 -0.00024
F32 0.00146 0.00096 0.00167
F33 -0.00060 -0.00095 0.00049
F34 0.00002 -0.00067 0.00187
F35 0.00034 -0.00005 -0.00151
F36 -0.00110 -0.00007 0.00104
F37 0.00010 0.00032 0.00062
F38 -0.00050 0.00395 0.00813
F39 0.00148 0.00008 0.00140
F40 0.00090 -0.00038 0.00146
F41 -0.00002 0.00002 0.00073
F42 -0.00042 0.00033 0.00133
F43 0.00001 0.00068 0.00105
F44 -0.00042 0.00038 0.00086
Ge1 0.08299 0.01826 0.04855
Ge2 -0.00026 0.00199 -0.00472
Ge3 0.00146 0.00217 -0.00248
Ru1 0.00348 -0.00145 0.00225
Ru2 -0.00284 -0.00083 -0.00473
Ru3 0.00024 0.00048 -0.00087
Hg1 -0.01036 0.00395 0.01194
Hg2 -0.00079 -0.00063 0.00104
Pb1 -0.00516 -0.00901 -0.00329
Pb2 0.00233 0.00405 -0.01208
Pb3 -0.00010 -0.00066 -0.00416
Pb4 0.00376 0.00299 -0.00851

F1 moved by -0.00295 -0.00248 -0.01450; energy -141490.060946
F1 0.09856 0.03286 0.08862
F2 -0.00007 -0.00055 0.00073
F3 -0.00057 -0.00042 0.00072
F4 0.00026 0.00006 -0.00032
F5 0.01196 0.00191 -0.00153
F6 -0.00044 0.00109 0.00193
F7 -0.00049 -0.00018 0.00094
F8 0.00014 -0.00011 -0.00025
F9 0.00042 0.00359 -0.00310
F10 -0.00056 -0.00026 -0.00035
F11 -0.00777 0.00841 0.00350
F12 -0.01577 -0.00273 -0.03701
F13 -0.00023 -0.00064 -0.00029
F14 0.00081 0.00052 0.00018
F15 -0.00768 -0.01058 0.00264
F16 0.00086 -0.00356 -0.00022
F17 -0.00186 -0.00054 -0.00001
F18 0.00135 -0.00222 0.00298
F19 -0.00374 -0.00013 0.00082
F20 0.00196 0.00039 -0.00202
F21 -0.00028 0.00197 0.00013
F22 -0.00561 -0.00210 0.00103
F23 0.00015 -0.00075 -0.00037
F24 0.00041 -0.00008 -0.00080
F25 -0.00006 0.00053 -0.00101
F26 0.00032 -0.00007 -0.00056
F27 -0.00059 0.00027 -0.00148
F28 0.00006 -0.00002 -0.00153
F29 -0.00026 -0.00035 -0.00141
F30 0.00026 -0.00007 -0.00057
F31 0.00004 0.00005 0.00085
F32 -0.00179 -0.00166 -0.00201
F33 0.00032 -0.00077 -0.00099
F34 0.00002 -0.00095 0.00023
F35 -0.00018 -0.00102 0.00227
F36 0.00042 0.00040 -0.00095
F37 0.00004 -0.00001 -0.00071
F38 0.00054 -0.00338 -0.00888
F39 -0.00104 -0.00003 -0.00194
F40 -0.00013 -0.00010 -0.00080
F41 -0.00006 0.00025 0.00010
F42 -0.00054 -0.00017 -0.00067
F43 -0.00019 0.00075 0.00039
F44 0.00101 -0.00020 -0.00109
Ge1 -0.08444 -0.02121 -0.04571
Ge2 0.00020 0.00104 0.00309
Ge3 -0.00012 0.00174 0.00315
Ru1 0.00247 0.00352 -0.00422
Ru2 0.00028 0.00313 0.00218
Ru3 0.00108 -0.00209 -0.00152
Hg1 0.01118 -0.00439 -0.01287
Hg2 -0.00133 0.00075 -0.00428
Pb1 0.00656 0.00770 0.00347
Pb2 -0.00255 -0.00666 0.00963
Pb3 0.00056 0.00000 0.00246
Pb4 -0.00391 -0.00291 0.00741

F2 moved by 0.01500 0.00001 -0.00001; energy -141490.059277
F1 -0.00140 0.00114 0.00003
F2 -0.32905 -0.07410 -0.00355
F3 0.01001 -0.01208 0.00086
F4 0.00253 0.00023 -0.00201
F5 0.00080 -0.00016 -0.00128
F6 0.00009 0.00086 0.00293
F7 0.00059 -0.00078 0.00242
F8 0.00833 -0.00644 0.00856
F9 -0.00096 0.00071 0.00063
F10 -0.00015 -0.00019 0.00040
F11 0.00250 0.00268 -0.00028
F12 0.00033 0.00061 -0.00151
F13 0.00233 0.00139 -0.00054
F14 0.00093 0.00022 0.00010
F15 0.00038 -0.00479 -0.00174
F16 -0.00253 0.01365 0.00196
F17 0.03480 0.00941 0.00504
F18 -0.00723 0.00469 -0.01513
F19 0.00350 0.00049 0.00075
F20 -0.00403 0.00331 -0.00063
F21 0.01153 0.01075 0.01089
F22 -0.00088 0.00056 0.00201
F23 -0.00027 -0.00143 -0.00074
F24 0.00000 -0.00002 -0.00008
F25 0.00019 -0.00054 0.00024
F26 0.00011 -0.00027 0.00031
F27 -0.00094 -0.00047 -0.00123
F28 -0.00067 0.00091 0.00008
F29 0.00069 -0.00073 0.00224
F30 0.00044 -0.00023 0.00029
F31 0.00642 0.00439 -0.01327
F32 0.00104 0.00082 0.00016
F33 0.00065 -0.00090 -0.00061
F34 -0.00007 -0.00054 0.00110
F35 0.00249 -0.00035 0.01568
F36 -0.00213 0.00018 0.00104
F37 -0.00013 0.00013 -0.00006
F38 -0.00012 0.00082 -0.00056
F39 0.00008 0.00007 -0.00033
F40 0.00128 -0.00057 0.00134
F41 0.00019 -0.00017 0.00089
F42 -0.00055 -0.00001 -0.00028
F43 -0.00013 0.00102 0.00105
F44 0.00102 -0.00024 -0.00018
Ge1 -0.00515 -0.00066 0.00166
Ge2 -0.00048 0.00145 -0.00136
Ge3 0.00234 0.00312 0.00177
Ru1 0.26404 0.05946 0.00195
Ru2 -0.01053 0.00089 -0.00377
Ru3 -0.00148 -0.00108 -0.00445
Hg1 0.00184 -0.00455 -0.00139
Hg2 -0.00172 0.00062 -0.00419
Pb1 0.00800 -0.00206 0.00086
Pb2 0.00068 -0.00995 -0.00741
Pb3 0.00071 -0.00079 -0.00063
Pb4 -0.00026 -0.00046 0.00000

F2 moved by -0.01500 -0.00001 0.00001; energy -141490.059163
F1 0.00153 0.00000 0.00008
F2 0.35309 0.08173 0.00563
F3 -0.01126 0.01237 -0.00017
F4 -0.00242 0.00039 0.00204
F5 0.00003 0.00025 0.00033
F6 -0.00032 0.00021 -0.00136
F7 -0.00084 -0.00027 -0.00120
F8 -0.00665 0.00634 -0.00713
F9 -0.00051 0.00053 0.00072
F10 -0.00010 0.00017 -0.00101
F11 -0.00219 -0.00236 0.00085
F12 0.00032 -0.00090 -0.00083
F13 -0.00222 -0.00190 0.00049
F14 -0.00061 -0.00020 0.00004
F15 0.00034 0.00737 0.00080
F16 0.00197 -0.01374 -0.00131
F17 -0.03882 -0.01075 -0.00581
F18 0.00774 -0.00361 0.01767
F19 -0.00287 -0.00031 -0.00112
F20 0.00426 -0.00456 0.00133
F21 -0.01156 -0.00933 -0.00969
F22 0.00113 -0.00091 -0.00112
F23 0.00066 -0.00037 0.00135
F24 -0.00030 -0.00007 0.00006
F25 -0.00012 -0.00013 0.00009
F26 0.00063 -0.00014 -0.00008
F27 -0.00039 0.00026 -0.00056
F28 -0.00014 0.00031 0.00009
F29 -0.00040 -0.00050 -0.00132
F30 0.00043 -0.00040 0.00022
F31 -0.00625 -0.00389 0.01439
F32 -0.00141 -0.00156 -0.00051
F33 -0.00093 -0.00083 0.00011
F34 0.00010 -0.00108 0.00100
F35 -0.00217 -0.00069 -0.01528
F36 0.00146 0.00014 -0.00097
F37 0.00027 0.00018 -0.00004
F38 0.00008 -0.00011 0.00017
F39 0.00037 -0.00002 -0.00019
F40 -0.00049 0.00008 -0.00064
F41 -0.00027 0.00045 -0.00007
F42 -0.00041 0.00018 0.00094
F43 -0.00004 0.00040 0.00038
F44 -0.00047 0.00045 -0.00003
Ge1 0.00050 -0.00276 0.00191
Ge2 0.00042 0.00157 -0.00028
Ge3 -0.00105 0.00079 -0.00105
Ru1 -0.28404 -0.06568 -0.00512
Ru2 0.00801 0.00149 0.00106
Ru3 0.00277 -0.00053 0.00211
Hg1 -0.00104 0.00425 0.00060
Hg2 0.00160 -0.00091 0.00029
Pb1 -0.00670 0.00059 -0.00078
Pb2 -0.00067 0.00730 0.00507
Pb3 -0.00026 0.00014 -0.00106
Pb4 0.00023 0.00057 -0.00110

F2 moved by 0.00261 0.01477 0.00000; energy -141490.061007
F1 0.00017 0.00159 -0.00014
F2 -0.13404 -0.07997 -0.01281
F3 -0.00900 -0.00679 0.00056
F4 0.00062 0.00064 -0.00070
F5 0.00050 0.00030 -0.00049
F6 0.00005 0.00059 0.00139
F7 0.00014 -0.00071 0.00145
F8 -0.00022 0.00090 -0.00057
F9 -0.00081 0.00070 0.00076
F10 -0.00014 -0.00009 -0.00006
F11 0.00089 0.00104 -0.00006
F12 0.00082 0.00083 -0.00202
F13 0.00081 0.00014 -0.00031
F14 0.00036 0.00005 0.00012
F15 -0.00002 0.00243 -0.00004
F16 0.00880 0.01195 0.00219
F17 0.01489 -0.00296 0.00205
F18 -0.00048 0.00002 -0.00303
F19 0.00121 0.00065 0.00000
F20 -0.00205 0.01248 0.00369
F21 0.00711 0.00366 0.00492
F22 -0.00026 0.00008 0.00011
F23 -0.00009 -0.00107 0.00024
F24 -0.00011 -0.00004 -0.00004
F25 0.00011 -0.00052 0.00028
F26 0.00032 -0.00024 0.00028
F27 -0.00084 -0.00042 -0.00086
F28 -0.00037 0.00136 0.00054
F29 0.00047 -0.00068 0.00136
F30 0.00045 -0.00031 0.00031
F31 0.00509 -0.00079 -0.00578
F32 0.00066 0.00076 -0.00006
F33 -0.00001 -0.00084 -0.00021
F34 0.00001 -0.00063 0.00112
F35 0.00135 -0.00327 0.00603
F36 -0.00124 0.00022 0.00101
F37 -0.00003 0.00033 0.00014
F38 -0.00004 0.00051 -0.00031
F39 0.00024 0.00004 -0.00028
F40 0.00033 -0.00007 0.00003
F41 0.00005 -0.00003 0.00067
F42 -0.00049 0.00006 0.00022
F43 -0.00012 0.00087 0.00092
F44 0.00076 -0.00008 -0.00041
Ge1 -0.00375 -0.00454 0.00241
Ge2 -0.00026 0.00153 -0.00143
Ge3 0.00192 0.00228 -0.00031
Ru1 0.12347 0.06927 0.00186
Ru2 -0.00311 -0.00007 0.00054
Ru3 0.00002 -0.00071 -0.00259
Hg1 0.00151 -0.00654 0.00056
Hg2 -0.01528 0.00424 0.00265
Pb1 0.00284 -0.00062 0.00164
Pb2 -0.00335 -0.00674 -0.00615
Pb3 0.00027 -0.00063 -0.00084
Pb4 -0.00015 -0.00016 -0.00055

F2 moved by -0.00261 -0.01477 0.00000; energy -141490.061025
F1 0.00004 -0.00042 0.00023
F2 0.13787 0.07788 0.01301
F3 0.00794 0.00666 0.00016
F4 -0.00054 0.00001 0.00074
F5 0.00033 -0.00021 -0.00045
F6 -0.00026 0.00049 0.00015
F7 -0.00039 -0.00033 -0.00022
F8 0.00186 -0.00075 0.00169
F9 -0.00066 0.00054 0.00059
F10 -0.00011 0.00006 -0.00055
F11 -0.00058 -0.00088 0.00066
F12 -0.00013 -0.00111 -0.00035
F13 -0.00070 -0.00064 0.00025
F14 -0.00005 -0.00003 0.00002
F15 0.00084 0.00029 -0.00088
F16 -0.01007 -0.01241 -0.00160
F17 -0.01787 0.00198 -0.00262
F18 0.00125 0.00093 0.00580
F19 -0.00060 -0.00047 -0.00037
F20 0.00226 -0.01302 -0.00271
F21 -0.00732 -0.00262 -0.00406
F22 0.00049 -0.00044 0.00075
F23 0.00047 -0.00073 0.00037
F24 -0.00019 -0.00005 0.00002
F25 -0.00005 -0.00014 0.00006
F26 0.00043 -0.00016 -0.00004
F27 -0.00050 0.00020 -0.00093
F28 -0.00043 -0.00011 -0.00033
F29 -0.00018 -0.00055 -0.00045
F30 0.00041 -0.00032 0.00019
F31 -0.00504 0.00146 0.00648
F32 -0.00101 -0.00146 -0.00030
F33 -0.00028 -0.00088 -0.00028
F34 0.00004 -0.00099 0.00099
F35 -0.00112 0.00227 -0.00527
F36 0.00055 0.00011 -0.00090
F37 0.00016 -0.00002 -0.00023
F38 0.00000 0.00019 -0.00008
F39 0.00021 0.00000 -0.00024
F40 0.00043 -0.00041 0.00063
F41 -0.00013 0.00030 0.00015
F42 -0.00048 0.00012 0.00045
F43 -0.00005 0.00055 0.00052
F44 -0.00017 0.00027 0.00018
Ge1 -0.00102 0.00113 0.00119
Ge2 0.00020 0.00149 -0.00022
Ge3 -0.00056 0.00162 0.00096
Ru1 -0.12133 -0.06657 -0.00396
Ru2 0.00062 0.00236 -0.00309
Ru3 0.00126 -0.00091 0.00022
Hg1 -0.00052 0.00615 -0.00127
Hg2 0.01294 -0.00389 -0.00579
Pb1 -0.00154 -0.00080 -0.00148
Pb2 0.00302 0.00404 0.00366
Pb3 0.00018 -0.00004 -0.00087
Pb4 0.00012 0.00027 -0.00054

F2 moved by 0.00295 0.00248 0.01450; energy -141490.061191
F1 -0.00003 0.00069 -0.00047
F2 -0.08438 -0.03874 -0.05734
F3 -0.00047 -0.00243 -0.00176
F4 0.00053 0.00016 -0.00055
F5 0.00041 0.00014 -0.00070
F6 -0.00001 0.00083 0.00129
F7 0.00012 -0.00047 0.00104
F8 0.00352 -0.00148 0.00096
F9 -0.00081 0.00072 0.00089
F10 0.00017 0.00028 0.00006
F11 0.00040 0.00006 -0.00027
F12 0.00086 0.00037 -0.00290
F13 0.00001 -0.00036 0.00004
F14 0.00048 0.00026 0.00029
F15 0.00009 0.00263 -0.00068
F16 0.00132 0.00389 -0.00083
F17 0.00695 0.00048 -0.00593
F18 -0.00175 0.00006 0.00716
F19 0.00061 0.00021 -0.00055
F20 -0.00140 0.00662 0.00014
F21 0.00786 0.00464 0.00343
F22 0.00020 -0.00086 -0.00021
F23 -0.00005 -0.00084 0.00060
F24 -0.00033 0.00001 0.00036
F25 0.00010 -0.00060 0.00077
F26 0.00041 -0.00020 0.00065
F27 -0.00080 -0.00042 -0.00037
F28 -0.00038 0.00089 0.00055
F29 0.00051 -0.00066 0.00176
F30 0.00097 -0.00104 0.00167
F31 -0.01564 -0.00473 -0.00038
F32 0.00001 -0.00017 -0.00012
F33 -0.00046 -0.00087 0.00028
F34 -0.00001 -0.00068 0.00154
F35 0.01437 0.00304 0.00659
F36 -0.00109 0.00077 0.00125
F37 0.00005 0.00048 0.00055
F38 -0.00062 -0.00028 0.00024
F39 0.00057 0.00007 0.00031
F40 0.00068 -0.00043 0.00091
F41 0.00009 -0.00011 0.00098
F42 -0.00058 0.00043 0.00151
F43 -0.00021 0.00125 0.00140
F44 0.00034 -0.00015 0.00026
Ge1 -0.00281 -0.00259 0.00430
Ge2 -0.00024 0.00142 -0.00360
Ge3 0.00222 0.00155 -0.00225
Ru1 0.08888 0.02851 0.04552
Ru2 -0.00305 0.00224 -0.00238
Ru3 -0.00016 -0.00156 -0.00341
Hg1 0.00113 -0.00149 0.00221
Hg2 -0.01687 0.00387 0.00663
Pb1 0.00043 0.00080 -0.00269
Pb2 -0.00250 -0.00620 -0.00382
Pb3 0.00033 -0.00029 -0.00296
Pb4 0.00003 0.00023 -0.00195

F2 moved by -0.00295 -0.00248 -0.01450; energy -141490.061193
F1 0.00022 0.00046 0.00057
F2 0.08423 0.03760 0.05679
F3 -0.00047 0.00224 0.00247
F4 -0.00042 0.00048 0.00056
F5 0.00042 -0.00006 -0.00022
F6 -0.00020 0.00025 0.00026
F7 -0.00037 -0.00059 0.00020
F8 -0.00186 0.00161 0.00015
F9 -0.00066 0.00052 0.00046
F10 -0.00042 -0.00031 -0.00067
F11 -0.00010 0.00008 0.00088
F12 -0.00017 -0.00066 0.00051
F13 0.00011 -0.00015 -0.00011
F14 -0.00017 -0.00024 -0.00015
F15 0.00073 0.00009 -0.00023
F16 -0.00219 -0.00385 0.00151
F17 -0.00977 -0.00151 0.00544
F18 0.00267 0.00092 -0.00463
F19 0.00001 -0.00004 0.00019
F20 0.00163 -0.00753 0.00058
F21 -0.00799 -0.00350 -0.00261
F22 0.00003 0.00053 0.00111
F23 0.00042 -0.00096 0.00001
F24 0.00002 -0.00010 -0.00038
F25 -0.00003 -0.00007 -0.00044
F26 0.00034 -0.00020 -0.00041
F27 -0.00053 0.00020 -0.00141
F28 -0.00042 0.00035 -0.00035
F29 -0.00021 -0.00057 -0.00086
F30 -0.00013 0.00042 -0.00119
F31 0.01543 0.00519 0.00107
F32 -0.00037 -0.00054 -0.00024
F33 0.00017 -0.00085 -0.00077
F34 0.00005 -0.00093 0.00056
F35 -0.01481 -0.00423 -0.00622
F36 0.00039 -0.00041 -0.00112
F37 0.00008 -0.00016 -0.00063
F38 0.00059 0.00099 -0.00063
F39 -0.00012 -0.00003 -0.00083
F40 0.00009 -0.00006 -0.00025
F41 -0.00017 0.00038 -0.00016
F42 -0.00038 -0.00026 -0.00085
F43 0.00004 0.00017 0.00003
F44 0.00026 0.00033 -0.00049
Ge1 -0.00193 -0.00080 -0.00072
Ge2 0.00017 0.00160 0.00195
Ge3 -0.00085 0.00235 0.00291
Ru1 -0.08291 -0.02630 -0.04623
Ru2 0.00049 0.00009 -0.00016
Ru3 0.00146 -0.00003 0.00104
Hg1 -0.00020 0.00107 -0.00296
Hg2 0.01470 -0.00367 -0.00966
Pb1 0.00086 -0.00224 0.00282
Pb2 0.00218 0.00343 0.00140
Pb3 0.00012 -0.00037 0.00127
Pb4 -0.00006 -0.00012 0.00084

F3 moved by 0.01500 0.00001 -0.00001; energy -141490.061165
F1 0.00167 0.00004 -0.00012
F2 0.01061 -0.01123 -0.00013
F3 -0.08101 0.09524 0.00331
F4 -0.00021 0.00019 -0.00006
F5 0.00067 -0.00036 0.00021
F6 -0.00025 0.00094 0.00123
F7 -0.00040 -0.00042 0.00046
F8 0.00136 -0.00025 0.00108
F9 -0.00064 0.00055 0.00057
F10 -0.00043 -0.00015 -0.00046
F11 0.00512 -0.00214 0.00284
F12 0.00140 -0.00070 -0.00181
F13 0.00019 0.00008 -0.00006
F14 0.00010 -0.00003 0.00006
F15 0.00101 0.00064 -0.00061
F16 -0.00643 -0.00927 -0.00065
F17 -0.00399 0.01249 0.00056
F18 0.00078 0.00057 0.00119
F19 0.00043 -0.00156 0.00046
F20 0.00877 0.00364 0.00531
F21 0.00162 -0.00002 -0.00028
F22 -0.00070 0.00008 -0.00062
F23 -0.00093 -0.00083 -0.00113
F24 -0.00015 -0.00005 -0.00002
F25 0.00005 -0.00024 0.00002
F26 0.00042 -0.00019 0.00003
F27 -0.00083 0.00016 -0.00102
F28 -0.00027 0.00085 0.00066
F29 0.00022 -0.00062 0.00013
F30 0.00030 -0.00022 0.00003
F31 -0.00177 -0.00090 0.00339
F32 0.00006 -0.00061 -0.00027
F33 0.00021 -0.00085 -0.00065
F34 0.00012 -0.00093 0.00098
F35 -0.00184 -0.00226 -0.00339
F36 -0.00089 0.00022 0.00040
F37 -0.00019 0.00005 -0.00025
F38 0.00024 0.00053 -0.00029
F39 0.00024 0.00002 -0.00032
F40 0.00041 -0.00029 0.00033
F41 -0.00010 0.00021 0.00034
F42 -0.00040 -0.00002 0.00002
F43 -0.00014 0.00082 0.00078
F44 0.00058 -0.00001 -0.00022
Ge1 -0.00589 0.00252 0.00090
Ge2 -0.00033 0.00154 -0.00014
Ge3 0.00199 0.00134 0.00143
Ru1 0.07195 -0.09364 -0.00566
Ru2 -0.00210 0.00145 -0.00116
Ru3 0.00136 -0.00132 -0.00134
Hg1 0.00781 0.00798 -0.00215
Hg2 -0.00636 -0.00171 -0.00181
Pb1 0.00051 -0.00116 0.00111
Pb2 -0.00379 0.00004 -0.00174
Pb3 0.00016 -0.00035 -0.00092
Pb4 -0.00033 0.00012 -0.00055

F3 moved by -0.01500 -0.00001 0.00001; energy -141490.061177
F1 -0.00152 0.00112 0.00022
F2 -0.01067 0.00976 0.00061
F3 0.08074 -0.09427 -0.00254
F4 0.00032 0.00045 0.00008
F5 0.00016 0.00046 -0.00115
F6 0.00004 0.00013 0.00030
F7 0.00015 -0.00064 0.00078
F8 0.00027 0.00038 0.00007
F9 -0.00083 0.00069 0.00078
F10 0.00018 0.00012 -0.00014
F11 -0.00501 0.00238 -0.00235
F12 -0.00072 0.00042 -0.00056
F13 -0.00007 -0.00059 0.00000
F14 0.00021 0.00006 0.00008
F15 -0.00022 0.00207 -0.00029
F16 0.00549 0.00931 0.00130
F17 0.00116 -0.01377 -0.00112
F18 -0.00002 0.00041 0.00153
F19 0.00020 0.00177 -0.00083
F20 -0.00824 -0.00446 -0.00442
F21 -0.00204 0.00108 0.00106
F22 0.00092 -0.00042 0.00151
F23 0.00131 -0.00098 0.00171
F24 -0.00016 -0.00004 -0.00001
F25 0.00002 -0.00043 0.00031
F26 0.00033 -0.00021 0.00020
F27 -0.00050 -0.00038 -0.00077
F28 -0.00053 0.00040 -0.00046
F29 0.00007 -0.00061 0.00077
F30 0.00055 -0.00041 0.00046
F31 0.00177 0.00152 -0.00279
F32 -0.00042 -0.00011 -0.00008
F33 -0.00049 -0.00087 0.00015
F34 -0.00008 -0.00068 0.00112
F35 0.00194 0.00123 0.00420
F36 0.00021 0.00012 -0.00030
F37 0.00032 0.00026 0.00017
F38 -0.00028 0.00018 -0.00010
F39 0.00021 0.00002 -0.00020
F40 0.00036 -0.00019 0.00034
F41 0.00002 0.00006 0.00048
F42 -0.00056 0.00019 0.00064
F43 -0.00003 0.00060 0.00065
F44 0.00001 0.00019 0.00000
Ge1 0.00120 -0.00596 0.00270
Ge2 0.00026 0.00148 -0.00151
Ge3 -0.00064 0.00257 -0.00076
Ru1 -0.06713 0.09472 0.00365
Ru2 -0.00045 0.00088 -0.00142
Ru3 -0.00008 -0.00027 -0.00103
Hg1 -0.00696 -0.00827 0.00134
Hg2 0.00427 0.00189 -0.00140
Pb1 0.00081 -0.00028 -0.00097
Pb2 0.00358 -0.00275 -0.00067
Pb3 0.00029 -0.00031 -0.00078
Pb4 0.00030 -0.00002 -0.00055

F3 moved by 0.00261 0.01477 0.00000; energy -141490.059542
F1 -0.00006 0.00202 0.00018
F2 -0.01047 -0.00675 0.00104
F3 0.07426 -0.31208 -0.01413
F4 0.00003 0.00223 0.00040
F5 -0.00011 0.00053 -0.00152
F6 -0.00009 0.00060 0.00157
F7 0.00038 -0.00014 0.00132
F8 0.00029 0.00121 -0.00123
F9 -0.00095 0.00093 0.00095
F10 0.00040 0.00016 0.00032
F11 -0.00273 -0.00122 -0.00077
F12 -0.00041 0.00158 -0.00187
F13 0.00072 0.00047 -0.00027
F14 0.00043 0.00023 0.00018
F15 -0.00124 0.00407 -0.00019
F16 -0.00531 0.03224 0.00382
F17 0.01145 0.01276 0.00250
F18 0.00038 -0.00027 0.00219
F19 -0.00500 0.00396 -0.00260
F20 0.01468 0.00345 0.00822
F21 -0.00039 -0.00186 -0.00078
F22 0.00324 -0.00328 -0.01082
F23 0.00120 -0.00149 0.00492
F24 -0.00019 0.00000 -0.00005
F25 0.00005 -0.00055 0.00037
F26 0.00038 -0.00027 0.00032
F27 -0.00059 -0.00102 -0.00060
F28 -0.00068 0.00274 0.00123
F29 0.00009 -0.00062 0.00068
F30 0.00080 -0.00055 0.00005
F31 -0.00211 0.00351 -0.01003
F32 0.00022 0.00108 0.00011
F33 -0.00105 -0.00088 0.00075
F34 -0.00003 -0.00070 0.00119
F35 -0.00297 -0.00063 0.01365
F36 -0.00028 -0.00065 0.00065
F37 0.00039 0.00043 0.00054
F38 -0.00051 -0.00006 -0.00006
F39 0.00038 0.00009 -0.00016
F40 0.00014 0.00021 -0.00017
F41 0.00009 -0.00005 0.00077
F42 -0.00057 0.00022 0.00094
F43 -0.00015 0.00108 0.00107
F44 0.00024 0.00032 -0.00033
Ge1 0.00482 -0.00637 0.00429
Ge2 0.00035 0.00187 -0.00197
Ge3 -0.00045 0.00385 -0.00300
Ru1 -0.06416 0.27418 0.00425
Ru2 -0.00116 -0.00324 0.00056
Ru3 -0.00056 -0.00157 -0.00310
Hg1 -0.00798 -0.01647 0.00231
Hg2 -0.00179 0.00314 -0.00321
Pb1 -0.00122 0.00485 0.00042
Pb2 -0.00265 -0.00185 -0.00390
Pb3 0.00014 -0.00097 -0.00056
Pb4 0.00036 -0.00046 -0.00045

F3 moved by -0.00261 -0.01477 0.00000; energy -141490.059442
F1 0.00031 -0.00088 -0.00010
F2 0.00989 0.00609 -0.00054
F3 -0.08483 0.33508 0.01580
F4 0.00001 -0.00155 -0.00030
F5 0.00095 -0.00045 0.00057
F6 -0.00012 0.00050 -0.00001
F7 -0.00064 -0.00089 -0.00011
F8 0.00133 -0.00106 0.00238
F9 -0.00051 0.00031 0.00040
F10 -0.00064 -0.00018 -0.00093
F11 0.00310 0.00128 0.00141
F12 0.00111 -0.00189 -0.00051
F13 -0.00059 -0.00094 0.00021
F14 -0.00011 -0.00020 -0.00005
F15 0.00204 -0.00132 -0.00073
F16 0.00461 -0.03320 -0.00330
F17 -0.01466 -0.01416 -0.00310
F18 0.00039 0.00124 0.00055
F19 0.00537 -0.00371 0.00214
F20 -0.01398 -0.00455 -0.00713
F21 0.00007 0.00284 0.00150
F22 -0.00299 0.00275 0.01146
F23 -0.00085 -0.00034 -0.00437
F24 -0.00012 -0.00009 0.00003
F25 0.00002 -0.00011 -0.00004
F26 0.00038 -0.00013 -0.00009
F27 -0.00075 0.00081 -0.00119
F28 -0.00013 -0.00147 -0.00099
F29 0.00020 -0.00060 0.00022
F30 0.00006 -0.00008 0.00044
F31 0.00214 -0.00283 0.01093
F32 -0.00058 -0.00181 -0.00047
F33 0.00077 -0.00084 -0.00126
F34 0.00008 -0.00093 0.00092
F35 0.00312 -0.00023 -0.01310
F36 -0.00044 0.00097 -0.00053
F37 -0.00026 -0.00012 -0.00064
F38 0.00046 0.00075 -0.00033
F39 0.00007 -0.00004 -0.00036
F40 0.00062 -0.00069 0.00084
F41 -0.00017 0.00033 0.00005
F42 -0.00039 -0.00004 -0.00027
F43 -0.00003 0.00035 0.00037
F44 0.00034 -0.00013 0.00012
Ge1 -0.00952 0.00313 -0.00067
Ge2 -0.00043 0.00116 0.00033
Ge3 0.00186 0.00004 0.00374
Ru1 0.07947 -0.29494 -0.00713
Ru2 -0.00134 0.00549 -0.00319
Ru3 0.00185 -0.00009 0.00074
Hg1 0.00913 0.01655 -0.00304
Hg2 -0.00039 -0.00310 -0.00006
Pb1 0.00250 -0.00624 -0.00027
Pb2 0.00229 -0.00073 0.00144
Pb3 0.00031 0.00031 -0.00115
Pb4 -0.00039 0.00057 -0.00063

F3 moved by 0.00295 0.00248 0.01450; energy -141490.061346
F1 0.00013 0.00046 -0.00023
F2 0.00026 -0.00322 -0.00194
F3 0.00221 -0.05449 -0.05095
F4 -0.00004 0.00060 -0.00022
F5 0.00043 -0.00004 -0.00042
F6 -0.00012 0.00090 0.00127
F7 0.00013 -0.00062 0.00103
F8 0.00066 0.00036 -0.00019
F9 -0.00082 0.00069 0.00090
F10 -0.00001 0.00002 -0.00005
F11 0.00258 -0.00131 0.00085
F12 0.00078 0.00020 -0.00264
F13 -0.00007 -0.00050 -0.00013
F14 0.00040 0.00014 0.00025
F15 0.00026 0.00162 -0.00068
F16 -0.00246 0.00386 -0.00623
F17 0.00027 0.00475 -0.00207
F18 0.00007 0.00048 0.00124
F19 0.00028 -0.00005 -0.00066
F20 0.00706 0.00338 0.00203
F21 -0.00024 -0.00004 -0.00019
F22 -0.00155 -0.00207 0.00419
F23 0.00103 0.00052 0.00828
F24 -0.00027 0.00000 0.00028
F25 0.00003 -0.00064 0.00062
F26 0.00040 -0.00023 0.00045
F27 -0.00050 -0.00062 -0.00025
F28 -0.00038 0.00114 0.00059
F29 0.00013 -0.00061 0.00085
F30 0.00062 -0.00062 0.00109
F31 0.00323 -0.01130 -0.00086
F32 -0.00026 -0.00015 -0.00020
F33 -0.00121 -0.00088 0.00087
F34 -0.00008 -0.00068 0.00136
F35 -0.00518 0.01281 0.00579
F36 0.00020 0.00014 0.00022
F37 0.00045 0.00052 0.00069
F38 -0.00030 0.00009 0.00008
F39 0.00048 0.00007 0.00014
F40 0.00030 -0.00013 0.00033
F41 0.00010 -0.00010 0.00096
F42 -0.00059 0.00030 0.00115
F43 -0.00021 0.00114 0.00129
F44 0.00011 0.00013 0.00008
Ge1 -0.00224 -0.00097 0.00346
Ge2 0.00046 0.00170 -0.00261
Ge3 -0.00040 0.00230 -0.00358
Ru1 -0.00332 0.04714 0.04271
Ru2 -0.00056 0.00072 -0.00074
Ru3 0.00008 -0.00133 -0.00330
Hg1 -0.00064 -0.00295 0.00320
Hg2 -0.00230 -0.00007 -0.00024
Pb1 0.00190 -0.00059 -0.00248
Pb2 -0.00140 -0.00178 -0.00129
Pb3 0.00013 -0.00038 -0.00231
Pb4 -0.00002 0.00019 -0.00178

F3 moved by -0.00295 -0.00248 -0.01450; energy -141490.061345
F1 0.00004 0.00070 0.00034
F2 -0.00088 0.00224 0.00239
F3 -0.00297 0.05266 0.05084
F4 0.00015 0.00004 0.00023
F5 0.00040 0.00014 -0.00051
F6 -0.00009 0.00018 0.00027
F7 -0.00038 -0.00044 0.00021
F8 0.00096 -0.00021 0.00132
F9 -0.00064 0.00055 0.00046
F10 -0.00025 -0.00005 -0.00055
F11 -0.00236 0.00150 -0.00026
F12 -0.00010 -0.00048 0.00026
F13 0.00018 -0.00001 0.00007
F14 -0.00008 -0.00012 -0.00011
F15 0.00053 0.00110 -0.00023
F16 0.00161 -0.00372 0.00692
F17 -0.00309 -0.00581 0.00159
F18 0.00071 0.00049 0.00150
F19 0.00034 0.00023 0.00029
F20 -0.00663 -0.00432 -0.00127
F21 -0.00014 0.00107 0.00094
F22 0.00184 0.00182 -0.00345
F23 -0.00065 -0.00223 -0.00727
F24 -0.00004 -0.00009 -0.00030
F25 0.00003 -0.00003 -0.00029
F26 0.00035 -0.00017 -0.00022
F27 -0.00083 0.00039 -0.00153
F28 -0.00042 0.00011 -0.00039
F29 0.00016 -0.00061 0.00004
F30 0.00023 0.00000 -0.00060
F31 -0.00314 0.01157 0.00157
F32 -0.00010 -0.00056 -0.00016
F33 0.00090 -0.00084 -0.00134
F34 0.00012 -0.00094 0.00075
F35 0.00558 -0.01440 -0.00534
F36 -0.00087 0.00019 -0.00012
F37 -0.00031 -0.00020 -0.00077
F38 0.00027 0.00062 -0.00047
F39 -0.00003 -0.00002 -0.00066
F40 0.00046 -0.00035 0.00033
F41 -0.00019 0.00037 -0.00014
F42 -0.00037 -0.00012 -0.00048
F43 0.00004 0.00029 0.00014
F44 0.00049 0.00006 -0.00031
Ge1 -0.00246 -0.00244 0.00012
Ge2 -0.00051 0.00133 0.00096
Ge3 0.00172 0.00161 0.00420
Ru1 0.00870 -0.04287 -0.04401
Ru2 -0.00197 0.00160 -0.00181
Ru3 0.00121 -0.00027 0.00093
Hg1 0.00145 0.00238 -0.00390
Hg2 0.00019 0.00022 -0.00302
Pb1 -0.00061 -0.00086 0.00263
Pb2 0.00114 -0.00092 -0.00109
Pb3 0.00032 -0.00028 0.00061
Pb4 -0.00001 -0.00008 0.00068

F4 moved by 0.01500 0.00001 -0.00001; energy -141490.060274
F1 0.00156 0.00054 -0.00046
F2 0.00218 -0.00036 0.00021
F3 -0.00078 -0.00002 0.00031
F4 -0.19878 0.08213 0.11200
F5 0.00034 0.00013 -0.00190
F6 -0.00002 0.00021 0.00005
F7 -0.00068 0.00050 -0.00129
F8 0.01227 -0.00921 0.00923
F9 -0.00061 0.00047 -0.00003
F10 -0.00015 -0.00009 -0.00066
F11 -0.00007 -0.00052 0.00037
F12 0.00097 0.00013 0.00062
F13 -0.00752 -0.00605 0.00121
F14 -0.00035 -0.00025 -0.00035
F15 0.00048 0.00249 -0.00028
F16 0.00383 0.00651 -0.00254
F17 -0.00427 0.00219 -0.00181
F18 0.00050 0.00036 0.00117
F19 -0.00444 0.00018 -0.00025
F20 0.00856 -0.00622 0.00332
F21 0.00091 -0.00063 0.00097
F22 0.00079 -0.00085 -0.00093
F23 -0.00056 -0.00228 0.00228
F24 0.00015 -0.00027 -0.00103
F25 -0.00011 -0.00064 -0.00063
F26 0.00064 -0.00043 -0.00039
F27 -0.00072 -0.00067 -0.00044
F28 0.00340 0.00078 0.00173
F29 0.00067 -0.00101 0.00038
F30 -0.00022 0.00092 -0.00225
F31 0.00081 0.00261 0.00053
F32 0.01496 0.01075 -0.00345
F33 -0.00123 -0.00058 0.00016
F34 0.00028 -0.00016 0.00033
F35 0.00032 0.00005 -0.00109
F36 -0.00009 -0.00064 0.00123
F37 -0.00006 0.00065 0.00051
F38 0.00047 0.00097 -0.00108
F39 -0.00016 -0.00013 -0.00221
F40 -0.00670 0.00318 -0.00454
F41 -0.00027 0.00060 -0.00039
F42 -0.00045 -0.00027 -0.00101
F43 0.00020 -0.00028 -0.00045
F44 0.01622 -0.00831 -0.01538
Ge1 -0.00122 -0.00191 0.00214
Ge2 0.00069 0.00184 0.00180
Ge3 0.00158 0.00336 -0.00429
Ru1 0.00037 -0.00779 0.00189
Ru2 0.17372 -0.07320 -0.10529
Ru3 0.00123 -0.00094 0.00251
Hg1 -0.00226 0.00452 0.01116
Hg2 0.00031 0.00193 -0.00470
Pb1 -0.00025 -0.00053 0.00366
Pb2 -0.01338 -0.00181 -0.00828
Pb3 -0.00394 -0.00212 0.00375
Pb4 0.00089 0.00016 0.00389

F4 moved by -0.01500 -0.00001 0.00001; energy -141490.060224
F1 -0.00136 0.00061 0.00056
F2 -0.00278 -0.00065 0.00028
F3 -0.00025 -0.00013 0.00041
F4 0.20869 -0.08813 -0.12127
F5 0.00051 -0.00004 0.00099
F6 -0.00019 0.00087 0.00150
F7 0.00042 -0.00156 0.00252
F8 -0.01096 0.00961 -0.00824
F9 -0.00086 0.00077 0.00138
F10 -0.00011 0.00005 0.00006
F11 0.00037 0.00070 0.00024
F12 -0.00026 -0.00041 -0.00301
F13 0.00788 0.00552 -0.00143
F14 0.00066 0.00027 0.00049
F15 0.00034 0.00022 -0.00063
F16 -0.00458 -0.00636 0.00307
F17 0.00137 -0.00332 0.00135
F18 0.00028 0.00061 0.00157
F19 0.00507 0.00001 -0.00008
F20 -0.00817 0.00504 -0.00256
F21 -0.00127 0.00166 -0.00022
F22 -0.00055 0.00053 0.00184
F23 0.00091 0.00054 -0.00172
F24 -0.00045 0.00018 0.00101
F25 0.00018 -0.00002 0.00096
F26 0.00011 0.00003 0.00062
F27 -0.00062 0.00047 -0.00136
F28 -0.00417 0.00044 -0.00151
F29 -0.00037 -0.00022 0.00052
F30 0.00107 -0.00155 0.00275
F31 -0.00076 -0.00198 0.00008
F32 -0.01565 -0.01171 0.00326
F33 0.00096 -0.00114 -0.00066
F34 -0.00023 -0.00146 0.00178
F35 -0.00017 -0.00111 0.00185
F36 -0.00062 0.00098 -0.00112
F37 0.00018 -0.00034 -0.00060
F38 -0.00051 -0.00027 0.00069
F39 0.00062 0.00017 0.00170
F40 0.00770 -0.00380 0.00510
F41 0.00019 -0.00033 0.00121
F42 -0.00050 0.00044 0.00167
F43 -0.00038 0.00171 0.00189
F44 -0.01614 0.00878 0.01563
Ge1 -0.00360 -0.00148 0.00140
Ge2 -0.00079 0.00119 -0.00344
Ge3 -0.00016 0.00051 0.00502
Ru1 0.00574 0.00975 -0.00385
Ru2 -0.18580 0.08202 0.11175
Ru3 0.00007 -0.00066 -0.00488
Hg1 0.00330 -0.00490 -0.01185
Hg2 -0.00247 -0.00179 0.00146
Pb1 0.00156 -0.00092 -0.00352
Pb2 0.01305 -0.00083 0.00590
Pb3 0.00444 0.00148 -0.00552
Pb4 -0.00094 -0.00005 -0.00500

F4 moved by 0.00261 0.01477 0.00000; energy -141490.061273
F1 -0.00019 0.00055 0.00034
F2 0.00007 -0.00015 0.00003
F3 -0.00068 0.00183 0.00033
F4 0.04854 -0.07707 -0.03579
F5 0.00063 0.00002 0.00050
F6 -0.00010 0.00056 0.00073
F7 -0.00001 -0.00099 0.00124
F8 -0.00453 0.00144 -0.00264
F9 -0.00075 0.00064 0.00092
F10 -0.00019 -0.00004 -0.00027
F11 0.00033 0.00110 0.00035
F12 0.00044 -0.00032 -0.00121
F13 -0.00831 0.00965 0.00862
F14 0.00027 0.00005 0.00020
F15 0.00065 0.00021 -0.00047
F16 -0.00019 -0.00193 -0.00071
F17 -0.00003 0.00598 -0.00627
F18 0.00036 0.00058 0.00134
F19 0.00391 0.00040 0.00289
F20 -0.00426 0.00223 -0.00067
F21 -0.00071 0.00189 0.00061
F22 -0.00032 0.00045 0.00135
F23 -0.00008 0.00419 -0.00363
F24 -0.00027 0.00002 0.00038
F25 0.00005 0.00001 0.00045
F26 0.00028 -0.00003 0.00021
F27 -0.00075 0.00074 -0.00141
F28 -0.00043 -0.00046 -0.00078
F29 -0.00014 0.00026 0.00017
F30 0.00061 -0.00075 0.00109
F31 0.00091 0.00178 -0.00114
F32 0.00938 -0.00214 -0.00596
F33 0.00073 -0.00089 -0.00095
F34 0.00006 -0.00102 0.00100
F35 0.00034 -0.00040 -0.00017
F36 -0.00098 0.00066 -0.00030
F37 -0.00011 -0.00017 -0.00057
F38 -0.00008 0.00022 0.00009
F39 0.00036 0.00006 0.00047
F40 0.00232 -0.00422 0.00169
F41 0.00000 0.00003 0.00055
F42 -0.00045 0.00020 0.00055
F43 -0.00017 0.00098 0.00103
F44 -0.00889 -0.00337 0.00546
Ge1 -0.00463 -0.00187 0.00010
Ge2 -0.00059 0.00064 -0.00111
Ge3 0.00184 0.00014 0.00472
Ru1 -0.00036 -0.00117 0.00185
Ru2 -0.04102 0.06480 0.03596
Ru3 0.00058 -0.00050 -0.00199
Hg1 0.00327 -0.00004 -0.00404
Hg2 -0.00050 -0.00094 -0.00005
Pb1 0.00093 -0.00119 -0.00082
Pb2 0.00165 -0.00350 0.00084
Pb3 0.00162 0.00076 -0.00281
Pb4 -0.00043 0.00008 -0.00230

F4 moved by -0.00261 -0.01477 0.00000; energy -141490.061261
F1 0.00038 0.00060 -0.00024
F2 -0.00064 -0.00086 0.00045
F3 -0.00033 -0.00202 0.00038
F4 -0.04792 0.07819 0.03555
F5 0.00021 0.00007 -0.00145
F6 -0.00011 0.00052 0.00080
F7 -0.00025 -0.00006 -0.00002
F8 0.00615 -0.00136 0.00382
F9 -0.00072 0.00059 0.00043
F10 -0.00007 0.00001 -0.00034
F11 -0.00004 -0.00094 0.00025
F12 0.00025 0.00003 -0.00115
F13 0.00811 -0.00972 -0.00829
F14 0.00005 -0.00003 -0.00006
F15 0.00015 0.00251 -0.00043
F16 -0.00067 0.00194 0.00135
F17 -0.00282 -0.00679 0.00550
F18 0.00041 0.00039 0.00139
F19 -0.00334 -0.00022 -0.00329
F20 0.00463 -0.00333 0.00144
F21 0.00034 -0.00086 0.00015
F22 0.00056 -0.00080 -0.00048
F23 0.00045 -0.00620 0.00439
F24 -0.00003 -0.00012 -0.00042
F25 0.00001 -0.00068 -0.00012
F26 0.00047 -0.00037 0.00002
F27 -0.00057 -0.00096 -0.00037
F28 -0.00038 0.00172 0.00099
F29 0.00043 -0.00148 0.00073
F30 0.00023 0.00014 -0.00062
F31 -0.00083 -0.00114 0.00176
F32 -0.00996 0.00141 0.00571
F33 -0.00103 -0.00083 0.00047
F34 -0.00002 -0.00058 0.00110
F35 -0.00017 -0.00067 0.00093
F36 0.00031 -0.00033 0.00041
F37 0.00025 0.00050 0.00049
F38 0.00005 0.00050 -0.00049
F39 0.00008 -0.00001 -0.00101
F40 -0.00150 0.00373 -0.00111
F41 -0.00009 0.00024 0.00027
F42 -0.00052 -0.00003 0.00010
F43 0.00000 0.00043 0.00039
F44 0.00953 0.00348 -0.00574
Ge1 -0.00008 -0.00152 0.00350
Ge2 0.00054 0.00239 -0.00053
Ge3 -0.00053 0.00375 -0.00412
Ru1 0.00630 0.00327 -0.00384
Ru2 0.03839 -0.06330 -0.03859
Ru3 0.00071 -0.00110 -0.00035
Hg1 -0.00240 -0.00033 0.00339
Hg2 -0.00160 0.00109 -0.00322
Pb1 0.00037 -0.00025 0.00100
Pb2 -0.00195 0.00081 -0.00329
Pb3 -0.00120 -0.00144 0.00116
Pb4 0.00041 0.00003 0.00124

F4 moved by 0.00295 0.00248 0.01450; energy -141490.061004
F1 -0.00049 0.00066 0.00048
F2 -0.00177 -0.00078 0.00011
F3 -0.00065 0.00059 0.00008
F4 0.08878 -0.05441 -0.11560
F5 0.00089 0.00002 0.00221
F6 -0.00032 0.00098 0.00178
F7 0.00036 -0.00185 0.00293
F8 0.00534 -0.00219 -0.01075
F9 -0.00081 0.00072 0.00150
F10 -0.00015 0.00003 0.00008
F11 0.00071 0.00150 0.00033
F12 0.00085 0.00009 -0.00356
F13 -0.00207 0.00916 0.00188
F14 0.00063 0.00024 0.00062
F15 0.00099 -0.00008 -0.00031
F16 -0.00343 -0.00508 0.00083
F17 -0.00198 -0.00782 0.00322
F18 0.00053 0.00045 0.00185
F19 0.00910 0.00217 0.00641
F20 -0.00583 0.00285 -0.00420
F21 -0.00090 0.00121 -0.00062
F22 -0.00087 0.00089 0.00212
F23 0.00016 -0.00193 -0.00085
F24 -0.00052 0.00026 0.00134
F25 0.00005 -0.00008 0.00110
F26 0.00022 -0.00005 0.00065
F27 -0.00047 0.00021 -0.00099
F28 -0.00075 -0.00083 -0.00140
F29 -0.00041 0.00003 0.00012
F30 0.00107 -0.00159 0.00293
F31 0.00023 0.00053 -0.00261
F32 -0.00348 -0.00691 -0.00418
F33 0.00004 -0.00123 -0.00015
F34 -0.00019 -0.00140 0.00163
F35 -0.00015 -0.00083 0.00081
F36 0.00011 0.00058 -0.00125
F37 0.00028 -0.00069 -0.00005
F38 -0.00049 -0.00026 0.00083
F39 0.00067 0.00031 0.00179
F40 -0.00787 0.00244 0.01497
F41 0.00026 -0.00055 0.00162
F42 -0.00059 0.00053 0.00200
F43 -0.00043 0.00187 0.00216
F44 -0.01669 0.00489 0.00395
Ge1 -0.00773 -0.00282 -0.00046
Ge2 -0.00002 0.00129 -0.00351
Ge3 -0.00039 0.00344 0.00202
Ru1 0.00661 0.00586 0.00240
Ru2 -0.07038 0.05155 0.10347
Ru3 0.00021 -0.00039 -0.00600
Hg1 0.00565 -0.00254 -0.00371
Hg2 -0.00245 0.00031 -0.00072
Pb1 0.00143 -0.00111 -0.00388
Pb2 0.00559 -0.00103 0.00680
Pb3 0.00245 0.00083 -0.00589
Pb4 -0.00093 -0.00004 -0.00631

F4 moved by -0.00295 -0.00248 -0.01450; energy -141490.061005
F1 0.00067 0.00049 -0.00038
F2 0.00120 -0.00023 0.00038
F3 -0.00036 -0.00079 0.00065
F4 -0.08446 0.05316 0.11434
F5 -0.00006 0.00007 -0.00318
F6 0.00012 0.00009 -0.00025
F7 -0.00062 0.00083 -0.00174
F8 -0.00372 0.00235 0.01194
F9 -0.00065 0.00051 -0.00015
F10 -0.00010 -0.00006 -0.00069
F11 -0.00043 -0.00138 0.00028
F12 -0.00018 -0.00038 0.00125
F13 0.00213 -0.00953 -0.00198
F14 -0.00032 -0.00022 -0.00049
F15 -0.00020 0.00283 -0.00059
F16 0.00263 0.00522 -0.00016
F17 -0.00084 0.00694 -0.00379
F18 0.00025 0.00053 0.00088
F19 -0.00880 -0.00208 -0.00705
F20 0.00620 -0.00394 0.00508
F21 0.00054 -0.00018 0.00139
F22 0.00114 -0.00124 -0.00125
F23 0.00020 0.00016 0.00143
F24 0.00022 -0.00035 -0.00137
F25 0.00001 -0.00058 -0.00079
F26 0.00053 -0.00035 -0.00042
F27 -0.00087 -0.00042 -0.00081
F28 -0.00004 0.00209 0.00161
F29 0.00070 -0.00126 0.00076
F30 -0.00023 0.00099 -0.00248
F31 -0.00020 0.00004 0.00329
F32 0.00329 0.00626 0.00379
F33 -0.00032 -0.00049 -0.00036
F34 0.00023 -0.00021 0.00046
F35 0.00031 -0.00023 -0.00003
F36 -0.00080 -0.00025 0.00136
F37 -0.00015 0.00101 -0.00005
F38 0.00045 0.00097 -0.00123
F39 -0.00024 -0.00027 -0.00233
F40 0.00828 -0.00284 -0.01363
F41 -0.00035 0.00083 -0.00081
F42 -0.00037 -0.00036 -0.00136
F43 0.00027 -0.00046 -0.00074
F44 0.01721 -0.00469 -0.00424
Ge1 0.00312 -0.00053 0.00404
Ge2 -0.00004 0.00173 0.00192
Ge3 0.00176 0.00044 -0.00130
Ru1 -0.00066 -0.00384 -0.00450
Ru2 0.06406 -0.04767 -0.10490
Ru3 0.00108 -0.00122 0.00370
Hg1 -0.00474 0.00207 0.00276
Hg2 0.00034 -0.00017 -0.00257
Pb1 -0.00013 -0.00033 0.00408
Pb2 -0.00595 -0.00170 -0.00931
Pb3 -0.00201 -0.00150 0.00426
Pb4 0.00091 0.00014 0.00527

F5 moved by 0.01500 0.00001 -0.00001; energy -141490.061123
F1 0.02168 0.00307 -0.01651
F2 0.00010 -0.00049 0.00016
F3 -0.00025 -0.00067 0.00042
F4 -0.00004 0.00054 0.00048
F5 -0.08766 0.00489 0.03753
F6 -0.00019 0.00048 0.00099
F7 0.00127 0.00093 0.00006
F8 0.00061 0.00029 0.00039
F9 0.00217 -0.00281 0.00465
F10 0.00172 0.00067 -0.00018
F11 -0.00536 -0.00128 0.00074
F12 -0.00054 -0.00006 -0.00261
F13 0.00005 -0.00021 -0.00001
F14 0.00066 0.00771 -0.00328
F15 -0.00295 -0.00591 -0.00693
F16 -0.00019 -0.00087 0.00011
F17 -0.00108 -0.00036 -0.00015
F18 0.00055 0.00048 0.00163
F19 0.00590 0.00313 0.01431
F20 0.00007 -0.00033 -0.00034
F21 -0.00032 0.00067 0.00052
F22 0.00325 -0.00078 0.00117
F23 0.00020 -0.00090 0.00028
F24 -0.00089 0.00003 -0.00272
F25 -0.00031 -0.00080 0.00066
F26 0.00058 -0.00026 0.00017
F27 -0.00067 -0.00007 -0.00103
F28 -0.00038 0.00052 -0.00005
F29 0.00013 -0.00062 0.00048
F30 0.00124 -0.00049 0.00006
F31 0.00009 0.00026 0.00028
F32 -0.00036 -0.00046 -0.00021
F33 -0.00043 -0.00089 -0.00020
F34 0.00012 -0.00085 0.00112
F35 0.00034 -0.00060 0.00048
F36 -0.00018 0.00019 -0.00011
F37 0.00007 0.00013 -0.00020
F38 0.01046 0.00866 0.00800
F39 0.00126 0.00024 0.00068
F40 0.00032 -0.00023 0.00034
F41 0.00008 0.00065 -0.00026
F42 -0.00042 0.00031 0.00062
F43 0.00042 0.00062 0.00022
F44 0.00019 0.00015 0.00001
Ge1 0.04079 -0.00662 -0.05253
Ge2 0.00005 0.00168 -0.00140
Ge3 0.00066 0.00195 0.00077
Ru1 0.00152 0.00200 -0.00112
Ru2 -0.00073 0.00086 -0.00181
Ru3 -0.00414 -0.00506 0.00116
Hg1 -0.00682 0.00054 -0.00028
Hg2 0.00048 0.00070 -0.00174
Pb1 -0.00483 -0.00183 0.00078
Pb2 0.00026 -0.00152 -0.00051
Pb3 -0.00087 -0.00019 -0.00024
Pb4 0.02234 -0.00716 0.01516

F5 moved by -0.01500 -0.00001 0.00001; energy -141490.061111
F1 -0.02214 -0.00202 0.01716
F2 -0.00067 -0.00053 0.00033
F3 -0.00076 0.00049 0.00030
F4 0.00013 0.00009 -0.00046
F5 0.08838 -0.00489 -0.03839
F6 -0.00003 0.00062 0.00057
F7 -0.00149 -0.00194 0.00117
F8 0.00101 -0.00014 0.00073
F9 -0.00374 0.00417 -0.00336
F10 -0.00197 -0.00069 -0.00042
F11 0.00567 0.00164 -0.00034
F12 0.00124 -0.00023 0.00020
F13 0.00006 -0.00029 -0.00005
F14 -0.00043 -0.00770 0.00346
F15 0.00385 0.00853 0.00594
F16 -0.00068 0.00089 0.00053
F17 -0.00176 -0.00066 -0.00039
F18 0.00025 0.00048 0.00113
F19 -0.00532 -0.00292 -0.01450
F20 0.00021 -0.00071 0.00111
F21 -0.00005 0.00037 0.00023
F22 -0.00296 0.00041 -0.00028
F23 0.00017 -0.00089 0.00032
F24 0.00059 -0.00014 0.00264
F25 0.00038 0.00015 -0.00034
F26 0.00017 -0.00014 0.00006
F27 -0.00066 -0.00014 -0.00076
F28 -0.00042 0.00071 0.00024
F29 0.00015 -0.00060 0.00040
F30 -0.00039 -0.00014 0.00042
F31 -0.00005 0.00032 0.00034
F32 0.00000 -0.00026 -0.00016
F33 0.00014 -0.00083 -0.00029
F34 -0.00008 -0.00077 0.00098
F35 -0.00017 -0.00046 0.00030
F36 -0.00049 0.00014 0.00021
F37 0.00006 0.00018 0.00010
F38 -0.01077 -0.00824 -0.00865
F39 -0.00080 -0.00019 -0.00121
F40 0.00044 -0.00025 0.00031
F41 -0.00016 -0.00037 0.00107
F42 -0.00054 -0.00014 0.00003
F43 -0.00060 0.00081 0.00122
F44 0.00041 0.00004 -0.00025
Ge1 -0.04456 0.00330 0.05672
Ge2 -0.00011 0.00134 -0.00021
Ge3 0.00068 0.00195 -0.00008
Ru1 0.00443 0.00006 -0.00088
Ru2 -0.00180 0.00147 -0.00072
Ru3 0.00545 0.00340 -0.00352
Hg1 0.00778 -0.00095 -0.00052
Hg2 -0.00260 -0.00058 -0.00151
Pb1 0.00611 0.00043 -0.00065
Pb2 -0.00055 -0.00116 -0.00186
Pb3 0.00132 -0.00047 -0.00143
Pb4 -0.02233 0.00746 -0.01698

F5 moved by 0.00261 0.01477 0.00000; energy -141490.061233
F1 0.00835 -0.00306 -0.00500
F2 -0.00043 -0.00021 0.00032
F3 -0.00086 0.00038 0.00026
F4 0.00012 0.00031 0.00005
F5 -0.01028 -0.07199 0.00943
F6 -0.00037 0.00225 0.00208
F7 0.00066 -0.00019 0.00091
F8 0.00102 0.00001 0.00114
F9 -0.00386 0.00136 -0.00168
F10 0.00127 0.00130 -0.00017
F11 0.00138 0.01543 -0.02059
F12 0.00028 -0.00152 -0.00154
F13 0.00008 -0.00019 -0.00006
F14 0.01075 0.02005 -0.01100
F15 -0.00623 0.01642 0.01704
F16 -0.00080 -0.00004 0.00039
F17 -0.00162 -0.00016 -0.00031
F18 0.00084 0.00154 0.00154
F19 0.00286 -0.00267 0.00502
F20 0.00012 -0.00049 0.00002
F21 0.00018 0.00032 -0.00062
F22 -0.00041 0.00010 0.00076
F23 0.00018 -0.00089 0.00017
F24 -0.00022 -0.00092 0.00038
F25 -0.00014 -0.00006 -0.00017
F26 0.00045 -0.00008 -0.00006
F27 -0.00063 -0.00005 -0.00108
F28 -0.00040 0.00055 -0.00002
F29 0.00002 -0.00052 -0.00002
F30 0.00053 -0.00030 0.00046
F31 0.00001 0.00035 0.00026
F32 -0.00033 -0.00057 -0.00026
F33 -0.00015 -0.00078 -0.00037
F34 0.00004 -0.00073 0.00103
F35 0.00000 -0.00028 0.00063
F36 -0.00012 0.00022 -0.00020
F37 0.00009 0.00017 -0.00018
F38 0.01182 0.00486 0.00699
F39 -0.00027 -0.00067 -0.00042
F40 0.00040 -0.00028 0.00036
F41 0.00032 0.00128 -0.00035
F42 -0.00049 0.00069 0.00048
F43 0.00010 0.00067 0.00053
F44 0.00029 0.00009 -0.00012
Ge1 -0.00112 0.02137 0.00644
Ge2 0.00006 0.00074 -0.00026
Ge3 0.00051 0.00184 0.00101
Ru1 0.00387 -0.00031 -0.00128
Ru2 -0.00139 0.00136 -0.00150
Ru3 -0.00683 -0.00652 -0.00207
Hg1 -0.00145 0.00092 0.00013
Hg2 -0.00361 -0.00680 -0.00227
Pb1 -0.00174 -0.00395 -0.00005
Pb2 -0.00029 -0.00089 0.00009
Pb3 0.00007 0.00017 -0.00077
Pb4 -0.00265 0.01039 -0.00553

F5 moved by -0.00261 -0.01477 0.00000; energy -141490.061232
F1 -0.00805 0.00429 0.00503
F2 -0.00015 -0.00080 0.00016
F3 -0.00015 -0.00054 0.00045
F4 -0.00002 0.00031 -0.00004
F5 0.01070 0.07175 -0.00926
F6 0.00016 -0.00117 -0.00052
F7 -0.00090 -0.00088 0.00036
F8 0.00060 0.00012 0.00000
F9 0.00232 -0.00009 0.00304
F10 -0.00149 -0.00131 -0.00044
F11 -0.00108 -0.01550 0.02171
F12 0.00041 0.00123 -0.00088
F13 0.00003 -0.00031 -0.00001
F14 -0.01010 -0.01921 0.01062
F15 0.00682 -0.01348 -0.01756
F16 -0.00008 0.00003 0.00025
F17 -0.00121 -0.00086 -0.00023
F18 -0.00006 -0.00056 0.00120
F19 -0.00231 0.00279 -0.00545
F20 0.00014 -0.00054 0.00073
F21 -0.00056 0.00073 0.00138
F22 0.00065 -0.00042 0.00015
F23 0.00019 -0.00091 0.00043
F24 -0.00006 0.00082 -0.00045
F25 0.00020 -0.00061 0.00049
F26 0.00030 -0.00033 0.00029
F27 -0.00070 -0.00017 -0.00072
F28 -0.00040 0.00069 0.00021
F29 0.00027 -0.00071 0.00090
F30 0.00032 -0.00032 0.00003
F31 0.00003 0.00023 0.00036
F32 -0.00003 -0.00015 -0.00010
F33 -0.00014 -0.00094 -0.00013
F34 0.00001 -0.00088 0.00107
F35 0.00016 -0.00079 0.00014
F36 -0.00055 0.00012 0.00029
F37 0.00005 0.00014 0.00009
F38 -0.01215 -0.00425 -0.00753
F39 0.00072 0.00073 -0.00010
F40 0.00037 -0.00021 0.00030
F41 -0.00039 -0.00100 0.00116
F42 -0.00047 -0.00052 0.00018
F43 -0.00026 0.00075 0.00089
F44 0.00030 0.00010 -0.00011
Ge1 -0.00317 -0.02498 -0.00414
Ge2 -0.00012 0.00228 -0.00135
Ge3 0.00083 0.00206 -0.00032
Ru1 0.00207 0.00237 -0.00071
Ru2 -0.00115 0.00097 -0.00105
Ru3 0.00799 0.00492 -0.00034
Hg1 0.00238 -0.00130 -0.00088
Hg2 0.00150 0.00695 -0.00099
Pb1 0.00305 0.00249 0.00015
Pb2 0.00002 -0.00180 -0.00246
Pb3 0.00037 -0.00082 -0.00091
Pb4 0.00278 -0.01051 0.00461

F5 moved by 0.00295 0.00248 0.01450; energy -141490.060069
F1 -0.01820 -0.00131 0.00247
F2 -0.00103 -0.00033 0.00014
F3 0.00013 -0.00124 0.00046
F4 -0.00135 0.00156 0.00287
F5 0.02392 -0.00920 -0.24083
F6 0.00101 -0.00139 -0.00357
F7 -0.00051 0.00216 -0.00435
F8 0.00212 -0.00087 0.00476
F9 0.00579 -0.00549 -0.00073
F10 -0.00052 -0.00124 -0.00070
F11 -0.00430 -0.03007 0.02029
F12 -0.00252 -0.00071 0.00687
F13 0.00024 0.00010 0.00073
F14 -0.01077 -0.01354 -0.00017
F15 -0.00749 0.02984 0.01521
F16 -0.00066 0.00177 0.00067
F17 0.00050 -0.00034 -0.00007
F18 -0.00311 0.00246 -0.00444
F19 0.02365 0.00626 0.02700
F20 0.00068 -0.00114 0.00236
F21 -0.00078 0.00077 0.00300
F22 0.00126 -0.00432 -0.00555
F23 0.00042 -0.00102 0.00191
F24 -0.00443 0.00029 0.01071
F25 0.00061 -0.00398 0.00315
F26 0.00072 -0.00067 0.00114
F27 -0.00087 -0.00085 0.00032
F28 -0.00080 0.00157 0.00228
F29 0.00101 -0.00110 0.00414
F30 -0.00022 0.00062 -0.00084
F31 0.00012 0.00048 0.00099
F32 0.00024 0.00017 0.00112
F33 -0.00114 -0.00112 0.00111
F34 -0.00010 -0.00018 0.00220
F35 0.00038 0.00004 -0.00209
F36 -0.00167 0.00001 0.00198
F37 0.00027 0.00087 0.00132
F38 0.02267 0.01656 0.00274
F39 0.00337 0.00066 0.00256
F40 0.00177 -0.00092 0.00376
F41 -0.00083 0.00080 -0.00045
F42 0.00025 -0.00030 0.00023
F43 0.00004 -0.00077 -0.00034
F44 -0.00176 0.00068 0.00239
Ge1 -0.02945 0.00657 0.14724
Ge2 -0.00089 0.00412 -0.00695
Ge3 0.00182 0.00187 -0.00550
Ru1 0.00248 -0.00013 0.00036
Ru2 -0.00151 0.00003 -0.01230
Ru3 0.00761 0.00198 0.00904
Hg1 -0.00510 0.00106 0.00095
Hg2 -0.00126 0.00015 -0.00030
Pb1 -0.00502 -0.00331 0.01305
Pb2 0.00104 0.00004 -0.01141
Pb3 0.00182 -0.00126 -0.00635
Pb4 0.00037 0.00333 0.00543

F5 moved by -0.00295 -0.00248 -0.01450; energy -141490.060141
F1 0.01851 0.00243 -0.00261
F2 0.00045 -0.00068 0.00035
F3 -0.00115 0.00108 0.00025
F4 0.00145 -0.00093 -0.00285
F5 -0.01637 0.00804 0.22602
F6 -0.00122 0.00250 0.00513
F7 0.00024 -0.00325 0.00561
F8 -0.00051 0.00101 -0.00365
F9 -0.00740 0.00690 0.00231
F10 0.00027 0.00122 0.00010
F11 0.00450 0.02969 -0.01954
F12 0.00321 0.00042 -0.00933
F13 -0.00012 -0.00060 -0.00079
F14 0.01113 0.01358 0.00049
F15 0.00807 -0.02665 -0.01601
F16 -0.00021 -0.00178 -0.00003
F17 -0.00333 -0.00069 -0.00047
F18 0.00389 -0.00148 0.00718
F19 -0.02231 -0.00587 -0.02647
F20 -0.00042 0.00010 -0.00163
F21 0.00041 0.00028 -0.00225
F22 -0.00104 0.00399 0.00644
F23 -0.00005 -0.00078 -0.00131
F24 0.00443 -0.00046 -0.01121
F25 -0.00055 0.00337 -0.00284
F26 0.00002 0.00027 -0.00091
F27 -0.00046 0.00065 -0.00211
F28 0.00000 -0.00034 -0.00209
F29 -0.00073 -0.00012 -0.00326
F30 0.00107 -0.00127 0.00138
F31 -0.00008 0.00010 -0.00038
F32 -0.00061 -0.00090 -0.00148
F33 0.00086 -0.00059 -0.00161
F34 0.00014 -0.00145 -0.00010
F35 -0.00022 -0.00110 0.00283
F36 0.00100 0.00032 -0.00189
F37 -0.00014 -0.00057 -0.00142
F38 -0.02333 -0.01633 -0.00308
F39 -0.00290 -0.00061 -0.00307
F40 -0.00102 0.00044 -0.00312
F41 0.00075 -0.00054 0.00130
F42 -0.00122 0.00048 0.00045
F43 -0.00022 0.00222 0.00181
F44 0.00236 -0.00049 -0.00263
Ge1 0.01927 -0.00933 -0.12777
Ge2 0.00084 -0.00113 0.00532
Ge3 -0.00048 0.00204 0.00620
Ru1 0.00346 0.00219 -0.00231
Ru2 -0.00100 0.00229 0.00980
Ru3 -0.00626 -0.00356 -0.01154
Hg1 0.00591 -0.00141 -0.00162
Hg2 -0.00086 -0.00003 -0.00292
Pb1 0.00641 0.00188 -0.01305
Pb2 -0.00130 -0.00273 0.00910
Pb3 -0.00143 0.00061 0.00467
Pb4 -0.00173 -0.00246 -0.00935

F6 moved by 0.01500 0.00001 -0.00001; energy -141490.061208
F1 0.00108 0.00049 0.00021
F2 -0.00008 -0.00038 0.00028
F3 -0.00065 -0.00004 0.00037
F4 0.00013 0.00031 -0.00023
F5 0.00034 -0.00021 0.00074
F6 -0.07556 0.06214 0.06115
F7 0.00057 -0.01064 0.00227
F8 0.00058 0.00026 -0.00032
F9 0.00012 0.00008 0.00073
F10 0.01177 -0.00464 -0.00963
F11 0.00015 -0.00474 -0.00102
F12 0.00068 -0.00019 -0.00219
F13 0.00002 -0.00030 -0.00018
F14 -0.00197 0.00767 0.00752
F15 0.00109 0.00373 -0.00046
F16 -0.00043 0.00007 0.00045
F17 -0.00545 -0.00030 -0.00096
F18 0.01908 -0.00466 0.00445
F19 -0.00093 -0.00020 -0.00030
F20 0.00017 -0.00054 0.00012
F21 0.00006 0.00021 -0.00022
F22 0.00049 -0.00076 0.00059
F23 0.00009 -0.00084 -0.00002
F24 -0.00069 0.00008 0.00032
F25 0.00017 -0.00036 0.00024
F26 0.00124 0.00004 -0.00050
F27 -0.00077 0.00011 -0.00147
F28 -0.00027 0.00033 -0.00046
F29 0.00007 -0.00056 -0.00037
F30 0.00102 -0.00080 0.00085
F31 -0.00004 0.00023 0.00054
F32 -0.00019 -0.00035 -0.00038
F33 -0.00046 -0.00082 -0.00040
F34 0.00035 -0.00109 0.00100
F35 0.00492 -0.00076 0.00449
F36 0.00004 0.00022 -0.00043
F37 -0.00003 0.00014 -0.00046
F38 0.00028 -0.00045 0.00032
F39 0.00079 -0.00024 -0.00025
F40 0.00015 -0.00008 -0.00017
F41 -0.00348 0.00263 -0.00082
F42 -0.00017 0.00045 0.00126
F43 -0.00352 -0.00766 -0.00703
F44 0.00074 0.00001 -0.00060
Ge1 -0.00232 -0.00077 0.00153
Ge2 -0.00112 0.00132 -0.00063
Ge3 0.00082 0.00159 0.00206
Ru1 0.00415 0.00152 -0.00409
Ru2 -0.00100 0.00092 0.00067
Ru3 0.05574 -0.04504 -0.04859
Hg1 0.00037 0.00037 -0.00131
Hg2 0.00122 0.00155 -0.00445
Pb1 -0.00714 -0.00034 -0.00424
Pb2 -0.00066 -0.00119 0.00069
Pb3 -0.00034 0.00164 0.00149
Pb4 -0.00126 0.00085 -0.00215

F6 moved by -0.01500 -0.00001 0.00001; energy -141490.061206
F1 -0.00090 0.00066 -0.00011
F2 -0.00049 -0.00063 0.00021
F3 -0.00036 -0.00012 0.00035
F4 -0.00004 0.00033 0.00026
F5 0.00050 0.00030 -0.00169
F6 0.07643 -0.06058 -0.05947
F7 -0.00092 0.00953 -0.00105
F8 0.00104 -0.00012 0.00147
F9 -0.00159 0.00116 0.00062
F10 -0.01158 0.00437 0.00857
F11 0.00017 0.00495 0.00163
F12 0.00000 -0.00010 -0.00016
F13 0.00009 -0.00021 0.00012
F14 0.00225 -0.00782 -0.00750
F15 -0.00030 -0.00106 -0.00045
F16 -0.00045 -0.00007 0.00020
F17 0.00266 -0.00073 0.00043
F18 -0.01909 0.00582 -0.00169
F19 0.00156 0.00038 -0.00006
F20 0.00010 -0.00050 0.00065
F21 -0.00045 0.00084 0.00098
F22 -0.00026 0.00043 0.00029
F23 0.00028 -0.00096 0.00064
F24 0.00039 -0.00017 -0.00035
F25 -0.00011 -0.00031 0.00008
F26 -0.00050 -0.00044 0.00072
F27 -0.00056 -0.00033 -0.00030
F28 -0.00054 0.00091 0.00067
F29 0.00022 -0.00067 0.00127
F30 -0.00017 0.00020 -0.00038
F31 0.00008 0.00035 0.00010
F32 -0.00017 -0.00037 0.00002
F33 0.00018 -0.00090 -0.00009
F34 -0.00032 -0.00052 0.00110
F35 -0.00457 -0.00033 -0.00358
F36 -0.00073 0.00012 0.00054
F37 0.00017 0.00018 0.00038
F38 -0.00031 0.00117 -0.00073
F39 -0.00036 0.00029 -0.00028
F40 0.00062 -0.00041 0.00084
F41 0.00339 -0.00231 0.00175
F42 -0.00079 -0.00028 -0.00063
F43 0.00328 0.00913 0.00851
F44 -0.00016 0.00018 0.00038
Ge1 -0.00242 -0.00260 0.00205
Ge2 0.00105 0.00171 -0.00100
Ge3 0.00052 0.00231 -0.00144
Ru1 0.00181 0.00053 0.00208
Ru2 -0.00152 0.00141 -0.00327
Ru3 -0.05524 0.04329 0.04609
Hg1 0.00055 -0.00077 0.00056
Hg2 -0.00338 -0.00146 0.00144
Pb1 0.00848 -0.00117 0.00446
Pb2 0.00040 -0.00149 -0.00313
Pb3 0.00081 -0.00235 -0.00322
Pb4 0.00122 -0.00075 0.00108

F6 moved by 0.00261 0.01477 0.00000; energy -141490.060513
F1 -0.00117 0.00121 -0.00029
F2 0.00006 -0.00049 0.00048
F3 -0.00013 -0.00011 0.00064
F4 -0.00026 0.00040 0.00047
F5 0.00033 0.00173 -0.00250
F6 0.04530 -0.17888 -0.12211
F7 -0.00910 0.01611 0.00004
F8 0.00109 -0.00035 0.00156
F9 -0.00106 0.00108 0.00046
F10 -0.00271 -0.00841 -0.00462
F11 -0.00269 0.00929 0.00556
F12 -0.00014 0.00040 0.00015
F13 -0.00001 -0.00031 0.00020
F14 0.00691 0.00774 0.00612
F15 0.00039 0.00130 -0.00073
F16 -0.00047 -0.00104 0.00025
F17 -0.00017 -0.00122 0.00044
F18 -0.00392 0.00060 -0.00089
F19 0.00170 0.00111 -0.00020
F20 0.00029 -0.00049 0.00092
F21 -0.00054 0.00123 0.00165
F22 0.00131 0.00066 -0.00026
F23 0.00032 -0.00095 0.00092
F24 0.00052 0.00083 -0.00015
F25 0.00026 -0.00073 0.00059
F26 -0.00026 -0.00057 0.00049
F27 -0.00055 -0.00062 0.00001
F28 -0.00057 0.00114 0.00106
F29 0.00035 -0.00071 0.00165
F30 0.00061 0.00055 -0.00048
F31 0.00017 0.00019 0.00148
F32 -0.00017 -0.00032 0.00011
F33 -0.00003 -0.00097 0.00007
F34 -0.00042 -0.00023 0.00116
F35 0.00200 -0.00150 0.00237
F36 -0.00085 0.00011 0.00077
F37 0.00018 0.00022 0.00052
F38 -0.00080 0.00144 -0.00092
F39 -0.00062 0.00049 -0.00026
F40 0.00068 -0.00043 0.00104
F41 0.00192 -0.00793 0.00051
F42 -0.00060 -0.00036 -0.00029
F43 -0.00596 0.00888 0.01496
F44 -0.00043 0.00022 0.00064
Ge1 -0.00165 -0.00824 0.00254
Ge2 0.00039 0.00212 -0.00167
Ge3 0.00070 0.00258 -0.00225
Ru1 0.00072 0.00258 -0.00506
Ru2 -0.00110 0.00134 -0.00391
Ru3 -0.03980 0.15825 0.11360
Hg1 0.00076 -0.00143 0.00094
Hg2 0.00845 0.00454 -0.01515
Pb1 0.00079 -0.00137 0.00457
Pb2 0.00038 -0.00176 -0.00409
Pb3 0.00109 -0.00412 -0.00430
Pb4 -0.00150 -0.00483 0.00117

F6 moved by -0.00261 -0.01477 0.00000; energy -141490.060474
F1 0.00135 -0.00005 0.00040
F2 -0.00065 -0.00052 0.00000
F3 -0.00088 -0.00008 0.00007
F4 0.00036 0.00024 -0.00045
F5 0.00050 -0.00162 0.00160
F6 -0.04921 0.18554 0.13129
F7 0.00925 -0.01777 0.00125
F8 0.00053 0.00050 -0.00043
F9 -0.00041 0.00016 0.00090
F10 0.00246 0.00850 0.00415
F11 0.00291 -0.00897 -0.00475
F12 0.00082 -0.00069 -0.00251
F13 0.00012 -0.00019 -0.00027
F14 -0.00683 -0.00794 -0.00621
F15 0.00042 0.00146 -0.00017
F16 -0.00041 0.00106 0.00040
F17 -0.00271 0.00019 -0.00101
F18 0.00483 0.00032 0.00365
F19 -0.00108 -0.00093 -0.00016
F20 -0.00002 -0.00055 -0.00016
F21 0.00016 -0.00019 -0.00089
F22 -0.00105 -0.00102 0.00115
F23 0.00005 -0.00085 -0.00031
F24 -0.00083 -0.00093 0.00012
F25 -0.00020 0.00007 -0.00027
F26 0.00101 0.00017 -0.00026
F27 -0.00079 0.00041 -0.00180
F28 -0.00023 0.00010 -0.00087
F29 -0.00006 -0.00051 -0.00076
F30 0.00025 -0.00118 0.00097
F31 -0.00013 0.00039 -0.00087
F32 -0.00019 -0.00040 -0.00047
F33 -0.00026 -0.00075 -0.00057
F34 0.00047 -0.00139 0.00095
F35 -0.00187 0.00042 -0.00163
F36 0.00017 0.00022 -0.00067
F37 -0.00005 0.00009 -0.00061
F38 0.00074 -0.00076 0.00054
F39 0.00107 -0.00045 -0.00027
F40 0.00008 -0.00005 -0.00039
F41 -0.00209 0.00831 0.00040
F42 -0.00037 0.00054 0.00096
F43 0.00598 -0.00777 -0.01394
F44 0.00103 -0.00003 -0.00088
Ge1 -0.00307 0.00480 0.00099
Ge2 -0.00046 0.00090 0.00004
Ge3 0.00064 0.00132 0.00293
Ru1 0.00527 -0.00050 0.00311
Ru2 -0.00143 0.00098 0.00137
Ru3 0.04460 -0.16490 -0.12359
Hg1 0.00016 0.00104 -0.00173
Hg2 -0.01063 -0.00422 0.01203
Pb1 0.00044 -0.00002 -0.00446
Pb2 -0.00065 -0.00092 0.00170
Pb3 -0.00065 0.00349 0.00266
Pb4 0.00152 0.00494 -0.00225

F6 moved by 0.00295 0.00248 0.01450; energy -141490.060339
F1 -0.00164 0.00092 -0.00085
F2 0.00192 -0.00024 0.00033
F3 -0.00001 0.00062 0.00069
F4 -0.00069 0.00042 0.00119
F5 0.00060 0.00151 -0.00523
F6 0.05105 -0.14938 -0.18248
F7 -0.00067 -0.00082 -0.01307
F8 0.00136 -0.00096 0.00353
F9 -0.00120 0.00138 -0.00003
F10 -0.01067 -0.00553 -0.00281
F11 -0.00276 0.01352 0.00417
F12 -0.00042 0.00025 0.00101
F13 -0.00007 -0.00036 0.00056
F14 0.00918 0.00854 0.00289
F15 -0.00066 -0.00207 -0.00120
F16 -0.00026 -0.00169 0.00025
F17 0.00722 -0.00150 0.00475
F18 -0.01054 0.00478 -0.00895
F19 0.00215 0.00089 -0.00031
F20 0.00049 -0.00049 0.00147
F21 -0.00086 0.00181 0.00244
F22 0.00110 0.00007 -0.00122
F23 0.00049 -0.00098 0.00179
F24 0.00098 0.00061 -0.00009
F25 0.00034 -0.00075 0.00087
F26 -0.00094 -0.00071 0.00115
F27 -0.00049 -0.00063 0.00125
F28 -0.00073 0.00144 0.00193
F29 0.00064 -0.00082 0.00318
F30 -0.00043 0.00097 -0.00144
F31 0.00050 0.00028 0.00254
F32 -0.00028 -0.00052 0.00045
F33 0.00033 -0.00100 0.00074
F34 -0.00058 -0.00015 0.00155
F35 0.00513 -0.00101 0.00276
F36 -0.00157 0.00011 0.00175
F37 0.00023 0.00013 0.00154
F38 0.00022 0.00157 -0.00155
F39 -0.00080 0.00064 0.00000
F40 0.00119 -0.00081 0.00221
F41 -0.00179 0.00307 0.01663
F42 -0.00024 -0.00079 -0.00100
F43 -0.00808 0.02061 0.01329
F44 -0.00125 0.00039 0.00159
Ge1 -0.00153 -0.00694 0.00533
Ge2 0.00046 0.00221 -0.00372
Ge3 0.00088 0.00275 -0.00693
Ru1 -0.00501 0.00034 -0.00714
Ru2 -0.00120 0.00212 -0.00816
Ru3 -0.03976 0.12063 0.16453
Hg1 0.00033 -0.00027 0.00106
Hg2 0.00391 -0.00056 -0.00167
Pb1 0.00437 -0.00152 0.01047
Pb2 0.00079 -0.00188 -0.00715
Pb3 0.00178 -0.00542 -0.00705
Pb4 -0.00249 -0.00476 0.00217

F6 moved by -0.00295 -0.00248 -0.01450; energy -141490.060270
F1 0.00180 0.00023 0.00093
F2 -0.00241 -0.00077 0.00014
F3 -0.00099 -0.00078 0.00002
F4 0.00079 0.00022 -0.00116
F5 0.00025 -0.00144 0.00426
F6 -0.05607 0.16078 0.19248
F7 0.00031 -0.00001 0.01449
F8 0.00025 0.00110 -0.00237
F9 -0.00027 -0.00014 0.00139
F10 0.01052 0.00569 0.00234
F11 0.00297 -0.01298 -0.00345
F12 0.00110 -0.00053 -0.00337
F13 0.00018 -0.00015 -0.00062
F14 -0.00908 -0.00871 -0.00278
F15 0.00143 0.00473 0.00027
F16 -0.00061 0.00168 0.00039
F17 -0.00980 0.00043 -0.00512
F18 0.01128 -0.00375 0.01146
F19 -0.00151 -0.00071 -0.00007
F20 -0.00023 -0.00055 -0.00072
F21 0.00047 -0.00075 -0.00167
F22 -0.00085 -0.00045 0.00205
F23 -0.00012 -0.00082 -0.00118
F24 -0.00130 -0.00072 0.00008
F25 -0.00028 0.00009 -0.00053
F26 0.00171 0.00032 -0.00091
F27 -0.00084 0.00041 -0.00305
F28 -0.00007 -0.00020 -0.00173
F29 -0.00034 -0.00040 -0.00227
F30 0.00130 -0.00163 0.00200
F31 -0.00045 0.00031 -0.00192
F32 -0.00008 -0.00020 -0.00080
F33 -0.00065 -0.00071 -0.00123
F34 0.00062 -0.00147 0.00057
F35 -0.00486 -0.00005 -0.00203
F36 0.00089 0.00023 -0.00166
F37 -0.00009 0.00019 -0.00164
F38 -0.00029 -0.00092 0.00119
F39 0.00127 -0.00060 -0.00051
F40 -0.00042 0.00032 -0.00154
F41 0.00178 -0.00283 -0.01657
F42 -0.00073 0.00098 0.00172
F43 0.00814 -0.01972 -0.01219
F44 0.00184 -0.00020 -0.00181
Ge1 -0.00319 0.00353 -0.00167
Ge2 -0.00052 0.00080 0.00201
Ge3 0.00048 0.00113 0.00763
Ru1 0.01078 0.00166 0.00521
Ru2 -0.00133 0.00022 0.00555
Ru3 0.04581 -0.13239 -0.17521
Hg1 0.00059 -0.00010 -0.00176
Hg2 -0.00621 0.00059 -0.00111
Pb1 -0.00308 0.00007 -0.01033
Pb2 -0.00105 -0.00081 0.00474
Pb3 -0.00134 0.00484 0.00537
Pb4 0.00249 0.00495 -0.00331

F7 moved by 0.01500 0.00001 -0.00001; energy -141490.061393
F1 0.00233 0.00030 0.00002
F2 0.00043 -0.00036 0.00033
F3 -0.00078 0.00049 0.00058
F4 -0.00051 0.00054 0.00060
F5 0.00179 0.00058 -0.00123
F6 0.00069 -0.00885 0.00171
F7 -0.05125 0.04295 -0.05077
F8 0.00087 0.00001 0.00072
F9 0.00208 0.00011 -0.00120
F10 -0.00342 0.00560 -0.00759
F11 0.00047 -0.00033 0.00002
F12 0.00062 -0.00018 -0.00110
F13 -0.00001 -0.00027 0.00009
F14 0.00787 -0.00213 0.00808
F15 0.00111 0.00183 -0.00094
F16 0.00015 0.00186 0.00142
F17 -0.00276 -0.00033 -0.00035
F18 0.00116 0.00024 0.00127
F19 0.00016 0.00226 -0.00377
F20 0.00039 -0.00061 0.00076
F21 -0.00007 0.00047 0.00046
F22 -0.00004 -0.00418 -0.00163
F23 0.00024 -0.00088 0.00085
F24 -0.00004 0.00005 0.00018
F25 0.00040 -0.00015 0.00029
F26 0.00026 -0.00022 0.00021
F27 -0.00074 0.00005 -0.00032
F28 -0.00044 0.00074 0.00052
F29 0.00035 -0.00067 0.00106
F30 0.00019 -0.00023 -0.00030
F31 0.00004 0.00036 0.00132
F32 -0.00019 -0.00042 -0.00006
F33 0.00030 -0.00081 0.00036
F34 0.00012 -0.00097 0.00121
F35 0.00163 0.00250 0.00278
F36 -0.00075 0.00017 0.00062
F37 -0.00010 0.00001 0.00078
F38 0.00041 -0.00007 -0.00041
F39 0.00011 -0.00006 -0.00054
F40 0.00055 -0.00038 0.00075
F41 -0.00354 -0.00511 0.00751
F42 0.00011 -0.00020 0.00020
F43 -0.00378 0.00352 0.00008
F44 0.00003 0.00017 0.00016
Ge1 -0.00553 -0.00242 0.00365
Ge2 -0.00102 0.00159 -0.00175
Ge3 0.00108 0.00166 -0.00267
Ru1 0.00351 -0.00149 -0.00528
Ru2 -0.00077 0.00114 -0.00252
Ru3 0.05240 -0.03920 0.04728
Hg1 0.00189 0.00239 -0.00279
Hg2 -0.00215 0.00085 0.00080
Pb1 -0.00145 0.00077 0.00272
Pb2 -0.00064 -0.00106 -0.00256
Pb3 0.00080 -0.00074 -0.00137
Pb4 -0.00458 -0.00088 -0.00019

F7 moved by -0.01500 -0.00001 0.00001; energy -141490.061401
F1 -0.00211 0.00083 0.00009
F2 -0.00100 -0.00065 0.00016
F3 -0.00023 -0.00065 0.00014
F4 0.00060 0.00010 -0.00056
F5 -0.00097 -0.00051 0.00029
F6 -0.00080 0.01002 -0.00022
F7 0.05015 -0.04425 0.05217
F8 0.00076 0.00013 0.00043
F9 -0.00348 0.00111 0.00250
F10 0.00317 -0.00548 0.00686
F11 -0.00017 0.00048 0.00059
F12 0.00006 -0.00012 -0.00125
F13 0.00012 -0.00024 -0.00015
F14 -0.00780 0.00228 -0.00829
F15 -0.00031 0.00089 0.00005
F16 -0.00102 -0.00181 -0.00075
F17 -0.00009 -0.00070 -0.00020
F18 -0.00039 0.00074 0.00145
F19 0.00042 -0.00215 0.00347
F20 -0.00012 -0.00044 0.00000
F21 -0.00031 0.00058 0.00031
F22 0.00027 0.00381 0.00247
F23 0.00013 -0.00092 -0.00022
F24 -0.00026 -0.00015 -0.00021
F25 -0.00033 -0.00050 0.00003
F26 0.00047 -0.00018 0.00003
F27 -0.00059 -0.00026 -0.00145
F28 -0.00037 0.00050 -0.00031
F29 -0.00006 -0.00055 -0.00015
F30 0.00065 -0.00039 0.00078
F31 0.00000 0.00023 -0.00068
F32 -0.00017 -0.00030 -0.00030
F33 -0.00057 -0.00091 -0.00084
F34 -0.00008 -0.00065 0.00090
F35 -0.00144 -0.00350 -0.00198
F36 0.00006 0.00017 -0.00051
F37 0.00023 0.00030 -0.00084
F38 -0.00045 0.00075 0.00001
F39 0.00032 0.00011 0.00001
F40 0.00022 -0.00011 -0.00008
F41 0.00353 0.00536 -0.00664
F42 -0.00107 0.00038 0.00045
F43 0.00359 -0.00210 0.00147
F44 0.00055 0.00002 -0.00038
Ge1 0.00077 -0.00093 -0.00008
Ge2 0.00095 0.00142 0.00011
Ge3 0.00026 0.00223 0.00327
Ru1 0.00246 0.00350 0.00325
Ru2 -0.00176 0.00119 -0.00008
Ru3 -0.05019 0.03743 -0.04939
Hg1 -0.00098 -0.00267 0.00191
Hg2 0.00002 -0.00073 -0.00403
Pb1 0.00276 -0.00219 -0.00252
Pb2 0.00037 -0.00162 0.00011
Pb3 -0.00033 0.00007 -0.00034
Pb4 0.00454 0.00104 -0.00085

F7 moved by 0.00261 0.01477 0.00000; energy -141490.060728
F1 -0.00194 0.00097 0.00011
F2 -0.00042 -0.00063 0.00040
F3 -0.00045 0.00036 0.00022
F4 0.00096 -0.00029 -0.00134
F5 0.00205 0.00024 0.00185
F6 -0.01013 0.01790 -0.00070
F7 0.03545 -0.14814 0.12684
F8 0.00059 0.00013 -0.00021
F9 -0.00147 0.00005 0.00158
F10 0.00761 0.00844 -0.00494
F11 0.00022 0.00260 0.00049
F12 0.00104 0.00023 -0.00269
F13 0.00000 -0.00044 -0.00025
F14 -0.00393 -0.00612 0.00274
F15 0.00079 -0.00026 -0.00037
F16 -0.00143 -0.00354 -0.00083
F17 -0.00100 -0.00099 0.00027
F18 -0.00047 0.00075 0.00178
F19 0.00739 0.00324 -0.00395
F20 -0.00009 -0.00038 -0.00017
F21 -0.00029 0.00072 0.00010
F22 -0.00275 0.01334 0.00391
F23 0.00004 -0.00086 -0.00062
F24 -0.00031 0.00006 0.00032
F25 -0.00010 -0.00085 0.00019
F26 0.00111 -0.00023 -0.00056
F27 -0.00058 -0.00046 -0.00189
F28 -0.00022 0.00034 -0.00074
F29 -0.00017 -0.00049 -0.00086
F30 0.00090 0.00030 0.00140
F31 0.00003 0.00010 0.00011
F32 -0.00019 -0.00031 -0.00055
F33 -0.00112 -0.00099 -0.00131
F34 -0.00010 -0.00042 0.00074
F35 0.00219 0.00177 0.00319
F36 0.00050 0.00023 -0.00103
F37 0.00032 0.00047 -0.00175
F38 -0.00012 0.00107 0.00029
F39 0.00036 -0.00006 -0.00010
F40 0.00002 0.00005 -0.00054
F41 -0.00553 0.00504 -0.01397
F42 -0.00099 0.00049 0.00076
F43 0.00194 -0.00797 0.00316
F44 0.00090 -0.00011 -0.00073
Ge1 -0.00649 -0.00388 0.00152
Ge2 0.00062 0.00158 0.00106
Ge3 0.00024 0.00252 0.00591
Ru1 0.00247 0.00373 -0.00239
Ru2 -0.00188 0.00168 0.00182
Ru3 -0.03091 0.12041 -0.11154
Hg1 0.00295 -0.00384 0.00493
Hg2 0.00028 0.00122 -0.00412
Pb1 0.00130 -0.00833 -0.00583
Pb2 -0.00002 -0.00229 0.00207
Pb3 -0.00033 0.00026 -0.00019
Pb4 0.00114 0.00160 -0.00358

F7 moved by -0.00261 -0.01477 0.00000; energy -141490.060758
F1 0.00216 0.00018 -0.00001
F2 -0.00016 -0.00038 0.00009
F3 -0.00056 -0.00055 0.00050
F4 -0.00087 0.00093 0.00138
F5 -0.00125 -0.00015 -0.00280
F6 0.00951 -0.01620 0.00214
F7 -0.03313 0.14391 -0.11954
F8 0.00104 0.00001 0.00135
F9 -0.00001 0.00120 -0.00021
F10 -0.00771 -0.00831 0.00412
F11 0.00007 -0.00245 0.00012
F12 -0.00037 -0.00052 0.00034
F13 0.00012 -0.00007 0.00019
F14 0.00427 0.00610 -0.00250
F15 0.00001 0.00300 -0.00054
F16 0.00057 0.00360 0.00148
F17 -0.00184 -0.00005 -0.00081
F18 0.00124 0.00021 0.00095
F19 -0.00693 -0.00309 0.00368
F20 0.00033 -0.00065 0.00091
F21 -0.00009 0.00032 0.00066
F22 0.00308 -0.01414 -0.00306
F23 0.00033 -0.00094 0.00123
F24 0.00001 -0.00014 -0.00034
F25 0.00017 0.00019 0.00014
F26 -0.00036 -0.00018 0.00079
F27 -0.00075 0.00024 0.00011
F28 -0.00058 0.00090 0.00095
F29 0.00046 -0.00073 0.00175
F30 -0.00004 -0.00091 -0.00093
F31 0.00000 0.00049 0.00051
F32 -0.00017 -0.00041 0.00019
F33 0.00083 -0.00074 0.00082
F34 0.00014 -0.00120 0.00137
F35 -0.00196 -0.00277 -0.00239
F36 -0.00118 0.00011 0.00114
F37 -0.00019 -0.00016 0.00167
F38 0.00008 -0.00037 -0.00069
F39 0.00009 0.00011 -0.00042
F40 0.00075 -0.00053 0.00121
F41 0.00532 -0.00465 0.01450
F42 0.00003 -0.00033 -0.00010
F43 -0.00205 0.00933 -0.00161
F44 -0.00031 0.00030 0.00050
Ge1 0.00180 0.00048 0.00206
Ge2 -0.00069 0.00146 -0.00271
Ge3 0.00111 0.00139 -0.00525
Ru1 0.00352 -0.00164 0.00047
Ru2 -0.00065 0.00064 -0.00440
Ru3 0.02996 -0.11932 0.10332
Hg1 -0.00203 0.00347 -0.00570
Hg2 -0.00242 -0.00106 0.00088
Pb1 -0.00005 0.00694 0.00602
Pb2 -0.00025 -0.00038 -0.00449
Pb3 0.00078 -0.00094 -0.00151
Pb4 -0.00117 -0.00154 0.00249

F7 moved by 0.00295 0.00248 0.01450; energy -141490.060503
F1 0.00311 -0.00010 -0.00076
F2 0.00158 0.00001 0.00025
F3 -0.00070 0.00083 0.00069
F4 -0.00174 0.00121 0.00244
F5 0.00041 0.00053 -0.00516
F6 0.00001 0.00082 -0.01318
F7 -0.05129 0.10757 -0.18282
F8 0.00127 -0.00046 0.00252
F9 -0.00010 0.00101 -0.00071
F10 -0.00951 -0.00571 -0.00318
F11 -0.00008 -0.00201 -0.00037
F12 -0.00046 -0.00065 0.00069
F13 -0.00004 -0.00015 0.00053
F14 0.01071 0.00168 0.00262
F15 0.00001 0.00243 -0.00118
F16 0.00133 0.00461 0.00258
F17 -0.00136 0.00235 0.00238
F18 0.00027 0.00083 -0.00059
F19 -0.00907 -0.00446 0.00215
F20 0.00067 -0.00071 0.00140
F21 -0.00012 0.00070 0.00124
F22 0.00176 -0.00826 -0.00741
F23 0.00048 -0.00097 0.00214
F24 0.00057 0.00012 -0.00007
F25 0.00046 -0.00013 0.00068
F26 -0.00079 -0.00046 0.00111
F27 -0.00061 -0.00020 0.00139
F28 -0.00068 0.00121 0.00182
F29 0.00075 -0.00084 0.00307
F30 -0.00051 0.00008 -0.00142
F31 0.00027 0.00055 0.00242
F32 -0.00032 -0.00061 0.00047
F33 0.00102 -0.00079 0.00152
F34 -0.00004 -0.00100 0.00173
F35 0.00286 0.00367 0.00167
F36 -0.00180 0.00009 0.00206
F37 -0.00018 -0.00014 0.00261
F38 0.00049 0.00024 -0.00120
F39 -0.00011 0.00031 -0.00011
F40 0.00113 -0.00082 0.00222
F41 0.00504 -0.01555 0.01330
F42 0.00041 -0.00070 -0.00038
F43 -0.00093 0.00217 0.01849
F44 -0.00115 0.00049 0.00140
Ge1 0.00140 0.00081 0.00646
Ge2 -0.00101 0.00188 -0.00446
Ge3 0.00142 0.00172 -0.00922
Ru1 -0.00061 -0.00592 -0.00757
Ru2 0.00019 0.00094 -0.00801
Ru3 0.04910 -0.09005 0.16825
Hg1 -0.00174 0.00726 -0.00451
Hg2 0.00108 -0.00269 0.00020
Pb1 -0.00023 0.00389 0.00986
Pb2 -0.00046 -0.00026 -0.00715
Pb3 0.00153 -0.00312 -0.00512
Pb4 -0.00373 -0.00326 0.00222

F7 moved by -0.00295 -0.00248 -0.01450; energy -141490.060450
F1 -0.00287 0.00124 0.00083
F2 -0.00212 -0.00101 0.00023
F3 -0.00031 -0.00097 0.00003
F4 0.00181 -0.00056 -0.00239
F5 0.00046 -0.00044 0.00418
F6 -0.00014 0.00003 0.01489
F7 0.05410 -0.11753 0.19311
F8 0.00035 0.00060 -0.00138
F9 -0.00141 0.00024 0.00210
F10 0.00935 0.00560 0.00269
F11 0.00038 0.00215 0.00096
F12 0.00114 0.00035 -0.00306
F13 0.00015 -0.00035 -0.00059
F14 -0.01055 -0.00168 -0.00248
F15 0.00079 0.00029 0.00025
F16 -0.00215 -0.00448 -0.00188
F17 -0.00147 -0.00329 -0.00283
F18 0.00048 0.00015 0.00328
F19 0.00945 0.00455 -0.00253
F20 -0.00043 -0.00032 -0.00068
F21 -0.00026 0.00034 -0.00048
F22 -0.00152 0.00786 0.00813
F23 -0.00011 -0.00083 -0.00152
F24 -0.00088 -0.00021 0.00006
F25 -0.00039 -0.00054 -0.00033
F26 0.00155 0.00006 -0.00087
F27 -0.00072 -0.00001 -0.00319
F28 -0.00012 0.00004 -0.00161
F29 -0.00046 -0.00038 -0.00217
F30 0.00136 -0.00071 0.00194
F31 -0.00023 0.00003 -0.00179
F32 -0.00004 -0.00012 -0.00082
F33 -0.00133 -0.00094 -0.00201
F34 0.00008 -0.00061 0.00038
F35 -0.00265 -0.00465 -0.00095
F36 0.00112 0.00025 -0.00196
F37 0.00032 0.00046 -0.00270
F38 -0.00055 0.00046 0.00082
F39 0.00058 -0.00026 -0.00039
F40 -0.00036 0.00033 -0.00155
F41 -0.00525 0.01623 -0.01278
F42 -0.00138 0.00089 0.00107
F43 0.00083 -0.00080 -0.01780
F44 0.00173 -0.00030 -0.00161
Ge1 -0.00614 -0.00419 -0.00275
Ge2 0.00096 0.00116 0.00277
Ge3 -0.00007 0.00217 0.00990
Ru1 0.00650 0.00783 0.00560
Ru2 -0.00269 0.00138 0.00540
Ru3 -0.05077 0.09722 -0.17911
Hg1 0.00274 -0.00760 0.00391
Hg2 -0.00317 0.00280 -0.00337
Pb1 0.00154 -0.00535 -0.00968
Pb2 0.00019 -0.00242 0.00473
Pb3 -0.00109 0.00249 0.00339
Pb4 0.00370 0.00336 -0.00339

F8 moved by 0.01500 0.00001 -0.00001; energy -141490.060959
F1 0.00093 0.00094 0.00051
F2 0.00714 -0.00283 0.00187
F3 0.00004 -0.00071 0.00020
F4 0.01187 -0.00732 0.00372
F5 0.00022 0.00029 0.00089
F6 -0.00034 0.00086 0.00134
F7 -0.00007 -0.00076 0.00112
F8 -0.11005 0.02506 -0.10015
F9 -0.00076 0.00070 0.00125
F10 0.00001 0.00014 -0.00008
F11 -0.00019 0.00038 0.00071
F12 0.00243 0.00675 -0.00019
F13 0.00579 0.00380 0.00779
F14 0.00032 0.00018 0.00047
F15 0.00104 0.00431 0.00320
F16 0.00084 0.00015 0.00040
F17 0.00778 0.00371 -0.00490
F18 0.00187 -0.00067 0.00395
F19 -0.00149 -0.00046 -0.00128
F20 0.00105 -0.00088 -0.00002
F21 -0.00077 -0.00121 -0.00129
F22 0.00021 -0.00015 0.00064
F23 0.00054 -0.00156 0.00030
F24 -0.00031 0.00033 0.00120
F25 -0.00016 -0.00012 0.00081
F26 0.00027 -0.00020 0.00034
F27 -0.00027 -0.00019 -0.00080
F28 -0.00018 0.00102 -0.00067
F29 -0.00053 -0.00035 -0.00038
F30 0.00074 -0.00084 0.00140
F31 0.00086 0.00036 -0.00095
F32 -0.00625 -0.00401 -0.00307
F33 -0.00066 -0.00137 0.00015
F34 -0.00031 -0.00103 0.00134
F35 0.00056 -0.00050 0.00030
F36 0.00073 -0.00005 -0.00088
F37 0.00070 -0.00080 0.00008
F38 -0.00044 -0.00015 0.00052
F39 0.00019 0.00024 0.00056
F40 0.00025 -0.00461 0.01206
F41 0.00012 -0.00023 0.00111
F42 -0.00065 0.00041 0.00155
F43 -0.00025 0.00129 0.00142
F44 -0.00770 0.00297 -0.00662
Ge1 -0.00054 -0.00533 -0.00163
Ge2 0.00105 0.00155 -0.00225
Ge3 -0.00140 0.00426 0.00051
Ru1 -0.00711 0.00039 -0.00035
Ru2 0.08967 -0.02937 0.09330
Ru3 0.00070 -0.00112 -0.00359
Hg1 -0.00083 0.00033 0.00145
Hg2 0.00263 0.00890 -0.01304
Pb1 -0.00003 -0.00011 -0.00237
Pb2 0.00046 -0.00179 0.00454
Pb3 0.00010 -0.00034 -0.00198
Pb4 0.00018 -0.00029 -0.00450

F8 moved by -0.01500 -0.00001 0.00001; energy -141490.060941
F1 -0.00074 0.00021 -0.00041
F2 -0.00783 0.00193 -0.00146
F3 -0.00106 0.00055 0.00052
F4 -0.01136 0.00763 -0.00350
F5 0.00062 -0.00021 -0.00182
F6 0.00013 0.00022 0.00021
F7 -0.00019 -0.00029 0.00011
F8 0.11053 -0.02337 0.09706
F9 -0.00071 0.00053 0.00010
F10 -0.00026 -0.00017 -0.00052
F11 0.00050 -0.00023 -0.00010
F12 -0.00173 -0.00716 -0.00221
F13 -0.00557 -0.00417 -0.00761
F14 -0.00001 -0.00016 -0.00033
F15 -0.00021 -0.00160 -0.00415
F16 -0.00175 -0.00015 0.00023
F17 -0.01036 -0.00460 0.00416
F18 -0.00112 0.00165 -0.00124
F19 0.00210 0.00064 0.00092
F20 -0.00078 -0.00017 0.00078
F21 0.00040 0.00218 0.00202
F22 0.00002 -0.00019 0.00025
F23 -0.00017 -0.00024 0.00032
F24 0.00001 -0.00042 -0.00122
F25 0.00023 -0.00054 -0.00048
F26 0.00048 -0.00020 -0.00011
F27 -0.00106 -0.00002 -0.00098
F28 -0.00061 0.00021 0.00087
F29 0.00082 -0.00087 0.00127
F30 0.00011 0.00022 -0.00091
F31 -0.00084 0.00022 0.00157
F32 0.00590 0.00333 0.00265
F33 0.00036 -0.00035 -0.00064
F34 0.00035 -0.00058 0.00076
F35 -0.00040 -0.00056 0.00044
F36 -0.00141 0.00039 0.00098
F37 -0.00057 0.00111 -0.00016
F38 0.00041 0.00085 -0.00091
F39 0.00026 -0.00019 -0.00109
F40 0.00053 0.00406 -0.01121
F41 -0.00020 0.00050 -0.00029
F42 -0.00032 -0.00024 -0.00090
F43 0.00008 0.00013 0.00001
F44 0.00830 -0.00274 0.00636
Ge1 -0.00423 0.00196 0.00521
Ge2 -0.00111 0.00147 0.00062
Ge3 0.00275 -0.00037 0.00014
Ru1 0.01317 0.00165 -0.00160
Ru2 -0.09158 0.03032 -0.09193
Ru3 0.00060 -0.00048 0.00122
Hg1 0.00177 -0.00072 -0.00218
Hg2 -0.00494 -0.00886 0.00994
Pb1 0.00133 -0.00134 0.00254
Pb2 -0.00078 -0.00085 -0.00695
Pb3 0.00034 -0.00032 0.00028
Pb4 -0.00022 0.00040 0.00341

F8 moved by 0.00261 0.01477 0.00000; energy -141490.061274
F1 -0.00011 0.00039 0.00042
F2 -0.00533 0.00103 -0.00010
F3 -0.00072 0.00100 0.00048
F4 -0.00719 0.00209 -0.00028
F5 0.00059 0.00000 -0.00123
F6 0.00004 0.00013 -0.00015
F7 -0.00018 -0.00050 0.00016
F8 0.00562 -0.06937 0.04405
F9 -0.00069 0.00050 0.00025
F10 -0.00028 -0.00021 -0.00057
F11 0.00003 0.00255 -0.00005
F12 0.00503 0.00904 0.00308
F13 0.00475 -0.00559 0.00977
F14 -0.00013 -0.00023 -0.00028
F15 -0.00030 -0.00347 -0.00016
F16 -0.00028 -0.00162 0.00049
F17 0.01146 0.00031 -0.00135
F18 0.00125 0.00099 0.00070
F19 0.00011 0.00169 0.00247
F20 -0.00021 0.00031 0.00062
F21 -0.00101 0.01408 0.00581
F22 -0.00003 0.00020 0.00058
F23 -0.00027 -0.00014 0.00029
F24 0.00000 -0.00033 -0.00089
F25 0.00010 -0.00044 -0.00023
F26 0.00043 -0.00016 -0.00012
F27 -0.00086 0.00008 -0.00095
F28 0.00023 0.00072 -0.00013
F29 0.00086 -0.00045 0.00142
F30 0.00003 0.00037 -0.00112
F31 -0.00010 0.00002 0.00211
F32 0.00129 0.01022 -0.00703
F33 0.00019 -0.00035 -0.00064
F34 0.00028 -0.00033 0.00046
F35 0.00024 -0.00039 -0.00011
F36 -0.00125 0.00046 0.00084
F37 -0.00028 0.00091 -0.00022
F38 0.00047 0.00094 -0.00083
F39 0.00002 -0.00017 -0.00124
F40 -0.00563 -0.00318 -0.00844
F41 -0.00019 0.00045 -0.00026
F42 -0.00035 -0.00017 -0.00088
F43 0.00013 -0.00003 -0.00012
F44 0.00261 -0.00374 -0.00118
Ge1 -0.00343 -0.00125 -0.00215
Ge2 -0.00060 0.00070 0.00066
Ge3 0.00212 -0.00026 0.00040
Ru1 0.00142 0.00107 -0.00305
Ru2 -0.00815 0.04508 -0.02905
Ru3 0.00058 0.00009 0.00151
Hg1 0.00163 -0.00048 -0.00199
Hg2 -0.00150 0.00864 -0.01337
Pb1 0.00096 -0.00156 0.00235
Pb2 -0.00311 -0.00984 -0.00463
Pb3 -0.00039 -0.00017 0.00147
Pb4 0.00009 0.00039 0.00241

F8 moved by -0.00261 -0.01477 0.00000; energy -141490.061271
F1 0.00028 0.00076 -0.00033
F2 0.00465 -0.00202 0.00057
F3 -0.00029 -0.00116 0.00024
F4 0.00730 -0.00138 0.00035
F5 0.00024 0.00009 0.00027
F6 -0.00025 0.00094 0.00167
F7 -0.00008 -0.00055 0.00106
F8 -0.00378 0.06890 -0.04163
F9 -0.00077 0.00073 0.00109
F10 0.00002 0.00017 -0.00004
F11 0.00027 -0.00235 0.00063
F12 -0.00459 -0.00971 -0.00562
F13 -0.00447 0.00508 -0.00964
F14 0.00044 0.00025 0.00041
F15 0.00108 0.00614 -0.00076
F16 -0.00059 0.00161 0.00016
F17 -0.01409 -0.00136 0.00079
F18 -0.00044 -0.00002 0.00204
F19 0.00055 -0.00154 -0.00288
F20 0.00044 -0.00134 0.00013
F21 0.00063 -0.01255 -0.00492
F22 0.00026 -0.00054 0.00030
F23 0.00064 -0.00165 0.00033
F24 -0.00031 0.00023 0.00085
F25 -0.00003 -0.00023 0.00055
F26 0.00032 -0.00024 0.00036
F27 -0.00048 -0.00030 -0.00083
F28 -0.00104 0.00053 0.00034
F29 -0.00056 -0.00079 -0.00048
F30 0.00081 -0.00098 0.00159
F31 0.00014 0.00056 -0.00146
F32 -0.00155 -0.01122 0.00703
F33 -0.00047 -0.00136 0.00015
F34 -0.00023 -0.00128 0.00165
F35 -0.00008 -0.00067 0.00086
F36 0.00055 -0.00012 -0.00072
F37 0.00040 -0.00057 0.00013
F38 -0.00049 -0.00023 0.00043
F39 0.00043 0.00022 0.00069
F40 0.00638 0.00279 0.00905
F41 0.00010 -0.00017 0.00107
F42 -0.00061 0.00034 0.00152
F43 -0.00030 0.00144 0.00154
F44 -0.00199 0.00393 0.00080
Ge1 -0.00133 -0.00216 0.00575
Ge2 0.00052 0.00233 -0.00230
Ge3 -0.00075 0.00412 0.00025
Ru1 0.00453 0.00099 0.00103
Ru2 0.00527 -0.04223 0.02571
Ru3 0.00071 -0.00168 -0.00383
Hg1 -0.00070 0.00008 0.00123
Hg2 -0.00066 -0.00827 0.00943
Pb1 0.00034 0.00011 -0.00215
Pb2 0.00289 0.00712 0.00213
Pb3 0.00083 -0.00050 -0.00313
Pb4 -0.00013 -0.00027 -0.00344

F8 moved by 0.00295 0.00248 0.01450; energy -141490.059954
F1 0.00202 0.00163 0.00047
F2 0.00767 -0.00308 -0.00022
F3 0.00004 -0.00187 -0.00018
F4 0.00918 -0.00530 -0.01186
F5 0.00026 0.00066 0.00378
F6 -0.00098 0.00167 0.00364
F7 0.00001 -0.00135 0.00269
F8 -0.11689 0.05437 -0.24025
F9 -0.00079 0.00094 0.00243
F10 0.00006 0.00035 0.00042
F11 0.00041 -0.00012 0.00093
F12 0.00454 0.00809 -0.00525
F13 0.01087 0.00864 0.00586
F14 0.00079 0.00055 0.00129
F15 0.00447 0.01203 0.00789
F16 0.00048 0.00149 -0.00011
F17 -0.01718 -0.00171 -0.00268
F18 0.00143 -0.00207 0.00516
F19 -0.00372 0.00422 0.00186
F20 0.00052 -0.00101 -0.00174
F21 0.00057 -0.00432 -0.00684
F22 0.00005 0.00016 0.00134
F23 0.00095 -0.00218 -0.00014
F24 -0.00071 0.00082 0.00304
F25 -0.00017 0.00002 0.00202
F26 0.00014 -0.00012 0.00109
F27 -0.00003 -0.00028 -0.00055
F28 -0.00095 0.00015 -0.00115
F29 -0.00117 -0.00011 -0.00091
F30 0.00154 -0.00232 0.00447
F31 0.00069 0.00072 -0.00500
F32 -0.00907 -0.01396 -0.00249
F33 -0.00098 -0.00201 0.00078
F34 -0.00065 -0.00174 0.00234
F35 0.00012 -0.00078 0.00039
F36 0.00130 0.00006 -0.00178
F37 0.00120 -0.00180 0.00045
F38 -0.00119 -0.00116 0.00189
F39 0.00093 0.00061 0.00331
F40 0.01355 -0.01102 0.02034
F41 0.00043 -0.00096 0.00265
F42 -0.00082 0.00100 0.00403
F43 -0.00076 0.00292 0.00334
F44 -0.00874 0.00088 0.01962
Ge1 -0.00305 -0.01139 -0.00174
Ge2 0.00139 0.00190 -0.00628
Ge3 -0.00264 0.00648 0.00053
Ru1 0.00170 0.00274 0.00609
Ru2 0.09289 -0.04441 0.19521
Ru3 0.00114 -0.00231 -0.00989
Hg1 0.00108 -0.00069 0.00321
Hg2 0.00260 0.00219 0.00078
Pb1 -0.00038 0.00079 -0.00707
Pb2 0.00393 0.00238 0.01257
Pb3 0.00268 0.00027 -0.00795
Pb4 -0.00075 -0.00064 -0.01184

F8 moved by -0.00295 -0.00248 -0.01450; energy -141490.060005
F1 -0.00184 -0.00049 -0.00034
F2 -0.00833 0.00210 0.00077
F3 -0.00105 0.00170 0.00091
F4 -0.00916 0.00596 0.01157
F5 0.00059 -0.00059 -0.00470
F6 0.00077 -0.00057 -0.00211
F7 -0.00027 0.00029 -0.00145
F8 0.10955 -0.04848 0.22737
F9 -0.00068 0.00029 -0.00107
F10 -0.00030 -0.00038 -0.00103
F11 -0.00012 0.00026 -0.00031
F12 -0.00390 -0.00844 0.00300
F13 -0.01047 -0.00888 -0.00583
F14 -0.00047 -0.00052 -0.00115
F15 -0.00384 -0.00958 -0.00911
F16 -0.00134 -0.00150 0.00077
F17 0.01442 0.00062 0.00226
F18 -0.00068 0.00310 -0.00249
F19 0.00439 -0.00414 -0.00225
F20 -0.00023 -0.00004 0.00251
F21 -0.00094 0.00525 0.00760
F22 0.00018 -0.00050 -0.00044
F23 -0.00058 0.00038 0.00073
F24 0.00041 -0.00090 -0.00305
F25 0.00022 -0.00067 -0.00170
F26 0.00061 -0.00028 -0.00087
F27 -0.00130 0.00007 -0.00125
F28 0.00016 0.00111 0.00132
F29 0.00144 -0.00111 0.00176
F30 -0.00069 0.00170 -0.00398
F31 -0.00065 -0.00015 0.00565
F32 0.00860 0.01325 0.00195
F33 0.00069 0.00028 -0.00128
F34 0.00069 0.00011 -0.00025
F35 0.00003 -0.00029 0.00040
F36 -0.00195 0.00027 0.00185
F37 -0.00105 0.00210 -0.00055
F38 0.00114 0.00187 -0.00228
F39 -0.00049 -0.00056 -0.00382
F40 -0.01236 0.01018 -0.01899
F41 -0.00051 0.00123 -0.00183
F42 -0.00014 -0.00083 -0.00338
F43 0.00059 -0.00150 -0.00191
F44 0.00902 -0.00066 -0.01924
Ge1 -0.00169 0.00813 0.00514
Ge2 -0.00143 0.00112 0.00470
Ge3 0.00394 -0.00254 0.00020
Ru1 0.00425 -0.00065 -0.00814
Ru2 -0.08648 0.04074 -0.18351
Ru3 0.00013 0.00071 0.00753
Hg1 -0.00016 0.00030 -0.00401
Hg2 -0.00468 -0.00137 -0.00497
Pb1 0.00172 -0.00224 0.00721
Pb2 -0.00428 -0.00510 -0.01487
Pb3 -0.00221 -0.00091 0.00627
Pb4 0.00072 0.00074 0.01071

F9 moved by 0.01500 0.00001 -0.00001; energy -141490.060774
F1 -0.00203 0.00131 -0.00084
F2 -0.00051 -0.00054 0.00022
F3 -0.00041 -0.00032 0.00029
F4 0.00017 0.00028 -0.00009
F5 0.00342 -0.00367 0.00647
F6 0.00074 0.00007 0.00021
F7 0.00262 -0.00175 0.00096
F8 0.00078 0.00012 0.00051
F9 -0.13353 0.11262 0.09925
F10 0.01197 -0.00971 0.00004
F11 -0.00025 -0.00062 0.00108
F12 0.00013 -0.00017 -0.00121
F13 0.00006 -0.00028 -0.00010
F14 0.01971 0.00598 0.00040
F15 0.00054 0.00202 0.00210
F16 -0.00038 -0.00019 0.00010
F17 -0.00115 -0.00052 -0.00032
F18 0.00051 0.00021 0.00169
F19 0.00108 0.00033 0.00053
F20 0.00001 -0.00048 0.00019
F21 -0.00025 0.00052 0.00040
F22 0.00018 0.00079 0.00075
F23 0.00023 -0.00092 0.00021
F24 -0.00769 0.00073 0.00199
F25 -0.00111 0.00209 -0.00191
F26 -0.00046 -0.00075 0.00094
F27 -0.00049 -0.00009 -0.00085
F28 -0.00041 0.00057 0.00002
F29 -0.00018 -0.00040 0.00026
F30 0.00030 0.00014 0.00011
F31 0.00000 0.00027 -0.00004
F32 -0.00021 -0.00038 -0.00021
F33 0.00022 -0.00061 -0.00042
F34 -0.00015 -0.00089 0.00106
F35 0.00013 -0.00097 -0.00032
F36 -0.00030 0.00014 0.00003
F37 0.00015 0.00004 -0.00006
F38 -0.00256 -0.00034 0.00051
F39 -0.00243 0.00177 0.00236
F40 0.00029 -0.00022 0.00015
F41 0.00086 -0.00017 0.00095
F42 -0.00092 0.00086 -0.00017
F43 0.00307 -0.00073 0.00071
F44 0.00029 0.00008 -0.00014
Ge1 0.00173 -0.00195 -0.00388
Ge2 0.00289 0.00000 -0.00116
Ge3 0.00008 0.00209 0.00050
Ru1 0.00278 0.00168 0.00056
Ru2 -0.00121 0.00120 -0.00090
Ru3 -0.01682 0.00003 -0.00086
Hg1 -0.00071 -0.00076 0.00096
Hg2 -0.00115 0.00005 -0.00171
Pb1 0.00230 -0.00050 -0.00037
Pb2 0.00020 -0.00138 -0.00097
Pb3 -0.00026 -0.00102 -0.00221
Pb4 0.11811 -0.10567 -0.10776

F9 moved by -0.01500 -0.00001 0.00001; energy -141490.060809
F1 0.00222 -0.00014 0.00091
F2 -0.00006 -0.00047 0.00027
F3 -0.00060 0.00015 0.00043
F4 -0.00008 0.00035 0.00011
F5 -0.00249 0.00365 -0.00722
F6 -0.00096 0.00103 0.00136
F7 -0.00294 0.00071 0.00031
F8 0.00084 0.00003 0.00063
F9 0.12940 -0.10678 -0.09294
F10 -0.01237 0.01010 -0.00068
F11 0.00054 0.00077 -0.00046
F12 0.00055 -0.00011 -0.00116
F13 0.00006 -0.00023 0.00004
F14 -0.01883 -0.00578 -0.00027
F15 0.00025 0.00070 -0.00299
F16 -0.00050 0.00020 0.00054
F17 -0.00168 -0.00050 -0.00022
F18 0.00025 0.00075 0.00103
F19 -0.00047 -0.00016 -0.00089
F20 0.00026 -0.00056 0.00057
F21 -0.00013 0.00052 0.00037
F22 0.00007 -0.00116 0.00012
F23 0.00014 -0.00088 0.00040
F24 0.00741 -0.00091 -0.00211
F25 0.00115 -0.00269 0.00220
F26 0.00122 0.00034 -0.00070
F27 -0.00085 -0.00012 -0.00094
F28 -0.00039 0.00066 0.00017
F29 0.00047 -0.00083 0.00063
F30 0.00056 -0.00078 0.00039
F31 0.00003 0.00031 0.00066
F32 -0.00015 -0.00034 -0.00015
F33 -0.00052 -0.00111 -0.00007
F34 0.00020 -0.00073 0.00106
F35 0.00004 -0.00009 0.00109
F36 -0.00038 0.00019 0.00007
F37 -0.00002 0.00027 -0.00004
F38 0.00247 0.00101 -0.00087
F39 0.00287 -0.00171 -0.00290
F40 0.00047 -0.00026 0.00051
F41 -0.00095 0.00046 -0.00015
F42 -0.00005 -0.00070 0.00086
F43 -0.00332 0.00216 0.00068
F44 0.00030 0.00011 -0.00008
Ge1 -0.00638 -0.00148 0.00744
Ge2 -0.00293 0.00302 -0.00053
Ge3 0.00126 0.00181 0.00018
Ru1 0.00316 0.00037 -0.00255
Ru2 -0.00131 0.00112 -0.00167
Ru3 0.01802 -0.00175 -0.00153
Hg1 0.00162 0.00038 -0.00173
Hg2 -0.00095 0.00009 -0.00153
Pb1 -0.00105 -0.00090 0.00052
Pb2 -0.00047 -0.00130 -0.00143
Pb3 0.00065 0.00038 0.00054
Pb4 -0.11565 0.10080 0.10175

F9 moved by 0.00261 0.01477 0.00000; energy -141490.061096
F1 -0.00009 0.00163 -0.00326
F2 -0.00024 -0.00044 0.00031
F3 -0.00056 0.00020 0.00038
F4 -0.00007 0.00036 0.00012
F5 -0.00248 0.00074 -0.00508
F6 -0.00049 0.00101 0.00146
F7 -0.00013 -0.00124 0.00126
F8 0.00089 -0.00005 0.00090
F9 0.08283 -0.10728 -0.07952
F10 -0.01031 0.00912 -0.00053
F11 0.00006 0.00098 -0.00026
F12 0.00024 -0.00035 -0.00140
F13 -0.00003 -0.00038 -0.00002
F14 0.00644 0.00029 -0.00022
F15 0.00134 -0.00044 0.00093
F16 -0.00054 -0.00019 0.00042
F17 -0.00145 -0.00051 -0.00018
F18 0.00024 0.00250 0.00153
F19 0.00020 -0.00031 -0.00059
F20 0.00011 -0.00044 0.00022
F21 -0.00018 0.00057 0.00031
F22 0.00007 -0.00020 0.00025
F23 0.00020 -0.00086 0.00017
F24 0.00796 -0.00464 -0.00407
F25 0.00069 -0.00161 -0.00127
F26 0.00015 0.00008 -0.00108
F27 -0.00058 -0.00032 -0.00102
F28 -0.00047 0.00086 0.00024
F29 0.00009 -0.00045 -0.00012
F30 0.00100 0.00025 0.00030
F31 0.00005 0.00030 0.00058
F32 -0.00018 -0.00027 -0.00019
F33 0.00032 -0.00078 -0.00072
F34 -0.00028 0.00067 0.00058
F35 0.00009 -0.00004 0.00104
F36 -0.00025 0.00022 -0.00014
F37 0.00019 0.00043 -0.00014
F38 0.00283 0.01221 -0.00113
F39 0.00436 0.00199 0.00700
F40 0.00033 -0.00022 0.00052
F41 -0.00033 0.00045 -0.00011
F42 0.00056 0.00536 -0.00275
F43 0.00075 -0.00052 -0.00001
F44 -0.00002 0.00017 0.00051
Ge1 -0.00211 0.00136 0.00614
Ge2 -0.00059 -0.00018 0.00465
Ge3 0.00042 0.00183 0.00103
Ru1 0.00310 0.00059 -0.00241
Ru2 -0.00080 0.00114 -0.00211
Ru3 0.00147 -0.00035 -0.00150
Hg1 0.00015 0.00048 0.00000
Hg2 -0.00148 -0.00065 -0.00258
Pb1 -0.00252 -0.01191 0.00057
Pb2 -0.00008 -0.00178 -0.00072
Pb3 -0.00361 -0.00088 -0.00166
Pb4 -0.08726 0.09150 0.08338

F9 moved by -0.00261 -0.01477 0.00000; energy -141490.061081
F1 0.00027 -0.00049 0.00342
F2 -0.00034 -0.00057 0.00017
F3 -0.00045 -0.00037 0.00034
F4 0.00017 0.00027 -0.00010
F5 0.00336 -0.00065 0.00421
F6 0.00028 0.00007 0.00008
F7 -0.00011 0.00017 -0.00002
F8 0.00073 0.00019 0.00025
F9 -0.08734 0.10923 0.08376
F10 0.00973 -0.00896 -0.00011
F11 0.00023 -0.00081 0.00087
F12 0.00044 0.00006 -0.00097
F13 0.00014 -0.00013 -0.00004
F14 -0.00610 -0.00028 0.00036
F15 -0.00055 0.00313 -0.00186
F16 -0.00034 0.00020 0.00022
F17 -0.00138 -0.00052 -0.00036
F18 0.00054 -0.00149 0.00123
F19 0.00042 0.00048 0.00022
F20 0.00016 -0.00060 0.00054
F21 -0.00020 0.00048 0.00045
F22 0.00017 -0.00015 0.00063
F23 0.00018 -0.00094 0.00044
F24 -0.00829 0.00461 0.00404
F25 -0.00061 0.00093 0.00158
F26 0.00059 -0.00049 0.00131
F27 -0.00075 0.00011 -0.00076
F28 -0.00033 0.00038 -0.00004
F29 0.00020 -0.00078 0.00101
F30 -0.00015 -0.00087 0.00020
F31 -0.00001 0.00028 0.00005
F32 -0.00019 -0.00045 -0.00017
F33 -0.00061 -0.00094 0.00022
F34 0.00032 -0.00228 0.00152
F35 0.00007 -0.00102 -0.00027
F36 -0.00043 0.00011 0.00023
F37 -0.00006 -0.00012 0.00005
F38 -0.00291 -0.01183 0.00074
F39 -0.00399 -0.00194 -0.00764
F40 0.00044 -0.00026 0.00015
F41 0.00025 -0.00018 0.00093
F42 -0.00148 -0.00507 0.00328
F43 -0.00090 0.00192 0.00144
F44 0.00061 0.00001 -0.00073
Ge1 -0.00260 -0.00477 -0.00253
Ge2 0.00054 0.00325 -0.00623
Ge3 0.00093 0.00207 -0.00036
Ru1 0.00286 0.00146 0.00041
Ru2 -0.00173 0.00119 -0.00046
Ru3 -0.00019 -0.00118 -0.00086
Hg1 0.00076 -0.00087 -0.00074
Hg2 -0.00065 0.00079 -0.00068
Pb1 0.00393 0.01042 -0.00047
Pb2 -0.00019 -0.00090 -0.00168
Pb3 0.00406 0.00021 -0.00004
Pb4 0.09050 -0.09214 -0.08723

F9 moved by 0.00295 0.00248 0.01450; energy -141490.060976
F1 0.00002 -0.00276 0.00367
F2 -0.00036 -0.00041 0.00046
F3 -0.00060 0.00021 0.00054
F4 -0.00063 0.00068 0.00091
F5 0.00431 -0.00347 -0.00190
F6 0.00003 0.00031 0.00010
F7 -0.00146 0.00034 -0.00048
F8 0.00137 -0.00045 0.00235
F9 0.08213 -0.09385 -0.11158
F10 -0.00034 0.00025 -0.00206
F11 0.00054 -0.00085 0.00062
F12 0.00011 -0.00066 0.00106
F13 0.00003 -0.00016 0.00032
F14 0.00143 -0.00027 -0.00183
F15 0.00480 0.00182 0.00618
F16 -0.00071 0.00057 0.00076
F17 -0.00141 -0.00050 -0.00004
F18 -0.00028 0.00226 0.00059
F19 0.00161 -0.00025 0.00034
F20 0.00051 -0.00072 0.00134
F21 -0.00018 0.00066 0.00106
F22 0.00024 -0.00142 -0.00075
F23 0.00020 -0.00090 0.00083
F24 0.00816 -0.00271 -0.00624
F25 -0.00038 -0.00458 0.00372
F26 0.00087 -0.00130 0.00063
F27 -0.00081 -0.00042 -0.00067
F28 -0.00051 0.00105 0.00097
F29 0.00063 -0.00107 0.00221
F30 0.00069 0.00043 -0.00110
F31 0.00005 0.00031 0.00137
F32 -0.00002 -0.00019 0.00027
F33 -0.00110 -0.00138 0.00015
F34 0.00002 -0.00021 0.00125
F35 -0.00005 0.00002 0.00127
F36 -0.00057 0.00008 0.00066
F37 0.00018 0.00038 0.00011
F38 0.00143 0.00478 -0.00351
F39 0.00714 0.00724 0.00996
F40 0.00062 -0.00039 0.00144
F41 -0.00050 0.00085 -0.00090
F42 -0.00076 -0.00131 -0.00139
F43 0.00159 -0.00100 -0.00101
F44 -0.00054 0.00045 0.00133
Ge1 -0.00723 0.00354 -0.00350
Ge2 -0.00017 0.00629 -0.00183
Ge3 0.00136 0.00206 -0.00102
Ru1 0.00365 -0.00020 -0.00392
Ru2 -0.00072 0.00067 -0.00565
Ru3 0.00197 -0.00128 0.00402
Hg1 0.00169 0.00057 -0.00208
Hg2 -0.00212 -0.00124 -0.00319
Pb1 -0.00044 -0.00484 0.00524
Pb2 -0.00054 -0.00082 -0.00488
Pb3 -0.00578 -0.00152 -0.00193
Pb4 -0.09917 0.09533 0.10573

F9 moved by -0.00295 -0.00248 -0.01450; energy -141490.060950
F1 0.00015 0.00384 -0.00352
F2 -0.00022 -0.00060 0.00003
F3 -0.00041 -0.00038 0.00017
F4 0.00073 -0.00005 -0.00089
F5 -0.00344 0.00352 0.00096
F6 -0.00023 0.00077 0.00142
F7 0.00119 -0.00139 0.00169
F8 0.00025 0.00059 -0.00120
F9 -0.08816 0.09900 0.11465
F10 0.00018 -0.00035 0.00145
F11 -0.00024 0.00101 -0.00002
F12 0.00058 0.00037 -0.00343
F13 0.00008 -0.00035 -0.00038
F14 -0.00117 0.00030 0.00198
F15 -0.00383 0.00091 -0.00685
F16 -0.00017 -0.00056 -0.00012
F17 -0.00142 -0.00053 -0.00050
F18 0.00105 -0.00126 0.00213
F19 -0.00097 0.00042 -0.00071
F20 -0.00024 -0.00032 -0.00058
F21 -0.00020 0.00039 -0.00030
F22 0.00000 0.00106 0.00161
F23 0.00018 -0.00090 -0.00022
F24 -0.00852 0.00262 0.00631
F25 0.00046 0.00401 -0.00348
F26 -0.00013 0.00092 -0.00041
F27 -0.00052 0.00020 -0.00111
F28 -0.00029 0.00018 -0.00078
F29 -0.00034 -0.00015 -0.00133
F30 0.00016 -0.00107 0.00162
F31 -0.00001 0.00027 -0.00075
F32 -0.00034 -0.00053 -0.00063
F33 0.00081 -0.00034 -0.00064
F34 0.00002 -0.00142 0.00086
F35 0.00021 -0.00108 -0.00051
F36 -0.00011 0.00026 -0.00056
F37 -0.00005 -0.00006 -0.00020
F38 -0.00153 -0.00411 0.00318
F39 -0.00689 -0.00744 -0.01083
F40 0.00014 -0.00009 -0.00078
F41 0.00041 -0.00058 0.00173
F42 -0.00020 0.00147 0.00209
F43 -0.00177 0.00243 0.00245
F44 0.00114 -0.00026 -0.00156
Ge1 0.00246 -0.00685 0.00710
Ge2 0.00012 -0.00331 0.00014
Ge3 -0.00002 0.00184 0.00169
Ru1 0.00230 0.00224 0.00194
Ru2 -0.00182 0.00166 0.00309
Ru3 -0.00070 -0.00030 -0.00636
Hg1 -0.00076 -0.00094 0.00133
Hg2 -0.00001 0.00135 -0.00005
Pb1 0.00175 0.00337 -0.00506
Pb2 0.00028 -0.00186 0.00248
Pb3 0.00630 0.00087 0.00022
Pb4 0.10376 -0.09878 -0.10858

F10 moved by 0.01500 0.00001 -0.00001; energy -141490.059714
F1 0.00125 0.00099 0.00019
F2 -0.00031 -0.00052 0.00055
F3 -0.00081 0.00050 0.00044
F4 0.00003 0.00026 -0.00001
F5 0.00225 0.00109 -0.00140
F6 0.01142 -0.00395 -0.01147
F7 -0.00326 0.00779 -0.00976
F8 0.00094 -0.00010 0.00076
F9 0.01145 -0.01187 0.00008
F10 -0.27153 -0.08572 0.00439
F11 0.00064 0.00034 -0.00046
F12 0.00066 -0.00012 -0.00166
F13 0.00004 -0.00029 0.00005
F14 0.03346 0.01869 0.00476
F15 0.00087 0.00076 -0.00134
F16 -0.00056 -0.00115 0.00017
F17 -0.00315 -0.00098 -0.00073
F18 0.00159 -0.00047 0.00096
F19 0.00011 0.00055 -0.00091
F20 0.00028 -0.00050 0.00057
F21 -0.00009 0.00051 0.00027
F22 -0.00134 0.00012 0.00095
F23 0.00023 -0.00091 0.00083
F24 0.00126 0.00076 0.00016
F25 0.00167 -0.00124 0.00073
F26 0.00134 -0.00110 -0.00481
F27 -0.00089 0.00010 0.00031
F28 -0.00050 0.00071 0.00033
F29 0.00067 -0.00068 0.00033
F30 0.00138 0.00273 -0.00017
F31 0.00006 0.00011 0.00208
F32 0.00000 -0.00025 -0.00016
F33 0.00144 -0.00097 0.00027
F34 0.00020 -0.00025 0.00052
F35 -0.00060 0.00041 0.00673
F36 -0.00114 0.00017 0.00062
F37 -0.00034 -0.00013 0.00106
F38 0.00336 0.00082 -0.00218
F39 -0.00041 0.00008 -0.00073
F40 0.00063 -0.00039 0.00074
F41 0.01623 -0.00352 0.01275
F42 0.00447 0.00121 -0.00140
F43 -0.00242 0.01002 0.00794
F44 0.00056 0.00001 -0.00026
Ge1 -0.00484 -0.00203 0.00461
Ge2 -0.00604 0.00272 0.00305
Ge3 0.00156 0.00216 -0.00399
Ru1 0.00454 0.00231 -0.00431
Ru2 -0.00177 0.00147 -0.00172
Ru3 0.21671 0.08091 -0.00389
Hg1 0.00200 -0.00196 0.00128
Hg2 -0.00362 0.00054 0.00203
Pb1 -0.00856 -0.00608 -0.00233
Pb2 -0.00024 -0.00146 -0.00126
Pb3 0.00175 -0.00433 -0.00191
Pb4 -0.01266 -0.00792 -0.00365

F10 moved by -0.01500 -0.00001 0.00001; energy -141490.059612
F1 -0.00111 0.00015 -0.00008
F2 -0.00027 -0.00049 -0.00008
F3 -0.00020 -0.00067 0.00026
F4 0.00007 0.00038 0.00003
F5 -0.00144 -0.00106 0.00055
F6 -0.01192 0.00544 0.01360
F7 0.00333 -0.00895 0.01127
F8 0.00067 0.00024 0.00038
F9 -0.01288 0.01278 0.00135
F10 0.29233 0.09629 -0.00579
F11 -0.00036 -0.00018 0.00108
F12 0.00002 -0.00017 -0.00070
F13 0.00008 -0.00021 -0.00011
F14 -0.03419 -0.01929 -0.00483
F15 -0.00008 0.00196 0.00046
F16 -0.00032 0.00118 0.00047
F17 0.00037 -0.00004 0.00020
F18 -0.00108 0.00165 0.00154
F19 0.00054 -0.00039 0.00056
F20 -0.00003 -0.00054 0.00017
F21 -0.00030 0.00053 0.00049
F22 0.00169 -0.00068 -0.00026
F23 0.00014 -0.00089 -0.00023
F24 -0.00153 -0.00092 -0.00023
F25 -0.00166 0.00063 -0.00046
F26 -0.00071 0.00070 0.00512
F27 -0.00043 -0.00032 -0.00212
F28 -0.00030 0.00053 -0.00013
F29 -0.00040 -0.00054 0.00058
F30 -0.00048 -0.00350 0.00086
F31 -0.00002 0.00048 -0.00151
F32 -0.00036 -0.00047 -0.00020
F33 -0.00175 -0.00075 -0.00080
F34 -0.00017 -0.00138 0.00159
F35 0.00073 -0.00145 -0.00625
F36 0.00047 0.00016 -0.00052
F37 0.00049 0.00045 -0.00117
F38 -0.00372 -0.00040 0.00195
F39 0.00084 -0.00005 0.00020
F40 0.00013 -0.00009 -0.00009
F41 -0.01674 0.00406 -0.01249
F42 -0.00529 -0.00091 0.00201
F43 0.00263 -0.00891 -0.00686
F44 0.00003 0.00017 0.00004
Ge1 0.00017 -0.00132 -0.00111
Ge2 0.00618 0.00028 -0.00467
Ge3 -0.00026 0.00173 0.00475
Ru1 0.00135 -0.00031 0.00253
Ru2 -0.00076 0.00085 -0.00084
Ru3 -0.23622 -0.09292 0.00260
Hg1 -0.00110 0.00165 -0.00200
Hg2 0.00159 -0.00044 -0.00535
Pb1 0.01058 0.00502 0.00256
Pb2 -0.00002 -0.00122 -0.00113
Pb3 -0.00134 0.00380 0.00022
Pb4 0.01300 0.00835 0.00261

F10 moved by 0.00261 0.01477 0.00000; energy -141490.060792
F1 0.00120 0.00120 0.00004
F2 -0.00047 -0.00055 0.00064
F3 -0.00069 0.00021 0.00040
F4 -0.00002 0.00030 0.00008
F5 0.00140 0.00142 -0.00222
F6 -0.00240 -0.00790 -0.00491
F7 0.00467 0.00824 -0.00921
F8 0.00099 -0.00018 0.00099
F9 -0.00829 0.00921 0.00107
F10 -0.13558 -0.10881 -0.00634
F11 0.00053 0.00081 -0.00036
F12 0.00058 -0.00009 -0.00148
F13 0.00004 -0.00025 0.00008
F14 0.02506 0.00685 0.00243
F15 0.00058 0.00054 -0.00141
F16 -0.00051 -0.00101 0.00014
F17 -0.00259 -0.00100 -0.00052
F18 0.00198 -0.00166 0.00225
F19 0.00007 0.00064 -0.00094
F20 0.00033 -0.00051 0.00066
F21 -0.00013 0.00061 0.00046
F22 -0.00124 0.00047 0.00104
F23 0.00023 -0.00094 0.00076
F24 0.00174 0.00083 -0.00003
F25 0.00103 -0.00137 0.00107
F26 0.00014 -0.00168 -0.00026
F27 -0.00078 -0.00014 0.00014
F28 -0.00047 0.00074 0.00041
F29 0.00049 -0.00082 0.00102
F30 0.00350 0.00608 -0.00172
F31 -0.00003 0.00015 0.00171
F32 -0.00002 -0.00027 -0.00011
F33 0.00061 -0.00102 0.00012
F34 0.00013 -0.00067 0.00070
F35 0.00031 -0.00105 0.00478
F36 -0.00095 0.00009 0.00064
F37 -0.00021 -0.00012 0.00072
F38 0.00554 0.00434 -0.00375
F39 0.00022 0.00074 -0.00005
F40 0.00061 -0.00037 0.00079
F41 -0.00217 -0.00752 0.00445
F42 0.00147 0.00008 -0.00053
F43 0.00745 0.01447 0.00981
F44 0.00045 0.00008 -0.00010
Ge1 -0.00442 -0.00261 0.00483
Ge2 -0.00286 0.00367 0.00070
Ge3 0.00127 0.00255 -0.00275
Ru1 0.00449 0.00225 -0.00314
Ru2 -0.00163 0.00136 -0.00214
Ru3 0.10365 0.07908 0.00110
Hg1 0.00180 -0.00237 0.00106
Hg2 -0.00279 0.00076 0.00022
Pb1 0.00311 0.01114 0.00489
Pb2 -0.00033 -0.00135 -0.00183
Pb3 0.00105 -0.00536 -0.00171
Pb4 -0.00811 -0.00930 -0.00467

F10 moved by -0.00261 -0.01477 0.00000; energy -141490.060781
F1 -0.00102 -0.00005 0.00006
F2 -0.00011 -0.00046 -0.00016
F3 -0.00031 -0.00038 0.00031
F4 0.00012 0.00034 -0.00005
F5 -0.00058 -0.00133 0.00130
F6 0.00239 0.00908 0.00646
F7 -0.00508 -0.00949 0.01073
F8 0.00063 0.00032 0.00016
F9 0.00699 -0.00803 0.00039
F10 0.14154 0.11036 0.00513
F11 -0.00023 -0.00065 0.00096
F12 0.00011 -0.00020 -0.00089
F13 0.00007 -0.00025 -0.00014
F14 -0.02509 -0.00677 -0.00239
F15 0.00022 0.00217 0.00050
F16 -0.00036 0.00102 0.00050
F17 -0.00023 -0.00003 -0.00002
F18 -0.00131 0.00270 0.00038
F19 0.00055 -0.00048 0.00058
F20 -0.00007 -0.00053 0.00009
F21 -0.00025 0.00043 0.00030
F22 0.00157 -0.00094 -0.00028
F23 0.00015 -0.00086 -0.00015
F24 -0.00201 -0.00095 -0.00002
F25 -0.00098 0.00073 -0.00075
F26 0.00055 0.00128 0.00059
F27 -0.00055 -0.00006 -0.00193
F28 -0.00033 0.00050 -0.00021
F29 -0.00021 -0.00041 -0.00010
F30 -0.00248 -0.00646 0.00219
F31 0.00007 0.00043 -0.00111
F32 -0.00033 -0.00045 -0.00025
F33 -0.00091 -0.00070 -0.00060
F34 -0.00008 -0.00097 0.00141
F35 -0.00015 -0.00004 -0.00419
F36 0.00027 0.00024 -0.00053
F37 0.00035 0.00043 -0.00081
F38 -0.00570 -0.00373 0.00341
F39 0.00023 -0.00069 -0.00046
F40 0.00016 -0.00012 -0.00013
F41 0.00236 0.00794 -0.00367
F42 -0.00241 0.00011 0.00120
F43 -0.00792 -0.01352 -0.00873
F44 0.00015 0.00011 -0.00013
Ge1 -0.00029 -0.00077 -0.00124
Ge2 0.00286 -0.00061 -0.00239
Ge3 0.00007 0.00135 0.00340
Ru1 0.00145 -0.00022 0.00127
Ru2 -0.00091 0.00097 -0.00043
Ru3 -0.10953 -0.08290 -0.00291
Hg1 -0.00088 0.00200 -0.00181
Hg2 0.00069 -0.00064 -0.00345
Pb1 -0.00087 -0.01162 -0.00439
Pb2 0.00006 -0.00131 -0.00058
Pb3 -0.00064 0.00472 0.00009
Pb4 0.00821 0.00940 0.00350

F10 moved by 0.00295 0.00248 0.01450; energy -141490.061211
F1 0.00073 0.00084 0.00006
F2 0.00037 -0.00039 0.00057
F3 -0.00074 0.00071 0.00055
F4 -0.00032 0.00040 0.00046
F5 0.00101 0.00057 -0.00137
F6 -0.00735 -0.00442 -0.00265
F7 -0.00686 -0.00087 -0.00380
F8 0.00108 -0.00030 0.00141
F9 0.00034 -0.00022 -0.00116
F10 -0.06594 -0.04035 -0.05753
F11 0.00029 0.00044 -0.00002
F12 0.00038 -0.00021 -0.00090
F13 -0.00005 -0.00030 0.00018
F14 0.01167 0.00438 -0.00425
F15 0.00052 0.00084 -0.00090
F16 -0.00047 -0.00117 0.00033
F17 -0.00270 -0.00088 -0.00034
F18 0.00075 -0.00050 0.00144
F19 0.00004 0.00026 -0.00041
F20 0.00054 -0.00059 0.00102
F21 -0.00017 0.00079 0.00085
F22 -0.00070 0.00003 0.00070
F23 0.00032 -0.00088 0.00109
F24 0.00136 0.00018 -0.00051
F25 0.00000 0.00010 0.00011
F26 -0.00379 0.00031 0.00801
F27 -0.00064 -0.00001 0.00014
F28 -0.00047 0.00073 0.00069
F29 0.00024 -0.00089 0.00222
F30 -0.00068 -0.00126 -0.00095
F31 0.00017 0.00009 0.00346
F32 -0.00018 -0.00046 0.00004
F33 0.00026 -0.00092 0.00041
F34 -0.00009 -0.00138 0.00124
F35 0.00232 0.00163 0.02155
F36 -0.00090 0.00012 0.00101
F37 0.00009 -0.00003 0.00084
F38 0.00428 0.00299 -0.00293
F39 -0.00053 0.00038 -0.00070
F40 0.00067 -0.00047 0.00100
F41 0.01623 -0.00028 0.00444
F42 -0.00075 -0.00079 -0.00051
F43 0.00677 0.01126 0.00439
F44 -0.00002 0.00020 0.00030
Ge1 -0.00322 -0.00193 0.00309
Ge2 0.00193 0.00286 -0.00199
Ge3 0.00067 0.00203 -0.00387
Ru1 0.00373 0.00193 -0.00794
Ru2 -0.00110 0.00148 -0.00339
Ru3 0.03838 0.02148 0.03485
Hg1 0.00103 -0.00079 -0.00021
Hg2 -0.00173 0.00029 -0.00102
Pb1 0.00656 0.01121 0.00730
Pb2 -0.00041 -0.00104 -0.00354
Pb3 0.00075 -0.00237 -0.00279
Pb4 -0.00369 -0.00486 -0.00005

F10 moved by -0.00295 -0.00248 -0.01450; energy -141490.061224
F1 -0.00053 0.00032 0.00004
F2 -0.00093 -0.00061 -0.00009
F3 -0.00027 -0.00086 0.00016
F4 0.00041 0.00023 -0.00043
F5 -0.00016 -0.00047 0.00042
F6 0.00712 0.00550 0.00409
F7 0.00658 -0.00023 0.00500
F8 0.00055 0.00043 -0.00026
F9 -0.00187 0.00155 0.00250
F10 0.06510 0.03987 0.05653
F11 0.00001 -0.00027 0.00062
F12 0.00030 -0.00008 -0.00148
F13 0.00016 -0.00021 -0.00024
F14 -0.01125 -0.00426 0.00457
F15 0.00029 0.00186 -0.00002
F16 -0.00041 0.00115 0.00031
F17 -0.00017 -0.00016 -0.00021
F18 0.00004 0.00148 0.00130
F19 0.00057 -0.00009 0.00003
F20 -0.00027 -0.00045 -0.00026
F21 -0.00021 0.00025 -0.00009
F22 0.00095 -0.00038 0.00018
F23 0.00006 -0.00092 -0.00047
F24 -0.00165 -0.00027 0.00049
F25 0.00008 -0.00078 0.00023
F26 0.00467 -0.00076 -0.00811
F27 -0.00070 -0.00020 -0.00191
F28 -0.00034 0.00051 -0.00048
F29 0.00006 -0.00033 -0.00132
F30 0.00150 0.00066 0.00140
F31 -0.00012 0.00049 -0.00275
F32 -0.00018 -0.00026 -0.00040
F33 -0.00054 -0.00081 -0.00090
F34 0.00013 -0.00024 0.00087
F35 -0.00204 -0.00259 -0.01972
F36 0.00022 0.00022 -0.00090
F37 0.00004 0.00035 -0.00092
F38 -0.00428 -0.00225 0.00253
F39 0.00097 -0.00032 0.00017
F40 0.00010 -0.00001 -0.00032
F41 -0.01681 0.00065 -0.00368
F42 -0.00018 0.00093 0.00111
F43 -0.00716 -0.01008 -0.00294
F44 0.00061 -0.00001 -0.00052
Ge1 -0.00153 -0.00145 0.00054
Ge2 -0.00198 0.00019 0.00034
Ge3 0.00068 0.00187 0.00449
Ru1 0.00223 0.00015 0.00584
Ru2 -0.00143 0.00085 0.00079
Ru3 -0.03618 -0.02276 -0.03719
Hg1 -0.00010 0.00039 -0.00052
Hg2 -0.00041 -0.00016 -0.00218
Pb1 -0.00511 -0.01250 -0.00735
Pb2 0.00014 -0.00165 0.00113
Pb3 -0.00030 0.00169 0.00108
Pb4 0.00356 0.00485 -0.00110

F11 moved by 0.01500 0.00001 -0.00001; energy -141490.061269
F1 0.02403 -0.01845 0.00644
F2 0.00207 -0.00017 -0.00003
F3 0.00465 -0.00398 0.00260
F4 -0.00017 0.00054 0.00061
F5 -0.00511 0.00220 -0.00418
F6 -0.00012 -0.00230 -0.00171
F7 0.00019 -0.00051 0.00031
F8 0.00047 0.00000 0.00093
F9 -0.00112 0.00060 0.00116
F10 0.00037 0.00028 -0.00031
F11 -0.06803 0.03770 -0.00151
F12 0.00003 -0.00819 -0.01031
F13 -0.00007 -0.00030 -0.00001
F14 -0.00012 -0.00004 -0.00003
F15 -0.00160 0.00001 -0.00064
F16 0.00003 -0.00220 0.00001
F17 -0.00111 -0.00062 -0.00006
F18 0.00450 0.00224 0.00536
F19 0.01068 0.02091 0.00377
F20 0.00088 -0.00047 -0.00016
F21 -0.00090 0.00156 -0.00351
F22 0.00262 0.00010 0.00004
F23 0.00031 -0.00087 0.00047
F24 -0.00018 -0.00006 -0.00015
F25 -0.00003 -0.00028 0.00015
F26 0.00047 -0.00017 0.00006
F27 -0.00062 -0.00007 -0.00093
F28 -0.00029 0.00045 -0.00028
F29 0.00001 -0.00057 0.00004
F30 0.00059 -0.00035 0.00017
F31 0.00022 0.00008 0.00069
F32 -0.00083 -0.00078 -0.00047
F33 -0.00033 -0.00086 -0.00020
F34 0.00005 -0.00087 0.00102
F35 0.00062 -0.00072 0.00019
F36 0.00002 0.00025 -0.00020
F37 0.00012 0.00016 -0.00010
F38 -0.00024 0.00017 0.00039
F39 0.00035 0.00001 -0.00013
F40 0.00034 -0.00027 0.00037
F41 -0.00011 0.00025 0.00012
F42 -0.00048 0.00016 0.00055
F43 0.00017 0.00008 0.00013
F44 0.00013 0.00014 -0.00002
Ge1 0.03365 -0.04895 0.00685
Ge2 0.00005 0.00146 -0.00071
Ge3 0.00032 0.00190 0.00036
Ru1 -0.00215 0.00652 -0.00180
Ru2 -0.00023 0.00127 -0.00194
Ru3 -0.00003 0.00042 0.00077
Hg1 -0.00841 0.00023 0.00069
Hg2 0.00649 0.01493 -0.00490
Pb1 -0.00325 -0.00063 -0.00156
Pb2 -0.00035 -0.00203 0.00275
Pb3 0.00004 -0.00013 -0.00053
Pb4 0.00143 0.00023 -0.00063

F11 moved by -0.01500 -0.00001 0.00001; energy -141490.061269
F1 -0.02446 0.02022 -0.00658
F2 -0.00263 -0.00084 0.00052
F3 -0.00549 0.00373 -0.00178
F4 0.00027 0.00009 -0.00059
F5 0.00593 -0.00229 0.00350
F6 -0.00010 0.00337 0.00323
F7 -0.00045 -0.00055 0.00092
F8 0.00115 0.00013 0.00022
F9 -0.00033 0.00063 0.00020
F10 -0.00063 -0.00032 -0.00029
F11 0.06745 -0.03757 0.00206
F12 0.00079 0.00790 0.00786
F13 0.00018 -0.00021 -0.00005
F14 0.00041 0.00004 0.00016
F15 0.00241 0.00266 -0.00026
F16 -0.00090 0.00218 0.00064
F17 -0.00171 -0.00042 -0.00047
F18 -0.00379 -0.00133 -0.00269
F19 -0.01010 -0.02042 -0.00409
F20 -0.00059 -0.00056 0.00093
F21 0.00056 -0.00049 0.00427
F22 -0.00236 -0.00043 0.00083
F23 0.00007 -0.00093 0.00014
F24 -0.00013 -0.00003 0.00014
F25 0.00009 -0.00039 0.00018
F26 0.00028 -0.00023 0.00018
F27 -0.00071 -0.00014 -0.00086
F28 -0.00050 0.00079 0.00047
F29 0.00028 -0.00065 0.00085
F30 0.00025 -0.00027 0.00031
F31 -0.00018 0.00050 -0.00006
F32 0.00046 0.00005 0.00010
F33 0.00004 -0.00086 -0.00030
F34 0.00000 -0.00074 0.00108
F35 -0.00046 -0.00035 0.00057
F36 -0.00070 0.00009 0.00030
F37 0.00001 0.00016 0.00002
F38 0.00023 0.00055 -0.00078
F39 0.00010 0.00004 -0.00040
F40 0.00043 -0.00022 0.00029
F41 0.00002 0.00002 0.00070
F42 -0.00048 0.00001 0.00010
F43 -0.00034 0.00133 0.00130
F44 0.00046 0.00005 -0.00021
Ge1 -0.03737 0.04512 -0.00322
Ge2 -0.00012 0.00156 -0.00092
Ge3 0.00102 0.00200 0.00031
Ru1 0.00806 -0.00439 -0.00020
Ru2 -0.00229 0.00108 -0.00064
Ru3 0.00134 -0.00199 -0.00311
Hg1 0.00936 -0.00063 -0.00147
Hg2 -0.00835 -0.01488 0.00165
Pb1 0.00454 -0.00082 0.00175
Pb2 0.00005 -0.00069 -0.00510
Pb3 0.00041 -0.00052 -0.00116
Pb4 -0.00151 -0.00010 -0.00053

F11 moved by 0.00261 0.01477 0.00000; energy -141490.059618
F1 -0.02189 0.00543 -0.00335
F2 0.00256 0.00008 -0.00040
F3 -0.00189 -0.00155 -0.00010
F4 -0.00059 0.00148 0.00151
F5 -0.00201 0.01618 -0.03421
F6 -0.00480 0.00994 0.01292
F7 -0.00047 0.00206 -0.00191
F8 0.00104 0.00243 -0.00003
F9 -0.00149 0.00163 -0.00021
F10 0.00021 0.00072 -0.00012
F11 0.02851 -0.30070 0.02729
F12 -0.01285 0.01068 0.02604
F13 0.00045 0.00066 -0.00013
F14 0.00324 0.00294 0.00004
F15 -0.00102 0.00751 -0.00084
F16 -0.00088 0.00487 0.00096
F17 -0.01170 0.00269 -0.00296
F18 0.01456 -0.00129 0.01559
F19 0.03424 0.03389 0.00870
F20 0.00039 -0.00219 0.00175
F21 0.00375 -0.00661 -0.01216
F22 0.00115 -0.00509 -0.00421
F23 0.00021 -0.00114 0.00040
F24 0.00016 -0.00010 -0.00120
F25 -0.00015 0.00053 -0.00023
F26 0.00040 -0.00009 0.00016
F27 -0.00062 -0.00012 -0.00087
F28 -0.00090 0.00119 0.00154
F29 -0.00024 -0.00063 -0.00081
F30 0.00107 -0.00116 0.00110
F31 -0.00018 0.00058 -0.00069
F32 0.00060 0.00014 0.00095
F33 -0.00035 -0.00089 -0.00010
F34 0.00011 -0.00119 0.00127
F35 -0.00012 -0.00023 0.00009
F36 0.00004 -0.00015 -0.00008
F37 0.00000 -0.00007 0.00001
F38 -0.00273 -0.00300 0.00022
F39 -0.00018 -0.00008 -0.00054
F40 0.00032 -0.00008 0.00027
F41 0.00002 0.00047 0.00067
F42 -0.00064 0.00057 0.00180
F43 -0.00069 0.00316 0.00243
F44 -0.00002 0.00041 0.00009
Ge1 -0.03477 0.20303 -0.02052
Ge2 0.00006 0.00113 -0.00129
Ge3 0.00063 0.00252 0.00011
Ru1 0.00858 -0.00226 0.00034
Ru2 -0.00094 -0.00278 -0.00213
Ru3 0.00064 -0.01126 -0.00497
Hg1 -0.00534 0.00140 -0.00158
Hg2 0.00270 0.01025 -0.00792
Pb1 -0.00304 0.00653 -0.00259
Pb2 0.00001 0.01012 -0.00793
Pb3 0.00021 -0.00055 -0.00143
Pb4 0.00462 -0.00199 0.00924

F11 moved by -0.00261 -0.01477 0.00000; energy -141490.059708
F1 0.02215 -0.00454 0.00346
F2 -0.00322 -0.00108 0.00091
F3 0.00080 0.00150 0.00079
F4 0.00069 -0.00086 -0.00149
F5 0.00284 -0.01603 0.03281
F6 0.00475 -0.00903 -0.01174
F7 0.00022 -0.00313 0.00315
F8 0.00056 -0.00233 0.00117
F9 0.00002 -0.00040 0.00159
F10 -0.00047 -0.00076 -0.00049
F11 -0.02254 0.28095 -0.02444
F12 0.01333 -0.01090 -0.02808
F13 -0.00034 -0.00117 0.00007
F14 -0.00296 -0.00295 0.00010
F15 0.00186 -0.00483 -0.00002
F16 0.00002 -0.00490 -0.00032
F17 0.00925 -0.00379 0.00253
F18 -0.01414 0.00238 -0.01322
F19 -0.03263 -0.03276 -0.00877
F20 -0.00012 0.00116 -0.00102
F21 -0.00413 0.00786 0.01301
F22 -0.00097 0.00480 0.00516
F23 0.00016 -0.00066 0.00020
F24 -0.00046 0.00000 0.00118
F25 0.00022 -0.00120 0.00056
F26 0.00035 -0.00031 0.00006
F27 -0.00072 -0.00008 -0.00092
F28 0.00010 0.00004 -0.00136
F29 0.00053 -0.00059 0.00170
F30 -0.00024 0.00055 -0.00062
F31 0.00023 0.00001 0.00132
F32 -0.00097 -0.00088 -0.00133
F33 0.00007 -0.00083 -0.00040
F34 -0.00006 -0.00043 0.00082
F35 0.00028 -0.00084 0.00068
F36 -0.00072 0.00049 0.00017
F37 0.00013 0.00039 -0.00010
F38 0.00275 0.00374 -0.00060
F39 0.00063 0.00013 0.00002
F40 0.00045 -0.00041 0.00039
F41 -0.00011 -0.00019 0.00014
F42 -0.00032 -0.00041 -0.00118
F43 0.00053 -0.00178 -0.00103
F44 0.00061 -0.00022 -0.00032
Ge1 0.02454 -0.18491 0.02144
Ge2 -0.00012 0.00190 -0.00031
Ge3 0.00071 0.00137 0.00059
Ru1 -0.00274 0.00416 -0.00231
Ru2 -0.00158 0.00515 -0.00046
Ru3 0.00066 0.00976 0.00265
Hg1 0.00616 -0.00171 0.00086
Hg2 -0.00568 -0.01255 0.00524
Pb1 0.00437 -0.00811 0.00271
Pb2 -0.00033 -0.01281 0.00571
Pb3 0.00024 -0.00010 -0.00025
Pb4 -0.00467 0.00213 -0.01044

F11 moved by 0.00295 0.00248 0.01450; energy -141490.061348
F1 0.01014 -0.00719 -0.00368
F2 0.00004 -0.00061 -0.00033
F3 0.00266 -0.00251 0.00096
F4 -0.00003 0.00059 0.00037
F5 -0.00033 -0.01753 0.01654
F6 -0.00215 0.00684 0.00552
F7 -0.00041 0.00013 -0.00050
F8 0.00119 0.00005 0.00114
F9 -0.00018 0.00010 0.00090
F10 -0.00073 -0.00036 -0.00035
F11 -0.00889 -0.01627 -0.05501
F12 -0.01029 0.01697 0.01270
F13 0.00024 -0.00017 0.00018
F14 -0.00070 -0.00094 0.00034
F15 -0.00007 0.00146 -0.00248
F16 -0.00056 -0.00033 -0.00017
F17 -0.00172 -0.00045 -0.00079
F18 0.00415 0.00256 0.00300
F19 0.00978 0.01285 -0.00321
F20 -0.00147 -0.00032 -0.00046
F21 -0.00450 -0.00295 0.01045
F22 0.00021 -0.00069 -0.00071
F23 0.00032 -0.00099 0.00093
F24 -0.00063 0.00007 0.00112
F25 0.00022 -0.00103 0.00111
F26 0.00030 -0.00030 0.00073
F27 -0.00072 -0.00046 -0.00030
F28 -0.00073 0.00096 0.00111
F29 0.00064 -0.00080 0.00258
F30 0.00038 -0.00047 0.00083
F31 0.00005 0.00031 -0.00024
F32 0.00059 0.00064 0.00068
F33 -0.00039 -0.00091 0.00041
F34 -0.00005 -0.00060 0.00171
F35 0.00034 -0.00030 -0.00139
F36 -0.00122 0.00007 0.00092
F37 0.00012 0.00034 0.00059
F38 0.00113 0.00073 0.00032
F39 0.00092 0.00011 0.00067
F40 0.00077 -0.00038 0.00120
F41 -0.00009 0.00006 0.00093
F42 -0.00035 0.00020 0.00121
F43 -0.00052 0.00180 0.00188
F44 -0.00030 0.00027 0.00066
Ge1 0.00167 0.00456 0.02551
Ge2 -0.00031 0.00182 -0.00436
Ge3 0.00120 0.00209 -0.00230
Ru1 0.00193 0.00324 0.00211
Ru2 -0.00217 -0.00005 -0.00400
Ru3 0.00316 -0.00299 -0.00310
Hg1 -0.00275 0.00018 0.00321
Hg2 0.00003 0.00140 0.00127
Pb1 -0.00201 -0.00091 -0.00046
Pb2 0.00405 -0.00105 -0.00970
Pb3 0.00046 -0.00078 -0.00348
Pb4 -0.00245 0.00195 -0.00679

F11 moved by -0.00295 -0.00248 -0.01450; energy -141490.061338
F1 -0.00984 0.00830 0.00389
F2 -0.00062 -0.00040 0.00082
F3 -0.00360 0.00232 -0.00023
F4 0.00013 0.00004 -0.00035
F5 0.00125 0.01800 -0.01767
F6 0.00202 -0.00597 -0.00413
F7 0.00016 -0.00120 0.00175
F8 0.00043 0.00008 0.00000
F9 -0.00129 0.00114 0.00047
F10 0.00048 0.00033 -0.00025
F11 0.00878 0.01736 0.05538
F12 0.01072 -0.01681 -0.01489
F13 -0.00012 -0.00034 -0.00025
F14 0.00100 0.00096 -0.00020
F15 0.00088 0.00121 0.00158
F16 -0.00032 0.00032 0.00081
F17 -0.00109 -0.00058 0.00026
F18 -0.00346 -0.00164 -0.00030
F19 -0.00918 -0.01264 0.00271
F20 0.00172 -0.00072 0.00120
F21 0.00396 0.00386 -0.00936
F22 0.00002 0.00037 0.00162
F23 0.00005 -0.00081 -0.00032
F24 0.00032 -0.00016 -0.00114
F25 -0.00015 0.00036 -0.00078
F26 0.00044 -0.00010 -0.00050
F27 -0.00062 0.00025 -0.00148
F28 -0.00007 0.00027 -0.00092
F29 -0.00034 -0.00043 -0.00168
F30 0.00047 -0.00015 -0.00034
F31 -0.00001 0.00027 0.00086
F32 -0.00095 -0.00136 -0.00104
F33 0.00011 -0.00081 -0.00091
F34 0.00009 -0.00101 0.00039
F35 -0.00018 -0.00076 0.00215
F36 0.00054 0.00027 -0.00082
F37 0.00001 -0.00003 -0.00068
F38 -0.00116 -0.00002 -0.00071
F39 -0.00047 -0.00006 -0.00120
F40 -0.00001 -0.00011 -0.00054
F41 0.00001 0.00021 -0.00011
F42 -0.00061 -0.00003 -0.00055
F43 0.00035 -0.00040 -0.00046
F44 0.00089 -0.00008 -0.00088
Ge1 -0.00603 -0.00958 -0.02180
Ge2 0.00024 0.00120 0.00272
Ge3 0.00015 0.00181 0.00297
Ru1 0.00400 -0.00116 -0.00409
Ru2 -0.00037 0.00239 0.00144
Ru3 -0.00188 0.00143 0.00075
Hg1 0.00368 -0.00057 -0.00394
Hg2 -0.00197 -0.00085 -0.00456
Pb1 0.00333 -0.00057 0.00060
Pb2 -0.00429 -0.00167 0.00729
Pb3 -0.00001 0.00013 0.00179
Pb4 0.00241 -0.00183 0.00566

F12 moved by 0.01500 0.00001 -0.00001; energy -141490.061171
F1 0.00164 0.00297 0.01632
F2 -0.00028 -0.00003 0.00069
F3 0.00055 -0.00105 0.00076
F4 0.00065 0.00031 0.00043
F5 -0.00048 0.00014 -0.00325
F6 0.00023 -0.00001 0.00001
F7 0.00015 0.00014 -0.00039
F8 0.00289 0.00463 0.00375
F9 -0.00095 0.00056 0.00049
F10 0.00019 0.00017 -0.00036
F11 -0.00029 -0.01316 -0.00821
F12 -0.08113 -0.01668 0.04698
F13 0.00041 0.00031 0.00011
F14 0.00027 0.00011 -0.00021
F15 -0.00231 0.00689 -0.00467
F16 0.00383 -0.00591 0.00150
F17 0.00036 -0.00024 0.00024
F18 -0.00047 0.00104 0.00076
F19 0.03352 0.00513 -0.01639
F20 0.01976 0.00729 -0.00406
F21 -0.00311 0.00308 0.00243
F22 0.00103 -0.00102 -0.00016
F23 0.00072 -0.00085 0.00004
F24 0.00002 -0.00010 -0.00040
F25 -0.00009 -0.00001 -0.00024
F26 0.00032 -0.00013 -0.00026
F27 -0.00046 0.00015 -0.00126
F28 0.00017 -0.00075 -0.00367
F29 -0.00066 -0.00027 -0.00059
F30 0.00031 0.00007 -0.00060
F31 0.00025 0.00015 0.00085
F32 0.00108 -0.00018 0.00998
F33 0.00005 -0.00089 -0.00057
F34 -0.00021 -0.00083 0.00064
F35 0.00010 -0.00078 0.00139
F36 0.00071 0.00066 -0.00107
F37 0.00034 0.00008 -0.00054
F38 -0.00026 0.00040 -0.00020
F39 -0.00031 -0.00006 -0.00067
F40 0.00080 -0.00037 0.00087
F41 -0.00012 0.00043 -0.00016
F42 -0.00053 0.00002 -0.00025
F43 0.00015 0.00006 -0.00008
F44 -0.00028 0.00029 0.00019
Ge1 0.02163 -0.00279 -0.01888
Ge2 0.00048 0.00121 0.00101
Ge3 -0.00120 0.00181 0.00223
Ru1 0.00005 0.00389 -0.00301
Ru2 -0.00284 -0.00037 -0.00489
Ru3 -0.00012 -0.00095 0.00109
Hg1 -0.01154 0.00284 -0.00552
Hg2 -0.00019 -0.00061 -0.00373
Pb1 0.00058 -0.00109 0.00048
Pb2 0.01308 0.00411 -0.01174
Pb3 0.00053 0.00029 0.00142
Pb4 0.00097 -0.00013 0.00138

F12 moved by -0.01500 -0.00001 0.00001; energy -141490.061160
F1 -0.00134 -0.00184 -0.01634
F2 -0.00029 -0.00099 -0.00021
F3 -0.00157 0.00087 -0.00005
F4 -0.00057 0.00033 -0.00040
F5 0.00130 -0.00005 0.00236
F6 -0.00044 0.00110 0.00154
F7 -0.00040 -0.00119 0.00161
F8 -0.00128 -0.00441 -0.00260
F9 -0.00052 0.00068 0.00087
F10 -0.00045 -0.00020 -0.00025
F11 0.00046 0.01331 0.00883
F12 0.08196 0.01623 -0.04868
F13 -0.00029 -0.00082 -0.00017
F14 0.00003 -0.00009 0.00035
F15 0.00302 -0.00428 0.00386
F16 -0.00482 0.00609 -0.00089
F17 -0.00321 -0.00078 -0.00078
F18 0.00126 -0.00008 0.00199
F19 -0.03188 -0.00477 0.01537
F20 -0.02029 -0.00871 0.00500
F21 0.00277 -0.00206 -0.00175
F22 -0.00079 0.00067 0.00102
F23 -0.00035 -0.00095 0.00058
F24 -0.00033 0.00000 0.00038
F25 0.00015 -0.00066 0.00057
F26 0.00043 -0.00028 0.00050
F27 -0.00088 -0.00037 -0.00052
F28 -0.00101 0.00205 0.00398
F29 0.00095 -0.00096 0.00149
F30 0.00053 -0.00070 0.00109
F31 -0.00021 0.00043 -0.00024
F32 -0.00141 -0.00050 -0.01018
F33 -0.00034 -0.00083 0.00009
F34 0.00025 -0.00079 0.00147
F35 0.00007 -0.00029 -0.00064
F36 -0.00137 -0.00032 0.00117
F37 -0.00021 0.00023 0.00046
F38 0.00023 0.00031 -0.00018
F39 0.00076 0.00011 0.00015
F40 -0.00004 -0.00012 -0.00021
F41 0.00004 -0.00016 0.00099
F42 -0.00043 0.00015 0.00092
F43 -0.00033 0.00137 0.00152
F44 0.00087 -0.00010 -0.00041
Ge1 -0.02663 -0.00049 0.02192
Ge2 -0.00055 0.00183 -0.00266
Ge3 0.00256 0.00209 -0.00159
Ru1 0.00590 -0.00184 0.00105
Ru2 0.00035 0.00269 0.00233
Ru3 0.00143 -0.00066 -0.00346
Hg1 0.01240 -0.00325 0.00486
Hg2 -0.00191 0.00074 0.00051
Pb1 0.00069 -0.00037 -0.00034
Pb2 -0.01320 -0.00669 0.00939
Pb3 -0.00008 -0.00096 -0.00315
Pb4 -0.00100 0.00024 -0.00252

F12 moved by 0.00261 0.01477 0.00000; energy -141490.061095
F1 0.00103 -0.00411 0.00648
F2 0.00045 0.00041 0.00055
F3 -0.00088 0.00159 0.00057
F4 0.00043 0.00009 0.00030
F5 0.00034 -0.00133 -0.00129
F6 -0.00009 0.00100 0.00095
F7 -0.00011 -0.00004 -0.00012
F8 0.00817 0.00922 0.00686
F9 -0.00080 0.00040 0.00017
F10 -0.00005 0.00007 -0.00039
F11 -0.00774 0.00993 0.01538
F12 -0.02988 -0.08699 0.02473
F13 0.00054 0.00068 0.00025
F14 0.00050 0.00012 -0.00022
F15 0.00405 0.01768 -0.01981
F16 -0.00455 0.00398 -0.00022
F17 -0.00141 0.00014 -0.00012
F18 0.00033 0.00149 0.00121
F19 0.01494 -0.00253 -0.00553
F20 0.01234 0.00008 -0.00172
F21 -0.00025 0.01137 -0.00343
F22 0.00032 -0.00072 0.00012
F23 0.00046 -0.00089 0.00007
F24 -0.00007 -0.00007 -0.00018
F25 -0.00010 0.00009 -0.00029
F26 0.00041 -0.00013 -0.00028
F27 -0.00051 0.00020 -0.00118
F28 -0.00061 -0.00069 -0.00002
F29 -0.00070 -0.00043 -0.00130
F30 0.00032 -0.00010 -0.00025
F31 0.00002 0.00056 0.00078
F32 -0.00013 -0.00437 0.00210
F33 -0.00015 -0.00092 -0.00053
F34 -0.00003 -0.00110 0.00071
F35 -0.00004 -0.00023 0.00058
F36 0.00135 0.00094 -0.00107
F37 0.00018 -0.00009 -0.00040
F38 -0.00006 0.00028 -0.00026
F39 -0.00014 -0.00005 -0.00053
F40 0.00090 -0.00064 0.00130
F41 -0.00010 0.00037 0.00005
F42 -0.00051 0.00002 -0.00015
F43 -0.00001 0.00055 0.00041
F44 -0.00005 0.00025 0.00035
Ge1 -0.00492 0.02339 0.01929
Ge2 0.00047 0.00143 0.00138
Ge3 -0.00055 0.00194 0.00182
Ru1 0.00389 -0.00469 -0.00229
Ru2 -0.00448 0.00221 -0.00770
Ru3 0.00025 -0.00183 -0.00005
Hg1 -0.00308 0.00316 -0.00280
Hg2 -0.00348 -0.00836 -0.00384
Pb1 0.00070 -0.00098 0.00059
Pb2 0.01241 0.02734 -0.03198
Pb3 0.00041 0.00000 0.00004
Pb4 0.00025 0.00031 0.00094

F12 moved by -0.00261 -0.01477 0.00000; energy -141490.061100
F1 -0.00067 0.00537 -0.00618
F2 -0.00104 -0.00143 -0.00007
F3 -0.00014 -0.00175 0.00014
F4 -0.00032 0.00054 -0.00029
F5 0.00048 0.00141 0.00042
F6 -0.00012 0.00009 0.00059
F7 -0.00014 -0.00103 0.00137
F8 -0.00626 -0.00868 -0.00552
F9 -0.00067 0.00083 0.00120
F10 -0.00021 -0.00010 -0.00022
F11 0.00823 -0.00982 -0.01511
F12 0.03086 0.08626 -0.02919
F13 -0.00042 -0.00119 -0.00030
F14 -0.00019 -0.00010 0.00036
F15 -0.00321 -0.01470 0.01837
F16 0.00359 -0.00394 0.00083
F17 -0.00143 -0.00117 -0.00043
F18 0.00046 -0.00051 0.00153
F19 -0.01444 0.00258 0.00520
F20 -0.01238 -0.00108 0.00247
F21 -0.00008 -0.01079 0.00431
F22 -0.00008 0.00040 0.00078
F23 -0.00009 -0.00091 0.00055
F24 -0.00024 -0.00002 0.00017
F25 0.00017 -0.00077 0.00064
F26 0.00034 -0.00028 0.00052
F27 -0.00082 -0.00042 -0.00060
F28 -0.00024 0.00199 0.00029
F29 0.00100 -0.00079 0.00223
F30 0.00053 -0.00053 0.00076
F31 0.00002 0.00002 -0.00017
F32 -0.00021 0.00367 -0.00254
F33 -0.00014 -0.00080 0.00004
F34 0.00007 -0.00052 0.00140
F35 0.00021 -0.00083 0.00017
F36 -0.00203 -0.00060 0.00117
F37 -0.00005 0.00040 0.00032
F38 0.00003 0.00043 -0.00012
F39 0.00060 0.00009 0.00002
F40 -0.00013 0.00015 -0.00062
F41 0.00002 -0.00011 0.00078
F42 -0.00045 0.00015 0.00082
F43 -0.00016 0.00088 0.00104
F44 0.00064 -0.00006 -0.00057
Ge1 0.00010 -0.02635 -0.01504
Ge2 -0.00054 0.00159 -0.00308
Ge3 0.00191 0.00197 -0.00118
Ru1 0.00207 0.00674 0.00036
Ru2 0.00192 0.00019 0.00509
Ru3 0.00104 0.00024 -0.00235
Hg1 0.00401 -0.00357 0.00212
Hg2 0.00135 0.00847 0.00067
Pb1 0.00058 -0.00050 -0.00048
Pb2 -0.01309 -0.03026 0.03120
Pb3 0.00004 -0.00067 -0.00178
Pb4 -0.00029 -0.00018 -0.00211

F12 moved by 0.00295 0.00248 0.01450; energy -141490.060226
F1 0.02653 0.00733 0.03306
F2 -0.00050 -0.00103 -0.00114
F3 -0.00099 -0.00053 -0.00077
F4 0.00198 -0.00007 -0.00259
F5 -0.00109 -0.00025 0.00733
F6 -0.00103 0.00200 0.00281
F7 -0.00001 -0.00184 0.00245
F8 0.00334 0.00645 -0.00294
F9 -0.00080 0.00037 0.00284
F10 -0.00052 -0.00018 0.00010
F11 -0.00992 0.02737 0.01216
F12 0.02601 0.00172 -0.21676
F13 0.00158 0.00197 0.00006
F14 -0.00046 -0.00036 0.00104
F15 -0.00565 -0.02285 0.01392
F16 0.00011 -0.00182 -0.00172
F17 -0.00230 -0.00064 -0.00175
F18 0.00268 -0.00052 0.00339
F19 -0.02311 -0.00303 0.00040
F20 -0.01052 -0.00080 -0.00944
F21 0.00124 -0.01093 -0.00564
F22 0.00026 0.00226 0.00219
F23 0.00041 -0.00157 0.00098
F24 -0.00090 0.00021 0.00183
F25 0.00041 -0.00173 0.00242
F26 0.00016 -0.00052 0.00175
F27 -0.00080 -0.00094 0.00022
F28 -0.00448 0.00357 0.00847
F29 0.00102 -0.00146 0.00441
F30 0.00100 -0.00176 0.00367
F31 -0.00009 0.00061 -0.00321
F32 0.01983 0.01060 0.02355
F33 -0.00049 -0.00116 0.00119
F34 0.00005 -0.00084 0.00332
F35 0.00040 -0.00028 -0.00230
F36 -0.00288 -0.00115 0.00158
F37 -0.00023 0.00004 0.00145
F38 0.00024 0.00066 0.00189
F39 0.00224 0.00042 0.00226
F40 0.00154 0.00048 0.00160
F41 0.00025 -0.00079 0.00235
F42 -0.00043 0.00059 0.00338
F43 -0.00076 0.00273 0.00333
F44 -0.00017 0.00090 0.00100
Ge1 -0.01458 0.00553 0.09149
Ge2 -0.00104 0.00302 -0.01025
Ge3 0.00230 0.00364 -0.00442
Ru1 0.00341 0.00232 0.00790
Ru2 -0.01005 -0.01268 0.00025
Ru3 0.00246 -0.00075 -0.00801
Hg1 0.00175 -0.00213 0.01045
Hg2 -0.00050 0.00025 0.00882
Pb1 -0.00204 -0.00348 -0.00604
Pb2 -0.00437 -0.00822 0.02670
Pb3 0.00043 -0.00212 -0.00950
Pb4 -0.00095 0.00135 -0.01151

F12 moved by -0.00295 -0.00248 -0.01450; energy -141490.060210
F1 -0.02740 -0.00648 -0.03425
F2 -0.00009 0.00002 0.00163
F3 -0.00001 0.00036 0.00149
F4 -0.00186 0.00069 0.00258
F5 0.00194 0.00034 -0.00822
F6 0.00082 -0.00092 -0.00127
F7 -0.00025 0.00077 -0.00120
F8 -0.00172 -0.00626 0.00398
F9 -0.00066 0.00087 -0.00149
F10 0.00027 0.00015 -0.00070
F11 0.01048 -0.02776 -0.01166
F12 -0.02884 -0.00015 0.22499
F13 -0.00145 -0.00243 -0.00013
F14 0.00078 0.00039 -0.00090
F15 0.00656 0.02611 -0.01503
F16 -0.00092 0.00176 0.00239
F17 -0.00050 -0.00039 0.00121
F18 -0.00192 0.00150 -0.00066
F19 0.02370 0.00320 -0.00052
F20 0.01093 -0.00013 0.00996
F21 -0.00156 0.01189 0.00617
F22 -0.00005 -0.00261 -0.00129
F23 -0.00002 -0.00023 -0.00038
F24 0.00060 -0.00030 -0.00185
F25 -0.00034 0.00106 -0.00209
F26 0.00058 0.00012 -0.00151
F27 -0.00053 0.00073 -0.00200
F28 0.00353 -0.00218 -0.00802
F29 -0.00074 0.00024 -0.00351
F30 -0.00015 0.00112 -0.00317
F31 0.00013 -0.00002 0.00381
F32 -0.01934 -0.01108 -0.02291
F33 0.00021 -0.00056 -0.00169
F34 -0.00001 -0.00078 -0.00121
F35 -0.00024 -0.00079 0.00308
F36 0.00223 0.00149 -0.00151
F37 0.00036 0.00026 -0.00154
F38 -0.00028 0.00004 -0.00228
F39 -0.00178 -0.00037 -0.00278
F40 -0.00076 -0.00095 -0.00094
F41 -0.00033 0.00106 -0.00152
F42 -0.00054 -0.00041 -0.00271
F43 0.00059 -0.00130 -0.00189
F44 0.00076 -0.00070 -0.00123
Ge1 0.01412 -0.00914 -0.10052
Ge2 0.00097 0.00001 0.00858
Ge3 -0.00096 0.00028 0.00511
Ru1 0.00251 -0.00022 -0.00988
Ru2 0.00746 0.01478 -0.00263
Ru3 -0.00118 -0.00085 0.00561
Hg1 -0.00081 0.00172 -0.01129
Hg2 -0.00161 -0.00011 -0.01209
Pb1 0.00337 0.00207 0.00618
Pb2 0.00306 0.00390 -0.02645
Pb3 0.00002 0.00143 0.00774
Pb4 0.00090 -0.00124 0.01040

F13 moved by 0.01500 0.00001 -0.00001; energy -141490.060699
F1 0.00044 0.00065 0.00027
F2 0.00201 -0.00014 -0.00034
F3 -0.00037 0.00056 0.00009
F4 -0.00765 -0.00664 0.00058
F5 0.00041 0.00007 -0.00028
F6 -0.00014 0.00048 0.00065
F7 -0.00019 -0.00057 0.00054
F8 0.00645 0.00367 0.00973
F9 -0.00073 0.00053 0.00066
F10 -0.00015 -0.00003 -0.00041
F11 0.00002 0.00051 0.00044
F12 0.00069 0.00028 0.00025
F13 -0.14359 -0.16077 -0.00484
F14 0.00012 -0.00004 0.00011
F15 0.00051 0.00133 -0.00006
F16 -0.00032 -0.00143 0.00010
F17 -0.00240 -0.00092 -0.00206
F18 0.00054 0.00042 0.00143
F19 -0.00013 0.00023 0.00009
F20 0.00069 -0.00034 0.00078
F21 0.00097 -0.00140 0.00254
F22 0.00016 -0.00006 0.00039
F23 0.00066 0.00050 0.00049
F24 -0.00009 -0.00027 -0.00012
F25 -0.00044 -0.00018 0.00093
F26 0.00026 -0.00010 0.00003
F27 0.00041 0.00087 -0.00034
F28 0.00080 0.00096 -0.00008
F29 0.00048 -0.00300 -0.00213
F30 0.00023 0.00000 -0.00031
F31 0.01663 0.00211 -0.01160
F32 0.00456 0.01525 0.00149
F33 -0.00058 -0.00026 -0.00005
F34 0.00006 -0.00018 0.00051
F35 0.00050 -0.00028 -0.00154
F36 0.00045 0.00042 -0.00032
F37 0.00025 0.00075 0.00001
F38 0.00010 0.00050 -0.00032
F39 -0.00004 -0.00016 -0.00081
F40 -0.00676 -0.00339 -0.00299
F41 -0.00003 0.00016 0.00048
F42 -0.00059 0.00030 0.00029
F43 0.00000 0.00044 0.00053
F44 0.01347 0.00841 -0.00571
Ge1 -0.00223 -0.00236 -0.00004
Ge2 0.00149 -0.00079 -0.00080
Ge3 -0.00144 -0.00177 -0.00046
Ru1 -0.00022 0.00089 0.00778
Ru2 0.12053 0.15096 0.00984
Ru3 0.00071 -0.00056 -0.00099
Hg1 0.00070 -0.00006 -0.00062
Hg2 -0.00002 0.00134 -0.00299
Pb1 0.00039 -0.00115 0.00073
Pb2 -0.00581 -0.00665 -0.00200
Pb3 -0.00223 0.00008 0.00116
Pb4 0.00046 0.00081 -0.00071

F13 moved by -0.01500 -0.00001 0.00001; energy -141490.060695
F1 -0.00025 0.00050 -0.00016
F2 -0.00254 -0.00086 0.00081
F3 -0.00064 -0.00072 0.00062
F4 0.00775 0.00730 -0.00061
F5 0.00042 0.00002 -0.00065
F6 -0.00007 0.00060 0.00088
F7 -0.00006 -0.00048 0.00069
F8 -0.00492 -0.00367 -0.00879
F9 -0.00073 0.00071 0.00069
F10 -0.00011 -0.00001 -0.00020
F11 0.00028 -0.00035 0.00017
F12 -0.00001 -0.00058 -0.00260
F13 0.14413 0.16658 0.00569
F14 0.00019 0.00006 0.00003
F15 0.00029 0.00138 -0.00085
F16 -0.00056 0.00142 0.00055
F17 -0.00048 -0.00012 0.00154
F18 0.00024 0.00055 0.00130
F19 0.00075 -0.00006 -0.00045
F20 -0.00041 -0.00070 -0.00001
F21 -0.00136 0.00249 -0.00182
F22 0.00008 -0.00028 0.00050
F23 -0.00028 -0.00228 0.00012
F24 -0.00022 0.00018 0.00010
F25 0.00050 -0.00049 -0.00062
F26 0.00050 -0.00030 0.00019
F27 -0.00172 -0.00106 -0.00143
F28 -0.00159 0.00027 0.00026
F29 -0.00017 0.00182 0.00303
F30 0.00062 -0.00063 0.00080
F31 -0.01580 -0.00144 0.01176
F32 -0.00492 -0.01621 -0.00184
F33 0.00028 -0.00145 -0.00044
F34 -0.00002 -0.00145 0.00159
F35 -0.00034 -0.00078 0.00227
F36 -0.00111 -0.00009 0.00041
F37 -0.00012 -0.00043 -0.00010
F38 -0.00014 0.00021 -0.00008
F39 0.00050 0.00021 0.00028
F40 0.00756 0.00308 0.00367
F41 -0.00005 0.00011 0.00034
F42 -0.00037 -0.00013 0.00035
F43 -0.00017 0.00098 0.00091
F44 -0.01341 -0.00858 0.00576
Ge1 -0.00251 -0.00101 0.00360
Ge2 -0.00154 0.00383 -0.00079
Ge3 0.00276 0.00562 0.00113
Ru1 0.00620 0.00116 -0.00967
Ru2 -0.12372 -0.15462 -0.01288
Ru3 0.00059 -0.00104 -0.00137
Hg1 0.00022 -0.00033 -0.00014
Hg2 -0.00210 -0.00122 -0.00028
Pb1 0.00091 -0.00030 -0.00056
Pb2 0.00548 0.00401 -0.00042
Pb3 0.00268 -0.00072 -0.00288
Pb4 -0.00049 -0.00071 -0.00037

F13 moved by 0.00261 0.01477 0.00000; energy -141490.058710
F1 0.00044 0.00073 0.00040
F2 0.00171 -0.00034 -0.00031
F3 -0.00015 0.00066 -0.00011
F4 -0.00683 0.00971 0.00883
F5 0.00046 0.00010 -0.00010
F6 -0.00015 0.00048 0.00066
F7 -0.00016 -0.00072 0.00074
F8 0.00575 -0.00516 0.01126
F9 -0.00076 0.00048 0.00080
F10 -0.00017 -0.00001 -0.00036
F11 0.00008 0.00107 0.00026
F12 0.00096 0.00077 0.00101
F13 -0.17741 -0.37852 -0.02017
F14 0.00019 -0.00005 0.00019
F15 0.00060 0.00121 0.00007
F16 -0.00040 -0.00231 0.00012
F17 -0.00221 -0.00154 -0.00229
F18 0.00049 0.00041 0.00142
F19 0.00036 0.00038 0.00061
F20 -0.00031 0.00050 0.00031
F21 -0.00520 0.00735 -0.00251
F22 0.00009 0.00011 0.00056
F23 0.00090 0.00233 0.00029
F24 -0.00001 -0.00057 -0.00040
F25 -0.00040 -0.00034 0.00247
F26 -0.00016 0.00004 0.00060
F27 0.00077 0.00118 -0.00006
F28 0.00152 0.00063 -0.00078
F29 -0.00607 0.01207 0.00371
F30 0.00022 0.00005 -0.00030
F31 0.00693 -0.00067 -0.00709
F32 0.02188 0.02595 0.00346
F33 0.00021 0.00066 -0.00013
F34 0.00010 0.00139 0.00067
F35 0.00050 -0.00034 -0.00169
F36 -0.00021 0.00088 -0.00014
F37 0.00016 0.00160 0.00003
F38 0.00016 0.00053 -0.00033
F39 -0.00016 -0.00047 -0.00095
F40 -0.00178 0.01054 -0.01097
F41 -0.00001 0.00016 0.00057
F42 -0.00057 0.00063 0.00067
F43 -0.00002 0.00042 0.00060
F44 0.00944 -0.00525 -0.00624
Ge1 -0.00259 -0.00302 -0.00087
Ge2 0.00082 -0.00393 -0.00445
Ge3 -0.00209 -0.00566 -0.00106
Ru1 -0.00187 0.00248 0.00913
Ru2 0.16175 0.33734 0.01855
Ru3 0.00069 -0.00045 -0.00139
Hg1 0.00167 -0.00080 -0.00230
Hg2 0.00057 0.00227 -0.00160
Pb1 0.00048 -0.00145 0.00047
Pb2 -0.00880 -0.01608 -0.00235
Pb3 -0.00169 0.00054 0.00164
Pb4 0.00024 0.00202 -0.00117

F13 moved by -0.00261 -0.01477 0.00000; energy -141490.058559
F1 -0.00026 0.00042 -0.00030
F2 -0.00232 -0.00068 0.00080
F3 -0.00086 -0.00086 0.00083
F4 0.00725 -0.00923 -0.00908
F5 0.00038 -0.00001 -0.00084
F6 -0.00006 0.00060 0.00088
F7 -0.00010 -0.00033 0.00049
F8 -0.00408 0.00562 -0.01027
F9 -0.00071 0.00076 0.00056
F10 -0.00009 -0.00002 -0.00024
F11 0.00022 -0.00092 0.00034
F12 -0.00028 -0.00105 -0.00345
F13 0.19505 0.40700 0.02233
F14 0.00012 0.00007 -0.00006
F15 0.00021 0.00152 -0.00099
F16 -0.00048 0.00234 0.00053
F17 -0.00066 0.00050 0.00182
F18 0.00028 0.00056 0.00131
F19 0.00027 -0.00020 -0.00098
F20 0.00056 -0.00154 0.00044
F21 0.00474 -0.00636 0.00315
F22 0.00015 -0.00046 0.00032
F23 -0.00048 -0.00410 0.00033
F24 -0.00030 0.00048 0.00037
F25 0.00047 -0.00037 -0.00216
F26 0.00091 -0.00046 -0.00036
F27 -0.00210 -0.00143 -0.00171
F28 -0.00239 0.00067 0.00102
F29 0.00613 -0.01305 -0.00258
F30 0.00063 -0.00067 0.00078
F31 -0.00699 0.00116 0.00782
F32 -0.02302 -0.02775 -0.00392
F33 -0.00050 -0.00240 -0.00035
F34 -0.00007 -0.00300 0.00146
F35 -0.00035 -0.00074 0.00248
F36 -0.00048 -0.00056 0.00024
F37 -0.00002 -0.00128 -0.00011
F38 -0.00019 0.00018 -0.00007
F39 0.00061 0.00052 0.00042
F40 0.00275 -0.01120 0.01211
F41 -0.00008 0.00011 0.00026
F42 -0.00039 -0.00047 -0.00001
F43 -0.00016 0.00101 0.00083
F44 -0.00888 0.00583 0.00616
Ge1 -0.00215 -0.00036 0.00451
Ge2 -0.00089 0.00705 0.00275
Ge3 0.00338 0.00961 0.00167
Ru1 0.00794 -0.00036 -0.01126
Ru2 -0.18139 -0.36373 -0.02365
Ru3 0.00060 -0.00115 -0.00098
Hg1 -0.00075 0.00040 0.00157
Hg2 -0.00272 -0.00212 -0.00168
Pb1 0.00083 0.00001 -0.00032
Pb2 0.00881 0.01359 0.00001
Pb3 0.00216 -0.00124 -0.00334
Pb4 -0.00027 -0.00193 0.00011

F13 moved by 0.00295 0.00248 0.01450; energy -141490.061185
F1 0.00027 0.00066 0.00039
F2 -0.00007 -0.00060 0.00026
F3 -0.00045 -0.00008 0.00018
F4 -0.00113 0.00872 0.00192
F5 0.00044 0.00003 0.00039
F6 -0.00026 0.00078 0.00131
F7 -0.00002 -0.00081 0.00120
F8 0.00981 0.00783 0.00674
F9 -0.00081 0.00060 0.00106
F10 -0.00006 0.00008 -0.00015
F11 0.00014 0.00022 0.00055
F12 0.00064 0.00033 -0.00054
F13 -0.06008 -0.11296 -0.05026
F14 0.00046 0.00015 0.00038
F15 0.00052 0.00152 0.00004
F16 -0.00048 -0.00048 0.00031
F17 -0.00388 -0.00072 0.00279
F18 0.00058 0.00034 0.00182
F19 0.00030 0.00031 0.00032
F20 0.00011 -0.00029 0.00014
F21 0.00197 -0.00255 0.00111
F22 0.00004 0.00008 0.00087
F23 0.00044 0.00015 -0.00025
F24 -0.00017 -0.00023 0.00036
F25 -0.00048 0.00038 0.00258
F26 0.00001 0.00002 0.00036
F27 0.00034 0.00084 -0.00061
F28 0.00014 0.00055 -0.00059
F29 -0.00361 0.00640 0.00030
F30 0.00052 -0.00050 0.00074
F31 -0.00210 -0.00011 -0.00206
F32 0.00552 0.00851 -0.00505
F33 -0.00002 -0.00050 -0.00022
F34 -0.00009 -0.00015 0.00100
F35 -0.00003 -0.00064 0.00028
F36 0.00025 0.00045 -0.00070
F37 0.00029 0.00046 -0.00009
F38 -0.00023 0.00010 0.00016
F39 0.00001 -0.00017 -0.00005
F40 -0.00607 -0.01353 -0.00241
F41 0.00009 -0.00006 0.00090
F42 -0.00064 0.00066 0.00124
F43 -0.00016 0.00098 0.00114
F44 -0.00126 -0.00518 -0.00389
Ge1 -0.00255 -0.00232 -0.00036
Ge2 0.00110 -0.00180 -0.00254
Ge3 -0.00139 -0.00072 0.00118
Ru1 0.00453 0.00245 0.00137
Ru2 0.06000 0.10572 0.04899
Ru3 0.00040 -0.00096 -0.00304
Hg1 0.00103 -0.00074 -0.00157
Hg2 -0.00133 0.00153 -0.00411
Pb1 0.00080 -0.00084 -0.00130
Pb2 -0.00304 -0.00531 0.00161
Pb3 -0.00044 0.00029 -0.00081
Pb4 0.00009 0.00117 -0.00338

F13 moved by -0.00295 -0.00248 -0.01450; energy -141490.061191
F1 -0.00008 0.00049 -0.00028
F2 -0.00051 -0.00041 0.00023
F3 -0.00056 -0.00009 0.00054
F4 0.00126 -0.00827 -0.00187
F5 0.00039 0.00006 -0.00132
F6 0.00005 0.00030 0.00023
F7 -0.00023 -0.00025 0.00003
F8 -0.00862 -0.00802 -0.00583
F9 -0.00066 0.00064 0.00030
F10 -0.00019 -0.00011 -0.00045
F11 0.00016 -0.00005 0.00006
F12 0.00004 -0.00062 -0.00181
F13 0.06072 0.11340 0.04900
F14 -0.00014 -0.00012 -0.00024
F15 0.00029 0.00119 -0.00094
F16 -0.00040 0.00048 0.00034
F17 0.00110 -0.00032 -0.00349
F18 0.00020 0.00063 0.00092
F19 0.00032 -0.00014 -0.00068
F20 0.00016 -0.00074 0.00062
F21 -0.00240 0.00367 -0.00037
F22 0.00020 -0.00042 0.00002
F23 -0.00006 -0.00192 0.00086
F24 -0.00013 0.00013 -0.00038
F25 0.00052 -0.00101 -0.00216
F26 0.00074 -0.00042 -0.00013
F27 -0.00165 -0.00102 -0.00117
F28 -0.00093 0.00070 0.00079
F29 0.00383 -0.00750 0.00055
F30 0.00032 -0.00012 -0.00026
F31 0.00207 0.00068 0.00273
F32 -0.00579 -0.00917 0.00477
F33 -0.00027 -0.00121 -0.00027
F34 0.00013 -0.00145 0.00109
F35 0.00020 -0.00043 0.00048
F36 -0.00091 -0.00011 0.00078
F37 -0.00015 -0.00013 0.00000
F38 0.00019 0.00060 -0.00055
F39 0.00043 0.00021 -0.00048
F40 0.00683 0.01283 0.00306
F41 -0.00017 0.00033 -0.00008
F42 -0.00032 -0.00047 -0.00058
F43 -0.00001 0.00044 0.00029
F44 0.00191 0.00541 0.00357
Ge1 -0.00219 -0.00105 0.00391
Ge2 -0.00113 0.00475 0.00091
Ge3 0.00270 0.00455 -0.00050
Ru1 0.00142 -0.00040 -0.00338
Ru2 -0.06259 -0.10383 -0.05003
Ru3 0.00088 -0.00064 0.00066
Hg1 -0.00010 0.00035 0.00080
Hg2 -0.00079 -0.00141 0.00086
Pb1 0.00051 -0.00061 0.00145
Pb2 0.00268 0.00257 -0.00401
Pb3 0.00086 -0.00094 -0.00086
Pb4 -0.00012 -0.00103 0.00225

F14 moved by 0.01500 0.00001 -0.00001; energy -141490.059792
F1 0.00247 0.00128 -0.00123
F2 0.00049 -0.00043 0.00041
F3 -0.00056 0.00020 0.00057
F4 -0.00045 0.00052 0.00057
F5 0.00107 0.01058 -0.01370
F6 -0.00237 0.00794 0.00949
F7 0.00775 -0.00617 0.01112
F8 0.00097 -0.00025 0.00124
F9 0.01814 0.00357 -0.00229
F10 0.03427 0.01984 0.00135
F11 -0.00012 0.00329 -0.00108
F12 0.00046 0.00019 -0.00192
F13 0.00002 -0.00021 0.00028
F14 -0.26801 -0.09337 -0.00035
F15 0.00040 0.00033 -0.00398
F16 -0.00006 -0.00041 0.00051
F17 -0.00138 -0.00045 0.00035
F18 0.00180 -0.00199 0.00128
F19 -0.00260 -0.00023 -0.00129
F20 0.00046 -0.00050 0.00061
F21 -0.00015 0.00080 0.00068
F22 -0.00028 0.00019 0.00135
F23 0.00002 -0.00084 0.00047
F24 -0.00466 0.00555 0.00462
F25 0.00447 -0.00592 0.00770
F26 0.00372 -0.00053 -0.00079
F27 -0.00134 -0.00032 -0.00142
F28 -0.00021 0.00048 0.00001
F29 0.00098 -0.00138 0.00177
F30 0.00053 0.00117 -0.00169
F31 0.00010 0.00020 0.00153
F32 -0.00005 -0.00023 -0.00005
F33 -0.00251 -0.00161 0.00012
F34 0.00076 -0.00124 0.00148
F35 0.00082 -0.00040 0.00278
F36 -0.00021 0.00015 0.00007
F37 -0.00012 0.00062 -0.00087
F38 0.00479 0.00602 -0.00304
F39 0.00433 0.00080 0.00180
F40 0.00076 -0.00029 0.00141
F41 0.00026 0.01028 -0.00922
F42 0.00395 -0.00488 0.00124
F43 0.01302 -0.00796 -0.01025
F44 0.00028 0.00021 0.00028
Ge1 -0.00319 -0.00462 0.01381
Ge2 -0.00534 0.00914 -0.00477
Ge3 0.00253 0.00194 0.00193
Ru1 0.00161 0.00112 -0.00491
Ru2 -0.00136 0.00101 -0.00383
Ru3 0.21068 0.07107 0.00935
Hg1 -0.00030 0.00087 -0.00253
Hg2 0.00205 0.00129 -0.00269
Pb1 -0.01299 -0.00644 0.00073
Pb2 -0.00127 -0.00137 -0.00190
Pb3 -0.00017 0.00148 0.00165
Pb4 -0.01423 -0.02009 -0.00872

F14 moved by -0.01500 -0.00001 0.00001; energy -141490.059881
F1 -0.00225 -0.00013 0.00133
F2 -0.00105 -0.00058 0.00007
F3 -0.00045 -0.00037 0.00015
F4 0.00055 0.00012 -0.00055
F5 -0.00001 -0.01041 0.01278
F6 0.00184 -0.00676 -0.00775
F7 -0.00793 0.00494 -0.00959
F8 0.00064 0.00039 -0.00011
F9 -0.02040 -0.00235 0.00387
F10 -0.03339 -0.01914 -0.00194
F11 0.00041 -0.00311 0.00167
F12 0.00023 -0.00047 -0.00047
F13 0.00009 -0.00030 -0.00034
F14 0.24964 0.08553 -0.00030
F15 0.00044 0.00240 0.00305
F16 -0.00081 0.00042 0.00014
F17 -0.00146 -0.00058 -0.00088
F18 -0.00105 0.00297 0.00141
F19 0.00320 0.00041 0.00091
F20 -0.00019 -0.00054 0.00014
F21 -0.00022 0.00024 0.00007
F22 0.00054 -0.00058 -0.00051
F23 0.00036 -0.00096 0.00014
F24 0.00462 -0.00566 -0.00470
F25 -0.00438 0.00532 -0.00749
F26 -0.00295 0.00014 0.00100
F27 0.00000 0.00010 -0.00036
F28 -0.00059 0.00075 0.00018
F29 -0.00070 0.00016 -0.00090
F30 0.00035 -0.00180 0.00223
F31 -0.00006 0.00038 -0.00090
F32 -0.00031 -0.00049 -0.00031
F33 0.00222 -0.00011 -0.00062
F34 -0.00071 -0.00038 0.00063
F35 -0.00065 -0.00065 -0.00198
F36 -0.00047 0.00018 0.00003
F37 0.00025 -0.00031 0.00077
F38 -0.00487 -0.00538 0.00269
F39 -0.00387 -0.00079 -0.00232
F40 0.00001 -0.00020 -0.00076
F41 -0.00069 -0.00991 0.00984
F42 -0.00492 0.00514 -0.00058
F43 -0.01289 0.00907 0.01131
F44 0.00032 -0.00002 -0.00052
Ge1 -0.00160 0.00118 -0.01012
Ge2 0.00520 -0.00615 0.00312
Ge3 -0.00117 0.00199 -0.00125
Ru1 0.00433 0.00092 0.00289
Ru2 -0.00117 0.00132 0.00129
Ru3 -0.18989 -0.06450 -0.01044
Hg1 0.00123 -0.00123 0.00177
Hg2 -0.00413 -0.00112 -0.00049
Pb1 0.01407 0.00481 -0.00071
Pb2 0.00100 -0.00131 -0.00048
Pb3 0.00065 -0.00210 -0.00330
Pb4 0.01302 0.01951 0.00720

F14 moved by 0.00261 0.01477 0.00000; energy -141490.060768
F1 0.00238 0.00105 -0.00114
F2 0.00005 -0.00049 0.00048
F3 -0.00056 0.00019 0.00049
F4 -0.00029 0.00044 0.00038
F5 0.00796 0.01974 -0.02084
F6 0.00729 0.00844 0.00856
F7 -0.00100 -0.00724 0.00556
F8 0.00101 -0.00025 0.00124
F9 0.00829 0.00047 -0.00114
F10 0.02458 0.00691 -0.00002
F11 0.00006 0.00356 -0.00138
F12 0.00046 0.00001 -0.00173
F13 0.00000 -0.00029 0.00018
F14 -0.13498 -0.11280 0.00247
F15 0.00033 -0.00075 -0.00247
F16 -0.00024 -0.00051 0.00039
F17 -0.00136 -0.00055 0.00019
F18 0.00056 0.00015 0.00270
F19 -0.00179 -0.00026 -0.00133
F20 0.00033 -0.00045 0.00049
F21 -0.00016 0.00077 0.00056
F22 -0.00068 0.00080 0.00143
F23 0.00012 -0.00087 0.00030
F24 -0.00126 0.00757 0.00625
F25 0.00245 -0.00518 0.00366
F26 0.00193 -0.00079 -0.00068
F27 -0.00097 -0.00065 -0.00120
F28 -0.00033 0.00072 0.00017
F29 0.00058 -0.00107 0.00106
F30 -0.00005 0.00121 -0.00129
F31 0.00006 0.00019 0.00122
F32 -0.00006 -0.00020 -0.00011
F33 -0.00126 -0.00136 -0.00047
F34 0.00002 -0.00018 0.00080
F35 0.00048 -0.00061 0.00204
F36 -0.00026 0.00016 0.00004
F37 0.00008 0.00078 -0.00072
F38 0.00408 0.00538 -0.00249
F39 0.00286 0.00044 0.00138
F40 0.00076 -0.00028 0.00127
F41 0.01249 0.01176 -0.00947
F42 -0.00165 0.00022 -0.00240
F43 -0.00439 -0.00772 -0.00294
F44 0.00011 0.00016 0.00031
Ge1 -0.00445 -0.00206 0.01396
Ge2 -0.00215 0.00670 0.00014
Ge3 0.00131 0.00220 0.00212
Ru1 0.00227 0.00134 -0.00386
Ru2 -0.00143 0.00116 -0.00333
Ru3 0.08616 0.06940 0.00652
Hg1 0.00024 0.00017 -0.00128
Hg2 0.00062 0.00060 -0.00436
Pb1 -0.00497 -0.00660 0.00053
Pb2 -0.00077 -0.00163 -0.00142
Pb3 0.00119 -0.00058 -0.00065
Pb4 -0.00605 0.00066 -0.00019

F14 moved by -0.00261 -0.01477 0.00000; energy -141490.060769
F1 -0.00224 0.00010 0.00126
F2 -0.00063 -0.00052 0.00000
F3 -0.00045 -0.00036 0.00022
F4 0.00040 0.00019 -0.00036
F5 -0.00737 -0.02050 0.02075
F6 -0.00723 -0.00709 -0.00671
F7 0.00060 0.00614 -0.00431
F8 0.00061 0.00040 -0.00011
F9 -0.00999 0.00091 0.00262
F10 -0.02460 -0.00688 -0.00059
F11 0.00023 -0.00345 0.00202
F12 0.00022 -0.00030 -0.00064
F13 0.00011 -0.00021 -0.00024
F14 0.13101 0.11320 -0.00242
F15 0.00049 0.00351 0.00155
F16 -0.00064 0.00052 0.00025
F17 -0.00147 -0.00048 -0.00073
F18 0.00016 0.00085 -0.00001
F19 0.00244 0.00044 0.00098
F20 -0.00007 -0.00059 0.00026
F21 -0.00022 0.00027 0.00020
F22 0.00095 -0.00118 -0.00059
F23 0.00026 -0.00093 0.00031
F24 0.00111 -0.00792 -0.00656
F25 -0.00238 0.00460 -0.00335
F26 -0.00118 0.00039 0.00092
F27 -0.00037 0.00043 -0.00058
F28 -0.00047 0.00051 0.00002
F29 -0.00030 -0.00016 -0.00017
F30 0.00094 -0.00186 0.00184
F31 -0.00002 0.00039 -0.00061
F32 -0.00030 -0.00053 -0.00025
F33 0.00096 -0.00036 -0.00001
F34 0.00003 -0.00145 0.00132
F35 -0.00031 -0.00045 -0.00129
F36 -0.00041 0.00018 0.00005
F37 0.00005 -0.00047 0.00061
F38 -0.00420 -0.00474 0.00213
F39 -0.00243 -0.00040 -0.00191
F40 0.00000 -0.00020 -0.00063
F41 -0.01213 -0.01114 0.00989
F42 0.00066 -0.00003 0.00308
F43 0.00405 0.00911 0.00435
F44 0.00049 0.00003 -0.00054
Ge1 -0.00025 -0.00140 -0.01055
Ge2 0.00208 -0.00370 -0.00184
Ge3 0.00004 0.00172 -0.00144
Ru1 0.00367 0.00071 0.00190
Ru2 -0.00109 0.00117 0.00079
Ru3 -0.07983 -0.07006 -0.00862
Hg1 0.00069 -0.00056 0.00055
Hg2 -0.00271 -0.00044 0.00115
Pb1 0.00628 0.00520 -0.00041
Pb2 0.00051 -0.00104 -0.00097
Pb3 -0.00078 -0.00009 -0.00105
Pb4 0.00501 -0.00145 -0.00151

F14 moved by 0.00295 0.00248 0.01450; energy -141490.061316
F1 0.00051 0.00071 -0.00039
F2 -0.00007 -0.00045 0.00051
F3 -0.00053 0.00012 0.00057
F4 -0.00049 0.00057 0.00076
F5 -0.00145 -0.00484 -0.00414
F6 0.00815 0.00800 0.00408
F7 0.00910 -0.00142 0.00393
F8 0.00126 -0.00044 0.00200
F9 0.00430 0.00077 -0.00202
F10 0.01426 0.00593 -0.00562
F11 0.00000 0.00119 0.00007
F12 0.00011 -0.00030 -0.00033
F13 0.00008 -0.00014 0.00033
F14 -0.06561 -0.03143 -0.04491
F15 -0.00086 -0.00020 0.00087
F16 -0.00035 -0.00009 0.00057
F17 -0.00113 -0.00045 0.00024
F18 -0.00008 0.00071 0.00174
F19 -0.00033 -0.00025 -0.00019
F20 0.00048 -0.00061 0.00099
F21 -0.00022 0.00084 0.00103
F22 -0.00023 0.00001 0.00075
F23 0.00018 -0.00094 0.00088
F24 -0.00055 0.00673 0.00369
F25 0.00524 -0.00419 0.00649
F26 0.00185 -0.00074 -0.00027
F27 -0.00111 -0.00055 -0.00053
F28 -0.00040 0.00075 0.00056
F29 0.00088 -0.00128 0.00216
F30 -0.00024 0.00092 -0.00183
F31 0.00007 0.00024 0.00151
F32 -0.00003 -0.00025 0.00013
F33 -0.00117 -0.00144 0.00013
F34 0.00024 -0.00087 0.00122
F35 0.00042 -0.00045 0.00167
F36 -0.00077 0.00008 0.00068
F37 -0.00003 0.00040 -0.00001
F38 0.00295 0.00411 -0.00282
F39 0.00182 0.00051 0.00038
F40 0.00091 -0.00044 0.00161
F41 -0.00852 -0.00331 -0.00431
F42 0.00211 -0.00325 -0.00101
F43 -0.00736 -0.00385 -0.00368
F44 -0.00010 0.00027 0.00055
Ge1 -0.00186 -0.00049 0.00424
Ge2 -0.00358 0.00778 -0.00264
Ge3 0.00197 0.00256 -0.00116
Ru1 0.00240 0.00082 -0.00420
Ru2 -0.00156 0.00105 -0.00492
Ru3 0.04585 0.02429 0.04151
Hg1 -0.00020 0.00056 -0.00210
Hg2 0.00006 -0.00069 -0.00515
Pb1 -0.00345 -0.00320 0.00337
Pb2 -0.00061 -0.00103 -0.00373
Pb3 0.00116 -0.00091 -0.00084
Pb4 -0.00346 -0.00144 0.00758

F14 moved by -0.00295 -0.00248 -0.01450; energy -141490.061311
F1 -0.00033 0.00044 0.00049
F2 -0.00050 -0.00057 -0.00003
F3 -0.00048 -0.00029 0.00014
F4 0.00060 0.00006 -0.00075
F5 0.00231 0.00495 0.00317
F6 -0.00809 -0.00660 -0.00245
F7 -0.00908 0.00034 -0.00267
F8 0.00036 0.00059 -0.00087
F9 -0.00587 0.00054 0.00347
F10 -0.01458 -0.00599 0.00496
F11 0.00030 -0.00103 0.00053
F12 0.00057 0.00001 -0.00204
F13 0.00003 -0.00037 -0.00040
F14 0.06566 0.03163 0.04551
F15 0.00163 0.00290 -0.00172
F16 -0.00053 0.00010 0.00007
F17 -0.00169 -0.00057 -0.00078
F18 0.00081 0.00029 0.00097
F19 0.00096 0.00042 -0.00018
F20 -0.00021 -0.00043 -0.00024
F21 -0.00016 0.00020 -0.00028
F22 0.00048 -0.00038 0.00011
F23 0.00020 -0.00086 -0.00027
F24 0.00033 -0.00706 -0.00385
F25 -0.00536 0.00363 -0.00643
F26 -0.00113 0.00035 0.00051
F27 -0.00021 0.00034 -0.00126
F28 -0.00040 0.00049 -0.00037
F29 -0.00061 0.00007 -0.00129
F30 0.00110 -0.00156 0.00236
F31 -0.00003 0.00035 -0.00090
F32 -0.00033 -0.00048 -0.00049
F33 0.00090 -0.00027 -0.00063
F34 -0.00020 -0.00075 0.00089
F35 -0.00025 -0.00061 -0.00092
F36 0.00009 0.00026 -0.00058
F37 0.00016 -0.00009 -0.00007
F38 -0.00303 -0.00346 0.00246
F39 -0.00139 -0.00048 -0.00090
F40 -0.00015 -0.00005 -0.00096
F41 0.00835 0.00357 0.00523
F42 -0.00310 0.00348 0.00172
F43 0.00718 0.00525 0.00518
F44 0.00070 -0.00008 -0.00078
Ge1 -0.00288 -0.00288 -0.00064
Ge2 0.00357 -0.00488 0.00100
Ge3 -0.00064 0.00133 0.00182
Ru1 0.00354 0.00122 0.00225
Ru2 -0.00096 0.00128 0.00239
Ru3 -0.04407 -0.02581 -0.04416
Hg1 0.00112 -0.00094 0.00136
Hg2 -0.00216 0.00081 0.00191
Pb1 0.00481 0.00181 -0.00325
Pb2 0.00036 -0.00166 0.00135
Pb3 -0.00073 0.00026 -0.00087
Pb4 0.00305 0.00120 -0.00882

F15 moved by 0.01500 0.00001 -0.00001; energy -141490.061206
F1 0.01195 0.02118 0.00238
F2 -0.00028 -0.00093 -0.00001
F3 0.00011 -0.00185 0.00040
F4 0.00011 0.00056 0.00057
F5 -0.00303 -0.00594 -0.00670
F6 0.00060 0.00040 -0.00045
F7 0.00058 -0.00025 0.00002
F8 0.00143 -0.00075 0.00490
F9 -0.00059 0.00155 0.00492
F10 0.00034 0.00008 -0.00029
F11 -0.00187 -0.00101 0.00041
F12 -0.00227 0.00412 -0.00782
F13 0.00016 -0.00008 0.00003
F14 0.00013 -0.00007 -0.00121
F15 -0.07648 0.03483 -0.01485
F16 0.00724 -0.00295 -0.00414
F17 0.00322 -0.00013 0.00071
F18 -0.00283 0.00101 -0.00092
F19 0.03228 -0.02408 0.01231
F20 0.00070 -0.00046 0.00008
F21 -0.00040 0.00114 0.00026
F22 0.00119 -0.00060 -0.00005
F23 0.00024 -0.00096 0.00025
F24 -0.00011 -0.00002 -0.00021
F25 -0.00004 -0.00053 0.00036
F26 0.00042 -0.00024 0.00010
F27 -0.00065 -0.00008 -0.00099
F28 -0.00034 0.00047 -0.00030
F29 0.00009 -0.00059 0.00031
F30 0.00038 -0.00010 -0.00016
F31 0.00020 0.00002 -0.00014
F32 -0.00091 -0.00105 -0.00048
F33 -0.00020 -0.00090 -0.00029
F34 0.00002 -0.00084 0.00101
F35 0.00068 -0.00127 0.00019
F36 -0.00022 0.00018 -0.00012
F37 0.00010 0.00011 -0.00014
F38 -0.00010 0.00087 0.00000
F39 0.00060 0.00026 0.00020
F40 0.00059 -0.00042 0.00075
F41 -0.00004 0.00031 0.00011
F42 -0.00047 -0.00005 0.00014
F43 0.00014 0.00035 0.00035
F44 0.00001 0.00017 0.00019
Ge1 0.02934 -0.04120 0.00567
Ge2 0.00006 0.00174 -0.00068
Ge3 0.00045 0.00207 0.00073
Ru1 -0.00296 0.00664 0.00113
Ru2 -0.00163 0.00176 -0.00345
Ru3 -0.00120 -0.00099 0.00090
Hg1 -0.01021 -0.00012 0.00092
Hg2 0.01117 0.01439 0.00514
Pb1 -0.00037 -0.00141 -0.00102
Pb2 -0.00011 -0.00245 0.00114
Pb3 -0.00001 -0.00029 -0.00057
Pb4 0.00280 -0.00161 -0.00157

F15 moved by -0.01500 -0.00001 0.00001; energy -141490.061191
F1 -0.01180 -0.02040 -0.00234
F2 -0.00031 -0.00006 0.00051
F3 -0.00112 0.00170 0.00032
F4 -0.00002 0.00008 -0.00054
F5 0.00377 0.00611 0.00592
F6 -0.00080 0.00068 0.00196
F7 -0.00084 -0.00080 0.00121
F8 0.00018 0.00087 -0.00372
F9 -0.00087 -0.00033 -0.00362
F10 -0.00060 -0.00012 -0.00031
F11 0.00215 0.00120 0.00020
F12 0.00305 -0.00423 0.00520
F13 -0.00005 -0.00043 -0.00010
F14 0.00017 0.00008 0.00133
F15 0.07784 -0.03260 0.01345
F16 -0.00837 0.00300 0.00498
F17 -0.00602 -0.00090 -0.00124
F18 0.00360 -0.00004 0.00363
F19 -0.03092 0.02346 -0.01228
F20 -0.00040 -0.00058 0.00069
F21 0.00003 -0.00008 0.00050
F22 -0.00096 0.00026 0.00093
F23 0.00014 -0.00084 0.00037
F24 -0.00020 -0.00008 0.00020
F25 0.00010 -0.00014 -0.00003
F26 0.00033 -0.00016 0.00013
F27 -0.00068 -0.00013 -0.00080
F28 -0.00046 0.00077 0.00049
F29 0.00020 -0.00063 0.00058
F30 0.00046 -0.00051 0.00064
F31 -0.00016 0.00056 0.00078
F32 0.00054 0.00032 0.00011
F33 -0.00009 -0.00082 -0.00021
F34 0.00002 -0.00078 0.00109
F35 -0.00053 0.00021 0.00057
F36 -0.00046 0.00015 0.00022
F37 0.00003 0.00020 0.00005
F38 0.00009 -0.00015 -0.00039
F39 -0.00015 -0.00021 -0.00072
F40 0.00018 -0.00007 -0.00008
F41 -0.00004 -0.00003 0.00071
F42 -0.00049 0.00022 0.00050
F43 -0.00032 0.00106 0.00107
F44 0.00058 0.00002 -0.00041
Ge1 -0.03494 0.03869 -0.00214
Ge2 -0.00013 0.00128 -0.00095
Ge3 0.00089 0.00182 -0.00006
Ru1 0.00892 -0.00467 -0.00314
Ru2 -0.00089 0.00059 0.00088
Ru3 0.00252 -0.00060 -0.00323
Hg1 0.01111 -0.00025 -0.00167
Hg2 -0.01333 -0.01377 -0.00824
Pb1 0.00168 -0.00006 0.00119
Pb2 -0.00019 -0.00027 -0.00346
Pb3 0.00047 -0.00037 -0.00113
Pb4 -0.00288 0.00175 0.00040

F15 moved by 0.00261 0.01477 0.00000; energy -141490.059792
F1 0.02779 0.02918 0.00287
F2 -0.00636 0.00157 0.00238
F3 -0.00110 0.00243 0.00029
F4 0.00118 -0.00099 -0.00138
F5 -0.00716 0.01513 0.02565
F6 0.00241 0.00001 -0.00335
F7 0.00046 -0.00220 0.00182
F8 0.00383 -0.00546 0.01271
F9 -0.00005 -0.00109 0.00214
F10 -0.00065 -0.00072 -0.00058
F11 -0.00151 0.00630 -0.00037
F12 0.00533 0.01573 -0.03074
F13 0.00005 -0.00037 0.00018
F14 -0.00090 -0.00197 -0.00118
F15 0.01818 -0.27022 0.01202
F16 -0.00090 -0.00514 -0.00038
F17 0.00509 0.00017 0.00130
F18 -0.01158 0.01882 -0.01530
F19 -0.02961 0.00574 -0.00890
F20 0.00083 0.00058 -0.00092
F21 -0.00049 0.00394 0.00066
F22 -0.00045 0.00491 0.00556
F23 0.00025 -0.00076 0.00015
F24 -0.00031 -0.00018 0.00114
F25 0.00010 -0.00093 0.00031
F26 0.00035 -0.00028 -0.00009
F27 -0.00062 0.00005 -0.00099
F28 -0.00001 -0.00019 -0.00126
F29 0.00003 -0.00052 0.00007
F30 -0.00033 0.00060 -0.00065
F31 0.00003 0.00015 0.00127
F32 -0.00212 -0.00266 -0.00147
F33 -0.00002 -0.00090 -0.00047
F34 -0.00008 -0.00065 0.00074
F35 -0.00064 -0.00022 0.00104
F36 0.00005 0.00052 -0.00037
F37 0.00019 0.00018 -0.00017
F38 0.00311 0.00379 -0.00021
F39 0.00054 0.00009 0.00010
F40 0.00122 -0.00098 0.00181
F41 -0.00006 0.00007 0.00019
F42 -0.00036 -0.00037 -0.00136
F43 0.00021 -0.00045 -0.00006
F44 0.00009 -0.00004 0.00039
Ge1 -0.01478 0.18083 -0.00392
Ge2 0.00019 0.00195 0.00082
Ge3 0.00014 0.00167 0.00096
Ru1 0.00547 0.00095 -0.00295
Ru2 -0.00463 0.00649 -0.00587
Ru3 -0.00036 0.00403 0.00149
Hg1 0.00057 0.00068 0.00124
Hg2 0.00777 0.00448 0.00328
Pb1 0.00468 -0.01003 0.00238
Pb2 -0.00180 -0.00726 0.00863
Pb3 0.00038 -0.00010 -0.00059
Pb4 -0.00365 0.00364 -0.01006

F15 moved by -0.00261 -0.01477 0.00000; energy -141490.059653
F1 -0.02851 -0.02885 -0.00292
F2 0.00561 -0.00254 -0.00183
F3 0.00009 -0.00259 0.00043
F4 -0.00107 0.00161 0.00138
F5 0.00824 -0.01519 -0.02703
F6 -0.00255 0.00105 0.00478
F7 -0.00071 0.00113 -0.00056
F8 -0.00223 0.00546 -0.01143
F9 -0.00140 0.00237 -0.00066
F10 0.00037 0.00066 -0.00003
F11 0.00181 -0.00611 0.00100
F12 -0.00470 -0.01615 0.02885
F13 0.00006 -0.00013 -0.00024
F14 0.00115 0.00196 0.00134
F15 -0.02180 0.29340 -0.01498
F16 0.00014 0.00507 0.00096
F17 -0.00776 -0.00119 -0.00180
F18 0.01204 -0.01729 0.01754
F19 0.03025 -0.00528 0.00852
F20 -0.00057 -0.00162 0.00168
F21 0.00012 -0.00289 0.00007
F22 0.00064 -0.00519 -0.00462
F23 0.00013 -0.00104 0.00046
F24 0.00001 0.00009 -0.00116
F25 -0.00003 0.00024 0.00003
F26 0.00040 -0.00012 0.00032
F27 -0.00072 -0.00026 -0.00080
F28 -0.00080 0.00143 0.00146
F29 0.00026 -0.00071 0.00082
F30 0.00117 -0.00121 0.00112
F31 0.00000 0.00042 -0.00064
F32 0.00177 0.00194 0.00111
F33 -0.00027 -0.00082 -0.00002
F34 0.00013 -0.00097 0.00136
F35 0.00080 -0.00087 -0.00028
F36 -0.00073 -0.00018 0.00047
F37 -0.00005 0.00014 0.00008
F38 -0.00310 -0.00302 -0.00021
F39 -0.00008 -0.00003 -0.00061
F40 -0.00044 0.00049 -0.00114
F41 -0.00002 0.00019 0.00064
F42 -0.00060 0.00052 0.00198
F43 -0.00038 0.00186 0.00149
F44 0.00050 0.00023 -0.00062
Ge1 0.01406 -0.20602 0.00930
Ge2 -0.00026 0.00110 -0.00244
Ge3 0.00121 0.00223 -0.00029
Ru1 0.00045 0.00125 0.00100
Ru2 0.00207 -0.00414 0.00330
Ru3 0.00172 -0.00549 -0.00386
Hg1 0.00043 -0.00114 -0.00203
Hg2 -0.00875 -0.00270 -0.00587
Pb1 -0.00329 0.00855 -0.00217
Pb2 0.00153 0.00456 -0.01099
Pb3 0.00006 -0.00057 -0.00110
Pb4 0.00362 -0.00364 0.00883

F15 moved by 0.00295 0.00248 0.01450; energy -141490.061271
F1 0.01142 0.01335 -0.00386
F2 -0.00254 0.00041 0.00048
F3 -0.00066 0.00034 0.00011
F4 0.00043 0.00008 -0.00003
F5 -0.00753 0.01942 0.01657
F6 0.00042 0.00016 -0.00081
F7 -0.00039 -0.00060 0.00008
F8 0.00505 -0.00131 0.01134
F9 0.00180 0.00141 0.00736
F10 -0.00100 -0.00089 -0.00048
F11 -0.00065 0.00058 -0.00172
F12 -0.00339 -0.01490 0.01115
F13 0.00046 0.00021 0.00035
F14 -0.00338 -0.00170 0.00184
F15 -0.02291 -0.02518 -0.06069
F16 -0.00337 -0.00048 0.00061
F17 0.00151 -0.00006 -0.00010
F18 -0.00282 0.00068 -0.00335
F19 0.01205 -0.01040 -0.00288
F20 -0.00093 -0.00036 -0.00045
F21 -0.00015 0.00028 0.00039
F22 0.00033 0.00026 0.00015
F23 0.00031 -0.00101 0.00079
F24 -0.00041 0.00011 0.00124
F25 0.00022 -0.00137 0.00140
F26 0.00037 -0.00039 0.00065
F27 -0.00069 -0.00033 -0.00040
F28 -0.00073 0.00085 0.00092
F29 0.00039 -0.00078 0.00183
F30 0.00015 -0.00010 0.00029
F31 0.00003 0.00043 -0.00006
F32 -0.00013 -0.00054 0.00034
F33 -0.00046 -0.00102 0.00032
F34 -0.00003 -0.00075 0.00160
F35 0.00028 -0.00044 -0.00130
F36 -0.00073 0.00016 0.00055
F37 0.00015 0.00021 0.00048
F38 0.00201 0.00243 -0.00013
F39 0.00143 0.00050 0.00124
F40 0.00144 -0.00090 0.00242
F41 -0.00017 -0.00016 0.00079
F42 -0.00026 -0.00021 0.00054
F43 -0.00025 0.00071 0.00106
F44 -0.00063 0.00033 0.00117
Ge1 0.00407 0.00394 0.02808
Ge2 -0.00020 0.00248 -0.00365
Ge3 0.00095 0.00220 -0.00179
Ru1 0.00349 -0.00031 0.00217
Ru2 -0.00460 0.00271 -0.00806
Ru3 0.00464 0.00236 -0.00099
Hg1 -0.00283 0.00064 0.00333
Hg2 0.00874 0.01082 0.00803
Pb1 -0.00033 -0.00254 0.00113
Pb2 0.00188 0.00045 -0.00499
Pb3 0.00030 -0.00076 -0.00342
Pb4 -0.00212 -0.00100 -0.01161

F15 moved by -0.00295 -0.00248 -0.01450; energy -141490.061274
F1 -0.01121 -0.01220 0.00409
F2 0.00192 -0.00140 0.00003
F3 -0.00035 -0.00050 0.00061
F4 -0.00031 0.00054 0.00003
F5 0.00865 -0.01983 -0.01772
F6 -0.00062 0.00092 0.00234
F7 0.00014 -0.00046 0.00117
F8 -0.00329 0.00145 -0.00983
F9 -0.00340 -0.00019 -0.00624
F10 0.00075 0.00087 -0.00012
F11 0.00094 -0.00040 0.00234
F12 0.00402 0.01436 -0.01345
F13 -0.00034 -0.00071 -0.00041
F14 0.00375 0.00173 -0.00175
F15 0.02366 0.02673 0.06013
F16 0.00247 0.00045 0.00001
F17 -0.00429 -0.00096 -0.00043
F18 0.00356 0.00032 0.00605
F19 -0.01162 0.01058 0.00232
F20 0.00119 -0.00067 0.00119
F21 -0.00023 0.00078 0.00038
F22 -0.00010 -0.00057 0.00077
F23 0.00007 -0.00079 -0.00019
F24 0.00010 -0.00021 -0.00126
F25 -0.00015 0.00071 -0.00107
F26 0.00037 -0.00001 -0.00042
F27 -0.00064 0.00012 -0.00139
F28 -0.00007 0.00039 -0.00072
F29 -0.00010 -0.00044 -0.00094
F30 0.00070 -0.00052 0.00020
F31 0.00001 0.00015 0.00068
F32 -0.00025 -0.00020 -0.00071
F33 0.00018 -0.00070 -0.00081
F34 0.00007 -0.00086 0.00050
F35 -0.00012 -0.00063 0.00207
F36 0.00006 0.00018 -0.00045
F37 -0.00002 0.00010 -0.00057
F38 -0.00204 -0.00173 -0.00026
F39 -0.00099 -0.00046 -0.00177
F40 -0.00066 0.00041 -0.00173
F41 0.00009 0.00044 0.00003
F42 -0.00070 0.00038 0.00012
F43 0.00008 0.00071 0.00037
F44 0.00122 -0.00014 -0.00139
Ge1 -0.00897 -0.00595 -0.02461
Ge2 0.00014 0.00054 0.00202
Ge3 0.00039 0.00170 0.00247
Ru1 0.00246 0.00238 -0.00414
Ru2 0.00201 -0.00031 0.00544
Ru3 -0.00337 -0.00396 -0.00140
Hg1 0.00379 -0.00104 -0.00407
Hg2 -0.01064 -0.01026 -0.01138
Pb1 0.00164 0.00107 -0.00100
Pb2 -0.00215 -0.00317 0.00266
Pb3 0.00016 0.00011 0.00173
Pb4 0.00207 0.00115 0.01053

F16 moved by 0.01500 0.00001 -0.00001; energy -141490.061118
F1 -0.00193 -0.00108 -0.00063
F2 -0.00253 0.00960 0.00082
F3 -0.00644 -0.00406 0.00015
F4 0.00421 -0.00020 -0.00385
F5 0.00067 -0.00037 -0.00069
F6 -0.00009 0.00051 0.00095
F7 0.00046 -0.00164 0.00248
F8 0.00212 -0.00001 0.00128
F9 -0.00067 0.00051 0.00040
F10 -0.00025 -0.00007 -0.00029
F11 0.00061 -0.00046 0.00017
F12 0.00473 -0.00513 -0.00067
F13 0.00018 -0.00023 -0.00010
F14 0.00053 0.00015 0.00006
F15 0.00834 -0.00058 -0.00484
F16 -0.08749 0.05712 -0.00156
F17 0.01216 -0.01423 0.00002
F18 0.00006 0.00100 0.00060
F19 0.00629 0.00069 0.00101
F20 -0.00349 0.00123 -0.00299
F21 -0.00009 0.00028 0.00036
F22 -0.00002 -0.00049 -0.00158
F23 0.00015 -0.00087 0.00017
F24 -0.00015 -0.00005 -0.00002
F25 0.00005 -0.00029 0.00014
F26 0.00034 -0.00020 0.00014
F27 -0.00068 -0.00006 -0.00089
F28 -0.00030 -0.00015 0.00052
F29 0.00020 -0.00068 0.00056
F30 0.00050 -0.00044 0.00044
F31 -0.00260 -0.00032 -0.00127
F32 0.00044 0.00005 0.00004
F33 -0.00007 -0.00086 -0.00026
F34 0.00005 -0.00084 0.00112
F35 -0.00225 -0.00116 0.00105
F36 -0.00039 0.00024 -0.00010
F37 0.00000 0.00011 -0.00001
F38 -0.00016 0.00019 -0.00020
F39 0.00019 0.00000 -0.00031
F40 0.00057 -0.00033 0.00038
F41 0.00006 -0.00009 0.00071
F42 -0.00051 0.00014 0.00042
F43 -0.00013 0.00084 0.00091
F44 0.00105 -0.00015 -0.00034
Ge1 -0.00722 0.00278 0.00375
Ge2 -0.00011 0.00151 -0.00096
Ge3 0.00083 0.00192 0.00043
Ru1 0.05988 -0.06706 -0.00250
Ru2 -0.00524 0.00229 -0.00097
Ru3 0.00018 -0.00013 -0.00234
Hg1 0.02209 0.02218 0.01366
Hg2 -0.00606 -0.00121 -0.00171
Pb1 0.00123 -0.00099 0.00048
Pb2 0.00061 0.00129 -0.00275
Pb3 0.00025 -0.00043 -0.00126
Pb4 -0.00019 0.00023 -0.00012

F16 moved by -0.01500 -0.00001 0.00001; energy -141490.061134
F1 0.00211 0.00220 0.00070
F2 0.00196 -0.01037 -0.00032
F3 0.00549 0.00385 0.00057
F4 -0.00421 0.00081 0.00397
F5 0.00017 0.00045 -0.00026
F6 -0.00011 0.00057 0.00058
F7 -0.00072 0.00060 -0.00126
F8 -0.00047 0.00014 -0.00010
F9 -0.00080 0.00073 0.00095
F10 0.00000 0.00004 -0.00031
F11 -0.00031 0.00061 0.00043
F12 -0.00392 0.00467 -0.00166
F13 -0.00006 -0.00027 0.00004
F14 -0.00021 -0.00012 0.00008
F15 -0.00727 0.00326 0.00373
F16 0.08612 -0.05637 0.00277
F17 -0.01567 0.01378 -0.00058
F18 0.00071 -0.00002 0.00213
F19 -0.00572 -0.00053 -0.00139
F20 0.00374 -0.00228 0.00376
F21 -0.00029 0.00076 0.00041
F22 0.00025 0.00016 0.00253
F23 0.00023 -0.00093 0.00043
F24 -0.00016 -0.00004 -0.00001
F25 0.00002 -0.00037 0.00019
F26 0.00041 -0.00020 0.00009
F27 -0.00066 -0.00015 -0.00090
F28 -0.00051 0.00139 -0.00032
F29 0.00009 -0.00055 0.00034
F30 0.00035 -0.00018 0.00005
F31 0.00267 0.00082 0.00183
F32 -0.00079 -0.00077 -0.00040
F33 -0.00022 -0.00087 -0.00023
F34 -0.00001 -0.00078 0.00099
F35 0.00243 0.00002 -0.00022
F36 -0.00030 0.00010 0.00020
F37 0.00013 0.00020 -0.00008
F38 0.00012 0.00051 -0.00019
F39 0.00026 0.00005 -0.00021
F40 0.00020 -0.00016 0.00030
F41 -0.00014 0.00036 0.00011
F42 -0.00045 0.00003 0.00024
F43 -0.00005 0.00058 0.00052
F44 -0.00047 0.00034 0.00012
Ge1 0.00247 -0.00608 -0.00014
Ge2 0.00005 0.00151 -0.00068
Ge3 0.00052 0.00199 0.00026
Ru1 -0.05285 0.06905 0.00048
Ru2 0.00268 0.00003 -0.00165
Ru3 0.00109 -0.00148 -0.00003
Hg1 -0.02146 -0.02363 -0.01489
Hg2 0.00395 0.00130 -0.00152
Pb1 0.00010 -0.00046 -0.00035
Pb2 -0.00086 -0.00393 0.00031
Pb3 0.00020 -0.00024 -0.00044
Pb4 0.00016 -0.00012 -0.00097

F16 moved by 0.00261 0.01477 0.00000; energy -141490.059811
F1 -0.01106 0.00515 0.00490
F2 0.01300 0.01120 -0.00012
F3 -0.01088 0.03404 0.00017
F4 0.00711 -0.00280 -0.00665
F5 -0.00040 0.00010 0.00145
F6 -0.00004 -0.00053 -0.00074
F7 0.00178 -0.00459 0.00584
F8 0.00117 -0.00158 0.00245
F9 -0.00092 0.00044 0.00128
F10 -0.00129 -0.00083 -0.00111
F11 -0.00193 0.00524 -0.00051
F12 -0.00477 0.00402 -0.00257
F13 -0.00133 -0.00233 0.00011
F14 -0.00019 -0.00040 0.00013
F15 -0.00124 -0.00352 -0.00026
F16 0.04417 -0.27679 -0.02008
F17 -0.01490 -0.00624 -0.00253
F18 0.00080 0.00097 0.00034
F19 0.00650 0.00306 0.00143
F20 -0.00859 0.01328 -0.01267
F21 -0.00157 0.00408 0.00236
F22 0.00200 0.00411 -0.00114
F23 0.00091 0.00025 0.00186
F24 -0.00009 -0.00006 0.00007
F25 0.00000 -0.00058 0.00030
F26 0.00037 -0.00021 0.00005
F27 -0.00034 0.00020 -0.00036
F28 -0.00057 -0.00031 -0.00221
F29 -0.00010 -0.00045 0.00026
F30 -0.00008 0.00021 -0.00041
F31 -0.00236 0.00503 0.01433
F32 -0.00091 -0.00078 -0.00062
F33 -0.00065 -0.00077 0.00019
F34 -0.00012 -0.00061 0.00080
F35 -0.00131 0.00759 -0.01534
F36 0.00154 0.00155 -0.00142
F37 0.00043 0.00052 0.00015
F38 0.00095 0.00148 -0.00011
F39 0.00024 0.00005 -0.00022
F40 0.00046 -0.00043 0.00012
F41 0.00015 -0.00061 0.00118
F42 -0.00037 -0.00017 -0.00023
F43 -0.00002 0.00033 0.00067
F44 0.00153 -0.00068 -0.00075
Ge1 0.00663 -0.00484 -0.00127
Ge2 0.00049 0.00151 -0.00035
Ge3 -0.00135 0.00004 -0.00202
Ru1 -0.03170 0.20903 0.01394
Ru2 -0.00463 0.00764 0.00045
Ru3 0.00125 0.00469 -0.00245
Hg1 0.00712 -0.00337 0.01443
Hg2 -0.00055 0.00125 0.00102
Pb1 -0.00090 -0.00540 0.00303
Pb2 0.00666 -0.00843 0.00564
Pb3 -0.00007 0.00015 -0.00039
Pb4 -0.00003 0.00012 -0.00241

F16 moved by -0.00261 -0.01477 0.00000; energy -141490.059891
F1 0.01148 -0.00404 -0.00493
F2 -0.01318 -0.01187 0.00063
F3 0.00953 -0.03325 0.00052
F4 -0.00703 0.00349 0.00673
F5 0.00124 0.00001 -0.00240
F6 -0.00018 0.00161 0.00228
F7 -0.00205 0.00358 -0.00465
F8 0.00042 0.00173 -0.00134
F9 -0.00055 0.00080 0.00009
F10 0.00105 0.00081 0.00051
F11 0.00222 -0.00510 0.00112
F12 0.00555 -0.00429 0.00020
F13 0.00144 0.00182 -0.00017
F14 0.00050 0.00043 0.00001
F15 0.00188 0.00632 -0.00058
F16 -0.03781 0.25962 0.02024
F17 0.01214 0.00482 0.00197
F18 -0.00005 0.00000 0.00235
F19 -0.00606 -0.00292 -0.00186
F20 0.00911 -0.01460 0.01379
F21 0.00122 -0.00307 -0.00162
F22 -0.00179 -0.00449 0.00203
F23 -0.00053 -0.00204 -0.00122
F24 -0.00022 -0.00003 -0.00009
F25 0.00006 -0.00008 0.00004
F26 0.00038 -0.00019 0.00019
F27 -0.00099 -0.00042 -0.00142
F28 -0.00024 0.00163 0.00243
F29 0.00040 -0.00078 0.00066
F30 0.00095 -0.00085 0.00093
F31 0.00238 -0.00463 -0.01336
F32 0.00055 0.00008 0.00026
F33 0.00034 -0.00095 -0.00067
F34 0.00016 -0.00101 0.00131
F35 0.00146 -0.00869 0.01571
F36 -0.00224 -0.00123 0.00157
F37 -0.00030 -0.00019 -0.00022
F38 -0.00101 -0.00080 -0.00027
F39 0.00021 -0.00001 -0.00029
F40 0.00030 -0.00005 0.00053
F41 -0.00024 0.00089 -0.00036
F42 -0.00060 0.00035 0.00092
F43 -0.00015 0.00109 0.00077
F44 -0.00095 0.00087 0.00052
Ge1 -0.01130 0.00125 0.00485
Ge2 -0.00055 0.00151 -0.00134
Ge3 0.00271 0.00384 0.00261
Ru1 0.03215 -0.18796 -0.01459
Ru2 0.00214 -0.00533 -0.00297
Ru3 0.00004 -0.00630 0.00008
Hg1 -0.00811 0.00080 -0.01632
Hg2 -0.00155 -0.00101 -0.00423
Pb1 0.00217 0.00398 -0.00281
Pb2 -0.00705 0.00564 -0.00812
Pb3 0.00052 -0.00081 -0.00132
Pb4 0.00001 -0.00001 0.00130

F16 moved by 0.00295 0.00248 0.01450; energy -141490.061337
F1 -0.00524 0.00313 0.00158
F2 0.00310 0.00469 -0.00151
F3 -0.00416 0.00850 -0.00674
F4 -0.00078 -0.00082 -0.00063
F5 0.00012 0.00009 0.00020
F6 0.00003 0.00027 0.00048
F7 0.00133 -0.00270 0.00402
F8 0.00117 -0.00007 0.00052
F9 -0.00096 0.00071 0.00119
F10 -0.00049 -0.00031 -0.00037
F11 -0.00042 0.00152 -0.00039
F12 0.00135 -0.00099 -0.00350
F13 -0.00037 -0.00076 0.00004
F14 0.00034 0.00000 0.00028
F15 -0.00294 0.00034 0.00004
F16 -0.01008 -0.05434 -0.04956
F17 -0.00261 -0.00500 -0.00367
F18 0.00018 0.00067 0.00075
F19 0.00342 0.00142 -0.00007
F20 -0.00333 0.00225 -0.00454
F21 -0.00050 0.00135 0.00064
F22 0.00072 0.00218 0.00068
F23 0.00038 -0.00039 0.00113
F24 -0.00026 0.00002 0.00035
F25 0.00006 -0.00061 0.00066
F26 0.00036 -0.00023 0.00043
F27 -0.00056 -0.00010 -0.00033
F28 -0.00005 -0.00057 0.00033
F29 0.00020 -0.00066 0.00096
F30 0.00046 -0.00054 0.00090
F31 -0.00459 0.01709 0.00711
F32 -0.00053 -0.00079 -0.00027
F33 -0.00056 -0.00087 0.00028
F34 0.00000 -0.00080 0.00138
F35 0.00227 -0.01257 -0.00127
F36 0.00014 0.00062 -0.00014
F37 0.00018 0.00028 0.00040
F38 0.00005 0.00051 0.00011
F39 0.00059 0.00013 0.00029
F40 0.00050 -0.00039 0.00069
F41 0.00020 -0.00049 0.00131
F42 -0.00050 0.00017 0.00089
F43 -0.00019 0.00105 0.00136
F44 0.00019 0.00002 0.00029
Ge1 0.00011 -0.00271 0.00425
Ge2 0.00011 0.00170 -0.00243
Ge3 0.00035 0.00122 -0.00211
Ru1 0.00879 0.02584 0.04343
Ru2 -0.00105 0.00246 -0.00217
Ru3 -0.00001 0.00162 -0.00419
Hg1 0.01292 0.00938 0.01207
Hg2 -0.00161 0.00032 0.00095
Pb1 0.00126 -0.00180 -0.00112
Pb2 0.00081 -0.00069 0.00047
Pb3 0.00014 -0.00031 -0.00283
Pb4 -0.00003 -0.00005 -0.00264

F16 moved by -0.00295 -0.00248 -0.01450; energy -141490.061329
F1 0.00550 -0.00205 -0.00151
F2 -0.00369 -0.00568 0.00195
F3 0.00316 -0.00878 0.00741
F4 0.00086 0.00146 0.00066
F5 0.00072 0.00000 -0.00113
F6 -0.00024 0.00082 0.00107
F7 -0.00162 0.00168 -0.00285
F8 0.00045 0.00022 0.00062
F9 -0.00050 0.00053 0.00016
F10 0.00024 0.00028 -0.00023
F11 0.00073 -0.00139 0.00101
F12 -0.00067 0.00070 0.00114
F13 0.00049 0.00026 -0.00010
F14 -0.00003 0.00002 -0.00015
F15 0.00379 0.00239 -0.00093
F16 0.00947 0.05538 0.05021
F17 -0.00012 0.00393 0.00318
F18 0.00059 0.00030 0.00199
F19 -0.00283 -0.00127 -0.00030
F20 0.00361 -0.00332 0.00532
F21 0.00012 -0.00032 0.00011
F22 -0.00050 -0.00260 0.00016
F23 -0.00001 -0.00141 -0.00052
F24 -0.00005 -0.00011 -0.00038
F25 0.00001 -0.00006 -0.00033
F26 0.00039 -0.00017 -0.00020
F27 -0.00078 -0.00012 -0.00146
F28 -0.00075 0.00179 -0.00012
F29 0.00009 -0.00056 -0.00007
F30 0.00039 -0.00008 -0.00041
F31 0.00442 -0.01589 -0.00612
F32 0.00017 0.00007 -0.00009
F33 0.00027 -0.00085 -0.00078
F34 0.00004 -0.00081 0.00073
F35 -0.00212 0.01177 0.00195
F36 -0.00082 -0.00028 0.00024
F37 -0.00004 0.00003 -0.00049
F38 -0.00009 0.00019 -0.00050
F39 -0.00014 -0.00009 -0.00081
F40 0.00027 -0.00009 -0.00003
F41 -0.00029 0.00077 -0.00050
F42 -0.00047 0.00000 -0.00023
F43 0.00002 0.00037 0.00007
F44 0.00040 0.00017 -0.00051
Ge1 -0.00489 -0.00065 -0.00068
Ge2 -0.00017 0.00133 0.00079
Ge3 0.00100 0.00267 0.00278
Ru1 -0.00257 -0.02488 -0.04565
Ru2 -0.00148 -0.00014 -0.00039
Ru3 0.00131 -0.00326 0.00185
Hg1 -0.01238 -0.01030 -0.01278
Hg2 -0.00053 -0.00019 -0.00421
Pb1 0.00003 0.00038 0.00127
Pb2 -0.00109 -0.00196 -0.00287
Pb3 0.00031 -0.00035 0.00113
Pb4 -0.00001 0.00016 0.00155

F17 moved by 0.01500 0.00001 -0.00001; energy -141490.059533
F1 0.00378 0.00072 -0.00029
F2 0.03711 0.00977 -0.00035
F3 -0.00326 0.01372 0.00027
F4 -0.00271 0.00230 -0.00045
F5 0.00076 -0.00022 0.00146
F6 -0.00411 0.00255 0.01001
F7 -0.00145 0.00013 0.00088
F8 0.00973 0.01123 -0.01925
F9 -0.00047 0.00054 0.00064
F10 -0.00187 -0.00089 -0.00110
F11 0.00048 -0.01050 0.00172
F12 0.00213 -0.00045 -0.00242
F13 -0.00088 -0.00084 -0.00234
F14 0.00021 0.00006 0.00034
F15 0.00498 0.00696 0.00060
F16 0.01368 -0.01648 -0.00105
F17 -0.30082 -0.06385 -0.02011
F18 0.00140 0.00150 -0.00443
F19 -0.00168 0.00175 -0.00031
F20 0.00302 0.00006 0.00292
F21 0.00512 -0.00580 -0.00484
F22 0.00021 0.00032 -0.00054
F23 -0.00001 -0.00011 0.00134
F24 -0.00007 -0.00006 -0.00008
F25 0.00005 -0.00047 0.00001
F26 0.00053 -0.00025 0.00006
F27 -0.00071 0.00006 -0.00019
F28 0.00015 0.00089 0.00082
F29 0.00007 -0.00057 -0.00059
F30 -0.00006 0.00006 -0.00045
F31 0.00367 0.00097 0.01115
F32 0.00060 0.00116 -0.00050
F33 -0.00073 -0.00071 0.00011
F34 0.00016 -0.00083 0.00087
F35 0.00764 0.00399 -0.01528
F36 0.00044 0.00079 0.00059
F37 0.00001 0.00062 0.00038
F38 0.00098 0.00109 -0.00055
F39 0.00032 0.00004 -0.00052
F40 -0.00108 0.00075 -0.00219
F41 -0.00012 0.00009 0.00114
F42 -0.00030 -0.00024 -0.00026
F43 -0.00054 0.00185 0.00177
F44 0.00182 -0.00042 -0.00172
Ge1 -0.00705 -0.00074 0.00188
Ge2 0.00005 0.00191 0.00013
Ge3 0.00145 0.00004 -0.00285
Ru1 0.21396 0.05415 0.01588
Ru2 0.00365 -0.00399 0.01249
Ru3 0.00514 -0.00433 -0.00584
Hg1 0.00681 -0.00092 0.00159
Hg2 0.00803 -0.00322 0.01892
Pb1 -0.00121 -0.00245 0.00500
Pb2 -0.00748 -0.00103 -0.00237
Pb3 -0.00047 -0.00053 -0.00118
Pb4 -0.00107 -0.00014 -0.00091

F17 moved by -0.01500 -0.00001 0.00001; energy -141490.059663
F1 -0.00364 0.00041 0.00037
F2 -0.03651 -0.01047 0.00078
F3 0.00190 -0.01371 0.00042
F4 0.00293 -0.00155 0.00026
F5 0.00008 0.00031 -0.00245
F6 0.00400 -0.00147 -0.00856
F7 0.00121 -0.00119 0.00045
F8 -0.00839 -0.01150 0.02104
F9 -0.00100 0.00070 0.00071
F10 0.00164 0.00088 0.00049
F11 -0.00014 0.01088 -0.00116
F12 -0.00143 0.00015 0.00006
F13 0.00105 0.00039 0.00222
F14 0.00012 -0.00003 -0.00020
F15 -0.00425 -0.00446 -0.00157
F16 -0.01414 0.01593 0.00165
F17 0.28041 0.05506 0.01904
F18 -0.00060 -0.00053 0.00728
F19 0.00240 -0.00156 -0.00004
F20 -0.00278 -0.00107 -0.00216
F21 -0.00550 0.00698 0.00575
F22 0.00003 -0.00069 0.00138
F23 0.00038 -0.00168 -0.00072
F24 -0.00024 -0.00003 0.00006
F25 0.00002 -0.00019 0.00033
F26 0.00022 -0.00015 0.00018
F27 -0.00062 -0.00027 -0.00159
F28 -0.00096 0.00036 -0.00061
F29 0.00024 -0.00066 0.00153
F30 0.00093 -0.00071 0.00099
F31 -0.00374 -0.00044 -0.01017
F32 -0.00092 -0.00184 0.00016
F33 0.00044 -0.00101 -0.00060
F34 -0.00012 -0.00078 0.00125
F35 -0.00755 -0.00500 0.01556
F36 -0.00114 -0.00045 -0.00046
F37 0.00012 -0.00030 -0.00046
F38 -0.00105 -0.00041 0.00017
F39 0.00013 0.00000 0.00000
F40 0.00188 -0.00125 0.00288
F41 0.00004 0.00017 -0.00031
F42 -0.00067 0.00043 0.00095
F43 0.00037 -0.00043 -0.00032
F44 -0.00120 0.00059 0.00150
Ge1 0.00224 -0.00258 0.00173
Ge2 -0.00012 0.00111 -0.00183
Ge3 -0.00007 0.00384 0.00347
Ru1 -0.18774 -0.04503 -0.01602
Ru2 -0.00662 0.00630 -0.01505
Ru3 -0.00391 0.00279 0.00339
Hg1 -0.00576 0.00034 -0.00233
Hg2 -0.01364 0.00442 -0.02383
Pb1 0.00253 0.00098 -0.00477
Pb2 0.00720 -0.00170 -0.00011
Pb3 0.00092 -0.00013 -0.00055
Pb4 0.00105 0.00026 -0.00017

F17 moved by 0.00261 0.01477 0.00000; energy -141490.061016
F1 0.00050 0.00107 -0.00001
F2 0.01613 -0.00299 -0.00014
F3 0.01223 0.01381 0.00122
F4 0.00224 0.00646 -0.00896
F5 0.00062 0.00032 -0.00003
F6 -0.00061 0.00015 0.00151
F7 -0.00018 -0.00090 0.00354
F8 0.00642 0.00218 -0.00495
F9 -0.00070 0.00061 0.00069
F10 -0.00090 -0.00057 -0.00064
F11 0.00009 0.00144 0.00009
F12 0.00092 0.00041 -0.00168
F13 -0.00049 -0.00130 -0.00040
F14 0.00023 -0.00002 0.00017
F15 0.00158 0.00298 0.00001
F16 -0.01176 -0.00590 -0.00112
F17 -0.11266 -0.08245 0.00737
F18 0.00072 0.00010 0.00024
F19 0.00229 0.00277 0.00069
F20 0.00078 0.00065 0.00093
F21 -0.00002 0.00136 0.00122
F22 0.00007 0.00067 0.00030
F23 0.00017 -0.00046 0.00082
F24 -0.00009 -0.00006 -0.00012
F25 0.00007 -0.00048 0.00013
F26 0.00039 -0.00024 0.00012
F27 -0.00071 -0.00010 -0.00059
F28 -0.00019 0.00081 0.00023
F29 0.00029 -0.00064 0.00063
F30 0.00015 -0.00003 -0.00024
F31 0.00099 -0.00126 0.00487
F32 0.00086 0.00103 -0.00021
F33 -0.00031 -0.00076 -0.00009
F34 0.00006 -0.00069 0.00095
F35 0.00451 -0.00116 -0.00620
F36 -0.00030 0.00043 0.00043
F37 0.00005 0.00044 0.00015
F38 0.00042 0.00076 -0.00042
F39 0.00023 0.00002 -0.00046
F40 -0.00002 0.00006 -0.00094
F41 0.00005 -0.00019 0.00087
F42 -0.00039 -0.00009 -0.00003
F43 -0.00016 0.00084 0.00106
F44 0.00173 -0.00042 -0.00126
Ge1 -0.00475 -0.00481 0.00136
Ge2 -0.00005 0.00160 -0.00063
Ge3 0.00104 0.00102 -0.00110
Ru1 0.10184 0.06843 0.00562
Ru2 -0.00450 0.00159 0.00670
Ru3 0.00124 0.00104 -0.00381
Hg1 0.00341 -0.00796 -0.00059
Hg2 -0.02114 0.00629 -0.00600
Pb1 0.00013 -0.00166 0.00229
Pb2 -0.00207 -0.00359 -0.00253
Pb3 -0.00012 -0.00048 -0.00062
Pb4 -0.00035 -0.00014 -0.00043

F17 moved by -0.00261 -0.01477 0.00000; energy -141490.061041
F1 -0.00031 0.00008 0.00011
F2 -0.01654 0.00193 0.00062
F3 -0.01272 -0.01332 -0.00044
F4 -0.00219 -0.00602 0.00932
F5 0.00021 -0.00023 -0.00090
F6 0.00039 0.00094 0.00007
F7 -0.00008 -0.00013 -0.00237
F8 -0.00491 -0.00201 0.00614
F9 -0.00077 0.00062 0.00067
F10 0.00065 0.00054 0.00004
F11 0.00019 -0.00135 0.00053
F12 -0.00024 -0.00070 -0.00068
F13 0.00063 0.00082 0.00031
F14 0.00009 0.00005 -0.00003
F15 -0.00078 -0.00024 -0.00092
F16 0.01095 0.00593 0.00177
F17 0.10537 0.08171 -0.00872
F18 0.00005 0.00089 0.00246
F19 -0.00178 -0.00269 -0.00109
F20 -0.00047 -0.00170 -0.00015
F21 -0.00036 -0.00035 -0.00049
F22 0.00018 -0.00104 0.00055
F23 0.00021 -0.00135 -0.00020
F24 -0.00022 -0.00003 0.00010
F25 0.00000 -0.00018 0.00020
F26 0.00036 -0.00016 0.00011
F27 -0.00063 -0.00011 -0.00119
F28 -0.00061 0.00044 -0.00003
F29 0.00000 -0.00059 0.00026
F30 0.00070 -0.00060 0.00074
F31 -0.00101 0.00180 -0.00422
F32 -0.00123 -0.00176 -0.00015
F33 0.00001 -0.00096 -0.00041
F34 -0.00002 -0.00093 0.00115
F35 -0.00437 0.00003 0.00690
F36 -0.00038 -0.00009 -0.00033
F37 0.00008 -0.00013 -0.00024
F38 -0.00047 -0.00006 0.00003
F39 0.00022 0.00002 -0.00006
F40 0.00079 -0.00054 0.00162
F41 -0.00013 0.00047 -0.00005
F42 -0.00058 0.00026 0.00070
F43 -0.00001 0.00059 0.00037
F44 -0.00115 0.00062 0.00105
Ge1 0.00008 0.00147 0.00224
Ge2 -0.00001 0.00143 -0.00101
Ge3 0.00030 0.00289 0.00176
Ru1 -0.09206 -0.06653 -0.00728
Ru2 0.00202 0.00064 -0.00931
Ru3 0.00006 -0.00270 0.00145
Hg1 -0.00256 0.00761 -0.00013
Hg2 0.01924 -0.00652 0.00290
Pb1 0.00117 0.00023 -0.00213
Pb2 0.00178 0.00095 0.00012
Pb3 0.00057 -0.00018 -0.00108
Pb4 0.00032 0.00025 -0.00066

F17 moved by 0.00295 0.00248 0.01450; energy -141490.061262
F1 0.00132 0.00067 -0.00038
F2 0.01386 0.00214 -0.00695
F3 0.00196 0.00709 -0.00199
F4 -0.00157 -0.00387 0.00318
F5 0.00063 -0.00001 0.00012
F6 -0.00153 0.00164 0.00730
F7 -0.00042 0.00005 0.00363
F8 -0.00108 0.00205 -0.00526
F9 -0.00073 0.00070 0.00089
F10 -0.00099 -0.00042 -0.00043
F11 0.00039 -0.00418 0.00041
F12 0.00123 -0.00004 -0.00306
F13 -0.00196 -0.00225 0.00340
F14 0.00077 0.00035 0.00046
F15 0.00230 0.00391 -0.00045
F16 0.00022 -0.00595 -0.00325
F17 -0.08740 -0.01314 -0.05030
F18 0.00137 0.00035 -0.00037
F19 0.00026 0.00124 -0.00055
F20 0.00082 0.00005 0.00066
F21 0.00055 -0.00033 -0.00089
F22 0.00015 -0.00022 -0.00039
F23 0.00031 -0.00062 0.00118
F24 -0.00022 0.00003 0.00038
F25 0.00007 -0.00057 0.00071
F26 0.00033 -0.00023 0.00054
F27 -0.00061 -0.00018 -0.00014
F28 -0.00027 0.00067 0.00050
F29 0.00020 -0.00061 0.00094
F30 0.00057 -0.00071 0.00110
F31 0.01022 0.00283 0.00392
F32 -0.00085 -0.00095 -0.00033
F33 -0.00061 -0.00086 0.00040
F34 -0.00002 -0.00077 0.00142
F35 -0.01115 -0.00413 -0.00314
F36 -0.00015 0.00054 0.00053
F37 0.00017 0.00038 0.00057
F38 -0.00001 0.00026 -0.00001
F39 0.00051 0.00012 0.00024
F40 0.00013 -0.00030 0.00031
F41 0.00014 -0.00033 0.00169
F42 -0.00048 0.00019 0.00100
F43 -0.00049 0.00197 0.00219
F44 -0.00029 0.00006 0.00025
Ge1 -0.00459 -0.00162 0.00363
Ge2 0.00010 0.00162 -0.00283
Ge3 0.00081 0.00118 -0.00290
Ru1 0.05762 0.02095 0.04216
Ru2 0.00430 0.00334 0.00021
Ru3 0.00189 -0.00265 -0.00782
Hg1 0.00306 -0.00266 0.00281
Hg2 0.01086 -0.00387 0.01110
Pb1 0.00051 -0.00039 0.00027
Pb2 -0.00178 -0.00196 -0.00131
Pb3 0.00023 -0.00046 -0.00306
Pb4 -0.00063 -0.00009 -0.00229

F17 moved by -0.00295 -0.00248 -0.01450; energy -141490.061280
F1 -0.00115 0.00047 0.00049
F2 -0.01442 -0.00316 0.00733
F3 -0.00299 -0.00725 0.00264
F4 0.00167 0.00441 -0.00315
F5 0.00021 0.00010 -0.00105
F6 0.00133 -0.00056 -0.00591
F7 0.00018 -0.00113 -0.00249
F8 0.00273 -0.00191 0.00642
F9 -0.00074 0.00053 0.00046
F10 0.00076 0.00040 -0.00017
F11 -0.00009 0.00438 0.00019
F12 -0.00055 -0.00025 0.00071
F13 0.00203 0.00173 -0.00329
F14 -0.00046 -0.00033 -0.00033
F15 -0.00153 -0.00125 -0.00046
F16 -0.00121 0.00599 0.00388
F17 0.08421 0.01183 0.05013
F18 -0.00065 0.00065 0.00308
F19 0.00036 -0.00109 0.00018
F20 -0.00056 -0.00109 0.00009
F21 -0.00095 0.00138 0.00165
F22 0.00009 -0.00013 0.00128
F23 0.00006 -0.00118 -0.00057
F24 -0.00009 -0.00012 -0.00040
F25 -0.00001 -0.00009 -0.00039
F26 0.00042 -0.00017 -0.00031
F27 -0.00073 -0.00003 -0.00165
F28 -0.00054 0.00057 -0.00031
F29 0.00009 -0.00062 -0.00006
F30 0.00028 0.00009 -0.00061
F31 -0.00973 -0.00215 -0.00308
F32 0.00049 0.00023 -0.00003
F33 0.00032 -0.00086 -0.00090
F34 0.00007 -0.00085 0.00068
F35 0.01144 0.00312 0.00385
F36 -0.00053 -0.00020 -0.00044
F37 -0.00004 -0.00007 -0.00066
F38 -0.00003 0.00044 -0.00038
F39 -0.00006 -0.00007 -0.00077
F40 0.00064 -0.00019 0.00035
F41 -0.00023 0.00061 -0.00089
F42 -0.00048 -0.00002 -0.00034
F43 0.00033 -0.00057 -0.00078
F44 0.00088 0.00013 -0.00048
Ge1 -0.00012 -0.00174 -0.00007
Ge2 -0.00016 0.00140 0.00120
Ge3 0.00054 0.00271 0.00359
Ru1 -0.05110 -0.01884 -0.04454
Ru2 -0.00686 -0.00101 -0.00272
Ru3 -0.00062 0.00107 0.00555
Hg1 -0.00217 0.00227 -0.00360
Hg2 -0.01348 0.00417 -0.01430
Pb1 0.00080 -0.00106 -0.00013
Pb2 0.00153 -0.00070 -0.00107
Pb3 0.00022 -0.00020 0.00137
Pb4 0.00060 0.00021 0.00120

F18 moved by 0.01500 0.00001 -0.00001; energy -141490.061020
F1 -0.00388 0.00046 -0.00013
F2 -0.00772 -0.00004 -0.00062
F3 -0.00010 -0.00015 -0.00005
F4 0.00016 0.00027 0.00015
F5 0.00056 0.00047 -0.00419
F6 0.01928 -0.00732 -0.01315
F7 0.00065 -0.00154 0.00054
F8 0.00231 0.00069 0.00122
F9 -0.00061 0.00045 0.00000
F10 0.00133 0.00148 -0.00046
F11 0.00431 0.01401 0.00105
F12 -0.00052 -0.00005 0.00134
F13 0.00020 -0.00018 0.00013
F14 0.00153 -0.00006 -0.00068
F15 -0.00285 -0.01004 -0.00118
F16 -0.00075 0.00047 0.00009
F17 -0.00038 -0.00036 0.00058
F18 -0.10117 0.04460 -0.07414
F19 0.00503 0.00072 0.00054
F20 -0.00077 -0.00024 0.00002
F21 -0.00071 0.00245 0.00348
F22 -0.00058 -0.00164 -0.00253
F23 0.00025 -0.00097 0.00053
F24 -0.00086 0.00018 0.00026
F25 0.00000 -0.00042 0.00059
F26 0.00042 -0.00014 0.00034
F27 -0.00064 -0.00042 -0.00076
F28 -0.00050 0.00062 0.00038
F29 0.00033 -0.00060 0.00154
F30 0.00434 -0.00364 0.00651
F31 0.00008 0.00061 -0.00099
F32 -0.00008 -0.00019 0.00015
F33 -0.00043 -0.00090 0.00007
F34 -0.00014 -0.00053 0.00148
F35 0.00885 0.00147 -0.00560
F36 -0.00063 0.00021 0.00032
F37 0.00016 0.00027 0.00013
F38 -0.00105 0.00182 -0.00224
F39 0.00021 0.00001 -0.00014
F40 0.00071 -0.00045 0.00102
F41 0.00028 -0.00007 -0.00016
F42 -0.00085 0.00064 0.00122
F43 0.00065 -0.00059 -0.00026
F44 -0.00028 0.00021 0.00051
Ge1 -0.00277 -0.00443 0.00212
Ge2 -0.00011 0.00102 -0.00310
Ge3 0.00084 0.00211 -0.00037
Ru1 0.00276 0.00013 0.00680
Ru2 -0.00208 0.00141 -0.00390
Ru3 -0.00786 0.00665 0.00735
Hg1 0.00008 0.00145 0.00180
Hg2 0.02545 -0.01404 0.03475
Pb1 0.05390 -0.03377 0.04188
Pb2 0.00170 -0.00240 -0.00438
Pb3 0.00050 -0.00005 -0.00165
Pb4 0.00146 0.00033 0.00180

F18 moved by -0.01500 -0.00001 0.00001; energy -141490.061002
F1 0.00404 0.00062 0.00020
F2 0.00723 -0.00094 0.00106
F3 -0.00090 0.00000 0.00076
F4 -0.00007 0.00036 -0.00011
F5 0.00026 -0.00039 0.00325
F6 -0.01887 0.00832 0.01450
F7 -0.00089 0.00046 0.00073
F8 -0.00068 -0.00049 -0.00014
F9 -0.00087 0.00080 0.00138
F10 -0.00133 -0.00137 -0.00016
F11 -0.00396 -0.01365 -0.00042
F12 0.00121 -0.00023 -0.00374
F13 -0.00009 -0.00034 -0.00019
F14 -0.00132 0.00004 0.00080
F15 0.00357 0.01277 0.00021
F16 -0.00011 -0.00050 0.00055
F17 -0.00239 -0.00069 -0.00105
F18 0.10327 -0.04507 0.07766
F19 -0.00443 -0.00054 -0.00091
F20 0.00103 -0.00080 0.00072
F21 0.00033 -0.00142 -0.00273
F22 0.00088 0.00120 0.00331
F23 0.00012 -0.00083 0.00009
F24 0.00057 -0.00030 -0.00030
F25 0.00005 -0.00022 -0.00026
F26 0.00035 -0.00025 -0.00010
F27 -0.00070 0.00021 -0.00103
F28 -0.00030 0.00064 -0.00017
F29 -0.00003 -0.00063 -0.00061
F30 -0.00342 0.00290 -0.00583
F31 -0.00003 -0.00003 0.00166
F32 -0.00027 -0.00051 -0.00051
F33 0.00011 -0.00082 -0.00054
F34 0.00019 -0.00109 0.00065
F35 -0.00906 -0.00262 0.00649
F36 -0.00006 0.00013 -0.00021
F37 -0.00003 0.00005 -0.00022
F38 0.00092 -0.00129 0.00197
F39 0.00024 0.00001 -0.00037
F40 0.00006 -0.00003 -0.00036
F41 -0.00038 0.00038 0.00095
F42 -0.00012 -0.00043 -0.00042
F43 -0.00078 0.00191 0.00160
F44 0.00086 -0.00002 -0.00073
Ge1 -0.00186 0.00102 0.00152
Ge2 0.00003 0.00196 0.00134
Ge3 0.00052 0.00178 0.00103
Ru1 0.00301 0.00190 -0.00882
Ru2 -0.00042 0.00090 0.00133
Ru3 0.00911 -0.00816 -0.00957
Hg1 0.00081 -0.00179 -0.00252
Hg2 -0.02652 0.01333 -0.03570
Pb1 -0.05547 0.03470 -0.04495
Pb2 -0.00197 -0.00029 0.00198
Pb3 -0.00007 -0.00055 -0.00009
Pb4 -0.00138 -0.00011 -0.00295

F18 moved by 0.00261 0.01477 0.00000; energy -141490.061568
F1 0.00223 0.00521 0.00143
F2 0.00253 -0.00160 -0.00100
F3 -0.00035 -0.00087 0.00040
F4 -0.00006 0.00043 0.00000
F5 0.00045 0.00117 0.00071
F6 -0.00199 0.00025 0.00361
F7 -0.00024 -0.00038 0.00094
F8 -0.00008 0.00088 -0.00183
F9 -0.00098 0.00262 0.00205
F10 -0.00094 -0.00177 -0.00079
F11 0.00267 0.00033 0.00261
F12 0.00074 0.00077 -0.00202
F13 0.00002 -0.00030 -0.00013
F14 -0.00203 0.00008 0.00063
F15 0.00038 0.01714 -0.00348
F16 0.00000 0.00049 0.00030
F17 -0.00023 -0.00105 -0.00039
F18 0.02700 -0.03351 0.03675
F19 -0.00170 0.00101 -0.00047
F20 0.00030 -0.00058 0.00064
F21 -0.00033 0.00041 0.00025
F22 0.00105 -0.00017 0.00040
F23 0.00013 -0.00090 0.00017
F24 0.00031 0.00008 -0.00027
F25 0.00004 -0.00025 0.00014
F26 0.00047 -0.00020 0.00010
F27 -0.00071 -0.00003 -0.00100
F28 -0.00038 0.00074 0.00003
F29 0.00018 -0.00067 0.00034
F30 -0.00020 0.00154 -0.00158
F31 -0.00007 0.00020 -0.00015
F32 0.00003 -0.00005 -0.00026
F33 -0.00016 -0.00086 -0.00030
F34 0.00015 -0.00107 0.00100
F35 0.00391 -0.00107 -0.00276
F36 -0.00042 0.00007 0.00006
F37 0.00000 0.00010 -0.00017
F38 -0.00050 0.00555 -0.00469
F39 0.00009 0.00045 -0.00061
F40 0.00009 -0.00005 -0.00025
F41 -0.00014 0.00007 0.00056
F42 0.00005 -0.00035 0.00105
F43 -0.00018 0.00062 0.00062
F44 0.00061 0.00004 -0.00051
Ge1 -0.00382 -0.01125 0.00065
Ge2 -0.00021 0.00169 -0.00084
Ge3 0.00080 0.00197 0.00078
Ru1 0.00104 0.00187 0.00159
Ru2 -0.00047 0.00054 0.00066
Ru3 0.00414 -0.00060 -0.00274
Hg1 0.00130 -0.00174 -0.00194
Hg2 -0.00753 0.00309 -0.00831
Pb1 -0.02548 0.01625 -0.01983
Pb2 -0.00064 -0.00143 -0.00084
Pb3 0.00018 -0.00037 -0.00018
Pb4 -0.00106 -0.00455 -0.00114

F18 moved by -0.00261 -0.01477 0.00000; energy -141490.061551
F1 -0.00203 -0.00394 -0.00128
F2 -0.00304 0.00060 0.00143
F3 -0.00065 0.00070 0.00032
F4 0.00015 0.00021 0.00003
F5 0.00040 -0.00109 -0.00165
F6 0.00168 0.00087 -0.00201
F7 -0.00002 -0.00066 0.00029
F8 0.00169 -0.00075 0.00299
F9 -0.00049 -0.00140 -0.00071
F10 0.00068 0.00173 0.00018
F11 -0.00229 -0.00020 -0.00194
F12 -0.00006 -0.00107 -0.00032
F13 0.00009 -0.00020 0.00007
F14 0.00236 -0.00007 -0.00051
F15 0.00048 -0.01481 0.00275
F16 -0.00088 -0.00047 0.00034
F17 -0.00257 0.00003 -0.00015
F18 -0.02574 0.03471 -0.03349
F19 0.00234 -0.00084 0.00011
F20 -0.00003 -0.00047 0.00012
F21 -0.00004 0.00060 0.00048
F22 -0.00084 -0.00017 0.00046
F23 0.00025 -0.00090 0.00044
F24 -0.00062 -0.00017 0.00024
F25 0.00002 -0.00041 0.00019
F26 0.00028 -0.00020 0.00013
F27 -0.00062 -0.00019 -0.00079
F28 -0.00042 0.00050 0.00017
F29 0.00010 -0.00055 0.00054
F30 0.00111 -0.00221 0.00218
F31 0.00011 0.00038 0.00077
F32 -0.00039 -0.00067 -0.00010
F33 -0.00013 -0.00086 -0.00019
F34 -0.00011 -0.00055 0.00110
F35 -0.00376 0.00002 0.00353
F36 -0.00026 0.00026 0.00004
F37 0.00014 0.00021 0.00007
F38 0.00050 -0.00468 0.00410
F39 0.00035 -0.00040 0.00008
F40 0.00068 -0.00044 0.00091
F41 0.00005 0.00020 0.00027
F42 -0.00101 0.00053 -0.00040
F43 0.00001 0.00079 0.00081
F44 -0.00002 0.00015 0.00028
Ge1 -0.00098 0.00790 0.00289
Ge2 0.00015 0.00133 -0.00080
Ge3 0.00054 0.00193 -0.00010
Ru1 0.00486 0.00016 -0.00356
Ru2 -0.00206 0.00179 -0.00323
Ru3 -0.00283 -0.00104 0.00035
Hg1 -0.00037 0.00135 0.00117
Hg2 0.00509 -0.00264 0.00462
Pb1 0.02648 -0.01805 0.01979
Pb2 0.00037 -0.00123 -0.00157
Pb3 0.00028 -0.00029 -0.00151
Pb4 0.00101 0.00463 0.00007

F18 moved by 0.00295 0.00248 0.01450; energy -141490.060985
F1 -0.00315 0.00189 -0.00087
F2 -0.01704 -0.00215 0.00940
F3 -0.00058 0.00061 0.00006
F4 -0.00014 0.00034 0.00055
F5 0.00068 0.00042 -0.00677
F6 0.00567 -0.00352 -0.01139
F7 -0.00010 -0.00026 -0.00132
F8 0.00344 -0.00080 0.00379
F9 -0.00044 0.00101 -0.00005
F10 -0.00023 0.00096 -0.00045
F11 0.00518 0.01600 -0.00065
F12 -0.00033 -0.00002 0.00123
F13 0.00013 -0.00020 0.00041
F14 -0.00006 0.00134 0.00020
F15 -0.00238 -0.01362 -0.00270
F16 -0.00116 -0.00071 -0.00005
F17 -0.00685 -0.00067 -0.00073
F18 -0.08614 0.04961 -0.10227
F19 0.00538 0.00081 0.00017
F20 -0.00071 0.00014 0.00046
F21 -0.00072 0.00409 0.00535
F22 0.00016 -0.00322 -0.00573
F23 0.00029 -0.00093 0.00132
F24 -0.00101 0.00016 0.00058
F25 0.00001 -0.00032 0.00139
F26 0.00080 -0.00001 0.00111
F27 -0.00071 -0.00061 -0.00009
F28 -0.00060 0.00097 0.00118
F29 0.00074 -0.00077 0.00337
F30 0.00252 -0.00251 0.00552
F31 -0.00047 0.00037 0.00063
F32 -0.00001 -0.00017 0.00048
F33 -0.00119 -0.00089 0.00104
F34 0.00008 -0.00090 0.00245
F35 -0.00072 -0.00034 -0.00229
F36 -0.00123 0.00024 0.00124
F37 0.00019 0.00040 0.00076
F38 -0.00070 -0.00422 0.00150
F39 0.00086 -0.00009 0.00085
F40 0.00121 -0.00077 0.00219
F41 -0.00016 0.00029 -0.00015
F42 0.00133 0.00021 0.00508
F43 0.00001 0.00046 0.00068
F44 -0.00098 0.00035 0.00140
Ge1 -0.00452 -0.00415 0.00571
Ge2 -0.00070 0.00055 -0.00868
Ge3 0.00169 0.00189 -0.00348
Ru1 0.01364 0.00380 0.00199
Ru2 -0.00254 0.00186 -0.00745
Ru3 -0.00122 0.00201 0.00603
Hg1 0.00116 0.00059 0.00292
Hg2 0.04609 -0.02193 0.05631
Pb1 0.04144 -0.02518 0.03849
Pb2 0.00149 -0.00326 -0.00735
Pb3 0.00033 -0.00021 -0.00398
Pb4 0.00223 0.00107 0.00064

F18 moved by -0.00295 -0.00248 -0.01450; energy -141490.060952
F1 0.00331 -0.00077 0.00094
F2 0.01622 0.00112 -0.00867
F3 -0.00044 -0.00075 0.00065
F4 0.00024 0.00030 -0.00053
F5 0.00015 -0.00034 0.00583
F6 -0.00603 0.00471 0.01297
F7 -0.00015 -0.00081 0.00258
F8 -0.00178 0.00093 -0.00264
F9 -0.00104 0.00022 0.00142
F10 0.00015 -0.00087 -0.00016
F11 -0.00480 -0.01562 0.00122
F12 0.00102 -0.00026 -0.00365
F13 -0.00002 -0.00030 -0.00047
F14 0.00032 -0.00135 -0.00007
F15 0.00309 0.01630 0.00170
F16 0.00029 0.00068 0.00068
F17 0.00374 -0.00037 0.00016
F18 0.08614 -0.04891 0.10266
F19 -0.00476 -0.00063 -0.00055
F20 0.00096 -0.00117 0.00028
F21 0.00034 -0.00301 -0.00453
F22 0.00011 0.00282 0.00656
F23 0.00008 -0.00087 -0.00070
F24 0.00070 -0.00027 -0.00061
F25 0.00005 -0.00035 -0.00106
F26 -0.00005 -0.00039 -0.00087
F27 -0.00063 0.00039 -0.00169
F28 -0.00021 0.00029 -0.00096
F29 -0.00044 -0.00047 -0.00245
F30 -0.00153 0.00174 -0.00482
F31 0.00050 0.00019 0.00002
F32 -0.00033 -0.00053 -0.00083
F33 0.00090 -0.00082 -0.00153
F34 -0.00004 -0.00070 -0.00034
F35 0.00102 -0.00069 0.00283
F36 0.00053 0.00010 -0.00112
F37 -0.00005 -0.00008 -0.00084
F38 0.00062 0.00493 -0.00187
F39 -0.00040 0.00013 -0.00136
F40 -0.00044 0.00028 -0.00152
F41 0.00007 0.00000 0.00097
F42 -0.00238 0.00000 -0.00454
F43 -0.00016 0.00090 0.00071
F44 0.00156 -0.00016 -0.00162
Ge1 -0.00015 0.00074 -0.00205
Ge2 0.00065 0.00247 0.00699
Ge3 -0.00034 0.00200 0.00413
Ru1 -0.00759 -0.00167 -0.00379
Ru2 0.00002 0.00046 0.00487
Ru3 0.00252 -0.00365 -0.00845
Hg1 -0.00025 -0.00094 -0.00360
Hg2 -0.04445 0.02014 -0.05562
Pb1 -0.04298 0.02565 -0.04007
Pb2 -0.00175 0.00056 0.00495
Pb3 0.00011 -0.00042 0.00224
Pb4 -0.00221 -0.00088 -0.00180

F19 moved by 0.01500 0.00001 -0.00001; energy -141490.059761
F1 0.00785 0.00242 0.00236
F2 0.00291 -0.00015 -0.00016
F3 -0.00041 -0.00539 0.00122
F4 -0.00476 0.00487 0.00952
F5 0.00612 0.00167 0.02188
F6 -0.00135 0.00218 0.00265
F7 -0.00029 0.00681 -0.01027
F8 -0.00098 0.00015 -0.00332
F9 0.00005 0.00037 0.00190
F10 -0.00035 -0.00023 -0.00050
F11 0.01061 0.03208 0.00250
F12 0.03260 0.00888 -0.03319
F13 -0.00038 -0.00013 0.00002
F14 -0.00276 -0.00164 0.00028
F15 0.03167 -0.03412 0.01130
F16 0.00565 0.00544 0.00145
F17 -0.00349 0.00192 -0.00032
F18 0.00515 -0.00241 0.00616
F19 -0.26694 -0.01968 -0.05059
F20 0.00941 -0.00162 0.00306
F21 0.00062 0.00130 -0.00111
F22 0.00619 -0.01900 -0.02183
F23 0.00022 -0.00093 0.00063
F24 -0.00056 0.00001 0.00100
F25 0.00008 -0.00076 0.00047
F26 0.00063 -0.00026 0.00002
F27 -0.00069 -0.00003 -0.00085
F28 0.00028 0.00055 -0.00075
F29 -0.00004 -0.00050 -0.00032
F30 0.00017 0.00037 -0.00188
F31 0.00018 0.00036 0.00090
F32 -0.00248 -0.00249 -0.00144
F33 -0.00057 -0.00090 -0.00013
F34 0.00013 -0.00097 0.00086
F35 0.00047 -0.00084 -0.00016
F36 0.00004 0.00018 0.00011
F37 0.00014 0.00022 -0.00008
F38 0.00243 0.00213 0.00004
F39 0.00094 0.00020 0.00031
F40 -0.00010 -0.00016 0.00047
F41 -0.00072 0.00123 -0.00080
F42 -0.00016 -0.00022 0.00006
F43 -0.00025 0.00076 0.00039
F44 -0.00107 0.00054 0.00046
Ge1 0.12471 0.02064 0.03919
Ge2 -0.00009 0.00214 -0.00040
Ge3 0.00052 0.00188 -0.00013
Ru1 -0.00038 -0.00029 -0.00070
Ru2 0.00862 -0.00068 -0.00233
Ru3 0.00665 -0.00545 0.00286
Hg1 0.04023 0.00104 0.01387
Hg2 0.00224 -0.00028 0.00107
Pb1 -0.00868 0.00471 0.00376
Pb2 -0.00673 -0.00711 0.00972
Pb3 -0.00001 -0.00056 -0.00011
Pb4 -0.00325 0.00173 -0.00914

F19 moved by -0.01500 -0.00001 0.00001; energy -141490.059685
F1 -0.00765 -0.00126 -0.00219
F2 -0.00347 -0.00085 0.00064
F3 -0.00065 0.00518 -0.00048
F4 0.00474 -0.00418 -0.00937
F5 -0.00511 -0.00160 -0.02280
F6 0.00114 -0.00108 -0.00109
F7 -0.00002 -0.00777 0.01135
F8 0.00260 -0.00004 0.00437
F9 -0.00150 0.00086 -0.00054
F10 0.00008 0.00018 -0.00011
F11 -0.01016 -0.03217 -0.00192
F12 -0.03278 -0.00938 0.03170
F13 0.00049 -0.00038 -0.00009
F14 0.00304 0.00164 -0.00013
F15 -0.03155 0.03786 -0.01264
F16 -0.00635 -0.00519 -0.00075
F17 0.00059 -0.00293 -0.00022
F18 -0.00432 0.00337 -0.00339
F19 0.28099 0.02444 0.05598
F20 -0.00901 0.00054 -0.00229
F21 -0.00096 -0.00029 0.00184
F22 -0.00592 0.01824 0.02221
F23 0.00015 -0.00087 -0.00002
F24 0.00026 -0.00010 -0.00102
F25 -0.00002 0.00009 -0.00014
F26 0.00013 -0.00014 0.00021
F27 -0.00064 -0.00018 -0.00093
F28 -0.00108 0.00071 0.00097
F29 0.00033 -0.00073 0.00122
F30 0.00067 -0.00097 0.00232
F31 -0.00014 0.00023 -0.00026
F32 0.00214 0.00177 0.00107
F33 0.00028 -0.00082 -0.00036
F34 -0.00009 -0.00065 0.00124
F35 -0.00032 -0.00022 0.00091
F36 -0.00073 0.00015 0.00000
F37 -0.00001 0.00010 -0.00001
F38 -0.00243 -0.00140 -0.00042
F39 -0.00048 -0.00015 -0.00083
F40 0.00086 -0.00032 0.00018
F41 0.00063 -0.00095 0.00161
F42 -0.00080 0.00039 0.00060
F43 0.00008 0.00066 0.00105
F44 0.00165 -0.00035 -0.00069
Ge1 -0.14673 -0.02859 -0.04213
Ge2 0.00001 0.00090 -0.00124
Ge3 0.00085 0.00201 0.00078
Ru1 0.00641 0.00218 -0.00129
Ru2 -0.01104 0.00301 -0.00010
Ru3 -0.00528 0.00386 -0.00526
Hg1 -0.03428 -0.00195 -0.01386
Hg2 -0.00441 0.00050 -0.00433
Pb1 0.00987 -0.00610 -0.00356
Pb2 0.00636 0.00446 -0.01216
Pb3 0.00045 -0.00011 -0.00158
Pb4 0.00316 -0.00159 0.00792

F19 moved by 0.00261 0.01477 0.00000; energy -141490.061204
F1 0.00292 -0.00085 0.00067
F2 0.00067 0.00005 0.00014
F3 -0.00211 0.00310 0.00000
F4 -0.00070 0.00140 0.00378
F5 0.00441 -0.00289 0.00961
F6 -0.00061 0.00189 0.00177
F7 0.00205 0.00354 -0.00685
F8 -0.00006 0.00181 0.00402
F9 -0.00035 0.00014 0.00058
F10 0.00030 0.00042 -0.00033
F11 0.02190 0.03485 0.00436
F12 0.01096 -0.00191 -0.01046
F13 0.00012 0.00003 0.00013
F14 -0.00067 -0.00057 -0.00012
F15 -0.01756 0.00462 -0.00596
F16 0.00122 0.00384 0.00128
F17 -0.00010 0.00239 0.00018
F18 0.00183 0.00080 0.00266
F19 -0.06745 -0.06567 -0.02095
F20 0.00177 -0.00075 0.00029
F21 0.00033 0.00075 -0.00081
F22 -0.00172 -0.00187 -0.00104
F23 0.00019 -0.00096 0.00029
F24 -0.00040 -0.00006 0.00051
F25 0.00002 -0.00040 0.00027
F26 0.00048 -0.00018 0.00009
F27 -0.00064 -0.00007 -0.00093
F28 -0.00026 0.00047 -0.00020
F29 0.00002 -0.00054 0.00009
F30 0.00042 -0.00031 0.00025
F31 0.00009 0.00056 0.00026
F32 -0.00127 -0.00174 -0.00062
F33 -0.00029 -0.00090 -0.00023
F34 0.00001 -0.00086 0.00107
F35 0.00016 -0.00014 0.00016
F36 -0.00012 0.00023 -0.00010
F37 0.00012 0.00012 -0.00009
F38 0.00068 0.00075 0.00005
F39 0.00039 0.00000 -0.00001
F40 0.00057 -0.00049 0.00112
F41 -0.00035 0.00087 -0.00035
F42 -0.00048 0.00016 0.00051
F43 -0.00013 0.00073 0.00047
F44 -0.00056 0.00030 0.00064
Ge1 0.05175 0.03434 0.01913
Ge2 0.00001 0.00155 -0.00084
Ge3 0.00051 0.00203 0.00050
Ru1 0.00194 -0.00496 -0.00113
Ru2 0.00068 0.00176 -0.00577
Ru3 0.00232 -0.00502 0.00239
Hg1 -0.00787 0.00099 0.00188
Hg2 -0.00152 -0.01159 -0.00056
Pb1 -0.00082 -0.00102 -0.00024
Pb2 -0.00189 -0.00236 0.00320
Pb3 0.00036 -0.00011 -0.00112
Pb4 -0.00127 0.00174 -0.00361

F19 moved by -0.00261 -0.01477 0.00000; energy -141490.061197
F1 -0.00269 0.00202 -0.00056
F2 -0.00123 -0.00105 0.00034
F3 0.00113 -0.00330 0.00073
F4 0.00079 -0.00077 -0.00371
F5 -0.00350 0.00304 -0.01042
F6 0.00040 -0.00082 -0.00025
F7 -0.00224 -0.00456 0.00794
F8 0.00165 -0.00164 -0.00279
F9 -0.00111 0.00110 0.00078
F10 -0.00055 -0.00045 -0.00027
F11 -0.02238 -0.03580 -0.00395
F12 -0.01019 0.00174 0.00801
F13 -0.00001 -0.00054 -0.00019
F14 0.00097 0.00058 0.00026
F15 0.01824 -0.00214 0.00501
F16 -0.00207 -0.00379 -0.00062
F17 -0.00265 -0.00333 -0.00068
F18 -0.00106 0.00017 0.00006
F19 0.07122 0.06594 0.02144
F20 -0.00150 -0.00030 0.00047
F21 -0.00072 0.00032 0.00159
F22 0.00197 0.00156 0.00196
F23 0.00018 -0.00084 0.00033
F24 0.00009 -0.00003 -0.00053
F25 0.00005 -0.00027 0.00006
F26 0.00028 -0.00022 0.00014
F27 -0.00069 -0.00014 -0.00086
F28 -0.00053 0.00076 0.00039
F29 0.00027 -0.00068 0.00080
F30 0.00042 -0.00031 0.00024
F31 -0.00005 0.00002 0.00037
F32 0.00090 0.00101 0.00026
F33 0.00000 -0.00082 -0.00026
F34 0.00003 -0.00075 0.00103
F35 0.00001 -0.00093 0.00059
F36 -0.00056 0.00011 0.00020
F37 0.00001 0.00019 0.00000
F38 -0.00070 -0.00002 -0.00044
F39 0.00007 0.00005 -0.00051
F40 0.00020 0.00001 -0.00045
F41 0.00026 -0.00059 0.00116
F42 -0.00049 0.00001 0.00015
F43 -0.00004 0.00068 0.00096
F44 0.00115 -0.00011 -0.00085
Ge1 -0.05852 -0.03705 -0.01624
Ge2 -0.00008 0.00148 -0.00080
Ge3 0.00083 0.00187 0.00017
Ru1 0.00393 0.00698 -0.00085
Ru2 -0.00319 0.00060 0.00317
Ru3 -0.00101 0.00342 -0.00470
Hg1 0.00816 -0.00119 -0.00268
Hg2 -0.00051 0.01177 -0.00268
Pb1 0.00213 -0.00045 0.00039
Pb2 0.00161 -0.00037 -0.00555
Pb3 0.00010 -0.00054 -0.00058
Pb4 0.00121 -0.00161 0.00244

F19 moved by 0.00295 0.00248 0.01450; energy -141490.061058
F1 0.00389 0.00103 -0.00094
F2 0.00131 -0.00033 -0.00040
F3 -0.00013 -0.00287 0.00025
F4 -0.00092 0.00436 0.00858
F5 0.01569 0.00243 0.02790
F6 -0.00051 0.00104 0.00116
F7 -0.00327 -0.00174 0.00116
F8 -0.00072 0.00323 0.00231
F9 0.00014 -0.00001 0.00135
F10 -0.00080 -0.00059 -0.00031
F11 0.00940 0.01926 -0.00364
F12 -0.00768 -0.00145 -0.00427
F13 0.00026 0.00055 0.00033
F14 -0.00152 -0.00129 0.00045
F15 0.01459 -0.01472 -0.00248
F16 0.00202 0.00296 0.00031
F17 -0.00167 0.00128 -0.00070
F18 0.00214 -0.00036 0.00268
F19 -0.10605 -0.02597 -0.07276
F20 0.00356 -0.00208 0.00223
F21 0.00023 -0.00017 -0.00077
F22 -0.00156 -0.00364 -0.00521
F23 0.00041 -0.00115 0.00114
F24 -0.00077 0.00010 0.00169
F25 0.00020 -0.00110 0.00121
F26 0.00040 -0.00031 0.00066
F27 -0.00066 -0.00043 -0.00027
F28 -0.00053 0.00105 0.00089
F29 0.00025 -0.00072 0.00145
F30 0.00034 -0.00037 0.00053
F31 0.00015 0.00050 -0.00030
F32 -0.00137 -0.00115 0.00012
F33 -0.00067 -0.00100 0.00050
F34 -0.00005 -0.00080 0.00166
F35 0.00043 -0.00031 -0.00160
F36 -0.00058 0.00003 0.00070
F37 0.00021 0.00025 0.00061
F38 0.00226 0.00202 0.00019
F39 0.00111 0.00022 0.00094
F40 0.00072 -0.00051 0.00194
F41 -0.00013 -0.00001 0.00088
F42 -0.00032 0.00010 0.00112
F43 -0.00036 0.00116 0.00142
F44 -0.00167 0.00075 0.00159
Ge1 0.06868 0.01712 0.04893
Ge2 -0.00012 0.00221 -0.00383
Ge3 0.00074 0.00238 -0.00259
Ru1 0.00067 -0.00002 0.00247
Ru2 0.00340 -0.00249 -0.00956
Ru3 0.00354 0.00019 -0.00275
Hg1 0.00183 0.00247 0.00504
Hg2 0.00041 -0.00256 0.00347
Pb1 -0.00244 -0.00025 0.00106
Pb2 -0.00078 -0.00018 -0.00196
Pb3 0.00060 -0.00069 -0.00370
Pb4 -0.00431 0.00259 -0.01085

F19 moved by -0.00295 -0.00248 -0.01450; energy -141490.061052
F1 -0.00369 0.00013 0.00108
F2 -0.00188 -0.00068 0.00088
F3 -0.00088 0.00270 0.00046
F4 0.00108 -0.00362 -0.00830
F5 -0.01539 -0.00249 -0.02983
F6 0.00030 0.00004 0.00039
F7 0.00305 0.00071 0.00008
F8 0.00229 -0.00301 -0.00113
F9 -0.00162 0.00127 0.00002
F10 0.00055 0.00056 -0.00030
F11 -0.00909 -0.01915 0.00439
F12 0.00850 0.00121 0.00166
F13 -0.00014 -0.00105 -0.00039
F14 0.00185 0.00133 -0.00030
F15 -0.01376 0.01750 0.00175
F16 -0.00286 -0.00291 0.00034
F17 -0.00116 -0.00228 0.00016
F18 -0.00134 0.00133 0.00007
F19 0.11179 0.02693 0.07311
F20 -0.00322 0.00101 -0.00142
F21 -0.00061 0.00122 0.00152
F22 0.00183 0.00330 0.00612
F23 -0.00003 -0.00065 -0.00052
F24 0.00048 -0.00020 -0.00173
F25 -0.00014 0.00044 -0.00088
F26 0.00034 -0.00009 -0.00042
F27 -0.00068 0.00022 -0.00151
F28 -0.00027 0.00019 -0.00070
F29 0.00004 -0.00051 -0.00056
F30 0.00051 -0.00025 -0.00004
F31 -0.00012 0.00009 0.00091
F32 0.00098 0.00041 -0.00048
F33 0.00037 -0.00072 -0.00099
F34 0.00009 -0.00082 0.00044
F35 -0.00026 -0.00076 0.00235
F36 -0.00009 0.00031 -0.00060
F37 -0.00007 0.00006 -0.00069
F38 -0.00233 -0.00135 -0.00057
F39 -0.00066 -0.00017 -0.00147
F40 0.00004 0.00002 -0.00127
F41 0.00005 0.00028 -0.00005
F42 -0.00065 0.00008 -0.00045
F43 0.00019 0.00027 0.00003
F44 0.00224 -0.00055 -0.00181
Ge1 -0.07816 -0.02139 -0.04555
Ge2 0.00005 0.00081 0.00219
Ge3 0.00060 0.00153 0.00325
Ru1 0.00526 0.00204 -0.00443
Ru2 -0.00583 0.00478 0.00693
Ru3 -0.00227 -0.00179 0.00033
Hg1 -0.00120 -0.00282 -0.00592
Hg2 -0.00252 0.00271 -0.00669
Pb1 0.00376 -0.00119 -0.00095
Pb2 0.00048 -0.00254 -0.00033
Pb3 -0.00015 0.00003 0.00200
Pb4 0.00433 -0.00252 0.00983

F20 moved by 0.01500 0.00001 -0.00001; energy -141490.060586
F1 -0.00714 0.00093 -0.00046
F2 -0.00442 -0.00189 -0.00021
F3 0.00785 0.01278 0.00340
F4 0.00838 -0.00563 -0.00685
F5 0.00035 0.00005 0.00011
F6 -0.00006 0.00069 0.00110
F7 0.00014 -0.00080 0.00119
F8 0.00172 -0.00043 0.00087
F9 -0.00086 0.00062 0.00109
F10 0.00003 0.00016 0.00006
F11 0.00088 0.00020 -0.00152
F12 0.02068 0.00905 -0.01810
F13 0.00061 -0.00079 -0.00007
F14 0.00049 0.00016 0.00034
F15 0.00095 0.00199 -0.00178
F16 -0.00402 -0.00836 -0.00110
F17 0.00150 -0.00039 -0.00016
F18 -0.00052 0.00081 0.00063
F19 0.00946 0.00012 0.00142
F20 -0.16022 0.00353 -0.09348
F21 0.00831 -0.00994 -0.00351
F22 0.00021 0.00333 0.00875
F23 0.00191 0.00064 -0.00451
F24 -0.00045 0.00000 0.00050
F25 0.00028 -0.00082 0.00089
F26 0.00037 -0.00036 0.00091
F27 -0.00166 -0.00038 -0.00053
F28 -0.00173 0.00902 0.00926
F29 0.00109 -0.00144 0.00288
F30 0.00084 -0.00141 0.00276
F31 -0.00019 0.00050 -0.00162
F32 0.00303 0.00264 0.00020
F33 0.00062 -0.00087 -0.00055
F34 0.00044 -0.00086 0.00224
F35 -0.00012 -0.00051 0.00114
F36 -0.00741 -0.00033 0.00378
F37 -0.00080 0.00028 0.00037
F38 -0.00044 -0.00001 0.00038
F39 0.00134 0.00017 0.00061
F40 0.00066 -0.00022 0.00004
F41 0.00015 -0.00029 0.00122
F42 -0.00046 0.00037 0.00162
F43 -0.00037 0.00171 0.00201
F44 0.00275 -0.00052 -0.00122
Ge1 -0.00632 -0.00235 0.01573
Ge2 -0.00169 0.00218 -0.00488
Ge3 0.00691 0.00016 0.00266
Ru1 0.00421 -0.00298 0.00031
Ru2 -0.01126 0.00254 0.00275
Ru3 0.00000 -0.00068 -0.00413
Hg1 0.01048 -0.00331 0.00975
Hg2 -0.00147 0.00294 0.00232
Pb1 0.00321 -0.00304 -0.00420
Pb2 0.11216 -0.00799 0.07410
Pb3 -0.00014 -0.00144 -0.00564
Pb4 -0.00026 0.00047 -0.00288

F20 moved by -0.01500 -0.00001 0.00001; energy -141490.060618
F1 0.00726 0.00020 0.00058
F2 0.00387 0.00101 0.00073
F3 -0.00914 -0.01332 -0.00284
F4 -0.00834 0.00636 0.00693
F5 0.00048 0.00004 -0.00105
F6 -0.00014 0.00038 0.00043
F7 -0.00038 -0.00028 0.00007
F8 -0.00010 0.00056 0.00029
F9 -0.00061 0.00062 0.00026
F10 -0.00028 -0.00019 -0.00066
F11 -0.00059 -0.00005 0.00211
F12 -0.01935 -0.00896 0.01532
F13 -0.00049 0.00028 0.00001
F14 -0.00017 -0.00013 -0.00020
F15 -0.00016 0.00076 0.00085
F16 0.00319 0.00831 0.00176
F17 -0.00430 -0.00064 -0.00038
F18 0.00129 0.00017 0.00210
F19 -0.00896 0.00006 -0.00183
F20 0.15332 -0.00463 0.08906
F21 -0.00847 0.01062 0.00411
F22 0.00004 -0.00369 -0.00791
F23 -0.00160 -0.00247 0.00522
F24 0.00014 -0.00009 -0.00052
F25 -0.00022 0.00016 -0.00056
F26 0.00038 -0.00004 -0.00068
F27 0.00033 0.00017 -0.00126
F28 0.00075 -0.00756 -0.00892
F29 -0.00081 0.00023 -0.00201
F30 0.00001 0.00078 -0.00227
F31 0.00024 0.00008 0.00225
F32 -0.00342 -0.00338 -0.00056
F33 -0.00091 -0.00085 0.00006
F34 -0.00040 -0.00076 -0.00013
F35 0.00029 -0.00056 -0.00038
F36 0.00664 0.00070 -0.00379
F37 0.00094 0.00002 -0.00047
F38 0.00040 0.00072 -0.00077
F39 -0.00090 -0.00012 -0.00113
F40 0.00012 -0.00027 0.00064
F41 -0.00024 0.00056 -0.00040
F42 -0.00050 -0.00020 -0.00096
F43 0.00020 -0.00029 -0.00057
F44 -0.00218 0.00072 0.00101
Ge1 0.00170 -0.00098 -0.01200
Ge2 0.00163 0.00086 0.00322
Ge3 -0.00564 0.00374 -0.00194
Ru1 0.00154 0.00508 -0.00232
Ru2 0.00873 -0.00021 -0.00537
Ru3 0.00128 -0.00090 0.00176
Hg1 -0.00990 0.00345 -0.01145
Hg2 -0.00062 -0.00280 -0.00551
Pb1 -0.00191 0.00159 0.00434
Pb2 -0.10487 0.00474 -0.06996
Pb3 0.00059 0.00077 0.00391
Pb4 0.00023 -0.00036 0.00178

F20 moved by 0.00261 0.01477 0.00000; energy -141490.061426
F1 0.00257 -0.00019 -0.00159
F2 0.00285 0.01108 0.00442
F3 0.00487 0.00546 0.00341
F4 -0.00407 0.00305 0.00277
F5 0.00059 0.00004 -0.00104
F6 -0.00012 0.00060 0.00085
F7 -0.00017 -0.00042 0.00050
F8 0.00062 0.00087 0.00005
F9 -0.00071 0.00069 0.00052
F10 -0.00008 0.00002 -0.00031
F11 0.00032 -0.00158 0.00047
F12 0.01180 0.00059 -0.00593
F13 0.00033 0.00064 -0.00001
F14 0.00023 0.00010 0.00001
F15 0.00056 0.00255 -0.00072
F16 0.00065 0.01227 0.00020
F17 -0.00037 0.00058 0.00003
F18 0.00051 0.00044 0.00187
F19 0.00085 0.00005 -0.00125
F20 -0.02259 -0.04280 0.00938
F21 -0.00494 0.00261 0.00108
F22 -0.00035 -0.00012 -0.00049
F23 0.00195 -0.00113 -0.00128
F24 -0.00015 -0.00002 -0.00008
F25 -0.00002 0.00002 -0.00015
F26 0.00011 -0.00025 -0.00023
F27 -0.00016 0.00066 -0.00163
F28 0.00314 0.00205 0.00789
F29 -0.00005 -0.00118 -0.00004
F30 0.00048 -0.00048 0.00026
F31 0.00035 0.00106 0.00078
F32 0.00011 -0.00049 0.00012
F33 0.00038 -0.00099 -0.00078
F34 0.00024 -0.00138 0.00120
F35 0.00017 -0.00015 0.00102
F36 0.00086 0.00160 -0.01011
F37 -0.00002 -0.00098 -0.00070
F38 -0.00011 0.00019 -0.00029
F39 0.00034 0.00009 -0.00025
F40 0.00045 -0.00028 0.00063
F41 -0.00009 0.00028 0.00013
F42 -0.00047 -0.00003 0.00009
F43 -0.00011 0.00087 0.00074
F44 -0.00041 0.00067 0.00038
Ge1 -0.00414 -0.00063 0.00540
Ge2 0.00003 0.00201 0.00040
Ge3 -0.00298 0.00369 0.00443
Ru1 -0.00156 -0.01236 -0.00371
Ru2 0.00073 -0.00158 -0.00305
Ru3 0.00065 -0.00142 -0.00067
Hg1 -0.01383 0.00770 -0.01984
Hg2 -0.00017 -0.00168 -0.00338
Pb1 0.00034 0.00022 0.00006
Pb2 0.02037 0.00851 0.01013
Pb3 0.00028 -0.00091 -0.00185
Pb4 -0.00006 -0.00027 0.00018

F20 moved by -0.00261 -0.01477 0.00000; energy -141490.061435
F1 -0.00237 0.00133 0.00170
F2 -0.00343 -0.01255 -0.00413
F3 -0.00606 -0.00568 -0.00277
F4 0.00411 -0.00239 -0.00272
F5 0.00025 0.00005 0.00010
F6 -0.00009 0.00047 0.00068
F7 -0.00009 -0.00063 0.00072
F8 0.00100 -0.00073 0.00110
F9 -0.00075 0.00054 0.00083
F10 -0.00017 -0.00005 -0.00030
F11 -0.00003 0.00174 0.00014
F12 -0.01092 -0.00091 0.00351
F13 -0.00022 -0.00115 -0.00005
F14 0.00008 -0.00008 0.00013
F15 0.00025 0.00015 -0.00018
F16 -0.00153 -0.01210 0.00039
F17 -0.00250 -0.00161 -0.00057
F18 0.00027 0.00053 0.00086
F19 -0.00024 0.00011 0.00088
F20 0.02390 0.04270 -0.00768
F21 0.00461 -0.00154 -0.00029
F22 0.00058 -0.00019 0.00140
F23 -0.00158 -0.00065 0.00190
F24 -0.00015 -0.00007 0.00005
F25 0.00009 -0.00069 0.00047
F26 0.00064 -0.00015 0.00046
F27 -0.00117 -0.00087 -0.00015
F28 -0.00388 -0.00082 -0.00756
F29 0.00034 -0.00004 0.00093
F30 0.00036 -0.00014 0.00022
F31 -0.00032 -0.00048 -0.00015
F32 -0.00049 -0.00025 -0.00048
F33 -0.00067 -0.00073 0.00028
F34 -0.00020 -0.00024 0.00090
F35 -0.00001 -0.00091 -0.00027
F36 -0.00153 -0.00125 0.01036
F37 0.00015 0.00130 0.00061
F38 0.00007 0.00052 -0.00010
F39 0.00010 -0.00004 -0.00028
F40 0.00032 -0.00021 0.00004
F41 0.00001 -0.00001 0.00069
F42 -0.00049 0.00020 0.00056
F43 -0.00006 0.00054 0.00069
F44 0.00099 -0.00049 -0.00060
Ge1 -0.00057 -0.00274 -0.00185
Ge2 -0.00009 0.00101 -0.00202
Ge3 0.00431 0.00019 -0.00375
Ru1 0.00761 0.01436 0.00172
Ru2 -0.00323 0.00392 0.00045
Ru3 0.00064 -0.00018 -0.00168
Hg1 0.01453 -0.00834 0.01881
Hg2 -0.00195 0.00180 0.00013
Pb1 0.00096 -0.00168 0.00011
Pb2 -0.02157 -0.01152 -0.01315
Pb3 0.00017 0.00025 0.00017
Pb4 0.00003 0.00038 -0.00126

F20 moved by 0.00295 0.00248 0.01450; energy -141490.060715
F1 -0.01058 -0.00062 0.00428
F2 -0.00138 0.00454 0.00031
F3 0.00645 0.00966 0.00096
F4 0.00363 -0.00179 -0.00564
F5 -0.00026 -0.00018 0.00172
F6 -0.00036 0.00115 0.00189
F7 0.00029 -0.00117 0.00179
F8 0.00054 0.00043 -0.00157
F9 -0.00093 0.00051 0.00174
F10 0.00010 0.00027 0.00031
F11 -0.00023 0.00128 -0.00094
F12 0.00111 0.00018 -0.01334
F13 0.00058 -0.00033 -0.00033
F14 0.00045 0.00012 0.00066
F15 0.00022 0.00044 -0.00126
F16 -0.00407 -0.01171 -0.00205
F17 0.00170 -0.00022 -0.00043
F18 -0.00009 0.00085 0.00143
F19 0.00451 -0.00044 0.00129
F20 -0.12051 0.01660 -0.12565
F21 0.00497 -0.00659 -0.00573
F22 0.00081 0.00605 0.01257
F23 -0.00316 -0.00165 0.00057
F24 -0.00077 0.00009 0.00112
F25 0.00032 -0.00134 0.00158
F26 0.00088 -0.00040 0.00157
F27 -0.00220 -0.00166 0.00073
F28 0.00482 0.01419 0.01546
F29 0.00114 -0.00115 0.00238
F30 0.00118 -0.00204 0.00440
F31 -0.00023 0.00040 -0.00397
F32 0.00255 0.00209 -0.00080
F33 -0.00104 -0.00087 0.00088
F34 0.00058 -0.00088 0.00278
F35 0.00014 -0.00046 0.00049
F36 -0.00614 -0.00741 0.01624
F37 -0.00092 0.00100 0.00189
F38 -0.00060 -0.00015 0.00113
F39 0.00205 0.00025 0.00141
F40 0.00009 0.00020 -0.00043
F41 0.00032 -0.00073 0.00220
F42 -0.00053 0.00068 0.00301
F43 -0.00059 0.00244 0.00305
F44 0.00238 -0.00026 -0.00097
Ge1 0.00158 -0.00020 0.00872
Ge2 -0.00158 0.00267 -0.00727
Ge3 0.01182 0.00156 -0.00671
Ru1 -0.00028 -0.00043 0.00486
Ru2 -0.00690 0.00023 0.00439
Ru3 0.00014 -0.00077 -0.00715
Hg1 0.02314 -0.01365 0.02674
Hg2 -0.00039 0.00092 0.00210
Pb1 0.00311 -0.00439 -0.00774
Pb2 0.08309 -0.00638 0.07071
Pb3 -0.00067 -0.00199 -0.00912
Pb4 -0.00031 0.00105 -0.00625

F20 moved by -0.00295 -0.00248 -0.01450; energy -141490.060719
F1 0.01094 0.00179 -0.00427
F2 0.00085 -0.00556 0.00023
F3 -0.00762 -0.00999 -0.00022
F4 -0.00348 0.00239 0.00565
F5 0.00110 0.00027 -0.00265
F6 0.00015 -0.00007 -0.00035
F7 -0.00053 0.00007 -0.00049
F8 0.00108 -0.00029 0.00271
F9 -0.00053 0.00073 -0.00038
F10 -0.00035 -0.00030 -0.00092
F11 0.00052 -0.00111 0.00156
F12 -0.00065 -0.00052 0.01103
F13 -0.00047 -0.00018 0.00027
F14 -0.00014 -0.00010 -0.00052
F15 0.00058 0.00228 0.00037
F16 0.00328 0.01182 0.00275
F17 -0.00453 -0.00081 -0.00011
F18 0.00086 0.00012 0.00130
F19 -0.00392 0.00064 -0.00168
F20 0.11635 -0.01838 0.12473
F21 -0.00530 0.00748 0.00633
F22 -0.00058 -0.00655 -0.01192
F23 0.00351 -0.00014 -0.00002
F24 0.00047 -0.00018 -0.00114
F25 -0.00025 0.00067 -0.00125
F26 -0.00013 0.00000 -0.00133
F27 0.00084 0.00144 -0.00250
F28 -0.00553 -0.01244 -0.01481
F29 -0.00084 -0.00006 -0.00150
F30 -0.00032 0.00142 -0.00392
F31 0.00028 0.00019 0.00460
F32 -0.00290 -0.00282 0.00043
F33 0.00076 -0.00085 -0.00138
F34 -0.00053 -0.00074 -0.00067
F35 0.00002 -0.00061 0.00029
F36 0.00531 0.00741 -0.01568
F37 0.00103 -0.00068 -0.00198
F38 0.00056 0.00085 -0.00152
F39 -0.00160 -0.00020 -0.00193
F40 0.00068 -0.00068 0.00108
F41 -0.00040 0.00100 -0.00137
F42 -0.00043 -0.00051 -0.00234
F43 0.00042 -0.00101 -0.00161
F44 -0.00176 0.00044 0.00073
Ge1 -0.00632 -0.00319 -0.00531
Ge2 0.00149 0.00036 0.00561
Ge3 -0.01035 0.00230 0.00743
Ru1 0.00614 0.00244 -0.00689
Ru2 0.00431 0.00211 -0.00689
Ru3 0.00114 -0.00082 0.00475
Hg1 -0.02409 0.01503 -0.02963
Hg2 -0.00171 -0.00079 -0.00535
Pb1 -0.00184 0.00299 0.00791
Pb2 -0.07693 0.00301 -0.06974
Pb3 0.00111 0.00129 0.00735
Pb4 0.00028 -0.00094 0.00514

F21 moved by 0.01500 0.00001 -0.00001; energy -141490.061320
F1 -0.00135 0.00071 0.00042
F2 0.01108 0.00469 0.00508
F3 0.00134 -0.00065 0.00002
F4 0.00113 -0.00041 -0.00083
F5 0.00028 0.00044 -0.00112
F6 0.00015 0.00014 0.00009
F7 -0.00001 -0.00065 0.00069
F8 0.00022 -0.00063 0.00159
F9 -0.00079 0.00064 0.00070
F10 -0.00002 0.00003 -0.00031
F11 -0.00062 0.00422 -0.00463
F12 -0.00260 0.00027 0.00080
F13 0.00123 -0.00555 0.00292
F14 0.00019 0.00003 0.00002
F15 0.00019 0.00108 -0.00032
F16 -0.00033 -0.00144 0.00022
F17 0.00390 -0.00130 -0.00046
F18 -0.00013 0.00043 0.00095
F19 0.00109 0.00048 0.00002
F20 0.00844 -0.00678 0.00503
F21 -0.06078 0.07255 0.03345
F22 0.00027 0.00027 0.00138
F23 0.00167 -0.00103 0.00107
F24 -0.00009 -0.00004 -0.00004
F25 0.00001 -0.00025 0.00009
F26 -0.00008 -0.00028 0.00014
F27 0.00011 0.00034 -0.00141
F28 -0.00335 0.00398 0.00221
F29 -0.00213 0.00025 0.00240
F30 0.00040 -0.00027 0.00018
F31 0.00054 0.00035 0.00012
F32 -0.00064 0.00011 0.00037
F33 0.00006 -0.00099 -0.00030
F34 -0.00013 -0.00071 0.00114
F35 0.00048 -0.00056 0.00067
F36 0.00490 -0.00081 -0.00400
F37 0.00041 -0.00056 -0.00048
F38 -0.00011 0.00034 -0.00019
F39 0.00009 0.00004 -0.00025
F40 0.00070 -0.00072 0.00107
F41 -0.00003 0.00016 0.00026
F42 -0.00053 0.00006 0.00026
F43 -0.00001 0.00051 0.00049
F44 -0.00044 0.00043 0.00034
Ge1 0.00000 -0.00533 0.00141
Ge2 0.00015 0.00174 -0.00052
Ge3 -0.00472 0.00355 0.00182
Ru1 -0.00698 0.00141 -0.00058
Ru2 -0.00066 0.00426 -0.00247
Ru3 0.00023 -0.00024 -0.00051
Hg1 -0.00203 0.00199 -0.00355
Hg2 0.00083 0.00520 0.00483
Pb1 0.00113 -0.00114 -0.00015
Pb2 0.04664 -0.07972 -0.04874
Pb3 0.00049 -0.00054 -0.00101
Pb4 0.00017 -0.00010 -0.00037

F21 moved by -0.01500 -0.00001 0.00001; energy -141490.061327
F1 0.00155 0.00044 -0.00031
F2 -0.01201 -0.00588 -0.00481
F3 -0.00232 0.00047 0.00068
F4 -0.00105 0.00104 0.00086
F5 0.00055 -0.00036 0.00019
F6 -0.00036 0.00094 0.00144
F7 -0.00025 -0.00040 0.00054
F8 0.00139 0.00081 -0.00045
F9 -0.00067 0.00060 0.00066
F10 -0.00023 -0.00006 -0.00030
F11 0.00085 -0.00405 0.00525
F12 0.00328 -0.00062 -0.00314
F13 -0.00110 0.00494 -0.00291
F14 0.00012 -0.00001 0.00011
F15 0.00061 0.00162 -0.00058
F16 -0.00054 0.00143 0.00042
F17 -0.00672 0.00023 -0.00011
F18 0.00092 0.00054 0.00181
F19 -0.00049 -0.00031 -0.00039
F20 -0.00833 0.00588 -0.00434
F21 0.06017 -0.07305 -0.03363
F22 -0.00004 -0.00061 -0.00050
F23 -0.00129 -0.00076 -0.00045
F24 -0.00022 -0.00005 0.00001
F25 0.00005 -0.00041 0.00023
F26 0.00084 -0.00013 0.00009
F27 -0.00145 -0.00056 -0.00037
F28 0.00258 -0.00272 -0.00199
F29 0.00239 -0.00152 -0.00162
F30 0.00045 -0.00036 0.00031
F31 -0.00050 0.00023 0.00051
F32 0.00026 -0.00085 -0.00072
F33 -0.00037 -0.00073 -0.00019
F34 0.00017 -0.00092 0.00096
F35 -0.00032 -0.00051 0.00008
F36 -0.00564 0.00115 0.00417
F37 -0.00028 0.00088 0.00040
F38 0.00007 0.00036 -0.00020
F39 0.00036 0.00001 -0.00027
F40 0.00006 0.00023 -0.00040
F41 -0.00005 0.00012 0.00056
F42 -0.00043 0.00011 0.00039
F43 -0.00016 0.00091 0.00094
F44 0.00103 -0.00024 -0.00057
Ge1 -0.00471 0.00196 0.00211
Ge2 -0.00021 0.00130 -0.00106
Ge3 0.00609 0.00035 -0.00119
Ru1 0.01291 0.00068 -0.00139
Ru2 -0.00183 -0.00191 -0.00010
Ru3 0.00106 -0.00136 -0.00185
Hg1 0.00296 -0.00239 0.00283
Hg2 -0.00281 -0.00500 -0.00794
Pb1 0.00016 -0.00030 0.00031
Pb2 -0.04626 0.07873 0.04735
Pb3 -0.00004 -0.00012 -0.00070
Pb4 -0.00020 0.00020 -0.00073

F21 moved by 0.00261 0.01477 0.00000; energy -141490.060651
F1 0.00016 0.00023 -0.00138
F2 0.01154 0.00182 0.00298
F3 -0.00074 -0.00242 0.00023
F4 -0.00088 0.00177 0.00053
F5 0.00055 -0.00012 -0.00032
F6 -0.00037 0.00123 0.00188
F7 -0.00016 -0.00034 0.00079
F8 -0.00096 0.01331 -0.00605
F9 -0.00074 0.00067 0.00081
F10 -0.00011 0.00009 -0.00005
F11 0.00103 -0.00663 -0.00294
F12 0.00235 0.01075 -0.01497
F13 -0.00162 0.00603 -0.00349
F14 0.00044 0.00021 0.00030
F15 0.00096 0.00462 -0.00139
F16 -0.00066 0.00337 0.00059
F17 -0.00671 0.00131 -0.00023
F18 0.00220 0.00005 0.00458
F19 0.00124 0.00023 -0.00103
F20 -0.00860 0.00223 -0.00464
F21 0.06357 -0.16513 -0.07969
F22 0.00002 -0.00108 -0.00084
F23 0.00009 -0.00111 0.00041
F24 -0.00020 -0.00011 0.00012
F25 0.00042 -0.00140 0.00146
F26 -0.00016 -0.00031 0.00107
F27 -0.00095 -0.00066 -0.00050
F28 0.00223 -0.00719 -0.00429
F29 0.00229 -0.00286 0.01177
F30 0.00060 -0.00057 0.00089
F31 0.00005 0.00033 -0.00057
F32 0.00660 0.01144 0.00147
F33 0.00058 -0.00064 0.00017
F34 -0.00017 0.00012 0.00171
F35 0.00006 -0.00069 0.00140
F36 -0.00289 -0.00072 0.00146
F37 0.00007 0.00053 0.00025
F38 -0.00031 -0.00008 0.00007
F39 0.00041 -0.00002 -0.00009
F40 -0.00022 0.00116 -0.00133
F41 0.00005 -0.00004 0.00093
F42 -0.00046 0.00040 0.00150
F43 -0.00028 0.00125 0.00135
F44 0.00021 0.00094 -0.00069
Ge1 -0.00672 0.00033 0.01318
Ge2 -0.00088 0.00018 -0.00792
Ge3 0.00183 0.00177 -0.00111
Ru1 0.00198 0.00008 -0.00134
Ru2 -0.00028 -0.01541 0.00619
Ru3 0.00087 -0.00197 -0.00339
Hg1 0.00225 -0.00263 0.00283
Hg2 0.00041 -0.00232 -0.00476
Pb1 -0.00031 0.00088 -0.00174
Pb2 -0.06979 0.14729 0.08626
Pb3 0.00029 -0.00079 -0.00087
Pb4 -0.00017 0.00063 -0.00155

F21 moved by -0.00261 -0.01477 0.00000; energy -141490.060665
F1 0.00002 0.00090 0.00148
F2 -0.01226 -0.00280 -0.00253
F3 -0.00029 0.00228 0.00049
F4 0.00100 -0.00114 -0.00051
F5 0.00029 0.00020 -0.00061
F6 0.00016 -0.00015 -0.00035
F7 -0.00009 -0.00071 0.00044
F8 0.00260 -0.01365 0.00731
F9 -0.00072 0.00057 0.00054
F10 -0.00014 -0.00012 -0.00056
F11 -0.00074 0.00675 0.00360
F12 -0.00166 -0.01067 0.01225
F13 0.00182 -0.00653 0.00350
F14 -0.00013 -0.00019 -0.00016
F15 -0.00016 -0.00191 0.00045
F16 -0.00022 -0.00336 0.00006
F17 0.00402 -0.00236 -0.00031
F18 -0.00143 0.00093 -0.00188
F19 -0.00060 -0.00007 0.00066
F20 0.00872 -0.00330 0.00527
F21 -0.05893 0.15955 0.07530
F22 0.00022 0.00073 0.00173
F23 0.00029 -0.00070 0.00019
F24 -0.00011 0.00002 -0.00014
F25 -0.00036 0.00075 -0.00114
F26 0.00091 -0.00009 -0.00085
F27 -0.00038 0.00045 -0.00129
F28 -0.00301 0.00822 0.00442
F29 -0.00197 0.00150 -0.01094
F30 0.00025 -0.00005 -0.00040
F31 -0.00001 0.00026 0.00120
F32 -0.00679 -0.01198 -0.00177
F33 -0.00088 -0.00109 -0.00066
F34 0.00022 -0.00176 0.00039
F35 0.00011 -0.00037 -0.00065
F36 0.00218 0.00102 -0.00134
F37 0.00006 -0.00022 -0.00034
F38 0.00027 0.00078 -0.00046
F39 0.00004 0.00007 -0.00043
F40 0.00101 -0.00165 0.00203
F41 -0.00013 0.00031 -0.00011
F42 -0.00050 -0.00023 -0.00085
F43 0.00011 0.00017 0.00008
F44 0.00036 -0.00074 0.00048
Ge1 0.00196 -0.00357 -0.00952
Ge2 0.00083 0.00286 0.00633
Ge3 -0.00050 0.00215 0.00179
Ru1 0.00393 0.00190 -0.00065
Ru2 -0.00235 0.01763 -0.00887
Ru3 0.00042 0.00037 0.00104
Hg1 -0.00133 0.00226 -0.00357
Hg2 -0.00256 0.00228 0.00122
Pb1 0.00162 -0.00233 0.00191
Pb2 0.06452 -0.14276 -0.08289
Pb3 0.00016 0.00013 -0.00084
Pb4 0.00013 -0.00052 0.00045

F21 moved by 0.00295 0.00248 0.01450; energy -141490.060956
F1 0.00152 -0.00023 -0.00008
F2 0.01342 0.00338 0.00208
F3 -0.00089 -0.00155 0.00002
F4 0.00065 0.00056 -0.00119
F5 0.00056 -0.00091 0.00221
F6 -0.00069 0.00193 0.00278
F7 -0.00004 -0.00081 0.00156
F8 -0.00119 0.00772 -0.00815
F9 -0.00073 0.00056 0.00139
F10 -0.00021 0.00011 0.00021
F11 -0.00349 -0.01185 0.01142
F12 0.00221 -0.00246 -0.00870
F13 0.00210 -0.00322 0.00072
F14 0.00051 0.00018 0.00067
F15 0.00035 0.00217 -0.00061
F16 -0.00048 0.00227 0.00029
F17 -0.00647 0.00139 -0.00081
F18 0.00357 -0.00022 0.00622
F19 -0.00083 -0.00075 -0.00098
F20 -0.00358 0.00019 -0.00517
F21 0.03354 -0.09801 -0.10396
F22 -0.00018 -0.00036 0.00024
F23 -0.00009 -0.00083 -0.00019
F24 -0.00035 -0.00013 0.00074
F25 0.00095 -0.00283 0.00323
F26 -0.00100 -0.00045 0.00258
F27 -0.00111 -0.00118 -0.00003
F28 0.00153 -0.00508 -0.00531
F29 0.00575 0.00223 0.03307
F30 0.00078 -0.00091 0.00205
F31 -0.00005 0.00037 -0.00223
F32 0.00464 0.00856 0.00000
F33 0.00208 -0.00033 0.00060
F34 -0.00069 0.00213 0.00266
F35 0.00009 -0.00064 0.00091
F36 -0.00638 0.00070 0.00310
F37 0.00016 0.00116 0.00078
F38 -0.00036 -0.00024 0.00072
F39 0.00066 -0.00005 0.00062
F40 -0.00013 0.00057 -0.00102
F41 0.00022 -0.00043 0.00179
F42 -0.00044 0.00084 0.00312
F43 -0.00052 0.00186 0.00222
F44 0.00065 -0.00018 -0.00076
Ge1 -0.00455 0.00708 0.00349
Ge2 -0.00223 -0.00128 -0.01690
Ge3 0.00317 0.00105 -0.00200
Ru1 0.00119 -0.00015 0.00164
Ru2 -0.00034 -0.00537 0.00826
Ru3 0.00121 -0.00216 -0.00637
Hg1 0.00121 -0.00136 0.00209
Hg2 0.00087 0.00057 0.00550
Pb1 -0.00070 0.00032 -0.00459
Pb2 -0.04607 0.09536 0.06814
Pb3 0.00093 -0.00102 -0.00269
Pb4 -0.00070 0.00172 -0.00541

F21 moved by -0.00295 -0.00248 -0.01450; energy -141490.060947
F1 -0.00135 0.00139 0.00020
F2 -0.01433 -0.00446 -0.00159
F3 -0.00013 0.00142 0.00070
F4 -0.00055 0.00007 0.00121
F5 0.00028 0.00101 -0.00316
F6 0.00048 -0.00087 -0.00125
F7 -0.00021 -0.00025 -0.00032
F8 0.00282 -0.00766 0.00944
F9 -0.00074 0.00068 -0.00004
F10 -0.00004 -0.00013 -0.00082
F11 0.00395 0.01239 -0.01116
F12 -0.00152 0.00211 0.00642
F13 -0.00193 0.00273 -0.00078
F14 -0.00019 -0.00015 -0.00054
F15 0.00047 0.00054 -0.00029
F16 -0.00039 -0.00230 0.00035
F17 0.00378 -0.00246 0.00029
F18 -0.00288 0.00123 -0.00360
F19 0.00145 0.00093 0.00063
F20 0.00388 -0.00127 0.00593
F21 -0.03163 0.09570 0.10393
F22 0.00043 0.00001 0.00066
F23 0.00046 -0.00097 0.00079
F24 0.00005 0.00004 -0.00076
F25 -0.00087 0.00213 -0.00288
F26 0.00172 0.00004 -0.00232
F27 -0.00022 0.00096 -0.00175
F28 -0.00236 0.00634 0.00545
F29 -0.00528 -0.00335 -0.03106
F30 0.00008 0.00028 -0.00155
F31 0.00009 0.00021 0.00287
F32 -0.00491 -0.00920 -0.00035
F33 -0.00233 -0.00138 -0.00110
F34 0.00072 -0.00371 -0.00054
F35 0.00008 -0.00042 -0.00016
F36 0.00563 -0.00041 -0.00297
F37 -0.00002 -0.00085 -0.00087
F38 0.00031 0.00094 -0.00111
F39 -0.00022 0.00010 -0.00114
F40 0.00090 -0.00105 0.00168
F41 -0.00030 0.00070 -0.00097
F42 -0.00052 -0.00067 -0.00245
F43 0.00035 -0.00044 -0.00079
F44 -0.00006 0.00038 0.00053
Ge1 -0.00011 -0.01058 -0.00005
Ge2 0.00214 0.00427 0.01513
Ge3 -0.00184 0.00285 0.00271
Ru1 0.00475 0.00218 -0.00364
Ru2 -0.00225 0.00760 -0.01086
Ru3 0.00007 0.00058 0.00401
Hg1 -0.00031 0.00101 -0.00289
Hg2 -0.00302 -0.00118 -0.00972
Pb1 0.00204 -0.00179 0.00474
Pb2 0.04336 -0.09400 -0.06949
Pb3 -0.00047 0.00034 0.00098
Pb4 0.00067 -0.00160 0.00430

F22 moved by 0.01500 0.00001 -0.00001; energy -141490.061374
F1 0.01146 0.00392 0.00314
F2 -0.00130 -0.00071 0.00057
F3 -0.00131 0.00325 -0.00181
F4 0.00072 -0.00025 -0.00107
F5 0.00350 -0.00103 0.00027
F6 0.00027 0.00167 0.00150
F7 -0.00026 -0.00349 0.00287
F8 0.00091 -0.00009 0.00052
F9 -0.00068 0.00056 0.00080
F10 -0.00164 -0.00119 -0.00065
F11 0.00262 0.00071 -0.00021
F12 0.00125 -0.00010 -0.00120
F13 0.00010 -0.00029 -0.00011
F14 -0.00026 -0.00075 -0.00009
F15 0.00148 0.00062 -0.00032
F16 -0.00056 0.00197 0.00065
F17 -0.00132 -0.00058 -0.00025
F18 -0.00034 0.00157 0.00134
F19 0.00639 -0.00281 -0.00260
F20 0.00020 -0.00101 0.00113
F21 -0.00004 0.00039 0.00006
F22 -0.05391 0.02345 0.01638
F23 0.00011 -0.00089 0.00002
F24 0.00036 -0.00033 0.00006
F25 0.00016 -0.00070 -0.00003
F26 0.00013 -0.00031 -0.00009
F27 -0.00069 -0.00004 -0.00099
F28 -0.00042 0.00070 0.00000
F29 0.00015 -0.00064 0.00021
F30 -0.00062 0.00050 0.00313
F31 -0.00022 0.00036 -0.00008
F32 0.00008 -0.00016 -0.00026
F33 0.00039 -0.00082 -0.00063
F34 -0.00012 -0.00055 0.00078
F35 -0.00088 0.00078 -0.00152
F36 -0.00047 0.00011 0.00007
F37 0.00005 0.00018 -0.00010
F38 -0.00143 -0.00039 0.00079
F39 0.00013 -0.00003 -0.00037
F40 0.00036 -0.00019 0.00010
F41 0.00009 -0.00002 0.00088
F42 0.00180 -0.00186 -0.00373
F43 -0.00005 0.00024 0.00065
F44 0.00070 -0.00002 -0.00045
Ge1 -0.01369 -0.00063 0.00182
Ge2 -0.00004 0.00185 0.00097
Ge3 0.00065 0.00190 0.00091
Ru1 0.00585 -0.00229 0.00096
Ru2 -0.00225 0.00153 -0.00003
Ru3 0.00071 0.00117 -0.00397
Hg1 0.00742 0.01760 0.02349
Hg2 -0.00242 0.00001 -0.00224
Pb1 0.03903 -0.04214 -0.03781
Pb2 -0.00054 -0.00147 -0.00059
Pb3 0.00035 -0.00020 -0.00121
Pb4 -0.00195 0.00092 -0.00169

F22 moved by -0.01500 -0.00001 0.00001; energy -141490.061371
F1 -0.01097 -0.00261 -0.00288
F2 0.00071 -0.00030 -0.00008
F3 0.00032 -0.00338 0.00251
F4 -0.00062 0.00088 0.00109
F5 -0.00271 0.00115 -0.00122
F6 -0.00048 -0.00060 0.00004
F7 0.00005 0.00236 -0.00158
F8 0.00072 0.00023 0.00063
F9 -0.00079 0.00068 0.00055
F10 0.00140 0.00114 0.00003
F11 -0.00235 -0.00055 0.00083
F12 -0.00057 -0.00019 -0.00114
F13 0.00001 -0.00021 0.00005
F14 0.00057 0.00076 0.00022
F15 -0.00067 0.00210 -0.00058
F16 -0.00029 -0.00194 -0.00001
F17 -0.00150 -0.00044 -0.00029
F18 0.00112 -0.00061 0.00135
F19 -0.00572 0.00309 0.00236
F20 0.00003 -0.00003 -0.00044
F21 -0.00035 0.00065 0.00071
F22 0.05399 -0.02243 -0.01406
F23 0.00027 -0.00091 0.00059
F24 -0.00067 0.00024 -0.00008
F25 -0.00010 0.00005 0.00035
F26 0.00063 -0.00009 0.00032
F27 -0.00065 -0.00017 -0.00080
F28 -0.00038 0.00053 0.00019
F29 0.00014 -0.00059 0.00068
F30 0.00147 -0.00110 -0.00266
F31 0.00025 0.00022 0.00071
F32 -0.00044 -0.00056 -0.00010
F33 -0.00069 -0.00090 0.00014
F34 0.00016 -0.00107 0.00132
F35 0.00104 -0.00180 0.00227
F36 -0.00020 0.00022 0.00002
F37 0.00008 0.00013 0.00000
F38 0.00138 0.00106 -0.00119
F39 0.00032 0.00008 -0.00016
F40 0.00041 -0.00029 0.00056
F41 -0.00018 0.00029 -0.00006
F42 -0.00277 0.00207 0.00447
F43 -0.00011 0.00116 0.00077
F44 -0.00011 0.00021 0.00022
Ge1 0.00894 -0.00280 0.00169
Ge2 -0.00003 0.00116 -0.00263
Ge3 0.00070 0.00200 -0.00023
Ru1 0.00010 0.00431 -0.00293
Ru2 -0.00029 0.00080 -0.00254
Ru3 0.00056 -0.00270 0.00159
Hg1 -0.00707 -0.01811 -0.02440
Hg2 0.00030 0.00013 -0.00103
Pb1 -0.03731 0.03917 0.03648
Pb2 0.00031 -0.00121 -0.00180
Pb3 0.00010 -0.00046 -0.00047
Pb4 0.00193 -0.00083 0.00063

F22 moved by 0.00261 0.01477 0.00000; energy -141490.061236
F1 0.01532 0.00105 -0.00017
F2 0.00027 -0.00040 -0.00058
F3 -0.00041 -0.00253 -0.00153
F4 -0.00051 0.00096 0.00091
F5 0.00038 0.00021 -0.00451
F6 -0.00063 0.00170 0.00113
F7 -0.00414 0.01358 -0.00894
F8 0.00085 0.00040 0.00084
F9 0.00023 0.00042 -0.00072
F10 0.00008 0.00045 -0.00034
F11 0.00085 -0.00480 0.00047
F12 -0.00034 -0.00055 0.00153
F13 0.00017 0.00001 0.00014
F14 0.00046 0.00080 0.00000
F15 0.00016 0.00635 -0.00080
F16 -0.00076 0.00474 0.00217
F17 -0.00091 0.00025 -0.00054
F18 -0.00117 0.00093 -0.00150
F19 -0.01704 0.00110 -0.00068
F20 0.00358 -0.00115 0.00631
F21 0.00027 -0.00048 0.00022
F22 0.01248 -0.07547 -0.06797
F23 0.00017 -0.00106 0.00088
F24 -0.00092 0.00011 0.00029
F25 -0.00009 0.00001 0.00053
F26 0.00068 0.00001 0.00056
F27 -0.00066 -0.00067 -0.00053
F28 -0.00051 0.00171 0.00159
F29 0.00032 -0.00061 0.00138
F30 0.00029 -0.00214 0.00157
F31 -0.00001 0.00078 -0.00098
F32 -0.00009 -0.00018 0.00028
F33 -0.00091 -0.00091 0.00038
F34 -0.00006 -0.00072 0.00181
F35 0.00020 0.00788 -0.00542
F36 -0.00091 -0.00017 0.00107
F37 0.00016 0.00036 0.00034
F38 -0.00071 -0.00202 -0.00101
F39 0.00021 -0.00013 -0.00022
F40 0.00057 -0.00033 0.00095
F41 -0.00056 0.00176 -0.00122
F42 -0.00244 0.00293 0.00514
F43 -0.00030 0.00126 0.00057
F44 -0.00078 0.00039 0.00086
Ge1 -0.00235 -0.00064 0.00384
Ge2 0.00016 0.00069 -0.00398
Ge3 0.00137 0.00220 -0.00156
Ru1 0.00248 -0.00398 0.00686
Ru2 -0.00024 -0.00024 -0.00419
Ru3 0.00218 -0.01100 0.00550
Hg1 0.01637 0.02404 0.03538
Hg2 -0.00033 -0.00084 0.00029
Pb1 -0.02088 0.03313 0.02962
Pb2 -0.00249 0.00000 -0.00593
Pb3 0.00077 0.00058 -0.00285
Pb4 0.00012 0.00025 0.00278

F22 moved by -0.00261 -0.01477 0.00000; energy -141490.061242
F1 -0.01505 0.00004 0.00025
F2 -0.00082 -0.00059 0.00106
F3 -0.00062 0.00243 0.00224
F4 0.00062 -0.00034 -0.00090
F5 0.00047 -0.00013 0.00358
F6 0.00040 -0.00059 0.00043
F7 0.00381 -0.01427 0.01005
F8 0.00078 -0.00027 0.00032
F9 -0.00171 0.00083 0.00208
F10 -0.00019 -0.00041 -0.00027
F11 -0.00055 0.00495 0.00013
F12 0.00101 0.00026 -0.00390
F13 -0.00006 -0.00052 -0.00020
F14 -0.00016 -0.00078 0.00013
F15 0.00064 -0.00364 -0.00011
F16 -0.00008 -0.00465 -0.00146
F17 -0.00193 -0.00127 0.00001
F18 0.00189 0.00006 0.00417
F19 0.01750 -0.00094 0.00031
F20 -0.00337 0.00016 -0.00559
F21 -0.00065 0.00153 0.00054
F22 -0.01390 0.07496 0.06788
F23 0.00021 -0.00074 -0.00027
F24 0.00064 -0.00022 -0.00033
F25 0.00015 -0.00066 -0.00021
F26 0.00008 -0.00041 -0.00033
F27 -0.00067 0.00046 -0.00125
F28 -0.00030 -0.00046 -0.00138
F29 -0.00003 -0.00062 -0.00048
F30 0.00056 0.00153 -0.00102
F31 0.00005 -0.00020 0.00163
F32 -0.00026 -0.00053 -0.00064
F33 0.00060 -0.00081 -0.00086
F34 0.00010 -0.00090 0.00030
F35 -0.00003 -0.00931 0.00635
F36 0.00022 0.00050 -0.00097
F37 -0.00003 -0.00004 -0.00042
F38 0.00065 0.00270 0.00063
F39 0.00022 0.00017 -0.00031
F40 0.00020 -0.00016 -0.00029
F41 0.00047 -0.00146 0.00201
F42 0.00144 -0.00273 -0.00438
F43 0.00015 0.00011 0.00083
F44 0.00137 -0.00020 -0.00108
Ge1 -0.00238 -0.00270 -0.00023
Ge2 -0.00023 0.00231 0.00228
Ge3 -0.00002 0.00169 0.00223
Ru1 0.00347 0.00591 -0.00893
Ru2 -0.00230 0.00258 0.00160
Ru3 -0.00091 0.00936 -0.00776
Hg1 -0.01497 -0.02359 -0.03386
Hg2 -0.00177 0.00095 -0.00353
Pb1 0.02348 -0.03537 -0.03087
Pb2 0.00224 -0.00268 0.00353
Pb3 -0.00032 -0.00121 0.00112
Pb4 -0.00013 -0.00010 -0.00388

F22 moved by 0.00295 0.00248 0.01450; energy -141490.060906
F1 0.01818 0.00185 -0.00300
F2 0.00116 -0.00110 -0.00071
F3 -0.00167 -0.01076 0.00560
F4 -0.00126 0.00146 0.00173
F5 0.00164 0.00006 -0.00720
F6 0.00001 0.00022 -0.00058
F7 -0.00280 0.00504 -0.00861
F8 0.00102 0.00020 0.00145
F9 -0.00027 0.00034 -0.00072
F10 0.00029 0.00044 -0.00032
F11 0.00031 -0.00518 -0.00007
F12 -0.00019 -0.00043 0.00114
F13 0.00003 -0.00009 0.00040
F14 0.00103 0.00085 0.00003
F15 0.00006 0.00717 -0.00158
F16 -0.00256 -0.00017 0.00156
F17 -0.00225 -0.00036 -0.00097
F18 -0.00285 0.00123 -0.00480
F19 -0.02304 0.00207 -0.00244
F20 0.00887 -0.00309 0.01263
F21 0.00084 -0.00111 0.00013
F22 0.00655 -0.07940 -0.10907
F23 0.00022 -0.00105 0.00185
F24 -0.00054 -0.00001 0.00056
F25 -0.00003 -0.00050 0.00124
F26 0.00056 0.00002 0.00112
F27 -0.00065 -0.00125 0.00027
F28 -0.00064 0.00297 0.00320
F29 0.00067 -0.00069 0.00292
F30 -0.00224 0.00095 0.00769
F31 0.00033 0.00038 0.00040
F32 -0.00001 -0.00003 0.00061
F33 -0.00134 -0.00094 0.00109
F34 -0.00040 -0.00026 0.00261
F35 0.00031 -0.00072 -0.00264
F36 -0.00177 -0.00041 0.00253
F37 0.00034 0.00073 0.00117
F38 -0.00013 -0.00095 -0.00115
F39 0.00006 -0.00022 0.00040
F40 0.00086 -0.00051 0.00184
F41 -0.00030 0.00120 -0.00063
F42 -0.00229 0.00246 0.00573
F43 -0.00003 0.00046 0.00071
F44 -0.00182 0.00061 0.00194
Ge1 -0.00217 -0.00089 0.00890
Ge2 0.00052 0.00044 -0.00675
Ge3 0.00206 0.00207 -0.00517
Ru1 0.00072 0.00636 0.00185
Ru2 0.00075 -0.00060 -0.00727
Ru3 0.00030 -0.00563 0.00507
Hg1 0.02514 0.04710 0.06129
Hg2 -0.00052 -0.00021 0.00234
Pb1 -0.01749 0.02761 0.03764
Pb2 -0.00534 -0.00015 -0.00987
Pb3 0.00106 0.00157 -0.00813
Pb4 0.00070 0.00087 0.00204

F22 moved by -0.00295 -0.00248 -0.01450; energy -141490.060915
F1 -0.01787 -0.00075 0.00297
F2 -0.00171 0.00009 0.00120
F3 0.00061 0.01046 -0.00478
F4 0.00139 -0.00084 -0.00174
F5 -0.00078 0.00002 0.00625
F6 -0.00023 0.00088 0.00214
F7 0.00256 -0.00619 0.00985
F8 0.00060 -0.00006 -0.00030
F9 -0.00122 0.00091 0.00210
F10 -0.00042 -0.00041 -0.00029
F11 0.00000 0.00531 0.00066
F12 0.00087 0.00014 -0.00355
F13 0.00008 -0.00042 -0.00046
F14 -0.00072 -0.00083 0.00011
F15 0.00073 -0.00443 0.00065
F16 0.00158 0.00001 -0.00090
F17 -0.00060 -0.00067 0.00043
F18 0.00356 -0.00022 0.00747
F19 0.02330 -0.00187 0.00201
F20 -0.00844 0.00199 -0.01165
F21 -0.00119 0.00211 0.00060
F22 -0.00920 0.07686 0.10651
F23 0.00015 -0.00075 -0.00123
F24 0.00024 -0.00009 -0.00058
F25 0.00010 -0.00015 -0.00090
F26 0.00020 -0.00041 -0.00087
F27 -0.00068 0.00103 -0.00204
F28 -0.00017 -0.00168 -0.00296
F29 -0.00037 -0.00054 -0.00200
F30 0.00318 -0.00165 -0.00755
F31 -0.00031 0.00019 0.00024
F32 -0.00034 -0.00068 -0.00097
F33 0.00103 -0.00078 -0.00156
F34 0.00045 -0.00136 -0.00050
F35 -0.00014 -0.00023 0.00322
F36 0.00106 0.00073 -0.00239
F37 -0.00021 -0.00041 -0.00125
F38 0.00003 0.00159 0.00079
F39 0.00039 0.00026 -0.00091
F40 -0.00009 0.00002 -0.00117
F41 0.00021 -0.00092 0.00145
F42 0.00126 -0.00221 -0.00491
F43 -0.00014 0.00094 0.00072
F44 0.00241 -0.00042 -0.00216
Ge1 -0.00255 -0.00243 -0.00521
Ge2 -0.00061 0.00256 0.00498
Ge3 -0.00068 0.00182 0.00579
Ru1 0.00522 -0.00423 -0.00367
Ru2 -0.00330 0.00293 0.00468
Ru3 0.00093 0.00406 -0.00749
Hg1 -0.02282 -0.04314 -0.05708
Hg2 -0.00158 0.00032 -0.00553
Pb1 0.02053 -0.03096 -0.03888
Pb2 0.00501 -0.00254 0.00743
Pb3 -0.00061 -0.00227 0.00643
Pb4 -0.00071 -0.00073 -0.00319

F23 moved by 0.01500 0.00001 -0.00001; energy -141490.060561
F1 0.00035 0.00063 0.00003
F2 -0.00076 -0.00071 0.00013
F3 -0.00162 0.00115 0.00125
F4 -0.00068 0.00017 0.00017
F5 0.00043 0.00004 -0.00023
F6 -0.00020 0.00069 0.00107
F7 -0.00007 -0.00068 0.00093
F8 0.00117 -0.00046 0.00138
F9 -0.00069 0.00062 0.00068
F10 -0.00008 0.00001 -0.00018
F11 0.00027 0.00008 0.00041
F12 0.00088 0.00004 -0.00111
F13 0.00053 0.00037 0.00003
F14 -0.00001 -0.00003 0.00010
F15 0.00045 0.00141 -0.00035
F16 -0.00048 0.00074 0.00040
F17 -0.00161 -0.00050 -0.00011
F18 0.00045 0.00042 0.00147
F19 0.00035 0.00008 0.00004
F20 0.00191 0.00097 -0.00373
F21 0.00129 0.00015 -0.00015
F22 0.00004 -0.00018 0.00049
F23 -0.16263 0.04426 -0.17830
F24 -0.00048 0.00011 0.00010
F25 0.00038 0.00044 -0.00048
F26 0.00204 -0.00009 0.00042
F27 -0.00319 -0.00212 0.00164
F28 0.00097 0.00177 -0.00029
F29 0.00579 -0.00063 0.00016
F30 0.00074 -0.00047 0.00076
F31 -0.00068 -0.00065 -0.00049
F32 0.00934 -0.00884 0.00128
F33 0.00296 -0.00189 -0.01761
F34 0.00125 -0.00142 0.00084
F35 -0.00004 -0.00048 0.00073
F36 0.04246 -0.00749 0.00401
F37 0.00150 0.00272 0.00707
F38 -0.00003 0.00028 -0.00019
F39 0.00079 0.00003 -0.00016
F40 0.00003 -0.00071 -0.00011
F41 -0.00021 -0.00010 0.00087
F42 0.00021 0.00004 -0.00043
F43 -0.00015 0.00094 0.00118
F44 0.00166 -0.00072 -0.00100
Ge1 -0.00288 -0.00173 0.00118
Ge2 -0.00704 0.00028 0.00214
Ge3 0.11692 -0.02371 0.17927
Ru1 0.00526 -0.00100 -0.00145
Ru2 -0.00182 0.00504 -0.00103
Ru3 0.00086 -0.00080 -0.00250
Hg1 0.00158 -0.00070 -0.00022
Hg2 -0.00132 0.00034 -0.00212
Pb1 0.00025 -0.00042 -0.00021
Pb2 -0.01507 -0.00663 0.00408
Pb3 -0.00153 -0.00048 -0.00152
Pb4 0.00014 -0.00019 -0.00034

F23 moved by -0.01500 -0.00001 0.00001; energy -141490.060562
F1 -0.00017 0.00052 0.00007
F2 0.00017 -0.00030 0.00036
F3 0.00062 -0.00132 -0.00051
F4 0.00079 0.00044 -0.00014
F5 0.00040 0.00005 -0.00071
F6 -0.00001 0.00039 0.00046
F7 -0.00018 -0.00037 0.00029
F8 0.00045 0.00060 -0.00023
F9 -0.00078 0.00062 0.00067
F10 -0.00017 -0.00005 -0.00043
F11 0.00003 0.00008 0.00019
F12 -0.00019 -0.00033 -0.00127
F13 -0.00041 -0.00088 -0.00009
F14 0.00033 0.00005 0.00004
F15 0.00035 0.00131 -0.00056
F16 -0.00040 -0.00073 0.00024
F17 -0.00122 -0.00053 -0.00043
F18 0.00033 0.00056 0.00125
F19 0.00027 0.00009 -0.00041
F20 -0.00160 -0.00199 0.00440
F21 -0.00167 0.00088 0.00090
F22 0.00020 -0.00017 0.00039
F23 0.16164 -0.04487 0.17167
F24 0.00017 -0.00020 -0.00013
F25 -0.00030 -0.00109 0.00081
F26 -0.00129 -0.00031 -0.00017
F27 0.00179 0.00192 -0.00345
F28 -0.00179 -0.00051 0.00050
F29 -0.00560 -0.00062 0.00085
F30 0.00011 -0.00015 -0.00028
F31 0.00071 0.00126 0.00115
F32 -0.01002 0.00852 -0.00169
F33 -0.00298 0.00020 0.01708
F34 -0.00119 -0.00020 0.00128
F35 0.00020 -0.00059 0.00003
F36 -0.04167 0.00740 -0.00360
F37 -0.00138 -0.00236 -0.00706
F38 0.00000 0.00043 -0.00021
F39 -0.00034 0.00001 -0.00036
F40 0.00076 0.00020 0.00079
F41 0.00012 0.00038 -0.00007
F42 -0.00115 0.00013 0.00106
F43 -0.00002 0.00048 0.00025
F44 -0.00107 0.00091 0.00078
Ge1 -0.00185 -0.00165 0.00242
Ge2 0.00682 0.00269 -0.00385
Ge3 -0.11535 0.02650 -0.17170
Ru1 0.00068 0.00306 -0.00057
Ru2 -0.00079 -0.00273 -0.00158
Ru3 0.00044 -0.00081 0.00017
Hg1 -0.00067 0.00031 -0.00053
Hg2 -0.00080 -0.00021 -0.00110
Pb1 0.00105 -0.00102 0.00038
Pb2 0.01481 0.00388 -0.00640
Pb3 0.00200 -0.00020 -0.00018
Pb4 -0.00018 0.00029 -0.00074

F23 moved by 0.00261 0.01477 0.00000; energy -141490.061543
F1 0.00008 0.00058 -0.00009
F2 -0.00089 -0.00062 0.00041
F3 -0.00062 -0.00046 0.00200
F4 -0.00149 0.00583 -0.00172
F5 0.00042 0.00005 -0.00055
F6 -0.00006 0.00050 0.00073
F7 -0.00010 -0.00051 0.00059
F8 0.00022 0.00085 -0.00062
F9 -0.00075 0.00066 0.00067
F10 -0.00013 -0.00005 -0.00026
F11 0.00020 -0.00016 0.00026
F12 0.00048 -0.00012 -0.00186
F13 0.00150 0.00281 0.00025
F14 0.00019 0.00003 0.00002
F15 0.00035 0.00151 -0.00056
F16 -0.00042 0.00127 0.00065
F17 -0.00068 -0.00020 -0.00017
F18 0.00033 0.00048 0.00137
F19 0.00028 0.00003 -0.00039
F20 0.00198 -0.00079 -0.00132
F21 -0.00007 0.00028 0.00042
F22 0.00012 -0.00033 0.00032
F23 0.01673 -0.03385 0.02439
F24 -0.00021 0.00030 0.00013
F25 0.00030 -0.00044 -0.00011
F26 0.00052 -0.00049 0.00003
F27 -0.00607 0.00407 -0.01074
F28 0.00013 0.00051 0.00010
F29 0.00139 -0.00105 0.00012
F30 0.00060 -0.00022 0.00030
F31 -0.00120 0.00517 0.00589
F32 -0.00641 0.00332 -0.00119
F33 -0.00172 -0.00727 -0.00077
F34 0.00011 -0.00102 0.00122
F35 -0.00005 -0.00058 0.00149
F36 -0.00516 -0.00673 0.00038
F37 0.00528 -0.00026 0.00820
F38 -0.00011 0.00027 -0.00012
F39 0.00034 0.00014 -0.00004
F40 -0.00121 0.00277 -0.00034
F41 -0.00008 -0.00023 0.00049
F42 -0.00047 0.00001 0.00038
F43 -0.00017 0.00070 0.00025
F44 -0.00071 0.00077 0.00044
Ge1 -0.00238 -0.00155 0.00252
Ge2 -0.00083 0.00273 0.00016
Ge3 -0.00449 0.03215 -0.02200
Ru1 0.00318 0.00008 -0.00656
Ru2 0.00244 -0.00790 0.00012
Ru3 0.00052 -0.00026 -0.00072
Hg1 0.00032 -0.00047 0.00103
Hg2 -0.00116 -0.00021 -0.00134
Pb1 0.00072 -0.00039 -0.00026
Pb2 -0.00137 0.00211 -0.00178
Pb3 0.00037 -0.00328 -0.00124
Pb4 -0.00010 -0.00057 -0.00058

F23 moved by -0.00261 -0.01477 0.00000; energy -141490.061572
F1 0.00011 0.00057 0.00019
F2 0.00032 -0.00039 0.00008
F3 -0.00039 0.00030 -0.00127
F4 0.00156 -0.00500 0.00165
F5 0.00042 0.00004 -0.00039
F6 -0.00015 0.00057 0.00079
F7 -0.00016 -0.00054 0.00063
F8 0.00139 -0.00071 0.00175
F9 -0.00072 0.00057 0.00068
F10 -0.00013 0.00002 -0.00035
F11 0.00010 0.00033 0.00034
F12 0.00020 -0.00018 -0.00050
F13 -0.00140 -0.00335 -0.00031
F14 0.00013 0.00000 0.00012
F15 0.00045 0.00120 -0.00035
F16 -0.00046 -0.00127 -0.00001
F17 -0.00216 -0.00082 -0.00038
F18 0.00045 0.00049 0.00136
F19 0.00034 0.00014 0.00001
F20 -0.00169 -0.00027 0.00208
F21 -0.00032 0.00077 0.00035
F22 0.00012 -0.00001 0.00056
F23 -0.01464 0.03110 -0.02048
F24 -0.00010 -0.00039 -0.00015
F25 -0.00023 -0.00020 0.00043
F26 0.00022 0.00009 0.00020
F27 0.00482 -0.00433 0.00912
F28 -0.00093 0.00071 0.00010
F29 -0.00112 -0.00017 0.00079
F30 0.00025 -0.00041 0.00018
F31 0.00131 -0.00478 -0.00541
F32 0.00590 -0.00403 0.00082
F33 0.00161 0.00557 0.00002
F34 -0.00005 -0.00061 0.00089
F35 0.00021 -0.00048 -0.00074
F36 0.00419 0.00712 -0.00030
F37 -0.00511 0.00054 -0.00821
F38 0.00008 0.00043 -0.00027
F39 0.00011 -0.00009 -0.00049
F40 0.00196 -0.00319 0.00103
F41 -0.00001 0.00051 0.00032
F42 -0.00047 0.00015 0.00024
F43 0.00000 0.00072 0.00118
F44 0.00127 -0.00058 -0.00065
Ge1 -0.00235 -0.00183 0.00107
Ge2 0.00066 0.00025 -0.00178
Ge3 0.00424 -0.02735 0.01967
Ru1 0.00276 0.00195 0.00463
Ru2 -0.00488 0.01022 -0.00269
Ru3 0.00078 -0.00135 -0.00161
Hg1 0.00059 0.00008 -0.00178
Hg2 -0.00095 0.00034 -0.00189
Pb1 0.00057 -0.00105 0.00044
Pb2 0.00116 -0.00471 -0.00070
Pb3 0.00008 0.00263 -0.00047
Pb4 0.00007 0.00067 -0.00051

F23 moved by 0.00295 0.00248 0.01450; energy -141490.058617
F1 -0.00009 0.00061 0.00074
F2 -0.00147 -0.00044 0.00073
F3 -0.00206 0.00478 0.00783
F4 0.00161 -0.00308 -0.00103
F5 0.00040 -0.00008 0.00120
F6 -0.00043 0.00122 0.00225
F7 0.00040 -0.00155 0.00256
F8 0.00077 0.00009 0.00009
F9 -0.00082 0.00051 0.00124
F10 0.00040 0.00034 0.00034
F11 0.00033 0.00011 0.00090
F12 0.00019 -0.00030 -0.00051
F13 0.00056 0.00032 -0.00055
F14 0.00029 -0.00003 0.00061
F15 0.00034 0.00125 0.00007
F16 -0.00057 0.00186 0.00098
F17 -0.00033 -0.00013 0.00039
F18 0.00060 0.00031 0.00238
F19 0.00063 0.00000 0.00060
F20 -0.00395 -0.00104 0.00080
F21 0.00081 0.00040 -0.00033
F22 -0.00017 0.00042 0.00192
F23 -0.20216 0.05637 -0.40975
F24 -0.00054 0.00010 0.00052
F25 -0.00059 -0.00267 0.00102
F26 0.00112 -0.00042 -0.00002
F27 0.00228 -0.00645 0.00285
F28 0.00033 0.00059 -0.00184
F29 0.00010 -0.00057 -0.00378
F30 0.00101 -0.00063 0.00188
F31 -0.00114 0.00383 0.00341
F32 0.00340 -0.00369 -0.00167
F33 -0.02486 -0.00221 0.03032
F34 -0.00137 0.00039 0.00033
F35 -0.00034 -0.00053 0.00317
F36 0.01515 -0.00244 -0.00658
F37 0.00762 0.00366 0.00773
F38 -0.00052 0.00007 0.00058
F39 0.00057 0.00000 0.00001
F40 -0.00105 0.00139 -0.00236
F41 0.00066 -0.00126 0.00310
F42 -0.00214 0.00074 0.00400
F43 -0.00018 0.00124 0.00195
F44 0.00228 -0.00077 -0.00198
Ge1 -0.00250 -0.00146 -0.00155
Ge2 0.01201 0.00583 0.00050
Ge3 0.19771 -0.05049 0.36464
Ru1 0.00558 -0.00610 -0.00885
Ru2 -0.00373 0.00447 0.00635
Ru3 -0.00053 0.00014 -0.00769
Hg1 0.00072 0.00054 -0.00410
Hg2 -0.00137 -0.00002 -0.00366
Pb1 0.00147 -0.00115 -0.00471
Pb2 -0.00493 -0.00405 0.00711
Pb3 -0.00184 -0.00097 -0.00059
Pb4 0.00036 0.00096 -0.00359

F23 moved by -0.00295 -0.00248 -0.01450; energy -141490.058754
F1 0.00028 0.00054 -0.00063
F2 0.00091 -0.00057 -0.00024
F3 0.00110 -0.00512 -0.00748
F4 -0.00151 0.00371 0.00109
F5 0.00044 0.00017 -0.00213
F6 0.00022 -0.00014 -0.00072
F7 -0.00066 0.00050 -0.00133
F8 0.00086 0.00004 0.00108
F9 -0.00065 0.00073 0.00011
F10 -0.00065 -0.00037 -0.00095
F11 -0.00004 0.00005 -0.00029
F12 0.00049 0.00001 -0.00184
F13 -0.00045 -0.00082 0.00050
F14 0.00002 0.00005 -0.00047
F15 0.00046 0.00146 -0.00098
F16 -0.00031 -0.00188 -0.00033
F17 -0.00251 -0.00090 -0.00093
F18 0.00017 0.00067 0.00035
F19 -0.00001 0.00017 -0.00097
F20 0.00425 0.00000 -0.00001
F21 -0.00120 0.00065 0.00110
F22 0.00041 -0.00076 -0.00104
F23 0.18594 -0.05163 0.38314
F24 0.00023 -0.00020 -0.00055
F25 0.00066 0.00199 -0.00069
F26 -0.00037 0.00001 0.00024
F27 -0.00356 0.00606 -0.00456
F28 -0.00114 0.00064 0.00204
F29 0.00021 -0.00065 0.00463
F30 -0.00016 0.00001 -0.00140
F31 0.00120 -0.00327 -0.00273
F32 -0.00368 0.00294 0.00138
F33 0.02373 0.00050 -0.02975
F34 0.00140 -0.00200 0.00176
F35 0.00050 -0.00055 -0.00242
F36 -0.01587 0.00272 0.00650
F37 -0.00720 -0.00318 -0.00752
F38 0.00049 0.00064 -0.00098
F39 -0.00013 0.00005 -0.00054
F40 0.00183 -0.00189 0.00304
F41 -0.00074 0.00153 -0.00227
F42 0.00116 -0.00056 -0.00331
F43 0.00001 0.00018 -0.00053
F44 -0.00168 0.00096 0.00175
Ge1 -0.00222 -0.00192 0.00512
Ge2 -0.01196 -0.00275 -0.00205
Ge3 -0.17951 0.04798 -0.33774
Ru1 0.00033 0.00826 0.00680
Ru2 0.00116 -0.00207 -0.00899
Ru3 0.00181 -0.00173 0.00533
Hg1 0.00018 -0.00093 0.00334
Hg2 -0.00074 0.00016 0.00040
Pb1 -0.00017 -0.00030 0.00486
Pb2 0.00475 0.00139 -0.00962
Pb3 0.00228 0.00029 -0.00108
Pb4 -0.00039 -0.00086 0.00251

F24 moved by 0.01500 0.00001 -0.00001; energy -141490.060418
F1 0.00030 0.00034 -0.00053
F2 -0.00014 -0.00049 0.00003
F3 -0.00050 -0.00013 0.00024
F4 0.00035 0.00014 -0.00041
F5 -0.00028 0.00007 -0.00488
F6 -0.00065 0.00133 0.00194
F7 -0.00002 -0.00071 0.00138
F8 0.00065 0.00025 -0.00001
F9 -0.00819 0.01010 0.00912
F10 0.00129 0.00166 0.00070
F11 0.00012 0.00040 -0.00024
F12 0.00052 -0.00009 -0.00201
F13 0.00012 -0.00011 -0.00009
F14 -0.00445 -0.00037 0.00062
F15 0.00045 0.00118 -0.00070
F16 -0.00043 0.00007 0.00020
F17 -0.00133 -0.00046 -0.00037
F18 -0.00035 0.00109 0.00052
F19 -0.00010 -0.00009 -0.00072
F20 -0.00017 -0.00047 -0.00022
F21 -0.00013 0.00046 0.00017
F22 0.00064 -0.00107 0.00007
F23 -0.00014 -0.00090 -0.00003
F24 -0.17942 0.08058 0.08891
F25 0.00277 -0.00923 0.00394
F26 0.00144 -0.00083 0.00032
F27 -0.00086 0.00075 -0.00142
F28 -0.00027 -0.00015 -0.00086
F29 0.00062 -0.00133 0.00126
F30 0.00797 -0.00461 0.00475
F31 0.00001 0.00041 -0.00045
F32 -0.00015 -0.00049 -0.00031
F33 -0.00197 -0.00154 0.00055
F34 0.00171 -0.00369 0.00160
F35 0.00040 -0.00012 -0.00042
F36 0.00051 0.00003 -0.00075
F37 -0.00048 -0.00150 -0.00123
F38 0.00808 0.00713 -0.00584
F39 0.01624 0.00148 0.00659
F40 0.00043 0.00010 0.00193
F41 -0.00012 -0.00019 0.00109
F42 -0.00009 -0.00015 0.00070
F43 0.00356 0.00715 0.00479
F44 0.00251 0.00029 -0.00162
Ge1 -0.00309 -0.00091 0.00546
Ge2 -0.00235 0.00758 -0.00289
Ge3 0.00265 0.00204 0.00162
Ru1 0.00269 0.00072 0.00054
Ru2 -0.00200 0.00147 -0.00025
Ru3 0.00234 -0.00689 -0.00828
Hg1 0.00043 -0.00003 0.00012
Hg2 -0.00060 -0.00022 -0.00092
Pb1 -0.00610 -0.00212 -0.00082
Pb2 -0.00098 -0.00074 0.00003
Pb3 -0.01701 0.00086 0.00000
Pb4 0.17357 -0.08807 -0.10291

F24 moved by -0.01500 -0.00001 0.00001; energy -141490.060372
F1 -0.00011 0.00081 0.00064
F2 -0.00044 -0.00052 0.00045
F3 -0.00051 -0.00005 0.00047
F4 -0.00025 0.00049 0.00042
F5 0.00120 -0.00003 0.00401
F6 0.00043 -0.00023 -0.00038
F7 -0.00024 -0.00034 -0.00014
F8 0.00097 -0.00012 0.00115
F9 0.00691 -0.00907 -0.00793
F10 -0.00150 -0.00165 -0.00129
F11 0.00017 -0.00024 0.00084
F12 0.00016 -0.00019 -0.00037
F13 0.00000 -0.00039 0.00003
F14 0.00483 0.00039 -0.00049
F15 0.00036 0.00153 -0.00021
F16 -0.00045 -0.00006 0.00044
F17 -0.00150 -0.00057 -0.00018
F18 0.00109 -0.00011 0.00220
F19 0.00072 0.00026 0.00035
F20 0.00043 -0.00057 0.00096
F21 -0.00025 0.00058 0.00059
F22 -0.00039 0.00069 0.00078
F23 0.00051 -0.00090 0.00064
F24 0.18925 -0.08719 -0.09672
F25 -0.00266 0.00869 -0.00374
F26 -0.00069 0.00043 -0.00009
F27 -0.00048 -0.00097 -0.00036
F28 -0.00053 0.00137 0.00104
F29 -0.00033 0.00010 -0.00037
F30 -0.00692 0.00381 -0.00408
F31 0.00002 0.00018 0.00106
F32 -0.00019 -0.00023 -0.00005
F33 0.00170 -0.00017 -0.00105
F34 -0.00163 0.00199 0.00051
F35 -0.00023 -0.00093 0.00116
F36 -0.00119 0.00030 0.00085
F37 0.00059 0.00180 0.00114
F38 -0.00838 -0.00674 0.00563
F39 -0.01615 -0.00148 -0.00730
F40 0.00038 -0.00059 -0.00124
F41 0.00003 0.00048 -0.00027
F42 -0.00087 0.00031 -0.00002
F43 -0.00364 -0.00555 -0.00325
F44 -0.00184 -0.00011 0.00132
Ge1 -0.00165 -0.00246 -0.00186
Ge2 0.00225 -0.00453 0.00124
Ge3 -0.00129 0.00185 -0.00096
Ru1 0.00326 0.00133 -0.00249
Ru2 -0.00063 0.00089 -0.00234
Ru3 -0.00098 0.00521 0.00588
Hg1 0.00050 -0.00036 -0.00087
Hg2 -0.00152 0.00035 -0.00232
Pb1 0.00749 0.00075 0.00088
Pb2 0.00071 -0.00193 -0.00240
Pb3 0.01752 -0.00145 -0.00172
Pb4 -0.18405 0.09513 0.10981

F24 moved by 0.00261 0.01477 0.00000; energy -141490.061492
F1 0.00013 0.00044 0.00000
F2 -0.00024 -0.00050 0.00026
F3 -0.00051 -0.00004 0.00037
F4 -0.00012 0.00040 0.00027
F5 0.00038 -0.00083 -0.00076
F6 -0.00007 0.00154 0.00149
F7 -0.00001 -0.00048 0.00089
F8 0.00115 -0.00024 0.00133
F9 -0.00129 -0.00244 0.00016
F10 0.00096 0.00103 -0.00019
F11 0.00013 0.00009 0.00034
F12 0.00032 -0.00015 -0.00106
F13 -0.00015 -0.00072 -0.00010
F14 0.00488 0.00678 0.00498
F15 0.00044 0.00118 -0.00031
F16 -0.00044 0.00000 0.00037
F17 -0.00142 -0.00052 -0.00020
F18 0.00049 0.00068 0.00137
F19 0.00029 0.00003 -0.00013
F20 0.00012 -0.00049 0.00040
F21 -0.00017 0.00044 0.00027
F22 -0.00007 -0.00012 0.00043
F23 0.00028 -0.00058 0.00031
F24 0.05027 -0.04732 -0.03125
F25 -0.00578 0.00932 -0.00326
F26 -0.00055 0.00041 0.00005
F27 -0.00028 0.00105 -0.00155
F28 -0.00049 0.00069 0.00012
F29 -0.00028 0.00005 -0.00070
F30 -0.00177 0.00045 -0.00073
F31 0.00002 0.00028 0.00037
F32 0.00007 -0.00003 -0.00012
F33 0.00104 0.00028 -0.00061
F34 0.00021 -0.00042 0.00107
F35 0.00011 -0.00048 0.00061
F36 -0.00048 0.00058 0.00018
F37 0.00002 0.00257 0.00149
F38 0.00497 0.00195 -0.00326
F39 0.00024 -0.00143 -0.00029
F40 0.00148 -0.00080 0.00281
F41 -0.00024 0.00196 -0.00071
F42 -0.00046 0.00134 0.00118
F43 0.00288 0.00348 0.00240
F44 0.00038 -0.00005 -0.00010
Ge1 -0.00229 -0.00137 0.00166
Ge2 0.00115 -0.00513 -0.00005
Ge3 -0.00028 -0.00156 0.00016
Ru1 0.00293 0.00094 -0.00136
Ru2 -0.00213 0.00231 -0.00310
Ru3 -0.00452 -0.00776 -0.00253
Hg1 0.00044 -0.00002 -0.00062
Hg2 -0.00094 0.00000 -0.00206
Pb1 -0.00081 -0.00318 0.00137
Pb2 0.00007 -0.00187 -0.00098
Pb3 0.00296 0.00199 -0.00176
Pb4 -0.05299 0.03628 0.03109

F24 moved by -0.00261 -0.01477 0.00000; energy -141490.061490
F1 0.00006 0.00071 0.00011
F2 -0.00034 -0.00051 0.00022
F3 -0.00050 -0.00013 0.00034
F4 0.00022 0.00024 -0.00025
F5 0.00048 0.00091 -0.00023
F6 -0.00014 -0.00045 0.00006
F7 -0.00025 -0.00058 0.00036
F8 0.00047 0.00038 -0.00019
F9 -0.00028 0.00376 0.00130
F10 -0.00118 -0.00104 -0.00040
F11 0.00017 0.00007 0.00026
F12 0.00036 -0.00014 -0.00131
F13 0.00027 0.00021 0.00004
F14 -0.00454 -0.00662 -0.00470
F15 0.00037 0.00152 -0.00059
F16 -0.00043 0.00001 0.00027
F17 -0.00141 -0.00051 -0.00034
F18 0.00027 0.00030 0.00135
F19 0.00032 0.00014 -0.00024
F20 0.00014 -0.00055 0.00036
F21 -0.00021 0.00060 0.00049
F22 0.00031 -0.00023 0.00044
F23 0.00009 -0.00122 0.00029
F24 -0.05052 0.04808 0.03131
F25 0.00571 -0.00981 0.00350
F26 0.00129 -0.00081 0.00018
F27 -0.00105 -0.00125 -0.00025
F28 -0.00031 0.00056 0.00008
F29 0.00057 -0.00127 0.00158
F30 0.00264 -0.00107 0.00124
F31 0.00002 0.00030 0.00025
F32 -0.00043 -0.00069 -0.00024
F33 -0.00133 -0.00200 0.00011
F34 -0.00017 -0.00118 0.00103
F35 0.00005 -0.00058 0.00015
F36 -0.00019 -0.00025 -0.00009
F37 0.00013 -0.00230 -0.00163
F38 -0.00504 -0.00120 0.00289
F39 0.00024 0.00147 -0.00022
F40 -0.00071 0.00033 -0.00214
F41 0.00017 -0.00171 0.00154
F42 -0.00051 -0.00116 -0.00051
F43 -0.00296 -0.00203 -0.00094
F44 0.00021 0.00024 -0.00012
Ge1 -0.00246 -0.00199 0.00195
Ge2 -0.00119 0.00813 -0.00158
Ge3 0.00162 0.00547 0.00054
Ru1 0.00302 0.00111 -0.00062
Ru2 -0.00039 0.00002 0.00053
Ru3 0.00575 0.00615 0.00012
Hg1 0.00048 -0.00036 -0.00013
Hg2 -0.00117 0.00012 -0.00119
Pb1 0.00211 0.00172 -0.00123
Pb2 -0.00034 -0.00082 -0.00141
Pb3 -0.00258 -0.00270 0.00007
Pb4 0.05308 -0.03741 -0.03242

F24 moved by 0.00295 0.00248 0.01450; energy -141490.061366
F1 -0.00098 0.00058 0.00095
F2 -0.00033 -0.00052 0.00060
F3 -0.00051 -0.00012 0.00064
F4 -0.00091 0.00087 0.00144
F5 -0.00233 0.00078 0.01022
F6 0.00013 0.00065 0.00096
F7 0.00010 -0.00026 0.00063
F8 0.00200 -0.00101 0.00358
F9 -0.00016 -0.00258 -0.00391
F10 0.00048 0.00041 -0.00065
F11 0.00000 -0.00102 0.00158
F12 -0.00001 -0.00024 0.00064
F13 -0.00007 -0.00066 0.00041
F14 0.00469 0.00664 0.00292
F15 0.00022 0.00247 0.00062
F16 -0.00044 0.00010 0.00066
F17 -0.00147 -0.00060 0.00015
F18 0.00055 0.00032 0.00181
F19 0.00122 0.00039 0.00119
F20 0.00057 -0.00066 0.00134
F21 -0.00020 0.00064 0.00106
F22 0.00024 -0.00003 0.00088
F23 0.00026 -0.00073 0.00075
F24 0.06798 -0.04084 -0.06336
F25 0.00181 -0.00369 -0.00097
F26 0.00076 -0.00022 -0.00049
F27 -0.00089 -0.00049 -0.00086
F28 -0.00044 0.00097 0.00067
F29 0.00042 -0.00064 0.00086
F30 0.00084 0.00009 -0.00249
F31 0.00000 0.00014 0.00172
F32 0.00067 0.00064 0.00035
F33 0.00027 -0.00067 -0.00058
F34 -0.00027 0.00054 0.00053
F35 -0.00008 -0.00078 0.00167
F36 -0.00108 0.00027 0.00089
F37 -0.00010 0.00219 0.00100
F38 -0.00321 -0.00200 0.00001
F39 -0.00037 -0.00062 -0.00268
F40 0.00416 -0.00018 0.00803
F41 -0.00018 0.00110 -0.00116
F42 -0.00036 -0.00056 -0.00200
F43 0.00196 0.00125 -0.00052
F44 0.00002 -0.00003 0.00058
Ge1 -0.00014 -0.00251 -0.00676
Ge2 -0.00094 0.00172 0.00173
Ge3 0.00066 0.00072 -0.00065
Ru1 0.00318 0.00127 -0.00428
Ru2 -0.00398 0.00229 -0.00920
Ru3 -0.00467 -0.00404 0.00131
Hg1 0.00018 -0.00032 -0.00250
Hg2 -0.00105 0.00050 -0.00400
Pb1 0.00158 0.00014 0.00118
Pb2 -0.00053 -0.00159 -0.00407
Pb3 0.00527 -0.00079 0.00215
Pb4 -0.07454 0.04068 0.05540

F24 moved by -0.00295 -0.00248 -0.01450; energy -141490.061364
F1 0.00114 0.00056 -0.00084
F2 -0.00025 -0.00050 -0.00012
F3 -0.00050 -0.00005 0.00007
F4 0.00102 -0.00024 -0.00142
F5 0.00311 -0.00068 -0.01087
F6 -0.00034 0.00043 0.00057
F7 -0.00036 -0.00079 0.00059
F8 -0.00040 0.00116 -0.00247
F9 -0.00142 0.00391 0.00530
F10 -0.00072 -0.00041 0.00004
F11 0.00029 0.00116 -0.00097
F12 0.00069 -0.00005 -0.00300
F13 0.00019 0.00016 -0.00047
F14 -0.00434 -0.00647 -0.00272
F15 0.00059 0.00026 -0.00152
F16 -0.00044 -0.00009 -0.00002
F17 -0.00136 -0.00043 -0.00069
F18 0.00021 0.00066 0.00091
F19 -0.00059 -0.00022 -0.00155
F20 -0.00031 -0.00038 -0.00058
F21 -0.00018 0.00041 -0.00030
F22 0.00000 -0.00034 -0.00002
F23 0.00011 -0.00107 -0.00013
F24 -0.06646 0.04029 0.06382
F25 -0.00172 0.00300 0.00132
F26 0.00000 -0.00019 0.00072
F27 -0.00044 0.00028 -0.00092
F28 -0.00036 0.00027 -0.00047
F29 -0.00012 -0.00059 0.00004
F30 -0.00001 -0.00070 0.00297
F31 0.00004 0.00044 -0.00110
F32 -0.00105 -0.00138 -0.00071
F33 -0.00058 -0.00106 0.00009
F34 0.00031 -0.00216 0.00158
F35 0.00024 -0.00028 -0.00092
F36 0.00040 0.00006 -0.00079
F37 0.00025 -0.00192 -0.00111
F38 0.00316 0.00267 -0.00041
F39 0.00087 0.00069 0.00221
F40 -0.00351 -0.00035 -0.00760
F41 0.00009 -0.00082 0.00198
F42 -0.00061 0.00073 0.00266
F43 -0.00211 0.00016 0.00192
F44 0.00056 0.00022 -0.00079
Ge1 -0.00457 -0.00086 0.01027
Ge2 0.00086 0.00134 -0.00339
Ge3 0.00070 0.00319 0.00130
Ru1 0.00277 0.00077 0.00231
Ru2 0.00149 0.00001 0.00667
Ru3 0.00591 0.00242 -0.00363
Hg1 0.00074 -0.00006 0.00175
Hg2 -0.00106 -0.00038 0.00077
Pb1 -0.00027 -0.00160 -0.00100
Pb2 0.00027 -0.00108 0.00165
Pb3 -0.00494 0.00011 -0.00388
Pb4 0.07299 -0.04024 -0.05712

F25 moved by 0.01500 0.00001 -0.00001; energy -141490.061039
F1 -0.00005 0.00055 0.00018
F2 -0.00014 -0.00045 0.00027
F3 -0.00049 -0.00008 0.00035
F4 -0.00009 0.00036 0.00005
F5 0.00007 -0.00006 0.00023
F6 0.00003 0.00075 0.00103
F7 0.00024 -0.00073 0.00102
F8 0.00061 0.00017 0.00039
F9 -0.00186 0.00148 0.00032
F10 0.00155 0.00071 -0.00081
F11 0.00009 -0.00010 0.00054
F12 0.00022 -0.00026 -0.00076
F13 -0.00041 -0.00061 -0.00039
F14 0.00460 0.00169 0.00440
F15 0.00033 0.00143 -0.00026
F16 -0.00043 -0.00003 0.00035
F17 -0.00140 -0.00048 -0.00024
F18 0.00036 0.00050 0.00135
F19 0.00036 0.00006 -0.00001
F20 0.00038 -0.00062 0.00064
F21 -0.00021 0.00092 0.00126
F22 0.00025 -0.00032 0.00037
F23 0.00052 -0.00069 -0.00045
F24 0.00260 -0.00644 0.00236
F25 -0.09847 0.05926 0.00558
F26 0.02669 -0.01737 0.00099
F27 0.00590 0.00176 -0.00373
F28 -0.00017 0.00022 0.00017
F29 0.00113 -0.00590 0.00934
F30 0.00081 -0.00066 -0.00016
F31 0.00005 0.00029 0.00015
F32 -0.00092 -0.00130 -0.00009
F33 0.00394 0.01434 -0.00627
F34 -0.00078 -0.00420 0.00182
F35 0.00012 -0.00051 0.00041
F36 0.00157 0.00029 -0.00018
F37 0.00153 0.00021 0.00017
F38 -0.00064 -0.00027 -0.00031
F39 0.00547 0.00993 -0.00343
F40 -0.00020 -0.00018 -0.00061
F41 0.00083 0.00021 0.00084
F42 -0.00477 -0.00670 -0.00576
F43 0.00090 0.00058 0.00027
F44 -0.00023 0.00059 0.00038
Ge1 -0.00195 -0.00158 0.00052
Ge2 0.05546 -0.05608 0.00682
Ge3 -0.00665 -0.00112 0.00342
Ru1 0.00276 0.00096 -0.00095
Ru2 0.00127 0.00134 -0.00058
Ru3 -0.00647 -0.00264 -0.00212
Hg1 0.00029 -0.00004 -0.00068
Hg2 -0.00093 -0.00020 -0.00213
Pb1 -0.00014 0.00051 0.00250
Pb2 -0.00167 0.00066 -0.00459
Pb3 -0.00437 0.00106 -0.00075
Pb4 0.01247 0.00873 -0.01322

F25 moved by -0.01500 -0.00001 0.00001; energy -141490.061037
F1 0.00023 0.00060 -0.00007
F2 -0.00044 -0.00056 0.00021
F3 -0.00052 -0.00010 0.00036
F4 0.00019 0.00027 -0.00003
F5 0.00076 0.00015 -0.00115
F6 -0.00024 0.00034 0.00052
F7 -0.00049 -0.00032 0.00022
F8 0.00101 -0.00003 0.00075
F9 0.00039 -0.00024 0.00104
F10 -0.00179 -0.00074 0.00021
F11 0.00021 0.00026 0.00007
F12 0.00046 -0.00003 -0.00161
F13 0.00052 0.00011 0.00033
F14 -0.00424 -0.00164 -0.00418
F15 0.00047 0.00128 -0.00064
F16 -0.00045 0.00004 0.00030
F17 -0.00143 -0.00055 -0.00030
F18 0.00041 0.00047 0.00138
F19 0.00026 0.00011 -0.00035
F20 -0.00011 -0.00042 0.00012
F21 -0.00017 0.00012 -0.00049
F22 -0.00001 -0.00003 0.00051
F23 -0.00016 -0.00110 0.00106
F24 -0.00283 0.00618 -0.00234
F25 0.09867 -0.06260 -0.00437
F26 -0.02693 0.01758 -0.00077
F27 -0.00701 -0.00192 0.00182
F28 -0.00063 0.00101 0.00002
F29 -0.00078 0.00466 -0.00847
F30 0.00005 0.00003 0.00066
F31 -0.00001 0.00029 0.00047
F32 0.00056 0.00057 -0.00027
F33 -0.00433 -0.01588 0.00574
F34 0.00084 0.00257 0.00029
F35 0.00004 -0.00056 0.00035
F36 -0.00223 0.00005 0.00026
F37 -0.00142 0.00011 -0.00026
F38 0.00061 0.00099 -0.00008
F39 -0.00516 -0.01015 0.00295
F40 0.00097 -0.00031 0.00127
F41 -0.00091 0.00006 0.00000
F42 0.00394 0.00666 0.00627
F43 -0.00107 0.00084 0.00117
F44 0.00082 -0.00041 -0.00060
Ge1 -0.00278 -0.00180 0.00305
Ge2 -0.05528 0.06145 -0.00895
Ge3 0.00808 0.00494 -0.00273
Ru1 0.00319 0.00109 -0.00103
Ru2 -0.00379 0.00099 -0.00200
Ru3 0.00772 0.00103 -0.00029
Hg1 0.00063 -0.00035 -0.00007
Hg2 -0.00118 0.00033 -0.00112
Pb1 0.00140 -0.00192 -0.00230
Pb2 0.00138 -0.00333 0.00217
Pb3 0.00478 -0.00170 -0.00094
Pb4 -0.01217 -0.00848 0.01187

F25 moved by 0.00261 0.01477 0.00000; energy -141490.060194
F1 0.00044 0.00082 -0.00092
F2 -0.00047 -0.00065 0.00005
F3 -0.00041 -0.00032 0.00007
F4 -0.00028 0.00073 0.00027
F5 -0.00011 0.00039 -0.00404
F6 -0.00010 0.00018 0.00045
F7 0.00011 -0.00111 0.00095
F8 0.00098 -0.00006 0.00087
F9 0.00139 -0.00087 -0.00392
F10 -0.00076 -0.00078 0.00039
F11 0.00019 0.00090 -0.00052
F12 0.00064 0.00020 -0.00265
F13 0.00014 -0.00031 0.00059
F14 -0.00463 -0.00360 -0.00140
F15 0.00020 0.00082 -0.00135
F16 -0.00039 -0.00026 0.00008
F17 -0.00155 -0.00064 -0.00046
F18 0.00029 0.00059 0.00139
F19 -0.00010 0.00009 -0.00086
F20 -0.00030 -0.00010 -0.00058
F21 -0.00011 -0.00050 -0.00182
F22 -0.00023 0.00020 0.00026
F23 0.00100 -0.00112 -0.00233
F24 -0.00834 0.00983 -0.00309
F25 0.04624 -0.22401 0.02988
F26 -0.01315 0.00034 0.00078
F27 0.00093 -0.00399 -0.00053
F28 -0.00092 0.00231 0.00046
F29 -0.00843 0.00690 -0.01633
F30 -0.00016 0.00166 0.00005
F31 -0.00004 0.00014 -0.00037
F32 0.00090 0.00202 -0.00052
F33 0.02960 0.02800 -0.01770
F34 -0.00235 0.00654 0.00024
F35 0.00016 -0.00059 -0.00052
F36 -0.00072 0.00018 -0.00058
F37 0.00306 0.00270 0.00059
F38 0.00252 0.00579 -0.00183
F39 0.02109 0.01519 -0.00124
F40 0.00092 0.00120 0.00209
F41 0.00065 -0.00123 0.00276
F42 -0.01108 0.03056 0.03283
F43 -0.00006 -0.00067 0.00049
F44 -0.00031 0.00049 0.00134
Ge1 -0.00257 -0.00221 0.00693
Ge2 -0.05117 0.13079 -0.02296
Ge3 -0.01246 0.00691 0.00682
Ru1 0.00306 0.00189 0.00106
Ru2 -0.00199 -0.00201 -0.00523
Ru3 0.00339 0.00502 -0.00371
Hg1 0.00060 -0.00048 0.00123
Hg2 -0.00105 0.00076 -0.00027
Pb1 0.00387 -0.00741 -0.00635
Pb2 0.00291 -0.00641 0.00645
Pb3 -0.00179 -0.00494 -0.00622
Pb4 0.00075 0.00013 0.00888

F25 moved by -0.00261 -0.01477 0.00000; energy -141490.060256
F1 -0.00026 0.00033 0.00103
F2 -0.00012 -0.00036 0.00044
F3 -0.00060 0.00015 0.00065
F4 0.00038 -0.00009 -0.00024
F5 0.00095 -0.00029 0.00314
F6 -0.00010 0.00090 0.00108
F7 -0.00037 0.00006 0.00028
F8 0.00064 0.00020 0.00027
F9 -0.00292 0.00220 0.00534
F10 0.00050 0.00075 -0.00101
F11 0.00010 -0.00074 0.00113
F12 0.00004 -0.00050 0.00030
F13 -0.00001 -0.00016 -0.00064
F14 0.00490 0.00364 0.00148
F15 0.00061 0.00189 0.00044
F16 -0.00048 0.00027 0.00056
F17 -0.00128 -0.00039 -0.00008
F18 0.00049 0.00039 0.00135
F19 0.00072 0.00008 0.00049
F20 0.00057 -0.00094 0.00134
F21 -0.00027 0.00154 0.00259
F22 0.00047 -0.00055 0.00062
F23 -0.00063 -0.00069 0.00291
F24 0.00839 -0.01022 0.00312
F25 -0.03983 0.21160 -0.02825
F26 0.01402 -0.00099 -0.00053
F27 -0.00231 0.00373 -0.00123
F28 0.00013 -0.00109 -0.00027
F29 0.00866 -0.00820 0.01711
F30 0.00101 -0.00229 0.00044
F31 0.00008 0.00045 0.00100
F32 -0.00126 -0.00274 0.00016
F33 -0.02891 -0.02862 0.01659
F34 0.00239 -0.00826 0.00187
F35 0.00000 -0.00048 0.00128
F36 0.00005 0.00014 0.00069
F37 -0.00289 -0.00239 -0.00068
F38 -0.00255 -0.00507 0.00145
F39 -0.02137 -0.01557 0.00076
F40 -0.00016 -0.00169 -0.00147
F41 -0.00074 0.00150 -0.00195
F42 0.00984 -0.02976 -0.03130
F43 -0.00011 0.00211 0.00094
F44 0.00090 -0.00029 -0.00157
Ge1 -0.00216 -0.00116 -0.00339
Ge2 0.04454 -0.11579 0.01862
Ge3 0.01368 -0.00283 -0.00612
Ru1 0.00289 0.00017 -0.00306
Ru2 -0.00054 0.00427 0.00268
Ru3 -0.00205 -0.00662 0.00140
Hg1 0.00032 0.00009 -0.00199
Hg2 -0.00107 -0.00063 -0.00299
Pb1 -0.00253 0.00598 0.00646
Pb2 -0.00319 0.00377 -0.00891
Pb3 0.00226 0.00428 0.00459
Pb4 -0.00085 -0.00107 -0.00895

F25 moved by 0.00295 0.00248 0.01450; energy -141490.061305
F1 0.00000 0.00045 0.00113
F2 -0.00022 -0.00043 0.00079
F3 -0.00063 0.00011 0.00076
F4 -0.00079 0.00080 0.00109
F5 0.00076 -0.00033 0.00202
F6 0.00000 0.00093 0.00137
F7 0.00010 -0.00066 0.00122
F8 0.00143 -0.00043 0.00241
F9 -0.00259 -0.00054 0.00408
F10 0.00063 0.00077 -0.00059
F11 0.00014 -0.00020 0.00122
F12 -0.00002 -0.00049 0.00104
F13 0.00074 0.00180 0.00184
F14 0.00755 0.00185 0.00525
F15 0.00055 0.00139 0.00061
F16 -0.00046 0.00009 0.00077
F17 -0.00159 -0.00053 0.00029
F18 0.00078 0.00041 0.00252
F19 0.00054 0.00013 0.00071
F20 0.00081 -0.00089 0.00161
F21 -0.00024 0.00170 0.00300
F22 -0.00010 0.00026 0.00143
F23 -0.00024 -0.00105 0.00077
F24 0.00266 -0.00343 -0.00138
F25 -0.00459 0.00160 -0.06469
F26 0.00732 -0.00459 -0.00642
F27 -0.00252 0.00059 -0.00172
F28 0.00028 -0.00073 -0.00033
F29 0.01057 -0.01500 0.02008
F30 0.00023 0.00012 -0.00117
F31 -0.00001 0.00018 0.00206
F32 -0.00035 -0.00114 0.00036
F33 -0.00754 -0.00777 -0.00202
F34 0.00039 -0.00336 -0.00104
F35 -0.00015 -0.00072 0.00217
F36 0.00076 -0.00004 0.00007
F37 -0.00087 -0.00100 -0.00091
F38 -0.00131 -0.00136 0.00041
F39 -0.00167 0.00023 -0.00545
F40 0.00036 0.00011 0.00052
F41 0.00018 0.00079 -0.00083
F42 -0.00807 0.02368 0.00971
F43 0.00039 0.00028 -0.00044
F44 0.00101 0.00083 -0.00027
Ge1 -0.00226 -0.00125 -0.00371
Ge2 0.00154 0.01274 0.02708
Ge3 0.00474 0.00272 0.00053
Ru1 0.00336 0.00092 -0.00552
Ru2 -0.00216 -0.00213 -0.00527
Ru3 -0.00533 -0.00361 -0.00008
Hg1 0.00040 -0.00011 -0.00317
Hg2 -0.00129 -0.00015 -0.00513
Pb1 0.00322 -0.00222 -0.00321
Pb2 -0.00472 0.00350 -0.00946
Pb3 -0.00059 0.00034 0.00435
Pb4 -0.00110 -0.00515 0.01954

F25 moved by -0.00295 -0.00248 -0.01450; energy -141490.061305
F1 0.00018 0.00070 -0.00102
F2 -0.00036 -0.00059 -0.00030
F3 -0.00038 -0.00028 -0.00004
F4 0.00089 -0.00017 -0.00107
F5 0.00008 0.00041 -0.00294
F6 -0.00020 0.00016 0.00016
F7 -0.00036 -0.00039 0.00001
F8 0.00019 0.00056 -0.00127
F9 0.00104 0.00178 -0.00261
F10 -0.00086 -0.00079 -0.00003
F11 0.00016 0.00035 -0.00061
F12 0.00070 0.00020 -0.00340
F13 -0.00063 -0.00234 -0.00196
F14 -0.00702 -0.00177 -0.00490
F15 0.00026 0.00133 -0.00151
F16 -0.00042 -0.00007 -0.00012
F17 -0.00124 -0.00049 -0.00083
F18 0.00000 0.00056 0.00021
F19 0.00008 0.00004 -0.00107
F20 -0.00054 -0.00015 -0.00085
F21 -0.00013 -0.00067 -0.00225
F22 0.00034 -0.00061 -0.00056
F23 0.00061 -0.00074 -0.00012
F24 -0.00287 0.00327 0.00131
F25 0.00449 -0.00099 0.06413
F26 -0.00632 0.00407 0.00673
F27 0.00117 -0.00078 -0.00004
F28 -0.00109 0.00199 0.00054
F29 -0.01048 0.01411 -0.01957
F30 0.00062 -0.00074 0.00164
F31 0.00005 0.00040 -0.00143
F32 -0.00001 0.00042 -0.00072
F33 0.00703 0.00584 0.00174
F34 -0.00034 0.00168 0.00317
F35 0.00031 -0.00034 -0.00140
F36 -0.00147 0.00037 0.00006
F37 0.00099 0.00130 0.00083
F38 0.00127 0.00205 -0.00080
F39 0.00214 -0.00010 0.00488
F40 0.00041 -0.00061 0.00015
F41 -0.00027 -0.00050 0.00162
F42 0.00698 -0.02304 -0.00902
F43 -0.00056 0.00114 0.00186
F44 -0.00043 -0.00065 0.00003
Ge1 -0.00248 -0.00212 0.00725
Ge2 -0.00119 -0.01048 -0.02872
Ge3 -0.00328 0.00114 0.00003
Ru1 0.00259 0.00113 0.00352
Ru2 -0.00037 0.00451 0.00268
Ru3 0.00652 0.00193 -0.00220
Hg1 0.00052 -0.00028 0.00241
Hg2 -0.00083 0.00028 0.00188
Pb1 -0.00194 0.00081 0.00342
Pb2 0.00448 -0.00619 0.00703
Pb3 0.00102 -0.00098 -0.00604
Pb4 0.00093 0.00433 -0.01990

F26 moved by 0.01500 0.00001 -0.00001; energy -141490.059056
F1 -0.00008 0.00059 0.00014
F2 -0.00055 -0.00051 0.00034
F3 -0.00046 -0.00009 0.00037
F4 0.00031 0.00018 -0.00018
F5 0.00062 0.00009 -0.00015
F6 0.00076 -0.00025 -0.00064
F7 -0.00023 0.00024 -0.00069
F8 0.00071 0.00014 0.00034
F9 -0.00158 0.00055 0.00137
F10 0.00094 -0.00040 -0.00484
F11 0.00025 0.00009 0.00021
F12 0.00029 -0.00010 -0.00139
F13 -0.00006 -0.00077 -0.00030
F14 0.00349 0.00099 0.00076
F15 0.00045 0.00132 -0.00046
F16 -0.00047 0.00000 0.00031
F17 -0.00126 -0.00052 -0.00035
F18 0.00043 0.00058 0.00178
F19 0.00056 0.00014 -0.00021
F20 0.00013 -0.00079 0.00095
F21 -0.00065 0.00006 -0.00085
F22 -0.00013 0.00017 0.00062
F23 0.00185 -0.00104 0.00076
F24 0.00091 -0.00118 0.00036
F25 0.02730 -0.01924 0.00499
F26 -0.36765 -0.10568 0.05834
F27 0.00430 0.00053 0.00084
F28 -0.00140 0.00076 0.00036
F29 0.00396 0.00473 -0.02265
F30 -0.00073 -0.00046 -0.00063
F31 0.00014 0.00034 0.00062
F32 0.00023 0.00063 -0.00060
F33 0.00770 0.00011 -0.00296
F34 -0.00039 0.01354 -0.00276
F35 -0.00007 -0.00064 0.00015
F36 -0.00040 -0.00143 0.00784
F37 0.00557 -0.00308 0.00279
F38 -0.00028 0.00103 0.00036
F39 -0.00247 0.00059 -0.00067
F40 0.00062 -0.00040 0.00006
F41 0.00187 0.00056 -0.00173
F42 0.01414 0.01251 0.01981
F43 0.00329 0.00174 -0.00312
F44 -0.00054 0.00064 0.00027
Ge1 -0.00260 -0.00171 0.00177
Ge2 0.30634 0.09691 -0.04849
Ge3 -0.01652 0.00442 -0.00585
Ru1 0.00295 0.00104 -0.00115
Ru2 -0.00093 0.00098 -0.00050
Ru3 -0.00790 -0.00151 0.00782
Hg1 0.00047 -0.00025 -0.00020
Hg2 -0.00151 0.00027 -0.00114
Pb1 0.00674 -0.00287 -0.00349
Pb2 0.00764 -0.00258 0.00047
Pb3 0.00258 -0.00608 -0.00156
Pb4 0.00135 0.00510 -0.00724

F26 moved by -0.01500 -0.00001 0.00001; energy -141490.059175
F1 0.00026 0.00056 -0.00003
F2 -0.00003 -0.00050 0.00015
F3 -0.00055 -0.00008 0.00035
F4 -0.00022 0.00046 0.00021
F5 0.00021 0.00000 -0.00078
F6 -0.00097 0.00134 0.00219
F7 -0.00002 -0.00130 0.00195
F8 0.00092 0.00000 0.00081
F9 0.00010 0.00070 -0.00003
F10 -0.00111 0.00039 0.00420
F11 0.00005 0.00008 0.00040
F12 0.00040 -0.00019 -0.00097
F13 0.00017 0.00027 0.00024
F14 -0.00318 -0.00097 -0.00062
F15 0.00036 0.00139 -0.00045
F16 -0.00041 0.00001 0.00034
F17 -0.00157 -0.00050 -0.00019
F18 0.00035 0.00040 0.00096
F19 0.00006 0.00003 -0.00015
F20 0.00014 -0.00025 -0.00019
F21 0.00027 0.00098 0.00161
F22 0.00037 -0.00052 0.00027
F23 -0.00149 -0.00076 -0.00016
F24 -0.00122 0.00107 -0.00038
F25 -0.02633 0.01785 -0.00456
F26 0.34216 0.09527 -0.05284
F27 -0.00577 -0.00078 -0.00270
F28 0.00060 0.00048 -0.00016
F29 -0.00373 -0.00592 0.02318
F30 0.00159 -0.00017 0.00110
F31 -0.00010 0.00024 0.00000
F32 -0.00060 -0.00135 0.00024
F33 -0.00808 -0.00182 0.00248
F34 0.00029 -0.01507 0.00484
F35 0.00023 -0.00042 0.00061
F36 -0.00021 0.00178 -0.00786
F37 -0.00553 0.00354 -0.00295
F38 0.00024 -0.00031 -0.00076
F39 0.00290 -0.00050 0.00013
F40 0.00014 -0.00008 0.00060
F41 -0.00200 -0.00030 0.00262
F42 -0.01478 -0.01203 -0.01861
F43 -0.00351 -0.00037 0.00465
F44 0.00112 -0.00045 -0.00048
Ge1 -0.00213 -0.00167 0.00180
Ge2 -0.28106 -0.08372 0.04144
Ge3 0.01803 -0.00062 0.00669
Ru1 0.00300 0.00101 -0.00083
Ru2 -0.00157 0.00134 -0.00209
Ru3 0.00914 -0.00011 -0.01031
Hg1 0.00045 -0.00013 -0.00056
Hg2 -0.00060 -0.00013 -0.00212
Pb1 -0.00541 0.00143 0.00369
Pb2 -0.00794 -0.00009 -0.00295
Pb3 -0.00221 0.00552 -0.00014
Pb4 -0.00125 -0.00500 0.00613

F26 moved by 0.00261 0.01477 0.00000; energy -141490.060851
F1 0.00013 0.00065 -0.00009
F2 -0.00040 -0.00054 0.00028
F3 -0.00049 -0.00015 0.00034
F4 -0.00012 0.00050 0.00014
F5 0.00039 0.00019 -0.00090
F6 0.00028 0.00000 0.00002
F7 -0.00016 -0.00042 0.00013
F8 0.00079 0.00012 0.00061
F9 -0.00141 0.00099 -0.00028
F10 -0.00081 -0.00141 -0.00017
F11 0.00019 0.00018 0.00016
F12 0.00041 -0.00008 -0.00157
F13 0.00014 -0.00011 0.00009
F14 0.00040 -0.00035 -0.00021
F15 0.00037 0.00128 -0.00062
F16 -0.00045 0.00000 0.00029
F17 -0.00144 -0.00054 -0.00030
F18 0.00045 0.00049 0.00162
F19 0.00029 0.00013 -0.00030
F20 -0.00002 -0.00059 0.00032
F21 -0.00034 0.00035 -0.00004
F22 -0.00003 0.00012 0.00067
F23 0.00058 -0.00123 0.00020
F24 -0.00059 0.00048 0.00004
F25 -0.01255 0.00024 -0.00057
F26 -0.16314 -0.09660 0.03033
F27 0.00129 -0.00081 0.00025
F28 -0.00087 0.00082 -0.00056
F29 0.00277 -0.00523 -0.00647
F30 0.00010 0.00117 0.00114
F31 0.00004 0.00028 0.00045
F32 0.00036 0.00049 -0.00068
F33 0.00337 -0.00211 -0.00128
F34 0.01340 0.02760 -0.00789
F35 0.00001 -0.00062 0.00026
F36 -0.00092 -0.00162 0.00125
F37 -0.00169 0.00019 -0.00086
F38 0.00041 0.00183 -0.00045
F39 -0.00052 0.00605 -0.00096
F40 0.00042 0.00021 0.00013
F41 0.00051 -0.00034 0.00024
F42 0.01237 0.00199 0.01301
F43 0.00293 0.00122 -0.00234
F44 -0.00050 0.00138 0.00071
Ge1 -0.00248 -0.00183 0.00264
Ge2 0.14138 0.07567 -0.02501
Ge3 -0.00329 0.00719 -0.00096
Ru1 0.00306 0.00120 -0.00098
Ru2 -0.00073 -0.00137 -0.00178
Ru3 -0.00193 0.00240 0.00311
Hg1 0.00052 -0.00039 -0.00013
Hg2 -0.00126 0.00025 -0.00139
Pb1 0.00226 -0.00242 -0.00462
Pb2 0.00200 -0.00073 0.00200
Pb3 0.00105 -0.01206 -0.00229
Pb4 0.00346 -0.00412 0.00328

F26 moved by -0.00261 -0.01477 0.00000; energy -141490.060860
F1 0.00006 0.00050 0.00020
F2 -0.00018 -0.00047 0.00021
F3 -0.00052 -0.00002 0.00038
F4 0.00023 0.00013 -0.00012
F5 0.00044 -0.00010 -0.00003
F6 -0.00049 0.00109 0.00153
F7 -0.00009 -0.00063 0.00111
F8 0.00083 0.00002 0.00053
F9 -0.00004 0.00025 0.00165
F10 0.00059 0.00137 -0.00049
F11 0.00010 -0.00002 0.00045
F12 0.00028 -0.00022 -0.00079
F13 -0.00002 -0.00039 -0.00015
F14 -0.00010 0.00037 0.00034
F15 0.00044 0.00144 -0.00028
F16 -0.00043 0.00001 0.00036
F17 -0.00139 -0.00048 -0.00024
F18 0.00032 0.00048 0.00112
F19 0.00033 0.00004 -0.00007
F20 0.00029 -0.00046 0.00045
F21 -0.00004 0.00070 0.00082
F22 0.00027 -0.00046 0.00021
F23 -0.00021 -0.00056 0.00042
F24 0.00028 -0.00056 -0.00006
F25 0.01252 -0.00072 0.00085
F26 0.15800 0.09612 -0.02906
F27 -0.00267 0.00061 -0.00205
F28 0.00007 0.00040 0.00074
F29 -0.00258 0.00387 0.00756
F30 0.00074 -0.00180 -0.00063
F31 0.00000 0.00031 0.00017
F32 -0.00073 -0.00123 0.00032
F33 -0.00369 0.00037 0.00079
F34 -0.01283 -0.02831 0.00965
F35 0.00015 -0.00045 0.00051
F36 0.00028 0.00196 -0.00111
F37 0.00180 0.00012 0.00076
F38 -0.00044 -0.00114 0.00006
F39 0.00105 -0.00617 0.00049
F40 0.00035 -0.00069 0.00053
F41 -0.00060 0.00062 0.00058
F42 -0.01319 -0.00193 -0.01223
F43 -0.00319 0.00018 0.00388
F44 0.00111 -0.00120 -0.00096
Ge1 -0.00226 -0.00154 0.00093
Ge2 -0.13597 -0.07320 0.02231
Ge3 0.00463 -0.00334 0.00164
Ru1 0.00289 0.00084 -0.00101
Ru2 -0.00183 0.00370 -0.00076
Ru3 0.00323 -0.00408 -0.00552
Hg1 0.00040 0.00000 -0.00064
Hg2 -0.00086 -0.00012 -0.00186
Pb1 -0.00097 0.00102 0.00478
Pb2 -0.00230 -0.00188 -0.00446
Pb3 -0.00050 0.01144 0.00059
Pb4 -0.00357 0.00416 -0.00436

F26 moved by 0.00295 0.00248 0.01450; energy -141490.061312
F1 0.00013 0.00060 0.00070
F2 -0.00016 -0.00039 0.00073
F3 -0.00058 0.00012 0.00067
F4 -0.00043 0.00051 0.00061
F5 0.00050 -0.00010 0.00056
F6 -0.00049 0.00079 0.00147
F7 -0.00007 -0.00106 0.00140
F8 0.00101 -0.00018 0.00152
F9 -0.00018 -0.00065 0.00122
F10 -0.00495 0.00013 0.00811
F11 0.00011 0.00016 0.00088
F12 -0.00002 -0.00046 0.00048
F13 -0.00003 0.00017 0.00012
F14 -0.00012 -0.00052 0.00003
F15 0.00039 0.00114 0.00009
F16 -0.00042 -0.00008 0.00064
F17 -0.00145 -0.00050 0.00014
F18 0.00062 0.00045 0.00243
F19 0.00026 0.00009 0.00035
F20 0.00088 -0.00105 0.00183
F21 -0.00027 0.00135 0.00239
F22 -0.00015 0.00041 0.00147
F23 0.00081 -0.00111 0.00020
F24 0.00014 -0.00024 -0.00057
F25 0.00316 -0.00281 -0.00603
F26 -0.03142 -0.01334 -0.05558
F27 0.00106 0.00063 -0.00140
F28 -0.00023 -0.00052 -0.00011
F29 -0.01557 -0.00698 0.02270
F30 0.00017 0.00124 -0.00058
F31 0.00011 0.00025 0.00178
F32 -0.00074 -0.00153 0.00005
F33 0.00140 -0.00098 -0.00261
F34 -0.00126 -0.00163 -0.00505
F35 -0.00004 -0.00073 0.00196
F36 0.00447 -0.00170 0.00750
F37 0.00178 -0.00161 -0.00072
F38 0.00008 0.00113 -0.00003
F39 -0.00098 -0.00030 -0.00203
F40 0.00023 -0.00021 -0.00007
F41 -0.00014 0.00018 -0.00016
F42 0.02105 0.01191 0.01424
F43 -0.00062 -0.00050 -0.00001
F44 -0.00010 0.00091 0.00010
Ge1 -0.00211 -0.00155 -0.00133
Ge2 0.02472 0.01200 0.02420
Ge3 -0.00684 0.00347 0.00322
Ru1 0.00290 0.00093 -0.00473
Ru2 0.00006 0.00060 -0.00241
Ru3 0.00447 0.00149 -0.00149
Hg1 0.00018 -0.00002 -0.00259
Hg2 -0.00113 -0.00011 -0.00430
Pb1 0.00251 -0.00521 -0.00686
Pb2 -0.00131 0.00419 -0.00973
Pb3 0.00009 -0.00187 0.00362
Pb4 -0.00148 0.00311 0.00098

F26 moved by -0.00295 -0.00248 -0.01450; energy -141490.061305
F1 0.00006 0.00055 -0.00060
F2 -0.00042 -0.00062 -0.00025
F3 -0.00043 -0.00029 0.00005
F4 0.00052 0.00013 -0.00058
F5 0.00034 0.00019 -0.00150
F6 0.00027 0.00029 0.00007
F7 -0.00019 0.00000 -0.00017
F8 0.00062 0.00032 -0.00037
F9 -0.00127 0.00187 0.00014
F10 0.00453 -0.00014 -0.00836
F11 0.00018 0.00000 -0.00028
F12 0.00071 0.00017 -0.00284
F13 0.00014 -0.00068 -0.00018
F14 0.00041 0.00053 0.00010
F15 0.00042 0.00157 -0.00100
F16 -0.00046 0.00008 0.00001
F17 -0.00138 -0.00052 -0.00068
F18 0.00015 0.00053 0.00030
F19 0.00036 0.00008 -0.00072
F20 -0.00061 0.00002 -0.00108
F21 -0.00011 -0.00031 -0.00163
F22 0.00038 -0.00075 -0.00058
F23 -0.00045 -0.00068 0.00041
F24 -0.00046 0.00016 0.00054
F25 -0.00330 0.00226 0.00627
F26 0.03400 0.01336 0.05587
F27 -0.00243 -0.00085 -0.00039
F28 -0.00057 0.00177 0.00032
F29 0.01635 0.00587 -0.02217
F30 0.00068 -0.00185 0.00106
F31 -0.00007 0.00033 -0.00115
F32 0.00038 0.00081 -0.00040
F33 -0.00174 -0.00075 0.00213
F34 0.00121 -0.00020 0.00721
F35 0.00021 -0.00034 -0.00120
F36 -0.00533 0.00211 -0.00774
F37 -0.00165 0.00195 0.00064
F38 -0.00011 -0.00041 -0.00037
F39 0.00143 0.00036 0.00150
F40 0.00053 -0.00028 0.00074
F41 0.00005 0.00010 0.00098
F42 -0.02139 -0.01146 -0.01335
F43 0.00045 0.00191 0.00144
F44 0.00069 -0.00074 -0.00032
Ge1 -0.00262 -0.00183 0.00491
Ge2 -0.02699 -0.00978 -0.02583
Ge3 0.00827 0.00041 -0.00259
Ru1 0.00305 0.00113 0.00274
Ru2 -0.00260 0.00173 -0.00019
Ru3 -0.00312 -0.00306 -0.00085
Hg1 0.00074 -0.00037 0.00184
Hg2 -0.00099 0.00024 0.00104
Pb1 -0.00121 0.00374 0.00700
Pb2 0.00100 -0.00689 0.00733
Pb3 0.00033 0.00128 -0.00531
Pb4 0.00143 -0.00303 -0.00198

F27 moved by 0.01500 0.00001 -0.00001; energy -141490.061385
F1 0.00023 0.00061 -0.00006
F2 -0.00057 -0.00063 0.00018
F3 -0.00067 0.00003 0.00054
F4 0.00000 0.00023 0.00024
F5 0.00041 0.00008 -0.00068
F6 -0.00021 0.00068 0.00094
F7 -0.00020 -0.00043 0.00067
F8 0.00121 -0.00019 0.00119
F9 -0.00056 0.00067 0.00048
F10 -0.00036 -0.00009 -0.00021
F11 0.00019 0.00012 0.00024
F12 0.00055 -0.00003 -0.00139
F13 0.00112 0.00101 0.00056
F14 -0.00051 -0.00017 -0.00023
F15 0.00042 0.00140 -0.00049
F16 -0.00045 0.00034 0.00038
F17 -0.00146 -0.00054 -0.00019
F18 0.00042 0.00043 0.00133
F19 0.00029 0.00011 -0.00017
F20 -0.00087 0.00017 -0.00111
F21 0.00059 0.00009 -0.00017
F22 0.00010 -0.00016 0.00046
F23 -0.00228 -0.00599 0.00470
F24 -0.00035 0.00037 -0.00028
F25 0.00638 0.00016 -0.00309
F26 0.00545 0.00094 0.00071
F27 -0.05149 0.00362 0.01313
F28 -0.00007 0.00160 0.00001
F29 0.00280 -0.00099 0.00244
F30 0.00090 -0.00114 0.00201
F31 -0.00024 0.00037 0.00085
F32 0.00081 0.00014 0.00004
F33 0.01816 -0.01934 -0.00535
F34 0.00292 -0.00263 0.00105
F35 0.00003 -0.00055 0.00060
F36 0.01712 0.01602 -0.02070
F37 -0.00235 0.00354 -0.00054
F38 0.00023 0.00044 -0.00042
F39 0.00135 0.00031 -0.00002
F40 0.00064 -0.00050 0.00088
F41 -0.00101 0.00037 0.00006
F42 0.00099 -0.00030 -0.00109
F43 -0.00027 0.00061 0.00391
F44 0.00135 -0.00030 -0.00060
Ge1 -0.00258 -0.00182 0.00215
Ge2 -0.01514 0.00110 0.00105
Ge3 0.02250 0.00853 0.00211
Ru1 0.00373 0.00076 -0.00177
Ru2 -0.00428 0.00052 -0.00238
Ru3 0.00268 -0.00203 -0.00193
Hg1 0.00085 -0.00054 -0.00023
Hg2 -0.00112 0.00036 -0.00158
Pb1 -0.00032 -0.00019 0.00033
Pb2 -0.00672 -0.00449 0.00170
Pb3 0.00057 -0.00122 -0.00195
Pb4 -0.00091 -0.00147 0.00172

F27 moved by -0.01500 -0.00001 0.00001; energy -141490.061404
F1 -0.00005 0.00054 0.00016
F2 -0.00002 -0.00038 0.00031
F3 -0.00034 -0.00019 0.00018
F4 0.00010 0.00040 -0.00022
F5 0.00042 0.00001 -0.00024
F6 0.00000 0.00040 0.00059
F7 -0.00005 -0.00062 0.00056
F8 0.00041 0.00033 -0.00005
F9 -0.00091 0.00056 0.00088
F10 0.00010 0.00006 -0.00039
F11 0.00010 0.00004 0.00037
F12 0.00013 -0.00027 -0.00098
F13 -0.00102 -0.00153 -0.00063
F14 0.00083 0.00020 0.00037
F15 0.00039 0.00131 -0.00041
F16 -0.00043 -0.00032 0.00027
F17 -0.00137 -0.00048 -0.00035
F18 0.00036 0.00054 0.00141
F19 0.00034 0.00006 -0.00019
F20 0.00112 -0.00121 0.00187
F21 -0.00097 0.00094 0.00092
F22 0.00014 -0.00017 0.00043
F23 0.00270 0.00416 -0.00408
F24 0.00004 -0.00047 0.00026
F25 -0.00653 -0.00084 0.00353
F26 -0.00461 -0.00130 -0.00046
F27 0.05048 -0.00168 -0.01592
F28 -0.00074 -0.00036 0.00020
F29 -0.00251 -0.00023 -0.00156
F30 -0.00005 0.00052 -0.00151
F31 0.00028 0.00022 -0.00021
F32 -0.00117 -0.00087 -0.00040
F33 -0.01859 0.01811 0.00493
F34 -0.00287 0.00100 0.00105
F35 0.00013 -0.00052 0.00018
F36 -0.01762 -0.01539 0.02041
F37 0.00245 -0.00328 0.00044
F38 -0.00026 0.00026 0.00003
F39 -0.00091 -0.00027 -0.00051
F40 0.00013 0.00001 -0.00022
F41 0.00092 -0.00010 0.00071
F42 -0.00194 0.00048 0.00175
F43 0.00009 0.00081 -0.00244
F44 -0.00076 0.00049 0.00037
Ge1 -0.00215 -0.00155 0.00142
Ge2 0.01504 0.00186 -0.00266
Ge3 -0.02131 -0.00747 -0.00024
Ru1 0.00222 0.00129 -0.00024
Ru2 0.00174 0.00185 -0.00018
Ru3 -0.00138 0.00039 -0.00042
Hg1 0.00007 0.00015 -0.00053
Hg2 -0.00100 -0.00023 -0.00167
Pb1 0.00163 -0.00126 -0.00019
Pb2 0.00647 0.00182 -0.00411
Pb3 -0.00016 0.00058 0.00025
Pb4 0.00087 0.00160 -0.00283

F27 moved by 0.00261 0.01477 0.00000; energy -141490.059022
F1 0.00015 0.00059 -0.00035
F2 -0.00070 -0.00078 0.00003
F3 -0.00026 -0.00103 -0.00001
F4 -0.00052 0.00125 0.00032
F5 0.00045 0.00011 -0.00128
F6 0.00010 0.00001 0.00032
F7 0.00001 -0.00088 0.00055
F8 0.00079 0.00023 0.00048
F9 -0.00069 0.00042 0.00036
F10 0.00003 -0.00011 -0.00023
F11 0.00019 0.00006 -0.00007
F12 0.00063 0.00014 -0.00216
F13 0.00119 0.00112 0.00063
F14 -0.00016 -0.00052 -0.00031
F15 0.00043 0.00151 -0.00072
F16 -0.00040 0.00037 0.00028
F17 -0.00126 -0.00054 -0.00036
F18 0.00009 0.00061 0.00089
F19 0.00038 0.00011 -0.00053
F20 -0.00031 0.00041 -0.00154
F21 0.00039 -0.00019 -0.00078
F22 0.00017 -0.00074 -0.00062
F23 -0.00228 0.00276 -0.00573
F24 0.00065 0.00102 -0.00078
F25 0.00299 -0.00441 0.00061
F26 0.00188 -0.00084 0.00098
F27 -0.00618 -0.37631 0.14876
F28 -0.00001 0.00304 0.00094
F29 0.00004 -0.00097 0.00106
F30 -0.00022 0.00249 -0.00455
F31 0.00011 -0.00008 0.00231
F32 0.00003 0.00123 -0.00022
F33 -0.02754 0.01021 0.00621
F34 -0.00471 0.00559 0.00161
F35 0.00010 -0.00052 0.00044
F36 0.02189 0.00931 -0.02035
F37 0.00403 0.01385 -0.00013
F38 0.00006 0.00083 -0.00035
F39 -0.00158 -0.00056 -0.00102
F40 0.00008 0.00112 -0.00004
F41 0.00047 -0.00066 0.00547
F42 -0.00142 0.00009 0.00243
F43 -0.00079 -0.00106 -0.00429
F44 -0.00085 0.00041 0.00096
Ge1 -0.00267 -0.00191 0.00377
Ge2 0.00916 0.00786 -0.00650
Ge3 0.00577 0.34124 -0.13236
Ru1 0.00311 0.00243 -0.00169
Ru2 -0.00115 -0.00417 -0.00241
Ru3 -0.00074 0.00568 0.00008
Hg1 0.00081 -0.00068 0.00154
Hg2 -0.00108 0.00045 -0.00046
Pb1 0.00173 -0.00173 0.00077
Pb2 -0.00620 -0.00663 0.00439
Pb3 0.00493 -0.01090 0.00219
Pb4 -0.00111 -0.00033 0.00145

F27 moved by -0.00261 -0.01477 0.00000; energy -141490.059160
F1 0.00004 0.00056 0.00046
F2 0.00012 -0.00024 0.00046
F3 -0.00074 0.00086 0.00073
F4 0.00062 -0.00062 -0.00030
F5 0.00038 -0.00002 0.00036
F6 -0.00030 0.00107 0.00121
F7 -0.00027 -0.00016 0.00066
F8 0.00083 -0.00009 0.00066
F9 -0.00078 0.00083 0.00100
F10 -0.00031 0.00007 -0.00039
F11 0.00011 0.00010 0.00068
F12 0.00005 -0.00043 -0.00020
F13 -0.00108 -0.00160 -0.00070
F14 0.00049 0.00055 0.00044
F15 0.00037 0.00120 -0.00018
F16 -0.00048 -0.00035 0.00036
F17 -0.00157 -0.00048 -0.00017
F18 0.00070 0.00036 0.00185
F19 0.00024 0.00006 0.00017
F20 0.00057 -0.00145 0.00231
F21 -0.00077 0.00123 0.00155
F22 0.00006 0.00041 0.00153
F23 0.00259 -0.00458 0.00623
F24 -0.00098 -0.00113 0.00079
F25 -0.00289 0.00379 -0.00032
F26 -0.00117 0.00041 -0.00075
F27 0.00574 0.34917 -0.13723
F28 -0.00079 -0.00182 -0.00075
F29 0.00025 -0.00027 -0.00016
F30 0.00108 -0.00316 0.00513
F31 -0.00007 0.00067 -0.00165
F32 -0.00038 -0.00195 -0.00014
F33 0.02677 -0.01177 -0.00661
F34 0.00482 -0.00732 0.00049
F35 0.00006 -0.00055 0.00034
F36 -0.02229 -0.00904 0.02015
F37 -0.00378 -0.01311 0.00002
F38 -0.00010 -0.00013 -0.00004
F39 0.00208 0.00063 0.00052
F40 0.00067 -0.00160 0.00069
F41 -0.00057 0.00094 -0.00467
F42 0.00046 0.00006 -0.00179
F43 0.00062 0.00254 0.00573
F44 0.00145 -0.00022 -0.00120
Ge1 -0.00206 -0.00147 -0.00021
Ge2 -0.00926 -0.00472 0.00489
Ge3 -0.00515 -0.31090 0.11997
Ru1 0.00284 -0.00038 -0.00036
Ru2 -0.00138 0.00648 -0.00013
Ru3 0.00206 -0.00732 -0.00233
Hg1 0.00011 0.00028 -0.00231
Hg2 -0.00104 -0.00032 -0.00280
Pb1 -0.00043 0.00031 -0.00063
Pb2 0.00596 0.00400 -0.00683
Pb3 -0.00459 0.01022 -0.00396
Pb4 0.00109 0.00039 -0.00255

F27 moved by 0.00295 0.00248 0.01450; energy -141490.061364
F1 -0.00003 0.00060 0.00059
F2 -0.00073 -0.00048 0.00077
F3 -0.00061 0.00009 0.00094
F4 0.00039 -0.00013 0.00002
F5 0.00029 -0.00009 0.00063
F6 -0.00065 0.00147 0.00283
F7 0.00043 -0.00165 0.00299
F8 0.00096 -0.00003 0.00101
F9 -0.00065 0.00046 0.00082
F10 0.00105 0.00077 0.00037
F11 0.00013 0.00012 0.00082
F12 0.00007 -0.00030 -0.00016
F13 0.00095 0.00090 0.00023
F14 -0.00053 -0.00033 0.00046
F15 0.00032 0.00131 0.00003
F16 -0.00042 0.00063 0.00080
F17 -0.00072 -0.00035 0.00031
F18 0.00047 0.00037 0.00208
F19 0.00035 0.00005 0.00038
F20 0.00025 -0.00104 0.00149
F21 -0.00047 0.00081 0.00098
F22 0.00003 0.00010 0.00138
F23 0.00180 -0.01121 0.00493
F24 -0.00056 -0.00035 0.00004
F25 -0.00107 -0.00011 -0.00076
F26 0.00320 0.00071 -0.00064
F27 0.00347 0.07750 -0.07017
F28 -0.00027 -0.00070 -0.00104
F29 -0.00057 -0.00051 -0.00232
F30 0.00073 -0.00034 0.00060
F31 0.00022 0.00067 0.00542
F32 0.00049 -0.00046 -0.00024
F33 -0.00371 0.00110 -0.00521
F34 0.00054 -0.00125 0.00033
F35 -0.00007 -0.00074 0.00283
F36 -0.01594 -0.01059 0.00714
F37 0.00035 0.00444 -0.00389
F38 -0.00023 0.00020 0.00004
F39 0.00022 -0.00018 -0.00058
F40 0.00016 -0.00012 -0.00051
F41 0.00050 0.00167 0.00838
F42 -0.00035 0.00045 0.00052
F43 0.00181 -0.00038 0.00859
F44 0.00113 0.00001 -0.00103
Ge1 -0.00198 -0.00164 -0.00090
Ge2 -0.00142 0.00084 0.00372
Ge3 0.00877 -0.06591 0.05638
Ru1 0.00295 0.00028 -0.00795
Ru2 -0.00309 0.00074 -0.00003
Ru3 -0.00034 -0.00095 -0.01230
Hg1 0.00007 0.00015 -0.00284
Hg2 -0.00085 -0.00001 -0.00390
Pb1 0.00043 -0.00099 -0.00203
Pb2 0.00292 0.00130 -0.00313
Pb3 -0.00128 0.00197 0.00177
Pb4 0.00108 0.00112 -0.00099

F27 moved by -0.00295 -0.00248 -0.01450; energy -141490.061404
F1 0.00021 0.00055 -0.00048
F2 0.00016 -0.00053 -0.00028
F3 -0.00040 -0.00025 -0.00022
F4 -0.00029 0.00076 0.00000
F5 0.00055 0.00018 -0.00155
F6 0.00044 -0.00038 -0.00127
F7 -0.00068 0.00059 -0.00174
F8 0.00066 0.00016 0.00014
F9 -0.00081 0.00078 0.00053
F10 -0.00129 -0.00079 -0.00098
F11 0.00017 0.00005 -0.00021
F12 0.00061 0.00001 -0.00220
F13 -0.00085 -0.00142 -0.00030
F14 0.00083 0.00035 -0.00032
F15 0.00049 0.00140 -0.00093
F16 -0.00045 -0.00064 -0.00016
F17 -0.00211 -0.00068 -0.00085
F18 0.00030 0.00060 0.00066
F19 0.00026 0.00012 -0.00074
F20 0.00002 0.00000 -0.00072
F21 0.00008 0.00024 -0.00021
F22 0.00020 -0.00045 -0.00049
F23 -0.00148 0.00962 -0.00442
F24 0.00025 0.00025 -0.00007
F25 0.00114 -0.00054 0.00106
F26 -0.00242 -0.00110 0.00086
F27 -0.00526 -0.07706 0.06643
F28 -0.00054 0.00193 0.00124
F29 0.00087 -0.00072 0.00322
F30 0.00011 -0.00028 -0.00013
F31 -0.00018 -0.00010 -0.00490
F32 -0.00086 -0.00027 -0.00011
F33 0.00363 -0.00295 0.00464
F34 -0.00047 -0.00038 0.00177
F35 0.00024 -0.00033 -0.00207
F36 0.01532 0.01097 -0.00692
F37 -0.00024 -0.00416 0.00378
F38 0.00019 0.00051 -0.00043
F39 0.00022 0.00022 0.00004
F40 0.00061 -0.00037 0.00118
F41 -0.00058 -0.00128 -0.00736
F42 -0.00060 -0.00028 0.00011
F43 -0.00188 0.00171 -0.00688
F44 -0.00054 0.00018 0.00080
Ge1 -0.00275 -0.00174 0.00446
Ge2 0.00124 0.00213 -0.00530
Ge3 -0.00722 0.06898 -0.05399
Ru1 0.00299 0.00177 0.00599
Ru2 0.00057 0.00161 -0.00257
Ru3 0.00163 -0.00066 0.00986
Hg1 0.00085 -0.00053 0.00207
Hg2 -0.00126 0.00014 0.00064
Pb1 0.00086 -0.00046 0.00220
Pb2 -0.00315 -0.00395 0.00067
Pb3 0.00168 -0.00251 -0.00346
Pb4 -0.00109 -0.00100 -0.00008

F28 moved by 0.01500 0.00001 -0.00001; energy -141490.061273
F1 -0.00051 0.00046 -0.00029
F2 -0.00056 -0.00043 0.00030
F3 -0.00037 -0.00038 0.00041
F4 0.00382 -0.00037 -0.00102
F5 0.00044 0.00004 -0.00088
F6 0.00003 0.00034 0.00043
F7 -0.00016 -0.00034 0.00031
F8 0.00102 0.00068 -0.00016
F9 -0.00074 0.00055 0.00058
F10 -0.00023 -0.00007 -0.00034
F11 0.00025 -0.00044 0.00003
F12 0.00092 -0.00044 -0.00541
F13 0.00126 0.00154 -0.00002
F14 0.00035 0.00005 0.00003
F15 0.00046 0.00175 -0.00087
F16 -0.00033 -0.00019 0.00069
F17 -0.00085 -0.00040 -0.00026
F18 0.00029 0.00053 0.00118
F19 0.00099 0.00010 -0.00046
F20 -0.00108 0.00324 0.00533
F21 -0.00316 0.00368 0.00243
F22 0.00010 -0.00027 0.00022
F23 0.00157 -0.00062 0.00074
F24 -0.00002 -0.00016 -0.00006
F25 0.00027 -0.00091 0.00092
F26 -0.00063 -0.00050 0.00054
F27 -0.00033 0.00023 -0.00088
F28 -0.06687 0.06453 0.03593
F29 0.00117 -0.00234 0.00406
F30 0.00007 0.00055 -0.00073
F31 0.00029 -0.00011 0.00124
F32 0.02139 0.00485 -0.00332
F33 0.00237 -0.00079 -0.00060
F34 0.00226 -0.00307 0.00681
F35 0.00006 -0.00061 0.00068
F36 -0.00170 0.00463 0.00066
F37 0.00531 0.00523 -0.00551
F38 0.00005 0.00048 -0.00028
F39 -0.00150 -0.00013 -0.00070
F40 0.00200 -0.00037 0.00158
F41 -0.00002 0.00037 -0.00002
F42 -0.00035 -0.00009 0.00110
F43 0.00010 0.00002 -0.00002
F44 0.00409 0.00384 0.00073
Ge1 -0.00299 -0.00125 0.00523
Ge2 -0.00103 0.00325 -0.00493
Ge3 -0.00536 -0.00364 0.00074
Ru1 0.00244 0.00176 -0.00250
Ru2 -0.01201 -0.00775 -0.00067
Ru3 0.00046 -0.00066 -0.00007
Hg1 -0.00049 0.00003 -0.00134
Hg2 -0.00123 -0.00034 -0.00122
Pb1 0.00119 -0.00093 0.00022
Pb2 0.04277 -0.07600 -0.04445
Pb3 0.00479 0.00047 0.00431
Pb4 -0.00005 0.00038 -0.00039

F28 moved by -0.01500 -0.00001 0.00001; energy -141490.061285
F1 0.00069 0.00069 0.00040
F2 -0.00002 -0.00058 0.00018
F3 -0.00063 0.00022 0.00031
F4 -0.00375 0.00102 0.00102
F5 0.00040 0.00005 -0.00004
F6 -0.00024 0.00073 0.00110
F7 -0.00009 -0.00071 0.00093
F8 0.00059 -0.00054 0.00129
F9 -0.00073 0.00069 0.00078
F10 -0.00003 0.00004 -0.00027
F11 0.00004 0.00061 0.00057
F12 -0.00025 0.00015 0.00302
F13 -0.00113 -0.00202 -0.00004
F14 -0.00003 -0.00003 0.00011
F15 0.00034 0.00096 -0.00003
F16 -0.00054 0.00018 -0.00005
F17 -0.00197 -0.00062 -0.00028
F18 0.00049 0.00045 0.00155
F19 -0.00037 0.00007 0.00010
F20 0.00140 -0.00432 -0.00459
F21 0.00276 -0.00268 -0.00171
F22 0.00014 -0.00007 0.00067
F23 -0.00119 -0.00120 -0.00012
F24 -0.00028 0.00007 0.00004
F25 -0.00020 0.00024 -0.00059
F26 0.00137 0.00010 -0.00031
F27 -0.00100 -0.00044 -0.00091
F28 0.06605 -0.06183 -0.03502
F29 -0.00088 0.00110 -0.00315
F30 0.00078 -0.00117 0.00122
F31 -0.00025 0.00070 -0.00063
F32 -0.02101 -0.00563 0.00281
F33 -0.00267 -0.00093 0.00011
F34 -0.00219 0.00141 -0.00460
F35 0.00010 -0.00046 0.00008
F36 0.00109 -0.00433 -0.00058
F37 -0.00525 -0.00503 0.00559
F38 -0.00008 0.00023 -0.00011
F39 0.00195 0.00018 0.00019
F40 -0.00124 -0.00010 -0.00092
F41 -0.00006 -0.00010 0.00085
F42 -0.00061 0.00026 -0.00044
F43 -0.00027 0.00138 0.00144
F44 -0.00346 -0.00354 -0.00092
Ge1 -0.00173 -0.00212 -0.00166
Ge2 0.00098 -0.00022 0.00330
Ge3 0.00667 0.00763 -0.00007
Ru1 0.00349 0.00028 0.00053
Ru2 0.00953 0.00992 -0.00192
Ru3 0.00082 -0.00093 -0.00229
Hg1 0.00139 -0.00039 0.00057
Hg2 -0.00088 0.00047 -0.00200
Pb1 0.00012 -0.00052 -0.00007
Pb2 -0.04377 0.07210 0.04132
Pb3 -0.00442 -0.00114 -0.00604
Pb4 0.00001 -0.00028 -0.00072

F28 moved by 0.00261 0.01477 0.00000; energy -141490.060661
F1 -0.00067 0.00045 0.00080
F2 -0.00005 0.00019 0.00035
F3 -0.00026 0.00192 0.00049
F4 0.00089 -0.00094 -0.00149
F5 0.00033 -0.00001 0.00046
F6 -0.00037 0.00108 0.00151
F7 -0.00002 -0.00080 0.00119
F8 0.00125 0.00020 -0.00012
F9 -0.00078 0.00085 0.00107
F10 -0.00006 0.00008 -0.00023
F11 0.00000 0.00060 0.00054
F12 -0.00093 -0.00127 0.00146
F13 0.00061 -0.00002 -0.00017
F14 0.00006 0.00015 0.00020
F15 0.00027 0.00064 -0.00013
F16 -0.00118 -0.00087 -0.00052
F17 -0.00106 -0.00036 -0.00029
F18 0.00036 0.00062 0.00166
F19 0.00035 -0.00004 0.00025
F20 0.00797 0.00017 0.01301
F21 0.00256 -0.00711 -0.00429
F22 0.00020 0.00088 0.00257
F23 0.00154 -0.00113 0.00017
F24 -0.00088 0.00013 0.00046
F25 -0.00032 0.00134 -0.00131
F26 0.00034 -0.00006 -0.00103
F27 0.00035 0.00220 -0.00280
F28 0.04797 -0.15901 -0.07776
F29 -0.00297 0.00146 -0.00584
F30 0.00148 -0.00370 0.00433
F31 -0.00028 0.00165 -0.00138
F32 -0.00299 -0.00919 -0.00107
F33 0.00009 -0.00106 -0.00111
F34 -0.00049 -0.00372 -0.00058
F35 0.00011 -0.00037 0.00022
F36 0.00931 0.00875 -0.00478
F37 0.00316 -0.00055 -0.00471
F38 -0.00030 -0.00012 0.00028
F39 0.00359 0.00055 0.00104
F40 0.00020 -0.00077 0.00014
F41 -0.00015 0.00039 0.00000
F42 -0.00044 -0.00018 -0.00023
F43 -0.00081 0.00389 0.00369
F44 0.00981 0.00379 -0.00082
Ge1 -0.00107 -0.00160 -0.00126
Ge2 0.00081 0.00305 0.00621
Ge3 -0.00836 0.00296 0.00723
Ru1 0.00275 -0.00263 0.00130
Ru2 -0.00802 0.00687 0.00292
Ru3 0.00138 -0.00277 -0.00293
Hg1 -0.00140 0.00303 -0.00420
Hg2 -0.00078 -0.00045 -0.00113
Pb1 0.00019 -0.00052 -0.00192
Pb2 -0.06048 0.15230 0.08158
Pb3 -0.00222 0.00001 -0.01114
Pb4 -0.00062 -0.00093 -0.00186

F28 moved by -0.00261 -0.01477 0.00000; energy -141490.060612
F1 0.00086 0.00070 -0.00069
F2 -0.00053 -0.00120 0.00013
F3 -0.00075 -0.00210 0.00023
F4 -0.00077 0.00155 0.00151
F5 0.00051 0.00010 -0.00139
F6 0.00016 0.00000 0.00003
F7 -0.00024 -0.00026 0.00005
F8 0.00038 -0.00007 0.00127
F9 -0.00069 0.00039 0.00029
F10 -0.00019 -0.00011 -0.00037
F11 0.00029 -0.00043 0.00007
F12 0.00162 0.00102 -0.00386
F13 -0.00049 -0.00049 0.00010
F14 0.00026 -0.00012 -0.00006
F15 0.00054 0.00207 -0.00078
F16 0.00030 0.00086 0.00117
F17 -0.00177 -0.00067 -0.00025
F18 0.00041 0.00036 0.00107
F19 0.00027 0.00022 -0.00061
F20 -0.00793 -0.00113 -0.01252
F21 -0.00301 0.00837 0.00513
F22 0.00004 -0.00123 -0.00169
F23 -0.00118 -0.00064 0.00043
F24 0.00058 -0.00023 -0.00048
F25 0.00038 -0.00200 0.00164
F26 0.00041 -0.00033 0.00127
F27 -0.00170 -0.00243 0.00104
F28 -0.05349 0.16788 0.08380
F29 0.00335 -0.00275 0.00690
F30 -0.00062 0.00305 -0.00381
F31 0.00031 -0.00105 0.00197
F32 0.00253 0.00853 0.00077
F33 -0.00037 -0.00064 0.00062
F34 0.00047 0.00219 0.00260
F35 0.00005 -0.00069 0.00053
F36 -0.01030 -0.00876 0.00504
F37 -0.00302 0.00096 0.00466
F38 0.00026 0.00082 -0.00067
F39 -0.00314 -0.00051 -0.00157
F40 0.00057 0.00028 0.00053
F41 0.00006 -0.00011 0.00081
F42 -0.00052 0.00036 0.00087
F43 0.00064 -0.00245 -0.00225
F44 -0.00896 -0.00348 0.00061
Ge1 -0.00366 -0.00177 0.00481
Ge2 -0.00086 -0.00015 -0.00789
Ge3 0.00977 0.00077 -0.00663
Ru1 0.00320 0.00470 -0.00324
Ru2 0.00546 -0.00438 -0.00545
Ru3 -0.00009 0.00115 0.00057
Hg1 0.00233 -0.00345 0.00346
Hg2 -0.00134 0.00058 -0.00211
Pb1 0.00111 -0.00093 0.00208
Pb2 0.06526 -0.16286 -0.08995
Pb3 0.00263 -0.00054 0.00945
Pb4 0.00059 0.00105 0.00076

F28 moved by 0.00295 0.00248 0.01450; energy -141490.061069
F1 -0.00035 0.00064 0.00177
F2 -0.00030 0.00005 0.00065
F3 0.00010 0.00118 0.00060
F4 0.00239 -0.00116 -0.00204
F5 0.00027 -0.00005 0.00185
F6 -0.00067 0.00165 0.00261
F7 0.00029 -0.00144 0.00245
F8 0.00018 0.00009 -0.00072
F9 -0.00082 0.00080 0.00159
F10 0.00009 0.00026 0.00020
F11 -0.00023 0.00156 0.00113
F12 -0.00343 0.00012 0.00739
F13 0.00018 -0.00078 -0.00056
F14 0.00009 0.00013 0.00055
F15 0.00001 0.00004 0.00065
F16 -0.00014 -0.00251 0.00078
F17 -0.00057 -0.00046 0.00000
F18 0.00063 0.00041 0.00242
F19 -0.00040 -0.00008 0.00083
F20 0.00990 0.00613 0.01547
F21 0.00182 -0.00489 -0.00504
F22 0.00004 0.00146 0.00361
F23 0.00026 -0.00082 -0.00152
F24 -0.00117 0.00014 0.00078
F25 0.00008 0.00021 -0.00047
F26 0.00045 -0.00091 -0.00016
F27 -0.00053 0.00119 -0.00249
F28 0.03019 -0.09946 -0.08674
F29 -0.00087 -0.00049 -0.00420
F30 0.00163 -0.00377 0.00523
F31 0.00006 0.00035 -0.00043
F32 -0.00425 -0.00554 -0.00355
F33 0.00030 -0.00138 -0.00113
F34 0.00703 -0.00719 0.00901
F35 0.00004 -0.00079 0.00160
F36 0.00386 0.00113 -0.00520
F37 -0.00542 -0.00499 0.00167
F38 -0.00056 -0.00032 0.00089
F39 0.00446 0.00061 0.00139
F40 -0.00049 -0.00006 -0.00156
F41 0.00005 -0.00023 0.00120
F42 -0.00026 -0.00025 0.00224
F43 -0.00125 0.00533 0.00550
F44 0.00658 0.00191 -0.00280
Ge1 0.00049 -0.00216 -0.00729
Ge2 -0.00229 0.00821 0.00154
Ge3 -0.00064 0.00544 0.00866
Ru1 0.00121 0.00159 -0.00193
Ru2 -0.00463 0.00642 0.00724
Ru3 0.00142 -0.00295 -0.00701
Hg1 -0.00293 0.00245 -0.00707
Hg2 -0.00059 0.00008 -0.00268
Pb1 0.00052 -0.00085 -0.00542
Pb2 -0.03969 0.09595 0.06767
Pb3 -0.00121 -0.00172 -0.00490
Pb4 -0.00091 -0.00030 -0.00423

F28 moved by -0.00295 -0.00248 -0.01450; energy -141490.061061
F1 0.00054 0.00051 -0.00167
F2 -0.00028 -0.00107 -0.00016
F3 -0.00111 -0.00137 0.00012
F4 -0.00229 0.00179 0.00207
F5 0.00057 0.00014 -0.00277
F6 0.00046 -0.00055 -0.00105
F7 -0.00054 0.00039 -0.00121
F8 0.00145 0.00004 0.00189
F9 -0.00065 0.00044 -0.00023
F10 -0.00034 -0.00029 -0.00080
F11 0.00052 -0.00141 -0.00053
F12 0.00419 -0.00040 -0.00991
F13 -0.00007 0.00026 0.00050
F14 0.00022 -0.00011 -0.00041
F15 0.00080 0.00268 -0.00155
F16 -0.00074 0.00254 -0.00014
F17 -0.00226 -0.00057 -0.00053
F18 0.00014 0.00057 0.00031
F19 0.00103 0.00025 -0.00120
F20 -0.00993 -0.00741 -0.01511
F21 -0.00218 0.00592 0.00584
F22 0.00020 -0.00181 -0.00273
F23 0.00012 -0.00097 0.00212
F24 0.00087 -0.00024 -0.00081
F25 -0.00002 -0.00086 0.00078
F26 0.00030 0.00051 0.00038
F27 -0.00080 -0.00139 0.00068
F28 -0.03318 0.10493 0.08758
F29 0.00116 -0.00075 0.00504
F30 -0.00077 0.00312 -0.00474
F31 -0.00002 0.00022 0.00109
F32 0.00377 0.00483 0.00324
F33 -0.00058 -0.00035 0.00062
F34 -0.00677 0.00539 -0.00668
F35 0.00012 -0.00028 -0.00082
F36 -0.00453 -0.00074 0.00532
F37 0.00547 0.00524 -0.00176
F38 0.00052 0.00102 -0.00128
F39 -0.00398 -0.00057 -0.00192
F40 0.00126 -0.00043 0.00221
F41 -0.00014 0.00051 -0.00039
F42 -0.00070 0.00041 -0.00158
F43 0.00106 -0.00384 -0.00399
F44 -0.00593 -0.00169 0.00253
Ge1 -0.00523 -0.00122 0.01088
Ge2 0.00222 -0.00512 -0.00309
Ge3 0.00190 -0.00157 -0.00788
Ru1 0.00474 0.00049 -0.00012
Ru2 0.00212 -0.00397 -0.00980
Ru3 -0.00012 0.00130 0.00461
Hg1 0.00387 -0.00288 0.00633
Hg2 -0.00152 0.00007 -0.00058
Pb1 0.00079 -0.00060 0.00557
Pb2 0.04174 -0.10282 -0.07104
Pb3 0.00166 0.00128 0.00360
Pb4 0.00088 0.00041 0.00315

F29 moved by 0.01500 0.00001 -0.00001; energy -141490.061199
F1 0.00005 0.00051 0.00048
F2 0.00026 -0.00028 0.00046
F3 -0.00042 -0.00016 0.00033
F4 0.00056 -0.00006 -0.00060
F5 0.00041 -0.00008 0.00045
F6 -0.00018 0.00076 0.00124
F7 0.00008 -0.00088 0.00125
F8 0.00014 0.00090 -0.00078
F9 -0.00106 0.00062 0.00124
F10 0.00041 0.00024 -0.00037
F11 0.00001 -0.00028 0.00090
F12 -0.00046 -0.00086 0.00000
F13 0.00038 -0.00654 -0.00289
F14 0.00099 0.00031 0.00061
F15 0.00035 0.00126 -0.00017
F16 -0.00038 -0.00026 0.00041
F17 -0.00150 -0.00035 -0.00023
F18 0.00056 0.00050 0.00193
F19 0.00013 -0.00001 -0.00002
F20 0.00109 -0.00088 0.00127
F21 -0.00241 0.00303 0.00605
F22 0.00012 0.00000 0.00094
F23 0.00592 -0.00061 -0.00098
F24 0.00032 -0.00056 0.00026
F25 0.00095 -0.00918 0.01236
F26 0.00425 0.00180 -0.01743
F27 0.00199 -0.00071 -0.00205
F28 0.00061 -0.00272 -0.00056
F29 -0.07722 0.01130 -0.01722
F30 0.00042 -0.00028 0.00037
F31 0.00027 0.00024 0.00037
F32 -0.00156 0.00209 -0.00269
F33 0.02855 0.00792 0.01262
F34 -0.00754 -0.00095 -0.00179
F35 0.00009 -0.00059 0.00078
F36 0.02155 -0.00119 -0.00106
F37 0.00310 0.00032 -0.00113
F38 -0.00042 0.00005 0.00029
F39 -0.00107 -0.00036 -0.00050
F40 -0.00002 0.00014 -0.00069
F41 0.00062 -0.00045 0.00151
F42 -0.00203 0.00079 0.00199
F43 0.00014 0.00070 0.00063
F44 -0.00068 0.00080 0.00002
Ge1 -0.00183 -0.00106 -0.00026
Ge2 0.02289 -0.00319 -0.00613
Ge3 -0.02145 0.00600 0.01004
Ru1 0.00210 0.00117 -0.00155
Ru2 0.00178 0.00218 0.00134
Ru3 -0.00123 -0.00050 -0.00290
Hg1 -0.00013 0.00018 -0.00125
Hg2 -0.00097 -0.00121 -0.00325
Pb1 0.00143 -0.00098 -0.00161
Pb2 0.01865 -0.01133 0.01182
Pb3 0.00055 -0.00027 0.00105
Pb4 0.00085 0.00297 -0.00491

F29 moved by -0.01500 -0.00001 0.00001; energy -141490.061194
F1 0.00013 0.00064 -0.00039
F2 -0.00084 -0.00074 0.00002
F3 -0.00058 -0.00002 0.00038
F4 -0.00047 0.00070 0.00063
F5 0.00043 0.00017 -0.00140
F6 -0.00003 0.00032 0.00028
F7 -0.00034 -0.00016 -0.00003
F8 0.00149 -0.00077 0.00193
F9 -0.00041 0.00062 0.00011
F10 -0.00066 -0.00028 -0.00025
F11 0.00029 0.00045 -0.00030
F12 0.00115 0.00058 -0.00239
F13 -0.00028 0.00595 0.00280
F14 -0.00068 -0.00029 -0.00048
F15 0.00046 0.00146 -0.00074
F16 -0.00050 0.00027 0.00023
F17 -0.00133 -0.00067 -0.00031
F18 0.00021 0.00048 0.00079
F19 0.00050 0.00018 -0.00035
F20 -0.00081 -0.00014 -0.00052
F21 0.00210 -0.00208 -0.00537
F22 0.00011 -0.00035 -0.00007
F23 -0.00547 -0.00114 0.00155
F24 -0.00063 0.00047 -0.00028
F25 -0.00096 0.00848 -0.01201
F26 -0.00345 -0.00226 0.01788
F27 -0.00333 0.00045 0.00031
F28 -0.00144 0.00406 0.00080
F29 0.07762 -0.01275 0.01937
F30 0.00043 -0.00035 0.00010
F31 -0.00023 0.00034 0.00024
F32 0.00120 -0.00279 0.00235
F33 -0.02819 -0.00930 -0.01254
F34 0.00768 -0.00103 0.00369
F35 0.00008 -0.00047 -0.00004
F36 -0.02310 0.00152 0.00112
F37 -0.00295 0.00002 0.00107
F38 0.00039 0.00066 -0.00069
F39 0.00152 0.00041 -0.00003
F40 0.00079 -0.00062 0.00137
F41 -0.00070 0.00072 -0.00068
F42 0.00104 -0.00063 -0.00140
F43 -0.00031 0.00071 0.00079
F44 0.00125 -0.00060 -0.00022
Ge1 -0.00291 -0.00232 0.00388
Ge2 -0.02281 0.00606 0.00373
Ge3 0.02283 -0.00212 -0.00952
Ru1 0.00385 0.00089 -0.00039
Ru2 -0.00428 0.00015 -0.00397
Ru3 0.00249 -0.00109 0.00057
Hg1 0.00106 -0.00058 0.00052
Hg2 -0.00114 0.00135 0.00004
Pb1 -0.00013 -0.00045 0.00183
Pb2 -0.01911 0.00913 -0.01508
Pb3 -0.00017 -0.00033 -0.00278
Pb4 -0.00086 -0.00289 0.00386

F29 moved by 0.00261 0.01477 0.00000; energy -141490.061091
F1 0.00005 0.00059 -0.00014
F2 -0.00031 -0.00051 0.00026
F3 -0.00049 -0.00011 0.00036
F4 -0.00024 0.00118 0.00047
F5 0.00041 0.00012 -0.00082
F6 -0.00006 0.00047 0.00064
F7 -0.00015 -0.00045 0.00048
F8 0.00095 0.00035 0.00076
F9 -0.00058 0.00075 0.00024
F10 -0.00010 -0.00016 -0.00056
F11 0.00017 -0.00001 0.00021
F12 0.00054 -0.00015 -0.00194
F13 -0.00217 0.01150 0.00474
F14 -0.00045 -0.00026 -0.00032
F15 0.00041 0.00143 -0.00060
F16 -0.00050 0.00014 0.00027
F17 -0.00139 -0.00051 -0.00026
F18 0.00043 0.00043 0.00132
F19 0.00039 0.00012 -0.00030
F20 -0.00053 -0.00100 0.00022
F21 0.00031 -0.00138 0.00440
F22 0.00009 -0.00013 0.00045
F23 0.00117 -0.00130 0.00022
F24 -0.00077 0.00065 0.00002
F25 -0.00498 0.00660 -0.01287
F26 0.00633 -0.00527 -0.00971
F27 -0.00058 -0.00048 -0.00086
F28 -0.00193 0.00247 0.00006
F29 -0.00136 -0.09207 -0.03344
F30 0.00009 -0.00033 0.00119
F31 0.00002 0.00036 0.00038
F32 0.00644 0.01583 -0.00609
F33 0.00996 -0.00207 0.00537
F34 -0.00610 0.02531 0.02594
F35 0.00007 -0.00054 0.00032
F36 0.00332 -0.00199 0.00030
F37 0.00039 -0.00024 -0.00014
F38 0.00018 0.00067 -0.00024
F39 0.00159 0.00150 0.00020
F40 0.00049 0.00042 0.00024
F41 0.00007 0.00001 0.00050
F42 -0.00053 -0.00170 0.00062
F43 -0.00004 0.00106 0.00093
F44 0.00020 0.00239 0.00055
Ge1 -0.00260 -0.00175 0.00293
Ge2 0.00603 0.03377 0.03830
Ge3 -0.00198 0.00443 0.00164
Ru1 0.00306 0.00086 -0.00105
Ru2 -0.00500 -0.01211 -0.00399
Ru3 0.00078 -0.00056 -0.00063
Hg1 0.00051 -0.00023 -0.00025
Hg2 -0.00111 0.00014 -0.00155
Pb1 0.00047 -0.00019 -0.00024
Pb2 -0.01268 0.02143 -0.01864
Pb3 0.00227 -0.00575 -0.00257
Pb4 -0.00055 -0.00367 0.00270

F29 moved by -0.00261 -0.01477 0.00000; energy -141490.061108
F1 0.00013 0.00056 0.00024
F2 -0.00027 -0.00050 0.00022
F3 -0.00051 -0.00006 0.00036
F4 0.00036 -0.00056 -0.00047
F5 0.00043 -0.00003 -0.00012
F6 -0.00014 0.00061 0.00088
F7 -0.00011 -0.00059 0.00074
F8 0.00067 -0.00020 0.00037
F9 -0.00089 0.00050 0.00111
F10 -0.00015 0.00013 -0.00006
F11 0.00013 0.00017 0.00039
F12 0.00014 -0.00014 -0.00044
F13 0.00247 -0.01228 -0.00497
F14 0.00077 0.00028 0.00045
F15 0.00039 0.00128 -0.00031
F16 -0.00038 -0.00012 0.00037
F17 -0.00144 -0.00051 -0.00028
F18 0.00035 0.00055 0.00141
F19 0.00023 0.00005 -0.00008
F20 0.00079 -0.00003 0.00054
F21 -0.00065 0.00240 -0.00370
F22 0.00014 -0.00021 0.00043
F23 -0.00080 -0.00051 0.00042
F24 0.00047 -0.00074 -0.00004
F25 0.00512 -0.00726 0.01332
F26 -0.00551 0.00498 0.00980
F27 -0.00076 0.00028 -0.00092
F28 0.00110 -0.00117 0.00017
F29 0.00185 0.09091 0.03496
F30 0.00076 -0.00029 -0.00070
F31 0.00002 0.00023 0.00023
F32 -0.00659 -0.01606 0.00545
F33 -0.01030 0.00027 -0.00580
F34 0.00597 -0.02624 -0.02305
F35 0.00010 -0.00052 0.00044
F36 -0.00400 0.00233 -0.00015
F37 -0.00027 0.00054 0.00006
F38 -0.00022 0.00003 -0.00015
F39 -0.00114 -0.00145 -0.00072
F40 0.00029 -0.00092 0.00045
F41 -0.00016 0.00027 0.00030
F42 -0.00044 0.00185 -0.00001
F43 -0.00012 0.00036 0.00050
F44 0.00037 -0.00225 -0.00077
Ge1 -0.00213 -0.00162 0.00068
Ge2 -0.00621 -0.03158 -0.04027
Ge3 0.00342 -0.00056 -0.00105
Ru1 0.00289 0.00119 -0.00092
Ru2 0.00243 0.01444 0.00139
Ru3 0.00050 -0.00105 -0.00168
Hg1 0.00041 -0.00015 -0.00049
Hg2 -0.00101 -0.00001 -0.00167
Pb1 0.00083 -0.00124 0.00042
Pb2 0.01197 -0.02421 0.01562
Pb3 -0.00180 0.00508 0.00084
Pb4 0.00051 0.00375 -0.00377

F29 moved by 0.00295 0.00248 0.01450; energy -141490.059830
F1 0.00048 0.00048 0.00188
F2 0.00150 0.00012 0.00114
F3 -0.00080 0.00018 0.00077
F4 0.00001 0.00014 -0.00026
F5 0.00045 -0.00042 0.00340
F6 -0.00090 0.00189 0.00348
F7 0.00049 -0.00196 0.00344
F8 -0.00007 0.00131 -0.00094
F9 -0.00094 0.00012 0.00260
F10 -0.00014 0.00058 0.00134
F11 -0.00026 -0.00114 0.00279
F12 -0.00076 -0.00181 0.00332
F13 -0.00275 0.00424 0.00012
F14 0.00149 0.00040 0.00150
F15 0.00027 0.00101 0.00104
F16 -0.00033 -0.00024 0.00086
F17 -0.00244 -0.00013 0.00039
F18 0.00145 0.00020 0.00419
F19 -0.00044 -0.00014 0.00102
F20 0.00255 -0.00155 0.00212
F21 0.00144 0.01122 0.03118
F22 -0.00011 0.00081 0.00286
F23 0.00095 -0.00120 -0.00402
F24 0.00062 -0.00129 0.00050
F25 0.00808 -0.01884 0.02137
F26 -0.02043 -0.00375 0.02313
F27 0.00172 -0.00002 -0.00430
F28 0.00298 -0.00646 -0.00414
F29 -0.03114 -0.04663 -0.25774
F30 0.00040 0.00016 0.00248
F31 0.00011 0.00011 0.00122
F32 -0.00724 -0.01353 -0.00073
F33 0.03575 0.00656 0.00408
F34 -0.00978 0.03830 0.01633
F35 -0.00011 -0.00088 0.00304
F36 0.01764 -0.00039 -0.00828
F37 0.00247 0.00051 -0.00341
F38 -0.00100 -0.00057 0.00163
F39 -0.00132 -0.00081 -0.00034
F40 -0.00132 0.00101 -0.00412
F41 0.00063 -0.00111 0.00291
F42 0.00046 0.00311 0.00957
F43 -0.00089 0.00144 0.00241
F44 0.00218 -0.00013 -0.00329
Ge1 -0.00102 0.00007 -0.00794
Ge2 0.00755 0.02005 0.14688
Ge3 -0.01913 0.00623 0.02345
Ru1 0.00248 0.00069 -0.00580
Ru2 0.00220 0.00395 0.00883
Ru3 0.00070 -0.00083 -0.01065
Hg1 -0.00046 0.00032 -0.00482
Hg2 -0.00098 -0.00382 -0.01034
Pb1 0.00208 -0.00240 -0.01014
Pb2 0.00078 0.00204 0.01065
Pb3 0.00575 -0.00528 0.00511
Pb4 -0.00090 0.00806 -0.01176

F29 moved by -0.00295 -0.00248 -0.01450; energy -141490.059904
F1 -0.00030 0.00067 -0.00179
F2 -0.00211 -0.00113 -0.00066
F3 -0.00021 -0.00035 -0.00005
F4 0.00007 0.00050 0.00031
F5 0.00038 0.00051 -0.00434
F6 0.00070 -0.00081 -0.00195
F7 -0.00074 0.00091 -0.00221
F8 0.00171 -0.00121 0.00215
F9 -0.00053 0.00112 -0.00124
F10 -0.00010 -0.00060 -0.00195
F11 0.00056 0.00134 -0.00220
F12 0.00145 0.00154 -0.00569
F13 0.00291 -0.00471 -0.00012
F14 -0.00116 -0.00037 -0.00136
F15 0.00054 0.00171 -0.00195
F16 -0.00055 0.00024 -0.00022
F17 -0.00037 -0.00091 -0.00092
F18 -0.00070 0.00078 -0.00148
F19 0.00107 0.00031 -0.00138
F20 -0.00227 0.00053 -0.00135
F21 -0.00187 -0.01063 -0.03174
F22 0.00035 -0.00117 -0.00200
F23 -0.00062 -0.00062 0.00462
F24 -0.00091 0.00118 -0.00053
F25 -0.00780 0.01766 -0.02060
F26 0.02057 0.00321 -0.02257
F27 -0.00306 -0.00021 0.00250
F28 -0.00383 0.00781 0.00441
F29 0.03093 0.04111 0.24193
F30 0.00046 -0.00079 -0.00200
F31 -0.00007 0.00047 -0.00057
F32 0.00694 0.01280 0.00048
F33 -0.03520 -0.00804 -0.00447
F34 0.00955 -0.03901 -0.01409
F35 0.00027 -0.00018 -0.00228
F36 -0.01835 0.00071 0.00852
F37 -0.00231 -0.00018 0.00331
F38 0.00095 0.00127 -0.00203
F39 0.00175 0.00085 -0.00020
F40 0.00208 -0.00149 0.00479
F41 -0.00072 0.00138 -0.00210
F42 -0.00143 -0.00294 -0.00895
F43 0.00072 -0.00003 -0.00098
F44 -0.00158 0.00034 0.00307
Ge1 -0.00372 -0.00347 0.01155
Ge2 -0.00584 -0.01439 -0.12994
Ge3 0.02046 -0.00229 -0.02263
Ru1 0.00348 0.00137 0.00378
Ru2 -0.00475 -0.00168 -0.01149
Ru3 0.00056 -0.00078 0.00831
Hg1 0.00139 -0.00071 0.00407
Hg2 -0.00113 0.00404 0.00719
Pb1 -0.00076 0.00095 0.01032
Pb2 -0.00247 -0.00331 -0.01512
Pb3 -0.00530 0.00460 -0.00680
Pb4 0.00090 -0.00791 0.01064

F30 moved by 0.01500 0.00001 -0.00001; energy -141490.061402
F1 0.00041 0.00070 0.00014
F2 -0.00028 -0.00048 0.00080
F3 -0.00063 0.00032 0.00051
F4 -0.00060 0.00062 0.00077
F5 0.00123 0.00001 -0.00128
F6 0.00049 0.00062 -0.00025
F7 -0.00035 -0.00001 -0.00039
F8 0.00113 -0.00038 0.00174
F9 -0.00087 0.00123 0.00088
F10 0.00083 0.00287 -0.00212
F11 0.00031 0.00071 0.00011
F12 0.00023 -0.00023 -0.00055
F13 -0.00014 -0.00043 0.00014
F14 0.00025 -0.00051 -0.00055
F15 0.00036 0.00061 -0.00060
F16 -0.00036 -0.00054 0.00044
F17 -0.00191 -0.00070 0.00001
F18 0.00420 -0.00082 0.00284
F19 0.00007 0.00013 -0.00023
F20 0.00055 -0.00053 0.00108
F21 -0.00022 0.00070 0.00072
F22 -0.00093 -0.00012 -0.00218
F23 0.00050 -0.00078 0.00082
F24 0.00722 -0.00356 -0.00050
F25 0.00041 -0.00098 -0.00001
F26 -0.00079 -0.00031 0.00011
F27 -0.00019 -0.00087 -0.00054
F28 -0.00076 0.00176 0.00123
F29 0.00014 -0.00095 0.00047
F30 -0.05053 0.02252 -0.03313
F31 -0.00012 -0.00008 0.00180
F32 -0.00011 -0.00011 -0.00006
F33 0.00134 -0.00091 -0.00078
F34 0.00118 -0.00249 -0.00435
F35 -0.00112 -0.00165 0.00162
F36 -0.00102 0.00030 0.00087
F37 0.00123 0.00147 0.00140
F38 0.00299 0.00108 0.00122
F39 0.00211 0.00316 -0.00352
F40 0.00067 -0.00035 0.00076
F41 0.00024 0.00189 -0.00092
F42 0.00002 -0.00157 -0.00049
F43 0.00016 -0.00202 -0.00111
F44 -0.00240 0.00037 0.00193
Ge1 -0.00298 -0.00150 0.00239
Ge2 0.00063 0.00411 0.00180
Ge3 -0.00090 0.00093 -0.00151
Ru1 0.00395 0.00200 -0.00393
Ru2 -0.00009 0.00062 -0.00386
Ru3 -0.00128 -0.00173 0.00452
Hg1 0.00077 -0.00021 -0.00059
Hg2 -0.00144 0.00016 -0.00211
Pb1 0.03523 -0.02561 0.04480
Pb2 0.00041 -0.00184 -0.00283
Pb3 0.00770 0.00449 -0.00929
Pb4 -0.00693 -0.00112 0.00177

F30 moved by -0.01500 -0.00001 0.00001; energy -141490.061391
F1 -0.00024 0.00045 -0.00003
F2 -0.00029 -0.00053 -0.00032
F3 -0.00038 -0.00048 0.00021
F4 0.00069 0.00002 -0.00073
F5 -0.00039 0.00008 0.00038
F6 -0.00070 0.00046 0.00180
F7 0.00011 -0.00105 0.00163
F8 0.00049 0.00052 -0.00058
F9 -0.00061 0.00002 0.00048
F10 -0.00103 -0.00288 0.00149
F11 -0.00002 -0.00055 0.00050
F12 0.00045 -0.00006 -0.00181
F13 0.00025 -0.00008 -0.00020
F14 0.00007 0.00053 0.00069
F15 0.00044 0.00211 -0.00030
F16 -0.00051 0.00054 0.00021
F17 -0.00093 -0.00032 -0.00055
F18 -0.00355 0.00188 -0.00023
F19 0.00056 0.00004 -0.00013
F20 -0.00028 -0.00051 -0.00031
F21 -0.00016 0.00034 0.00005
F22 0.00117 -0.00022 0.00303
F23 -0.00013 -0.00103 -0.00021
F24 -0.00767 0.00355 0.00043
F25 -0.00035 0.00034 0.00032
F26 0.00153 -0.00008 0.00012
F27 -0.00113 0.00061 -0.00124
F28 -0.00005 -0.00049 -0.00100
F29 0.00015 -0.00027 0.00042
F30 0.05099 -0.02204 0.03178
F31 0.00016 0.00066 -0.00116
F32 -0.00025 -0.00062 -0.00030
F33 -0.00163 -0.00081 0.00028
F34 -0.00115 0.00085 0.00638
F35 0.00128 0.00058 -0.00085
F36 0.00034 0.00003 -0.00076
F37 -0.00111 -0.00117 -0.00151
F38 -0.00285 -0.00037 -0.00152
F39 -0.00162 -0.00304 0.00293
F40 0.00010 -0.00013 -0.00010
F41 -0.00033 -0.00164 0.00174
F42 -0.00094 0.00167 0.00113
F43 -0.00030 0.00337 0.00249
F44 0.00296 -0.00017 -0.00213
Ge1 -0.00174 -0.00187 0.00114
Ge2 -0.00063 -0.00114 -0.00340
Ge3 0.00223 0.00301 0.00218
Ru1 0.00200 0.00006 0.00191
Ru2 -0.00242 0.00170 0.00127
Ru3 0.00251 0.00019 -0.00684
Hg1 0.00015 -0.00017 -0.00017
Hg2 -0.00066 -0.00003 -0.00114
Pb1 -0.03340 0.02311 -0.04286
Pb2 -0.00067 -0.00086 0.00040
Pb3 -0.00739 -0.00529 0.00785
Pb4 0.00692 0.00118 -0.00285

F30 moved by 0.00261 0.01477 0.00000; energy -141490.061459
F1 -0.00041 0.00032 -0.00002
F2 -0.00020 -0.00051 -0.00042
F3 -0.00043 -0.00027 0.00009
F4 0.00115 -0.00030 -0.00131
F5 0.00039 0.00008 0.00038
F6 -0.00050 0.00152 0.00186
F7 -0.00009 0.00015 0.00073
F8 0.00035 0.00076 -0.00130
F9 -0.00030 0.00121 0.00131
F10 0.00306 0.00607 -0.00313
F11 0.00014 -0.00066 0.00026
F12 0.00070 -0.00001 -0.00265
F13 0.00033 0.00002 -0.00031
F14 0.00163 0.00119 0.00071
F15 0.00060 0.00209 -0.00045
F16 -0.00055 0.00046 0.00004
F17 -0.00112 -0.00033 -0.00074
F18 -0.00223 0.00272 -0.00034
F19 0.00093 -0.00003 -0.00037
F20 -0.00088 -0.00050 -0.00105
F21 -0.00015 0.00028 -0.00013
F22 0.00071 -0.00214 0.00148
F23 0.00009 -0.00076 0.00008
F24 -0.00299 0.00082 0.00089
F25 -0.00024 0.00159 0.00029
F26 0.00004 0.00128 0.00144
F27 -0.00140 0.00273 -0.00120
F28 0.00039 -0.00272 -0.00279
F29 0.00018 -0.00069 0.00094
F30 0.01345 -0.04525 0.04799
F31 0.00006 0.00072 -0.00183
F32 -0.00005 -0.00070 -0.00042
F33 -0.00102 -0.00055 0.00044
F34 -0.00124 -0.00305 0.00449
F35 0.00057 -0.00003 -0.00046
F36 -0.00018 0.00032 -0.00019
F37 0.00035 0.00015 0.00072
F38 0.00055 -0.00223 0.00199
F39 0.00686 0.00312 -0.00071
F40 0.00015 -0.00029 -0.00025
F41 0.00039 0.00122 0.00057
F42 -0.00223 0.00200 0.00252
F43 -0.00232 0.01043 0.00473
F44 0.00457 -0.00041 -0.00334
Ge1 -0.00256 -0.00155 0.00220
Ge2 0.00222 -0.00080 -0.00678
Ge3 0.00091 -0.00033 0.00017
Ru1 0.00235 -0.00004 0.00308
Ru2 -0.00360 0.00231 0.00320
Ru3 -0.00277 -0.01121 -0.00613
Hg1 0.00045 0.00009 0.00107
Hg2 -0.00097 -0.00015 -0.00013
Pb1 -0.00979 0.01514 -0.02052
Pb2 -0.00060 0.00034 0.00114
Pb3 -0.00145 0.01828 -0.02246
Pb4 -0.00330 -0.00192 -0.00540

F30 moved by -0.00261 -0.01477 0.00000; energy -141490.061469
F1 0.00058 0.00082 0.00012
F2 -0.00037 -0.00050 0.00090
F3 -0.00058 0.00010 0.00062
F4 -0.00106 0.00093 0.00133
F5 0.00045 0.00001 -0.00131
F6 0.00028 -0.00042 -0.00030
F7 -0.00017 -0.00122 0.00052
F8 0.00128 -0.00062 0.00245
F9 -0.00117 0.00004 0.00006
F10 -0.00340 -0.00639 0.00267
F11 0.00015 0.00082 0.00035
F12 -0.00002 -0.00028 0.00027
F13 -0.00022 -0.00053 0.00025
F14 -0.00133 -0.00118 -0.00057
F15 0.00021 0.00062 -0.00045
F16 -0.00032 -0.00046 0.00061
F17 -0.00171 -0.00070 0.00020
F18 0.00288 -0.00170 0.00298
F19 -0.00030 0.00019 0.00000
F20 0.00114 -0.00054 0.00180
F21 -0.00023 0.00076 0.00089
F22 -0.00050 0.00179 -0.00061
F23 0.00029 -0.00104 0.00053
F24 0.00270 -0.00093 -0.00093
F25 0.00031 -0.00225 0.00003
F26 0.00072 -0.00170 -0.00123
F27 0.00007 -0.00296 -0.00058
F28 -0.00119 0.00394 0.00298
F29 0.00012 -0.00052 -0.00003
F30 -0.01283 0.04408 -0.04670
F31 -0.00002 -0.00014 0.00246
F32 -0.00031 -0.00002 0.00006
F33 0.00072 -0.00116 -0.00093
F34 0.00124 0.00151 -0.00234
F35 -0.00039 -0.00102 0.00118
F36 -0.00051 0.00002 0.00030
F37 -0.00022 0.00018 -0.00081
F38 -0.00059 0.00291 -0.00239
F39 -0.00632 -0.00304 0.00011
F40 0.00062 -0.00020 0.00091
F41 -0.00049 -0.00094 0.00024
F42 0.00133 -0.00186 -0.00187
F43 0.00211 -0.00877 -0.00328
F44 -0.00398 0.00060 0.00312
Ge1 -0.00218 -0.00182 0.00138
Ge2 -0.00229 0.00375 0.00518
Ge3 0.00044 0.00422 0.00048
Ru1 0.00360 0.00208 -0.00505
Ru2 0.00107 0.00003 -0.00577
Ru3 0.00419 0.00958 0.00370
Hg1 0.00047 -0.00046 -0.00181
Hg2 -0.00113 0.00028 -0.00311
Pb1 0.01144 -0.01645 0.02104
Pb2 0.00034 -0.00302 -0.00356
Pb3 0.00184 -0.01853 0.01963
Pb4 0.00325 0.00207 0.00429

F30 moved by 0.00295 0.00248 0.01450; energy -141490.061004
F1 0.00158 0.00091 0.00049
F2 -0.00023 -0.00045 0.00164
F3 -0.00072 -0.00019 0.00125
F4 -0.00229 0.00153 0.00290
F5 0.00038 0.00028 -0.00159
F6 0.00052 -0.00009 -0.00092
F7 -0.00068 0.00091 -0.00133
F8 0.00191 -0.00142 0.00472
F9 -0.00084 0.00091 -0.00052
F10 0.00016 -0.00025 -0.00189
F11 0.00011 0.00093 0.00071
F12 -0.00043 -0.00049 0.00231
F13 -0.00047 -0.00067 0.00064
F14 -0.00148 -0.00108 -0.00144
F15 0.00004 0.00054 -0.00023
F16 -0.00026 -0.00072 0.00103
F17 -0.00216 -0.00088 0.00076
F18 0.00648 -0.00220 0.00572
F19 -0.00166 0.00044 0.00041
F20 0.00246 -0.00092 0.00399
F21 -0.00025 0.00115 0.00205
F22 0.00289 0.00027 0.00723
F23 0.00073 -0.00088 0.00190
F24 0.00493 -0.00224 -0.00325
F25 -0.00035 -0.00023 -0.00114
F26 -0.00071 0.00105 -0.00046
F27 0.00098 -0.00480 0.00000
F28 -0.00128 0.00445 0.00431
F29 0.00029 0.00021 0.00262
F30 -0.03883 0.04846 -0.10754
F31 -0.00010 -0.00051 0.00503
F32 -0.00040 -0.00011 0.00089
F33 0.00047 -0.00063 -0.00098
F34 -0.00731 0.00597 0.00762
F35 -0.00136 -0.00197 0.00283
F36 -0.00164 0.00008 0.00214
F37 0.00189 0.00198 0.00166
F38 0.00246 0.00278 -0.00226
F39 -0.00603 -0.00142 -0.00526
F40 0.00104 -0.00065 0.00189
F41 -0.00053 0.00219 -0.00294
F42 -0.00186 0.00009 -0.00590
F43 0.00114 -0.00318 -0.00540
F44 -0.00707 0.00118 0.00554
Ge1 -0.00163 -0.00209 -0.00083
Ge2 0.00547 -0.00613 0.00382
Ge3 -0.00105 0.00237 -0.00333
Ru1 0.00428 0.00331 -0.01023
Ru2 0.00299 0.00002 -0.01120
Ru3 0.00148 0.00051 0.01045
Hg1 0.00012 -0.00237 -0.00645
Hg2 -0.00124 0.00050 -0.00491
Pb1 0.03266 -0.02781 0.06264
Pb2 -0.00017 -0.00292 -0.01031
Pb3 0.00571 -0.01433 0.03071
Pb4 -0.00015 -0.00136 0.01044

F30 moved by -0.00295 -0.00248 -0.01450; energy -141490.061004
F1 -0.00140 0.00023 -0.00041
F2 -0.00032 -0.00056 -0.00115
F3 -0.00029 0.00004 -0.00054
F4 0.00239 -0.00090 -0.00288
F5 0.00046 -0.00021 0.00063
F6 -0.00073 0.00119 0.00246
F7 0.00043 -0.00197 0.00254
F8 -0.00028 0.00155 -0.00355
F9 -0.00067 0.00036 0.00189
F10 -0.00024 0.00035 0.00121
F11 0.00019 -0.00075 -0.00012
F12 0.00112 0.00020 -0.00470
F13 0.00058 0.00016 -0.00069
F14 0.00178 0.00109 0.00156
F15 0.00076 0.00215 -0.00069
F16 -0.00062 0.00069 -0.00039
F17 -0.00070 -0.00016 -0.00129
F18 -0.00589 0.00331 -0.00314
F19 0.00228 -0.00027 -0.00078
F20 -0.00220 -0.00011 -0.00324
F21 -0.00013 -0.00011 -0.00130
F22 -0.00257 -0.00064 -0.00608
F23 -0.00036 -0.00092 -0.00128
F24 -0.00514 0.00211 0.00321
F25 0.00041 -0.00042 0.00148
F26 0.00147 -0.00144 0.00073
F27 -0.00234 0.00460 -0.00178
F28 0.00046 -0.00314 -0.00402
F29 0.00001 -0.00145 -0.00167
F30 0.03669 -0.04810 0.10693
F31 0.00012 0.00108 -0.00437
F32 0.00004 -0.00061 -0.00125
F33 -0.00079 -0.00108 0.00051
F34 0.00754 -0.00766 -0.00563
F35 0.00152 0.00092 -0.00219
F36 0.00095 0.00026 -0.00202
F37 -0.00178 -0.00167 -0.00177
F38 -0.00258 -0.00215 0.00188
F39 0.00634 0.00139 0.00476
F40 -0.00026 0.00016 -0.00120
F41 0.00045 -0.00188 0.00373
F42 0.00084 0.00016 0.00663
F43 -0.00125 0.00441 0.00673
F44 0.00767 -0.00099 -0.00576
Ge1 -0.00309 -0.00127 0.00449
Ge2 -0.00549 0.00909 -0.00568
Ge3 0.00242 0.00150 0.00394
Ru1 0.00169 -0.00123 0.00827
Ru2 -0.00553 0.00233 0.00857
Ru3 -0.00035 -0.00209 -0.01261
Hg1 0.00079 0.00198 0.00572
Hg2 -0.00084 -0.00038 0.00173
Pb1 -0.02844 0.02351 -0.05876
Pb2 -0.00010 0.00021 0.00786
Pb3 -0.00522 0.01552 -0.03501
Pb4 0.00021 0.00159 -0.01149

F31 moved by 0.01500 0.00001 -0.00001; energy -141490.061402
F1 0.00026 0.00058 0.00000
F2 0.00620 0.00362 -0.01811
F3 -0.00224 -0.00193 0.00432
F4 0.00084 0.00105 -0.00006
F5 0.00049 0.00002 -0.00037
F6 -0.00016 0.00070 0.00124
F7 -0.00011 -0.00051 0.00087
F8 0.00166 -0.00020 0.00113
F9 -0.00075 0.00065 0.00071
F10 -0.00008 -0.00007 -0.00014
F11 0.00035 -0.00016 0.00033
F12 0.00057 -0.00018 -0.00134
F13 0.01587 0.00388 -0.00603
F14 0.00024 0.00004 0.00010
F15 0.00058 0.00134 -0.00048
F16 -0.00310 -0.00191 -0.00344
F17 0.00221 -0.00018 0.00906
F18 0.00044 0.00039 0.00086
F19 0.00047 0.00013 -0.00009
F20 -0.00009 -0.00014 0.00009
F21 0.00033 0.00046 0.00021
F22 -0.00012 -0.00017 0.00082
F23 -0.00050 -0.00205 -0.00057
F24 -0.00016 -0.00005 -0.00003
F25 0.00006 -0.00040 0.00014
F26 0.00049 -0.00020 0.00019
F27 -0.00093 0.00003 -0.00066
F28 -0.00013 0.00027 0.00014
F29 0.00040 -0.00066 0.00050
F30 0.00029 -0.00025 0.00016
F31 -0.04992 -0.00110 0.00553
F32 0.00096 0.00087 -0.00012
F33 -0.00017 -0.00079 -0.00030
F34 0.00012 -0.00082 0.00104
F35 -0.00607 -0.00123 0.00191
F36 0.00037 0.00212 0.00133
F37 -0.00015 0.00041 0.00010
F38 0.00016 0.00050 -0.00027
F39 0.00034 0.00004 -0.00027
F40 0.00032 -0.00011 0.00006
F41 -0.00001 0.00007 0.00058
F42 -0.00041 0.00001 0.00023
F43 -0.00013 0.00088 0.00092
F44 0.00219 -0.00031 -0.00085
Ge1 -0.00304 -0.00149 0.00183
Ge2 -0.00033 0.00158 -0.00077
Ge3 0.00287 0.00069 -0.00022
Ru1 0.03972 -0.00012 0.00771
Ru2 -0.00620 -0.00233 -0.00069
Ru3 0.00054 -0.00102 -0.00202
Hg1 0.00146 -0.00020 -0.00043
Hg2 -0.00458 0.00084 -0.00136
Pb1 0.00122 -0.00022 -0.00057
Pb2 -0.00251 -0.00218 -0.00091
Pb3 -0.00003 -0.00015 -0.00146
Pb4 -0.00012 -0.00004 -0.00054

F31 moved by -0.01500 -0.00001 0.00001; energy -141490.061399
F1 -0.00008 0.00057 0.00010
F2 -0.00649 -0.00443 0.01801
F3 0.00130 0.00175 -0.00361
F4 -0.00074 -0.00044 0.00007
F5 0.00035 0.00006 -0.00056
F6 -0.00004 0.00038 0.00030
F7 -0.00014 -0.00054 0.00037
F8 -0.00004 0.00034 0.00000
F9 -0.00072 0.00059 0.00065
F10 -0.00016 0.00005 -0.00044
F11 -0.00005 0.00033 0.00027
F12 0.00011 -0.00011 -0.00105
F13 -0.01657 -0.00452 0.00633
F14 0.00009 -0.00001 0.00004
F15 0.00022 0.00137 -0.00044
F16 0.00217 0.00198 0.00412
F17 -0.00521 -0.00090 -0.00996
F18 0.00032 0.00059 0.00186
F19 0.00015 0.00004 -0.00029
F20 0.00034 -0.00090 0.00065
F21 -0.00071 0.00059 0.00054
F22 0.00035 -0.00019 0.00006
F23 0.00088 0.00025 0.00118
F24 -0.00015 -0.00004 0.00002
F25 0.00000 -0.00027 0.00020
F26 0.00026 -0.00020 0.00005
F27 -0.00040 -0.00024 -0.00112
F28 -0.00067 0.00096 0.00006
F29 -0.00010 -0.00057 0.00040
F30 0.00057 -0.00039 0.00036
F31 0.05053 0.00187 -0.00756
F32 -0.00134 -0.00162 -0.00024
F33 -0.00013 -0.00093 -0.00018
F34 -0.00008 -0.00080 0.00108
F35 0.00624 0.00014 -0.00098
F36 -0.00103 -0.00173 -0.00120
F37 0.00028 -0.00009 -0.00018
F38 -0.00021 0.00019 -0.00011
F39 0.00012 0.00001 -0.00023
F40 0.00045 -0.00038 0.00061
F41 -0.00007 0.00019 0.00026
F42 -0.00056 0.00016 0.00044
F43 -0.00004 0.00056 0.00053
F44 -0.00161 0.00049 0.00064
Ge1 -0.00170 -0.00188 0.00177
Ge2 0.00026 0.00144 -0.00091
Ge3 -0.00150 0.00319 0.00085
Ru1 -0.03367 0.00187 -0.00670
Ru2 0.00367 0.00475 -0.00186
Ru3 0.00071 -0.00060 -0.00039
Hg1 -0.00055 -0.00019 -0.00029
Hg2 0.00246 -0.00072 -0.00184
Pb1 0.00012 -0.00119 0.00066
Pb2 0.00224 -0.00050 -0.00146
Pb3 0.00048 -0.00050 -0.00029
Pb4 0.00009 0.00015 -0.00059

F31 moved by 0.00261 0.01477 0.00000; energy -141490.061440
F1 -0.00008 0.00089 0.00028
F2 0.00492 -0.00170 -0.00853
F3 -0.00208 0.00305 -0.01113
F4 0.00240 0.00148 -0.00040
F5 0.00040 0.00010 -0.00026
F6 -0.00017 0.00048 0.00086
F7 -0.00006 -0.00073 0.00095
F8 0.00102 -0.00025 0.00114
F9 -0.00076 0.00064 0.00071
F10 -0.00029 -0.00013 -0.00041
F11 -0.00003 0.00036 0.00031
F12 0.00025 0.00015 -0.00092
F13 0.00464 -0.00073 -0.00166
F14 0.00009 -0.00006 0.00005
F15 0.00017 0.00127 -0.00025
F16 -0.00140 0.00452 0.01551
F17 -0.00007 -0.00207 0.00404
F18 0.00071 0.00032 0.00134
F19 0.00040 0.00036 -0.00002
F20 0.00030 0.00028 0.00026
F21 -0.00004 0.00053 0.00041
F22 0.00015 0.00030 0.00050
F23 -0.00091 0.00415 0.00314
F24 -0.00004 -0.00007 -0.00018
F25 0.00004 -0.00050 0.00008
F26 0.00045 -0.00023 0.00008
F27 -0.00064 -0.00047 -0.00040
F28 -0.00075 0.00197 0.00001
F29 0.00014 -0.00055 0.00028
F30 0.00004 0.00019 -0.00058
F31 -0.01012 -0.04398 0.02952
F32 0.00026 0.00052 -0.00019
F33 -0.00058 -0.00083 0.00012
F34 -0.00006 -0.00057 0.00086
F35 -0.00128 -0.00703 -0.00103
F36 0.00156 0.00199 0.00122
F37 0.00024 0.00060 0.00027
F38 0.00048 0.00083 -0.00043
F39 0.00003 -0.00002 -0.00054
F40 0.00033 0.00000 -0.00004
F41 -0.00003 0.00008 0.00048
F42 -0.00040 -0.00010 -0.00008
F43 -0.00005 0.00057 0.00060
F44 0.00103 -0.00003 -0.00070
Ge1 -0.00187 -0.00248 0.00108
Ge2 0.00023 0.00158 -0.00037
Ge3 0.00036 0.00139 -0.00311
Ru1 0.00855 0.04252 -0.02810
Ru2 -0.00488 -0.00017 0.00027
Ru3 0.00086 -0.00029 -0.00128
Hg1 -0.00085 -0.00355 -0.00118
Hg2 -0.00236 0.00107 -0.00198
Pb1 0.00076 -0.00079 0.00024
Pb2 -0.00123 -0.00417 -0.00126
Pb3 0.00028 -0.00056 0.00064
Pb4 -0.00007 -0.00008 -0.00021

F31 moved by -0.00261 -0.01477 0.00000; energy -141490.061429
F1 0.00027 0.00025 -0.00018
F2 -0.00544 0.00059 0.00890
F3 0.00094 -0.00307 0.01146
F4 -0.00240 -0.00090 0.00042
F5 0.00044 -0.00001 -0.00067
F6 -0.00004 0.00060 0.00068
F7 -0.00019 -0.00032 0.00029
F8 0.00059 0.00040 -0.00002
F9 -0.00071 0.00061 0.00065
F10 0.00005 0.00011 -0.00017
F11 0.00032 -0.00021 0.00029
F12 0.00044 -0.00043 -0.00147
F13 -0.00450 0.00026 0.00159
F14 0.00024 0.00009 0.00009
F15 0.00064 0.00145 -0.00066
F16 0.00063 -0.00467 -0.01531
F17 -0.00275 0.00110 -0.00462
F18 0.00006 0.00065 0.00140
F19 0.00022 -0.00019 -0.00035
F20 -0.00004 -0.00132 0.00048
F21 -0.00034 0.00050 0.00034
F22 0.00008 -0.00066 0.00037
F23 0.00122 -0.00573 -0.00241
F24 -0.00027 -0.00002 0.00017
F25 0.00002 -0.00017 0.00026
F26 0.00031 -0.00018 0.00016
F27 -0.00069 0.00026 -0.00137
F28 -0.00004 -0.00076 0.00019
F29 0.00015 -0.00068 0.00063
F30 0.00082 -0.00082 0.00109
F31 0.01022 0.04505 -0.03096
F32 -0.00063 -0.00125 -0.00018
F33 0.00027 -0.00089 -0.00060
F34 0.00011 -0.00105 0.00126
F35 0.00142 0.00592 0.00200
F36 -0.00218 -0.00160 -0.00107
F37 -0.00010 -0.00028 -0.00034
F38 -0.00053 -0.00013 0.00005
F39 0.00043 0.00006 0.00003
F40 0.00043 -0.00048 0.00070
F41 -0.00005 0.00019 0.00036
F42 -0.00056 0.00028 0.00076
F43 -0.00012 0.00087 0.00085
F44 -0.00045 0.00022 0.00049
Ge1 -0.00286 -0.00089 0.00253
Ge2 -0.00029 0.00144 -0.00131
Ge3 0.00098 0.00251 0.00371
Ru1 -0.00267 -0.04114 0.02885
Ru2 0.00242 0.00249 -0.00284
Ru3 0.00039 -0.00133 -0.00114
Hg1 0.00178 0.00317 0.00047
Hg2 0.00025 -0.00094 -0.00124
Pb1 0.00058 -0.00060 -0.00017
Pb2 0.00094 0.00151 -0.00110
Pb3 0.00016 -0.00010 -0.00239
Pb4 0.00003 0.00019 -0.00093

F31 moved by 0.00295 0.00248 0.01450; energy -141490.059032
F1 -0.00065 0.00065 -0.00031
F2 -0.01165 -0.00366 -0.00142
F3 0.00191 -0.01059 -0.00071
F4 0.00084 -0.00081 -0.00282
F5 0.00039 0.00000 0.00029
F6 0.00008 0.00167 0.00285
F7 0.00085 -0.00093 0.00268
F8 -0.00023 0.00193 -0.00463
F9 -0.00107 0.00094 0.00175
F10 0.00158 0.00103 0.00224
F11 0.00051 -0.00096 -0.00013
F12 0.00089 0.00027 -0.00482
F13 -0.00766 -0.00491 -0.00058
F14 0.00132 0.00069 0.00091
F15 -0.00005 0.00235 -0.00087
F16 -0.00250 0.01413 0.00682
F17 0.00959 0.00188 0.00301
F18 -0.00081 0.00023 0.00188
F19 0.00091 -0.00001 -0.00083
F20 -0.00175 0.00046 -0.00372
F21 -0.00026 -0.00033 -0.00201
F22 -0.00029 -0.00129 0.00088
F23 -0.00092 0.00546 0.00286
F24 -0.00087 0.00013 0.00148
F25 -0.00012 -0.00101 0.00202
F26 0.00071 -0.00012 0.00150
F27 -0.00019 0.00174 0.00402
F28 0.00048 -0.00100 -0.00055
F29 0.00025 -0.00055 0.00129
F30 0.00177 -0.00257 0.00490
F31 -0.00414 0.01918 -0.37666
F32 -0.00183 -0.00237 -0.00101
F33 -0.00272 -0.00057 0.00201
F34 0.00003 -0.00093 0.00221
F35 -0.00334 -0.00612 0.02731
F36 0.00411 0.00474 0.00069
F37 0.00050 0.00143 0.00180
F38 -0.00163 -0.00115 0.00125
F39 0.00177 0.00031 0.00177
F40 -0.00025 -0.00037 0.00014
F41 0.00064 -0.00088 0.00291
F42 -0.00085 0.00109 0.00385
F43 -0.00055 0.00280 0.00351
F44 0.00060 -0.00071 0.00036
Ge1 -0.00230 -0.00164 0.00473
Ge2 0.00092 0.00152 -0.00744
Ge3 0.00101 -0.00849 -0.01226
Ru1 0.01587 -0.01976 0.34526
Ru2 0.00419 0.00818 0.00504
Ru3 -0.00312 -0.00325 -0.01022
Hg1 -0.00026 -0.00171 0.00364
Hg2 -0.00212 -0.00024 0.00180
Pb1 0.00429 0.00369 -0.00982
Pb2 -0.00250 -0.00193 0.00763
Pb3 -0.00138 0.00180 -0.00986
Pb4 0.00002 0.00056 -0.00659

F31 moved by -0.00295 -0.00248 -0.01450; energy -141490.058874
F1 0.00084 0.00050 0.00043
F2 0.01122 0.00267 0.00232
F3 -0.00298 0.01062 0.00171
F4 -0.00066 0.00147 0.00283
F5 0.00044 0.00008 -0.00121
F6 -0.00030 -0.00060 -0.00133
F7 -0.00112 -0.00013 -0.00146
F8 0.00185 -0.00180 0.00581
F9 -0.00039 0.00029 -0.00041
F10 -0.00185 -0.00107 -0.00289
F11 -0.00022 0.00113 0.00075
F12 -0.00021 -0.00056 0.00250
F13 0.00794 0.00448 0.00041
F14 -0.00102 -0.00067 -0.00078
F15 0.00086 0.00035 -0.00002
F16 0.00174 -0.01448 -0.00618
F17 -0.01271 -0.00298 -0.00353
F18 0.00162 0.00076 0.00085
F19 -0.00029 0.00019 0.00048
F20 0.00201 -0.00151 0.00449
F21 -0.00011 0.00136 0.00277
F22 0.00054 0.00097 0.00000
F23 0.00126 -0.00718 -0.00230
F24 0.00056 -0.00023 -0.00151
F25 0.00018 0.00036 -0.00171
F26 0.00004 -0.00028 -0.00128
F27 -0.00114 -0.00190 -0.00569
F28 -0.00129 0.00227 0.00073
F29 0.00004 -0.00068 -0.00042
F30 -0.00092 0.00195 -0.00442
F31 0.00382 -0.02249 0.40842
F32 0.00150 0.00169 0.00065
F33 0.00243 -0.00114 -0.00252
F34 0.00001 -0.00069 -0.00012
F35 0.00366 0.00525 -0.02799
F36 -0.00471 -0.00432 -0.00059
F37 -0.00037 -0.00110 -0.00190
F38 0.00159 0.00186 -0.00165
F39 -0.00133 -0.00027 -0.00231
F40 0.00101 -0.00010 0.00049
F41 -0.00073 0.00117 -0.00211
F42 -0.00011 -0.00092 -0.00320
F43 0.00039 -0.00140 -0.00209
F44 0.00003 0.00089 -0.00062
Ge1 -0.00242 -0.00174 -0.00122
Ge2 -0.00098 0.00150 0.00587
Ge3 0.00034 0.01225 0.01299
Ru1 -0.00975 0.02571 -0.37769
Ru2 -0.00691 -0.00597 -0.00752
Ru3 0.00448 0.00168 0.00793
Hg1 0.00117 0.00131 -0.00449
Hg2 0.00003 0.00038 -0.00513
Pb1 -0.00309 -0.00526 0.01015
Pb2 0.00224 -0.00077 -0.01001
Pb3 0.00180 -0.00243 0.00820
Pb4 -0.00005 -0.00044 0.00554

F32 moved by 0.01500 0.00001 -0.00001; energy -141490.060708
F1 0.00120 0.00071 0.00149
F2 0.00093 0.00013 0.00008
F3 -0.00027 0.00028 0.00016
F4 0.01559 0.00762 -0.00795
F5 0.00024 -0.00008 0.00004
F6 -0.00012 0.00055 0.00067
F7 -0.00014 -0.00053 0.00047
F8 -0.00528 0.00252 -0.00773
F9 -0.00076 0.00063 0.00084
F10 0.00005 0.00011 -0.00036
F11 -0.00050 0.00099 0.00108
F12 0.00163 -0.00030 0.01868
F13 0.00476 0.02179 0.00112
F14 0.00029 0.00011 0.00018
F15 -0.00032 -0.00048 0.00007
F16 0.00018 -0.00084 -0.00002
F17 -0.00066 0.00041 -0.00127
F18 0.00048 0.00068 0.00148
F19 -0.00200 -0.00060 -0.00081
F20 0.00336 -0.00079 0.00259
F21 -0.00061 0.00729 0.00417
F22 0.00038 -0.00013 0.00055
F23 0.00999 -0.00902 0.00337
F24 -0.00013 0.00020 0.00083
F25 -0.00070 0.00090 -0.00007
F26 0.00079 0.00028 -0.00063
F27 0.00032 -0.00007 -0.00040
F28 0.02038 -0.00575 -0.00707
F29 -0.00118 0.00621 -0.00772
F30 0.00050 -0.00020 -0.00002
F31 0.00117 0.00054 -0.00168
F32 -0.14187 -0.08380 -0.02050
F33 -0.00200 -0.00153 0.00071
F34 -0.00032 -0.00050 -0.00263
F35 0.00036 -0.00035 -0.00064
F36 0.00351 0.00142 -0.00190
F37 0.00164 0.00008 -0.00012
F38 -0.00026 0.00011 0.00015
F39 -0.00079 0.00003 0.00031
F40 0.00862 0.00723 0.00950
F41 0.00004 0.00005 0.00058
F42 -0.00086 0.00038 0.00023
F43 0.00007 0.00033 0.00034
F44 -0.00984 -0.00268 0.00338
Ge1 0.00255 -0.00080 -0.00605
Ge2 0.00396 0.00000 0.00462
Ge3 -0.00581 0.00280 -0.00239
Ru1 -0.00063 -0.00009 0.00301
Ru2 0.05193 0.03117 0.00386
Ru3 0.00030 -0.00067 -0.00110
Hg1 -0.00219 0.00177 0.00137
Hg2 -0.00038 -0.00334 -0.00025
Pb1 0.00060 -0.00093 0.00018
Pb2 0.04025 0.01365 0.00663
Pb3 0.00115 0.00294 0.00143
Pb4 0.00040 -0.00042 -0.00283

F32 moved by -0.01500 -0.00001 0.00001; energy -141490.060699
F1 -0.00101 0.00044 -0.00139
F2 -0.00152 -0.00114 0.00040
F3 -0.00075 -0.00045 0.00055
F4 -0.01503 -0.00661 0.00773
F5 0.00060 0.00017 -0.00097
F6 -0.00009 0.00053 0.00087
F7 -0.00011 -0.00052 0.00076
F8 0.00688 -0.00254 0.00895
F9 -0.00070 0.00061 0.00051
F10 -0.00031 -0.00014 -0.00024
F11 0.00080 -0.00083 -0.00048
F12 -0.00087 0.00005 -0.02139
F13 -0.00471 -0.02215 -0.00116
F14 0.00003 -0.00009 -0.00005
F15 0.00113 0.00322 -0.00098
F16 -0.00106 0.00087 0.00066
F17 -0.00218 -0.00144 0.00074
F18 0.00029 0.00029 0.00125
F19 0.00263 0.00078 0.00045
F20 -0.00309 -0.00027 -0.00183
F21 0.00028 -0.00648 -0.00355
F22 -0.00014 -0.00022 0.00033
F23 -0.00937 0.00691 -0.00274
F24 -0.00017 -0.00029 -0.00086
F25 0.00077 -0.00157 0.00040
F26 -0.00004 -0.00068 0.00086
F27 -0.00166 -0.00014 -0.00138
F28 -0.02202 0.00737 0.00763
F29 0.00159 -0.00752 0.00876
F30 0.00035 -0.00043 0.00051
F31 -0.00114 0.00005 0.00231
F32 0.14429 0.08310 0.02098
F33 0.00172 -0.00018 -0.00122
F34 0.00040 -0.00110 0.00474
F35 -0.00020 -0.00071 0.00140
F36 -0.00423 -0.00109 0.00202
F37 -0.00153 0.00022 0.00004
F38 0.00022 0.00059 -0.00054
F39 0.00125 0.00002 -0.00084
F40 -0.00774 -0.00748 -0.00858
F41 -0.00013 0.00022 0.00024
F42 -0.00010 -0.00021 0.00042
F43 -0.00024 0.00110 0.00110
F44 0.01041 0.00273 -0.00361
Ge1 -0.00732 -0.00258 0.00966
Ge2 -0.00407 0.00297 -0.00627
Ge3 0.00730 0.00109 0.00308
Ru1 0.00661 0.00212 -0.00500
Ru2 -0.05334 -0.02627 -0.00636
Ru3 0.00099 -0.00093 -0.00126
Hg1 0.00314 -0.00216 -0.00210
Hg2 -0.00174 0.00352 -0.00300
Pb1 0.00070 -0.00051 -0.00001
Pb2 -0.04457 -0.01911 -0.01008
Pb3 -0.00077 -0.00363 -0.00319
Pb4 -0.00043 0.00053 0.00175

F32 moved by 0.00261 0.01477 0.00000; energy -141490.060031
F1 0.00115 0.00057 0.00148
F2 0.00109 0.00051 0.00001
F3 -0.00071 0.00148 0.00033
F4 0.01385 -0.00232 -0.00977
F5 0.00029 -0.00017 0.00023
F6 -0.00010 0.00058 0.00057
F7 -0.00019 -0.00047 0.00034
F8 -0.00394 0.01194 -0.01611
F9 -0.00076 0.00072 0.00087
F10 0.00002 0.00008 -0.00045
F11 -0.00037 0.00085 0.00144
F12 0.00080 -0.00416 0.01414
F13 0.01664 0.02816 0.00194
F14 0.00031 0.00017 0.00016
F15 -0.00040 -0.00117 -0.00003
F16 0.00008 -0.00066 -0.00017
F17 0.00021 0.00078 -0.00155
F18 0.00056 0.00080 0.00148
F19 -0.00220 -0.00104 -0.00048
F20 0.00369 -0.00121 0.00280
F21 0.00020 0.01320 0.00790
F22 0.00036 -0.00002 0.00073
F23 -0.00665 0.00294 -0.00170
F24 -0.00028 0.00035 0.00114
F25 -0.00101 0.00243 -0.00090
F26 0.00141 0.00058 -0.00151
F27 0.00000 0.00142 -0.00126
F28 0.00856 -0.01017 -0.00581
F29 0.00223 0.01584 -0.01726
F30 0.00069 -0.00067 0.00047
F31 0.00145 0.00101 -0.00249
F32 -0.11026 -0.21904 -0.01051
F33 -0.00218 -0.00107 -0.00098
F34 0.00056 -0.00275 -0.00258
F35 0.00041 -0.00022 -0.00090
F36 0.00180 0.00146 -0.00155
F37 0.00087 -0.00102 -0.00078
F38 -0.00029 -0.00004 0.00023
F39 -0.00051 0.00012 0.00101
F40 0.00928 0.00024 0.01133
F41 -0.00007 0.00022 0.00023
F42 -0.00073 0.00026 -0.00046
F43 0.00001 0.00060 0.00048
F44 -0.00987 0.01212 0.00951
Ge1 0.00184 0.00034 -0.00742
Ge2 0.00307 -0.00081 0.01190
Ge3 -0.00131 0.00151 0.00351
Ru1 -0.00092 -0.00268 0.00424
Ru2 0.06791 0.14755 0.00954
Ru3 0.00043 -0.00106 -0.00060
Hg1 -0.00191 0.00251 0.00120
Hg2 -0.00057 -0.00609 0.00100
Pb1 0.00047 -0.00072 0.00039
Pb2 0.00262 0.00335 -0.00069
Pb3 0.00225 0.00391 -0.00132
Pb4 0.00012 -0.00103 -0.00336

F32 moved by -0.00261 -0.01477 0.00000; energy -141490.060115
F1 -0.00094 0.00058 -0.00135
F2 -0.00168 -0.00152 0.00047
F3 -0.00030 -0.00162 0.00039
F4 -0.01359 0.00268 0.00960
F5 0.00055 0.00026 -0.00115
F6 -0.00011 0.00050 0.00096
F7 -0.00007 -0.00059 0.00089
F8 0.00544 -0.01165 0.01692
F9 -0.00071 0.00052 0.00049
F10 -0.00027 -0.00011 -0.00016
F11 0.00066 -0.00063 -0.00083
F12 0.00003 0.00400 -0.01623
F13 -0.01596 -0.02771 -0.00192
F14 0.00001 -0.00015 -0.00002
F15 0.00120 0.00384 -0.00088
F16 -0.00095 0.00064 0.00081
F17 -0.00300 -0.00181 0.00099
F18 0.00021 0.00018 0.00124
F19 0.00280 0.00121 0.00013
F20 -0.00336 0.00017 -0.00198
F21 -0.00058 -0.01245 -0.00737
F22 -0.00012 -0.00032 0.00016
F23 0.00707 -0.00466 0.00228
F24 -0.00003 -0.00044 -0.00115
F25 0.00109 -0.00309 0.00127
F26 -0.00068 -0.00096 0.00177
F27 -0.00133 -0.00160 -0.00053
F28 -0.00915 0.01166 0.00607
F29 -0.00206 -0.01758 0.01873
F30 0.00016 0.00005 0.00002
F31 -0.00140 -0.00042 0.00308
F32 0.10387 0.20464 0.00941
F33 0.00191 -0.00062 0.00047
F34 -0.00048 0.00122 0.00457
F35 -0.00024 -0.00084 0.00164
F36 -0.00251 -0.00109 0.00164
F37 -0.00074 0.00133 0.00068
F38 0.00025 0.00075 -0.00062
F39 0.00095 -0.00009 -0.00153
F40 -0.00841 -0.00097 -0.01041
F41 -0.00002 0.00006 0.00059
F42 -0.00024 -0.00007 0.00110
F43 -0.00018 0.00081 0.00095
F44 0.01016 -0.01168 -0.00946
Ge1 -0.00653 -0.00372 0.01081
Ge2 -0.00317 0.00358 -0.01362
Ge3 0.00275 0.00229 -0.00276
Ru1 0.00681 0.00471 -0.00615
Ru2 -0.06236 -0.13023 -0.01140
Ru3 0.00085 -0.00054 -0.00176
Hg1 0.00283 -0.00287 -0.00195
Hg2 -0.00154 0.00622 -0.00412
Pb1 0.00083 -0.00073 -0.00022
Pb2 -0.00580 -0.00781 -0.00238
Pb3 -0.00181 -0.00448 -0.00037
Pb4 -0.00015 0.00115 0.00222

F32 moved by 0.00295 0.00248 0.01450; energy -141490.061193
F1 0.00168 0.00091 0.00205
F2 0.00047 -0.00017 0.00016
F3 -0.00059 0.00053 0.00027
F4 0.00163 -0.00410 -0.00534
F5 0.00034 -0.00008 0.00104
F6 -0.00030 0.00087 0.00133
F7 -0.00003 -0.00090 0.00123
F8 -0.00376 -0.00392 -0.00414
F9 -0.00077 0.00063 0.00119
F10 -0.00006 0.00009 -0.00013
F11 -0.00032 0.00151 0.00134
F12 0.01010 -0.00027 0.02532
F13 0.00518 0.01145 -0.00536
F14 0.00033 0.00010 0.00038
F15 -0.00013 -0.00057 0.00049
F16 -0.00004 -0.00071 0.00013
F17 -0.00134 -0.00012 -0.00074
F18 0.00075 0.00044 0.00202
F19 -0.00169 -0.00043 0.00024
F20 0.00163 -0.00046 0.00043
F21 0.00032 0.00525 0.00209
F22 0.00012 0.00032 0.00123
F23 0.00206 -0.00282 -0.00114
F24 -0.00029 0.00015 0.00086
F25 -0.00018 -0.00001 0.00052
F26 0.00021 -0.00041 0.00009
F27 -0.00018 0.00007 -0.00097
F28 0.00170 -0.00265 -0.00483
F29 -0.00213 -0.00189 -0.00316
F30 0.00060 -0.00061 0.00132
F31 0.00050 0.00044 -0.00131
F32 -0.06168 -0.05608 -0.05805
F33 0.00015 -0.00182 0.00020
F34 -0.00270 -0.00291 0.00640
F35 0.00018 -0.00050 0.00012
F36 0.00124 0.00092 -0.00157
F37 0.00069 -0.00019 -0.00027
F38 -0.00030 0.00004 0.00050
F39 0.00008 0.00024 0.00072
F40 0.01061 0.00995 0.00549
F41 0.00013 -0.00018 0.00101
F42 -0.00056 0.00021 0.00172
F43 -0.00020 0.00109 0.00122
F44 -0.00295 0.00841 0.00208
Ge1 0.00144 -0.00133 -0.00920
Ge2 0.00098 0.00449 -0.00086
Ge3 -0.00292 0.00308 0.00142
Ru1 0.00151 0.00030 0.00143
Ru2 0.01860 0.02798 0.03338
Ru3 0.00057 -0.00084 -0.00324
Hg1 -0.00025 0.00064 -0.00026
Hg2 -0.00071 -0.00164 -0.00195
Pb1 0.00069 -0.00101 -0.00218
Pb2 0.01741 0.00679 0.01152
Pb3 0.00249 -0.00026 -0.00208
Pb4 -0.00032 -0.00003 -0.00417

F32 moved by -0.00295 -0.00248 -0.01450; energy -141490.061197
F1 -0.00153 0.00023 -0.00198
F2 -0.00106 -0.00084 0.00032
F3 -0.00042 -0.00071 0.00045
F4 -0.00162 0.00466 0.00542
F5 0.00050 0.00017 -0.00199
F6 0.00009 0.00021 0.00021
F7 -0.00023 -0.00015 0.00000
F8 0.00537 0.00409 0.00531
F9 -0.00070 0.00061 0.00016
F10 -0.00020 -0.00012 -0.00048
F11 0.00063 -0.00138 -0.00074
F12 -0.00996 0.00004 -0.02880
F13 -0.00508 -0.01194 0.00523
F14 -0.00001 -0.00007 -0.00025
F15 0.00095 0.00332 -0.00141
F16 -0.00084 0.00073 0.00052
F17 -0.00149 -0.00092 0.00021
F18 0.00002 0.00054 0.00071
F19 0.00234 0.00061 -0.00061
F20 -0.00137 -0.00059 0.00035
F21 -0.00070 -0.00435 -0.00140
F22 0.00011 -0.00067 -0.00036
F23 -0.00175 0.00106 0.00171
F24 -0.00001 -0.00024 -0.00089
F25 0.00025 -0.00065 -0.00020
F26 0.00054 0.00001 0.00013
F27 -0.00116 -0.00029 -0.00082
F28 -0.00245 0.00398 0.00508
F29 0.00247 0.00067 0.00407
F30 0.00025 -0.00001 -0.00085
F31 -0.00047 0.00014 0.00196
F32 0.06224 0.05534 0.05835
F33 -0.00042 0.00008 -0.00068
F34 0.00265 0.00125 -0.00411
F35 -0.00002 -0.00057 0.00065
F36 -0.00193 -0.00059 0.00168
F37 -0.00056 0.00051 0.00018
F38 0.00026 0.00066 -0.00090
F39 0.00036 -0.00019 -0.00125
F40 -0.00940 -0.01005 -0.00460
F41 -0.00021 0.00045 -0.00019
F42 -0.00040 -0.00004 -0.00107
F43 0.00003 0.00032 0.00021
F44 0.00351 -0.00809 -0.00235
Ge1 -0.00625 -0.00205 0.01293
Ge2 -0.00105 -0.00146 -0.00074
Ge3 0.00429 0.00082 -0.00073
Ru1 0.00446 0.00177 -0.00346
Ru2 -0.02107 -0.02569 -0.03613
Ru3 0.00072 -0.00076 0.00089
Hg1 0.00119 -0.00104 -0.00051
Hg2 -0.00141 0.00180 -0.00130
Pb1 0.00061 -0.00043 0.00235
Pb2 -0.01832 -0.00991 -0.01378
Pb3 -0.00204 -0.00041 0.00040
Pb4 0.00029 0.00014 0.00309

F33 moved by 0.01500 0.00001 -0.00001; energy -141490.060181
F1 0.00031 0.00053 -0.00046
F2 0.00050 -0.00051 -0.00024
F3 -0.00016 -0.00107 -0.00063
F4 -0.00105 0.00140 0.00024
F5 0.00013 0.00009 -0.00145
F6 -0.00042 0.00072 0.00131
F7 0.00030 -0.00159 0.00193
F8 0.00031 0.00049 -0.00025
F9 -0.00036 0.00103 -0.00046
F10 0.00146 0.00047 -0.00030
F11 -0.00003 -0.00010 0.00011
F12 0.00054 -0.00019 -0.00158
F13 -0.00037 0.00018 0.00012
F14 -0.00221 -0.00070 -0.00041
F15 0.00035 0.00149 -0.00080
F16 -0.00036 -0.00051 -0.00004
F17 -0.00200 -0.00057 -0.00062
F18 0.00012 0.00052 0.00034
F19 -0.00012 0.00001 -0.00062
F20 0.00089 -0.00012 -0.00078
F21 0.00003 0.00122 0.00248
F22 0.00066 -0.00103 -0.00075
F23 0.00297 -0.00313 -0.02508
F24 -0.00199 0.00148 0.00054
F25 0.00426 0.02852 -0.01314
F26 0.00828 0.00197 -0.00024
F27 0.01776 -0.03126 -0.00318
F28 0.00212 0.00041 0.00006
F29 0.02822 0.00452 0.03006
F30 0.00191 -0.00146 0.00080
F31 -0.00001 -0.00013 -0.00227
F32 -0.00202 -0.00210 0.00080
F33 -0.21244 -0.00435 0.05518
F34 0.03564 -0.02653 0.00076
F35 0.00042 -0.00028 -0.00125
F36 0.01338 -0.00080 -0.00714
F37 0.04308 0.01987 -0.00163
F38 0.00007 0.00009 -0.00104
F39 0.00320 0.00083 0.00039
F40 -0.00170 0.00217 -0.00106
F41 0.00495 -0.00370 0.01255
F42 0.01246 -0.00208 -0.02624
F43 0.00032 0.00018 0.00118
F44 -0.00056 0.00051 0.00089
Ge1 -0.00201 -0.00164 0.00364
Ge2 0.02848 0.00217 -0.00826
Ge3 0.03325 0.00146 -0.01199
Ru1 0.00223 0.00283 0.00418
Ru2 0.00432 -0.00110 -0.00131
Ru3 -0.00012 0.00324 -0.00724
Hg1 0.00042 -0.00029 0.00163
Hg2 -0.00051 -0.00042 -0.00070
Pb1 -0.00461 0.00333 0.00820
Pb2 -0.01148 0.00289 -0.00797
Pb3 -0.01162 0.00721 -0.00453
Pb4 0.00277 -0.00614 0.00629

F33 moved by -0.01500 -0.00001 0.00001; energy -141490.060176
F1 -0.00013 0.00062 0.00057
F2 -0.00108 -0.00051 0.00073
F3 -0.00086 0.00091 0.00136
F4 0.00115 -0.00077 -0.00021
F5 0.00071 0.00000 0.00052
F6 0.00021 0.00037 0.00023
F7 -0.00056 0.00054 -0.00070
F8 0.00133 -0.00036 0.00142
F9 -0.00110 0.00021 0.00181
F10 -0.00173 -0.00051 -0.00031
F11 0.00033 0.00026 0.00049
F12 0.00015 -0.00010 -0.00079
F13 0.00049 -0.00069 -0.00017
F14 0.00252 0.00072 0.00054
F15 0.00046 0.00122 -0.00011
F16 -0.00051 0.00052 0.00068
F17 -0.00083 -0.00046 0.00008
F18 0.00066 0.00045 0.00240
F19 0.00074 0.00016 0.00026
F20 -0.00064 -0.00091 0.00153
F21 -0.00040 -0.00019 -0.00175
F22 -0.00042 0.00069 0.00164
F23 -0.00296 0.00133 0.02566
F24 0.00168 -0.00158 -0.00056
F25 -0.00398 -0.02947 0.01354
F26 -0.00750 -0.00240 0.00047
F27 -0.01900 0.03040 0.00134
F28 -0.00292 0.00084 0.00011
F29 -0.02854 -0.00603 -0.03000
F30 -0.00106 0.00084 -0.00028
F31 0.00004 0.00072 0.00291
F32 0.00170 0.00140 -0.00115
F33 0.21398 0.00684 -0.05348
F34 -0.03673 0.02591 0.00135
F35 -0.00026 -0.00078 0.00202
F36 -0.01410 0.00112 0.00722
F37 -0.04146 -0.01870 0.00151
F38 -0.00010 0.00062 0.00064
F39 -0.00271 -0.00078 -0.00090
F40 0.00247 -0.00273 0.00179
F41 -0.00500 0.00397 -0.01159
F42 -0.01349 0.00228 0.02745
F43 -0.00050 0.00125 0.00027
F44 0.00118 -0.00033 -0.00113
Ge1 -0.00273 -0.00174 -0.00006
Ge2 -0.03823 -0.00181 0.00922
Ge3 -0.02376 0.00055 0.00798
Ru1 0.00373 -0.00079 -0.00619
Ru2 -0.00693 0.00349 -0.00134
Ru3 0.00146 -0.00488 0.00492
Hg1 0.00051 -0.00010 -0.00239
Hg2 -0.00161 0.00056 -0.00255
Pb1 0.00592 -0.00480 -0.00809
Pb2 0.01120 -0.00562 0.00566
Pb3 0.01207 -0.00801 0.00278
Pb4 -0.00281 0.00626 -0.00737

F33 moved by 0.00261 0.01477 0.00000; energy -141490.061054
F1 0.00012 0.00058 -0.00012
F2 -0.00019 -0.00048 0.00015
F3 -0.00043 -0.00028 0.00017
F4 0.00014 0.00042 -0.00038
F5 0.00034 0.00014 -0.00091
F6 -0.00012 0.00046 0.00072
F7 0.00000 -0.00084 0.00093
F8 0.00022 0.00074 -0.00076
F9 -0.00043 0.00073 -0.00010
F10 0.00004 -0.00007 -0.00031
F11 0.00011 0.00002 0.00022
F12 0.00034 -0.00021 -0.00154
F13 0.00057 0.00126 -0.00001
F14 -0.00098 -0.00048 -0.00040
F15 0.00035 0.00134 -0.00066
F16 -0.00042 0.00000 0.00023
F17 -0.00137 -0.00045 -0.00037
F18 0.00030 0.00050 0.00116
F19 0.00019 0.00004 -0.00038
F20 0.00026 -0.00058 0.00020
F21 -0.00028 0.00089 0.00126
F22 0.00025 -0.00038 0.00016
F23 -0.00038 -0.00754 -0.00413
F24 -0.00114 0.00147 0.00021
F25 0.01530 0.02981 -0.01621
F26 0.00270 -0.00122 -0.00002
F27 -0.01575 0.00871 0.00208
F28 0.00011 0.00036 -0.00041
F29 0.01350 -0.00233 0.01177
F30 0.00063 -0.00020 0.00052
F31 0.00009 0.00023 0.00014
F32 -0.00117 -0.00078 -0.00083
F33 -0.04175 -0.08963 0.00245
F34 -0.01018 0.00063 0.00181
F35 0.00015 -0.00049 0.00008
F36 0.00152 -0.00119 -0.00081
F37 0.02200 0.00520 -0.00127
F38 -0.00006 0.00074 -0.00018
F39 0.00220 0.00166 0.00029
F40 -0.00035 0.00641 -0.00437
F41 -0.00007 -0.00197 0.00155
F42 0.00124 -0.00343 -0.00302
F43 -0.00006 0.00056 0.00047
F44 -0.00040 0.00070 0.00037
Ge1 -0.00228 -0.00163 0.00269
Ge2 0.02871 0.02932 -0.00695
Ge3 -0.01583 0.03145 0.01330
Ru1 0.00272 0.00121 -0.00023
Ru2 0.00126 -0.00354 0.00313
Ru3 0.00100 0.00114 -0.00176
Hg1 0.00035 -0.00013 0.00024
Hg2 -0.00098 -0.00027 -0.00116
Pb1 -0.00004 0.00016 0.00088
Pb2 -0.00192 0.00215 -0.00292
Pb3 -0.00035 -0.00421 -0.00196
Pb4 0.00022 -0.00672 0.00499

F33 moved by -0.00261 -0.01477 0.00000; energy -141490.061079
F1 0.00006 0.00057 0.00023
F2 -0.00039 -0.00053 0.00033
F3 -0.00058 0.00012 0.00055
F4 -0.00003 0.00020 0.00039
F5 0.00050 -0.00005 -0.00001
F6 -0.00009 0.00062 0.00081
F7 -0.00026 -0.00020 0.00030
F8 0.00140 -0.00059 0.00188
F9 -0.00105 0.00052 0.00147
F10 -0.00030 0.00004 -0.00029
F11 0.00018 0.00014 0.00038
F12 0.00034 -0.00008 -0.00082
F13 -0.00045 -0.00175 -0.00006
F14 0.00132 0.00051 0.00054
F15 0.00045 0.00137 -0.00025
F16 -0.00046 0.00001 0.00041
F17 -0.00146 -0.00057 -0.00017
F18 0.00047 0.00048 0.00158
F19 0.00043 0.00013 0.00002
F20 0.00000 -0.00046 0.00057
F21 -0.00010 0.00015 -0.00050
F22 -0.00002 0.00004 0.00073
F23 0.00063 0.00571 0.00494
F24 0.00086 -0.00158 -0.00023
F25 -0.01586 -0.03165 0.01714
F26 -0.00195 0.00083 0.00024
F27 0.01473 -0.00905 -0.00390
F28 -0.00091 0.00088 0.00060
F29 -0.01334 0.00117 -0.01103
F30 0.00022 -0.00043 -0.00004
F31 -0.00005 0.00035 0.00050
F32 0.00080 0.00005 0.00046
F33 0.04342 0.08772 -0.00401
F34 0.01015 -0.00225 0.00028
F35 0.00001 -0.00058 0.00069
F36 -0.00226 0.00152 0.00092
F37 -0.02142 -0.00485 0.00119
F38 0.00002 -0.00004 -0.00021
F39 -0.00180 -0.00164 -0.00082
F40 0.00113 -0.00665 0.00488
F41 -0.00007 0.00226 -0.00082
F42 -0.00214 0.00363 0.00364
F43 -0.00011 0.00086 0.00096
F44 0.00099 -0.00051 -0.00059
Ge1 -0.00246 -0.00175 0.00087
Ge2 -0.03019 -0.02589 0.00573
Ge3 0.01685 -0.02683 -0.01230
Ru1 0.00323 0.00082 -0.00178
Ru2 -0.00375 0.00585 -0.00561
Ru3 0.00028 -0.00276 -0.00058
Hg1 0.00057 -0.00026 -0.00101
Hg2 -0.00114 0.00040 -0.00208
Pb1 0.00135 -0.00159 -0.00073
Pb2 0.00168 -0.00482 0.00051
Pb3 0.00081 0.00354 0.00028
Pb4 -0.00027 0.00688 -0.00618

F33 moved by 0.00295 0.00248 0.01450; energy -141490.061098
F1 0.00006 0.00062 0.00068
F2 -0.00049 -0.00041 0.00072
F3 -0.00082 0.00077 0.00116
F4 0.00027 -0.00025 0.00014
F5 0.00040 -0.00006 0.00066
F6 -0.00031 0.00090 0.00181
F7 0.00055 -0.00192 0.00274
F8 0.00101 -0.00020 0.00124
F9 -0.00079 0.00027 0.00085
F10 0.00069 0.00032 0.00020
F11 0.00016 0.00018 0.00088
F12 0.00006 -0.00039 0.00024
F13 0.00026 0.00015 -0.00003
F14 -0.00009 -0.00048 0.00026
F15 0.00035 0.00116 0.00006
F16 -0.00044 0.00034 0.00071
F17 -0.00117 -0.00042 0.00022
F18 0.00063 0.00039 0.00241
F19 0.00033 0.00006 0.00043
F20 0.00000 -0.00093 0.00143
F21 -0.00022 0.00112 0.00167
F22 -0.00014 0.00032 0.00148
F23 -0.01588 0.00020 0.02777
F24 0.00014 -0.00002 -0.00029
F25 -0.00241 -0.00603 -0.00295
F26 -0.00053 -0.00056 -0.00171
F27 -0.00517 0.00343 -0.00587
F28 -0.00024 -0.00025 -0.00066
F29 0.01905 0.00322 0.00854
F30 0.00019 0.00029 -0.00040
F31 -0.00003 0.00057 0.00206
F32 0.00027 -0.00159 0.00027
F33 0.00861 -0.02294 -0.09111
F34 -0.00288 0.00070 -0.00344
F35 -0.00009 -0.00069 0.00207
F36 -0.00295 0.00019 0.00029
F37 0.00417 0.00089 -0.00519
F38 -0.00028 0.00077 0.00028
F39 -0.00069 -0.00009 -0.00093
F40 0.00012 -0.00119 -0.00057
F41 0.00864 -0.00393 0.01241
F42 -0.01453 0.00052 0.01726
F43 0.00019 -0.00006 -0.00017
F44 0.00100 0.00000 -0.00089
Ge1 -0.00213 -0.00159 -0.00133
Ge2 0.01815 0.01055 0.01643
Ge3 -0.01491 0.01227 0.03596
Ru1 0.00342 -0.00048 -0.00554
Ru2 -0.00219 0.00295 -0.00044
Ru3 -0.00159 0.00354 -0.00634
Hg1 0.00026 0.00019 -0.00298
Hg2 -0.00111 -0.00005 -0.00415
Pb1 0.00306 -0.00329 -0.00481
Pb2 -0.00134 0.00183 -0.00474
Pb3 0.00125 -0.00155 0.00228
Pb4 0.00013 0.00065 -0.00110

F33 moved by -0.00295 -0.00248 -0.01450; energy -141490.061112
F1 0.00013 0.00053 -0.00058
F2 -0.00009 -0.00060 -0.00024
F3 -0.00019 -0.00094 -0.00045
F4 -0.00018 0.00089 -0.00011
F5 0.00043 0.00015 -0.00160
F6 0.00010 0.00018 -0.00027
F7 -0.00080 0.00085 -0.00148
F8 0.00061 0.00034 -0.00009
F9 -0.00067 0.00096 0.00049
F10 -0.00093 -0.00035 -0.00080
F11 0.00014 -0.00002 -0.00028
F12 0.00063 0.00010 -0.00260
F13 -0.00015 -0.00065 -0.00003
F14 0.00038 0.00050 -0.00013
F15 0.00046 0.00155 -0.00097
F16 -0.00044 -0.00034 -0.00006
F17 -0.00167 -0.00061 -0.00076
F18 0.00015 0.00058 0.00033
F19 0.00029 0.00011 -0.00080
F20 0.00028 -0.00011 -0.00067
F21 -0.00016 -0.00007 -0.00091
F22 0.00038 -0.00067 -0.00060
F23 0.01681 -0.00201 -0.02823
F24 -0.00045 -0.00006 0.00026
F25 0.00257 0.00555 0.00312
F26 0.00130 0.00016 0.00193
F27 0.00374 -0.00357 0.00417
F28 -0.00056 0.00149 0.00086
F29 -0.01927 -0.00461 -0.00781
F30 0.00065 -0.00090 0.00086
F31 0.00007 0.00001 -0.00143
F32 -0.00064 0.00088 -0.00064
F33 -0.01050 0.02097 0.09067
F34 0.00307 -0.00238 0.00550
F35 0.00025 -0.00037 -0.00130
F36 0.00226 0.00014 -0.00017
F37 -0.00405 -0.00055 0.00510
F38 0.00025 -0.00005 -0.00068
F39 0.00114 0.00014 0.00039
F40 0.00065 0.00068 0.00126
F41 -0.00835 0.00409 -0.01116
F42 0.01319 -0.00037 -0.01617
F43 -0.00036 0.00147 0.00158
F44 -0.00042 0.00019 0.00067
Ge1 -0.00260 -0.00179 0.00491
Ge2 -0.01758 -0.00723 -0.01782
Ge3 0.01706 -0.00832 -0.03510
Ru1 0.00253 0.00254 0.00355
Ru2 -0.00033 -0.00063 -0.00218
Ru3 0.00288 -0.00508 0.00395
Hg1 0.00066 -0.00058 0.00223
Hg2 -0.00100 0.00018 0.00089
Pb1 -0.00175 0.00182 0.00495
Pb2 0.00105 -0.00451 0.00230
Pb3 -0.00081 0.00091 -0.00395
Pb4 -0.00016 -0.00058 0.00008

F34 moved by 0.01500 0.00001 -0.00001; energy -141490.061251
F1 -0.00003 0.00058 0.00007
F2 -0.00037 -0.00050 0.00023
F3 -0.00040 -0.00016 0.00025
F4 0.00030 0.00032 -0.00026
F5 0.00052 0.00004 -0.00061
F6 0.00023 0.00003 0.00017
F7 -0.00003 -0.00067 0.00056
F8 0.00048 0.00039 -0.00011
F9 -0.00091 0.00035 0.00076
F10 0.00007 0.00005 -0.00047
F11 0.00017 0.00016 0.00022
F12 0.00011 -0.00016 -0.00110
F13 0.00010 -0.00017 -0.00016
F14 0.00089 -0.00012 0.00017
F15 0.00040 0.00125 -0.00049
F16 -0.00041 -0.00015 0.00032
F17 -0.00127 -0.00050 -0.00035
F18 0.00023 0.00065 0.00144
F19 0.00042 0.00006 -0.00027
F20 0.00055 -0.00037 0.00084
F21 -0.00034 0.00035 -0.00028
F22 -0.00002 -0.00023 0.00004
F23 0.00141 -0.00104 -0.00137
F24 0.00151 -0.00015 -0.00063
F25 -0.00080 -0.00257 0.00109
F26 0.00009 0.01317 -0.00337
F27 0.00224 -0.00546 -0.00005
F28 0.00181 -0.00024 0.00685
F29 -0.00750 -0.00527 -0.00704
F30 0.00159 -0.00177 -0.00736
F31 0.00012 0.00019 0.00031
F32 -0.00055 0.00022 -0.00299
F33 0.03655 -0.01791 -0.00789
F34 -0.07019 0.06047 -0.00212
F35 0.00009 -0.00053 0.00023
F36 0.00028 0.00040 0.00030
F37 0.00494 0.00253 0.00087
F38 -0.00021 0.00096 0.00027
F39 -0.00204 0.00237 -0.00007
F40 0.00088 0.00099 -0.00133
F41 0.00073 -0.00054 0.00137
F42 -0.00302 -0.00678 0.01648
F43 0.00075 -0.00237 -0.00269
F44 -0.00119 0.00056 0.00067
Ge1 -0.00239 -0.00166 0.00198
Ge2 0.03106 -0.02773 0.00590
Ge3 -0.01497 0.00442 0.00541
Ru1 0.00271 0.00132 -0.00072
Ru2 -0.00011 -0.00150 0.00131
Ru3 -0.00193 0.00202 -0.00001
Hg1 0.00030 0.00002 -0.00005
Hg2 -0.00118 0.00005 -0.00122
Pb1 0.00509 -0.00384 -0.00070
Pb2 0.00444 -0.00538 -0.00335
Pb3 0.00951 -0.00656 0.00043
Pb4 -0.00072 0.00040 -0.00148

F34 moved by -0.01500 -0.00001 0.00001; energy -141490.061250
F1 0.00022 0.00057 0.00003
F2 -0.00020 -0.00051 0.00026
F3 -0.00061 -0.00001 0.00047
F4 -0.00021 0.00032 0.00028
F5 0.00032 0.00005 -0.00032
F6 -0.00044 0.00105 0.00137
F7 -0.00023 -0.00039 0.00067
F8 0.00114 -0.00025 0.00125
F9 -0.00056 0.00090 0.00059
F10 -0.00031 -0.00008 -0.00015
F11 0.00012 0.00000 0.00039
F12 0.00057 -0.00013 -0.00126
F13 0.00001 -0.00032 0.00010
F14 -0.00058 0.00015 -0.00003
F15 0.00040 0.00146 -0.00042
F16 -0.00047 0.00015 0.00033
F17 -0.00156 -0.00053 -0.00019
F18 0.00055 0.00032 0.00130
F19 0.00020 0.00011 -0.00010
F20 -0.00029 -0.00067 -0.00009
F21 -0.00004 0.00070 0.00106
F22 0.00026 -0.00011 0.00084
F23 -0.00104 -0.00076 0.00195
F24 -0.00183 0.00006 0.00062
F25 0.00082 0.00195 -0.00077
F26 0.00077 -0.01362 0.00362
F27 -0.00355 0.00523 -0.00174
F28 -0.00264 0.00152 -0.00681
F29 0.00772 0.00429 0.00819
F30 -0.00074 0.00117 0.00798
F31 -0.00008 0.00040 0.00030
F32 0.00017 -0.00096 0.00262
F33 -0.03581 0.01556 0.00727
F34 0.07028 -0.06226 0.00414
F35 0.00007 -0.00054 0.00054
F36 -0.00092 -0.00007 -0.00021
F37 -0.00485 -0.00223 -0.00098
F38 0.00018 -0.00026 -0.00066
F39 0.00250 -0.00233 -0.00046
F40 -0.00010 -0.00145 0.00196
F41 -0.00082 0.00081 -0.00054
F42 0.00191 0.00698 -0.01589
F43 -0.00092 0.00384 0.00418
F44 0.00179 -0.00037 -0.00090
Ge1 -0.00234 -0.00171 0.00159
Ge2 -0.03164 0.03062 -0.00752
Ge3 0.01623 -0.00050 -0.00464
Ru1 0.00324 0.00073 -0.00126
Ru2 -0.00239 0.00383 -0.00387
Ru3 0.00323 -0.00364 -0.00238
Hg1 0.00062 -0.00041 -0.00070
Hg2 -0.00094 0.00008 -0.00204
Pb1 -0.00384 0.00244 0.00090
Pb2 -0.00481 0.00278 0.00087
Pb3 -0.00927 0.00639 -0.00213
Pb4 0.00071 -0.00032 0.00039

F34 moved by 0.00261 0.01477 0.00000; energy -141490.059881
F1 0.00012 0.00056 0.00019
F2 -0.00004 -0.00037 0.00029
F3 -0.00061 0.00004 0.00048
F4 0.00074 -0.00002 -0.00072
F5 0.00040 0.00013 0.00016
F6 -0.00033 0.00109 0.00129
F7 -0.00027 -0.00013 0.00037
F8 0.00053 0.00064 -0.00053
F9 -0.00084 0.00207 0.00107
F10 0.00046 0.00005 -0.00103
F11 0.00009 -0.00027 0.00057
F12 0.00028 -0.00043 -0.00114
F13 0.00068 0.00184 0.00012
F14 -0.00014 0.00071 -0.00001
F15 0.00037 0.00150 -0.00042
F16 -0.00046 0.00018 0.00030
F17 -0.00141 -0.00038 -0.00026
F18 0.00064 0.00021 0.00128
F19 0.00017 0.00005 -0.00015
F20 0.00016 -0.00106 0.00050
F21 -0.00011 0.00142 0.00305
F22 0.00035 -0.00014 0.00087
F23 -0.00021 -0.00102 0.00138
F24 -0.00268 0.00081 0.00169
F25 -0.00345 0.00731 -0.00294
F26 0.01409 0.02718 -0.00828
F27 -0.00197 0.00578 -0.00199
F28 -0.00221 -0.00213 -0.00419
F29 -0.00107 0.02399 0.03360
F30 -0.00100 -0.00260 0.00649
F31 0.00003 0.00051 0.00015
F32 0.00004 -0.00232 -0.00247
F33 -0.01969 0.00233 0.00424
F34 0.04600 -0.26118 0.03119
F35 0.00006 -0.00055 0.00041
F36 0.00132 -0.00024 0.00057
F37 -0.00110 -0.00206 -0.00028
F38 -0.00047 -0.00108 0.00084
F39 0.00570 0.01053 0.00591
F40 0.00096 0.00042 -0.00159
F41 -0.00044 0.00093 -0.00089
F42 -0.00630 0.00329 -0.02314
F43 -0.00045 0.00567 0.00510
F44 0.00258 0.00204 -0.00292
Ge1 -0.00217 -0.00148 0.00106
Ge2 -0.02297 0.17678 -0.03257
Ge3 0.00514 -0.00026 -0.00303
Ru1 0.00290 0.00034 -0.00100
Ru2 -0.00512 -0.00185 0.00506
Ru3 0.00113 -0.00525 -0.00076
Hg1 0.00031 -0.00016 -0.00070
Hg2 -0.00096 -0.00065 -0.00199
Pb1 -0.00289 0.00580 0.00193
Pb2 -0.00469 0.01047 -0.00854
Pb3 0.00113 -0.00236 -0.00577
Pb4 -0.00235 -0.00668 -0.00284

F34 moved by -0.00261 -0.01477 0.00000; energy -141490.059819
F1 0.00006 0.00059 -0.00009
F2 -0.00054 -0.00064 0.00020
F3 -0.00040 -0.00021 0.00024
F4 -0.00063 0.00065 0.00073
F5 0.00044 -0.00004 -0.00108
F6 0.00012 0.00000 0.00026
F7 0.00001 -0.00092 0.00087
F8 0.00109 -0.00050 0.00168
F9 -0.00063 -0.00081 0.00030
F10 -0.00071 -0.00007 0.00043
F11 0.00021 0.00044 0.00004
F12 0.00040 0.00014 -0.00121
F13 -0.00057 -0.00235 -0.00019
F14 0.00045 -0.00067 0.00015
F15 0.00043 0.00121 -0.00048
F16 -0.00041 -0.00017 0.00035
F17 -0.00142 -0.00064 -0.00028
F18 0.00014 0.00076 0.00146
F19 0.00045 0.00011 -0.00022
F20 0.00011 0.00002 0.00027
F21 -0.00026 -0.00038 -0.00230
F22 -0.00011 -0.00020 0.00001
F23 0.00057 -0.00077 -0.00075
F24 0.00234 -0.00090 -0.00169
F25 0.00352 -0.00788 0.00324
F26 -0.01394 -0.02841 0.00883
F27 0.00060 -0.00589 0.00018
F28 0.00143 0.00331 0.00447
F29 0.00151 -0.02588 -0.03367
F30 0.00187 0.00189 -0.00607
F31 0.00001 0.00007 0.00047
F32 -0.00043 0.00154 0.00217
F33 0.01931 -0.00386 -0.00470
F34 -0.05092 0.27791 -0.03299
F35 0.00010 -0.00052 0.00036
F36 -0.00200 0.00059 -0.00046
F37 0.00125 0.00238 0.00020
F38 0.00043 0.00176 -0.00122
F39 -0.00511 -0.01016 -0.00623
F40 -0.00018 -0.00091 0.00224
F41 0.00034 -0.00064 0.00169
F42 0.00541 -0.00295 0.02389
F43 0.00027 -0.00420 -0.00360
F44 -0.00194 -0.00179 0.00261
Ge1 -0.00256 -0.00190 0.00249
Ge2 0.02865 -0.19200 0.03524
Ge3 -0.00370 0.00405 0.00366
Ru1 0.00304 0.00171 -0.00099
Ru2 0.00255 0.00429 -0.00758
Ru3 0.00019 0.00357 -0.00164
Hg1 0.00061 -0.00022 -0.00007
Hg2 -0.00115 0.00078 -0.00127
Pb1 0.00418 -0.00723 -0.00166
Pb2 0.00440 -0.01326 0.00592
Pb3 -0.00116 0.00243 0.00407
Pb4 0.00228 0.00677 0.00170

F34 moved by 0.00295 0.00248 0.01450; energy -141490.061288
F1 0.00024 0.00068 0.00084
F2 -0.00021 -0.00043 0.00072
F3 -0.00057 0.00007 0.00065
F4 -0.00050 0.00034 0.00056
F5 0.00050 0.00003 0.00075
F6 -0.00013 0.00065 0.00123
F7 0.00002 -0.00082 0.00126
F8 0.00099 -0.00041 0.00162
F9 -0.00078 0.00035 0.00103
F10 -0.00051 -0.00025 -0.00012
F11 0.00011 0.00026 0.00096
F12 -0.00011 -0.00046 0.00122
F13 -0.00035 -0.00018 0.00008
F14 0.00065 -0.00022 0.00021
F15 0.00036 0.00107 0.00015
F16 -0.00037 -0.00025 0.00067
F17 -0.00157 -0.00055 0.00014
F18 0.00081 0.00035 0.00269
F19 0.00012 0.00013 0.00045
F20 0.00135 -0.00064 0.00197
F21 -0.00012 0.00128 0.00220
F22 -0.00013 0.00061 0.00192
F23 0.00011 -0.00074 -0.00048
F24 0.00023 0.00001 -0.00046
F25 0.00004 -0.00035 -0.00230
F26 -0.00096 -0.00115 -0.00595
F27 -0.00041 0.00053 -0.00175
F28 0.00508 -0.00246 0.00755
F29 -0.00390 0.02688 0.01626
F30 -0.00490 0.00338 0.00706
F31 0.00002 0.00012 0.00149
F32 -0.00370 -0.00343 0.00533
F33 0.00223 -0.00229 -0.00529
F34 -0.00667 -0.00398 -0.06627
F35 -0.00012 -0.00082 0.00174
F36 0.00167 0.00058 -0.00068
F37 0.00096 0.00023 -0.00090
F38 0.00012 0.00105 0.00066
F39 0.00067 0.00474 0.00024
F40 -0.00013 -0.00025 -0.00058
F41 0.00018 -0.00005 0.00029
F42 0.00655 -0.01734 0.02381
F43 0.00001 0.00025 0.00002
F44 0.00056 -0.00049 -0.00054
Ge1 -0.00200 -0.00172 -0.00215
Ge2 0.00760 -0.00730 0.03053
Ge3 -0.00232 0.00115 0.00437
Ru1 0.00308 0.00136 -0.00427
Ru2 0.00162 0.00463 -0.00151
Ru3 0.00020 -0.00011 -0.00194
Hg1 0.00017 -0.00024 -0.00292
Hg2 -0.00125 0.00002 -0.00439
Pb1 0.00306 -0.00209 -0.00931
Pb2 -0.00482 -0.00311 -0.01511
Pb3 -0.00064 0.00217 0.00681
Pb4 -0.00213 -0.00078 -0.00057

F34 moved by -0.00295 -0.00248 -0.01450; energy -141490.061258
F1 -0.00005 0.00047 -0.00074
F2 -0.00037 -0.00059 -0.00023
F3 -0.00044 -0.00024 0.00006
F4 0.00060 0.00030 -0.00054
F5 0.00034 0.00006 -0.00169
F6 -0.00007 0.00042 0.00030
F7 -0.00027 -0.00023 -0.00004
F8 0.00063 0.00056 -0.00047
F9 -0.00069 0.00089 0.00032
F10 0.00026 0.00022 -0.00049
F11 0.00019 -0.00010 -0.00036
F12 0.00079 0.00017 -0.00360
F13 0.00047 -0.00032 -0.00014
F14 -0.00033 0.00025 -0.00008
F15 0.00045 0.00165 -0.00106
F16 -0.00050 0.00026 -0.00003
F17 -0.00126 -0.00047 -0.00068
F18 -0.00003 0.00063 0.00004
F19 0.00050 0.00004 -0.00082
F20 -0.00109 -0.00040 -0.00122
F21 -0.00026 -0.00023 -0.00143
F22 0.00037 -0.00096 -0.00104
F23 0.00026 -0.00106 0.00112
F24 -0.00054 -0.00010 0.00043
F25 0.00000 -0.00028 0.00262
F26 0.00178 0.00095 0.00613
F27 -0.00094 -0.00074 -0.00003
F28 -0.00609 0.00382 -0.00760
F29 0.00440 -0.02893 -0.01560
F30 0.00557 -0.00392 -0.00638
F31 0.00002 0.00046 -0.00087
F32 0.00346 0.00278 -0.00589
F33 -0.00276 0.00068 0.00485
F34 0.00679 0.00194 0.06910
F35 0.00028 -0.00025 -0.00098
F36 -0.00237 -0.00025 0.00080
F37 -0.00085 0.00007 0.00082
F38 -0.00016 -0.00034 -0.00104
F39 -0.00020 -0.00459 -0.00076
F40 0.00090 -0.00024 0.00126
F41 -0.00026 0.00033 0.00052
F42 -0.00726 0.01694 -0.02264
F43 -0.00017 0.00116 0.00139
F44 0.00003 0.00069 0.00031
Ge1 -0.00273 -0.00166 0.00575
Ge2 -0.00794 0.01162 -0.03278
Ge3 0.00376 0.00274 -0.00380
Ru1 0.00287 0.00068 0.00229
Ru2 -0.00418 -0.00234 -0.00110
Ru3 0.00108 -0.00150 -0.00038
Hg1 0.00075 -0.00015 0.00217
Hg2 -0.00087 0.00011 0.00115
Pb1 -0.00176 0.00066 0.00943
Pb2 0.00456 0.00052 0.01280
Pb3 0.00125 -0.00306 -0.00864
Pb4 0.00210 0.00086 -0.00050

F35 moved by 0.01500 0.00001 -0.00001; energy -141490.061401
F1 0.00024 0.00062 0.00029
F2 0.00212 0.00038 0.01493
F3 -0.00236 -0.00286 -0.00433
F4 0.00030 0.00053 -0.00031
F5 0.00067 -0.00008 -0.00018
F6 0.00453 0.00166 0.00470
F7 0.00139 0.00128 0.00283
F8 0.00129 0.00014 0.00051
F9 -0.00069 0.00062 0.00053
F10 -0.00079 0.00032 0.00203
F11 0.00069 -0.00021 0.00052
F12 0.00035 -0.00027 -0.00082
F13 0.00048 0.00011 -0.00029
F14 0.00088 0.00028 0.00021
F15 0.00101 0.00051 -0.00022
F16 -0.00279 -0.00094 0.00321
F17 0.00606 0.00257 -0.01379
F18 0.00955 0.00285 -0.00182
F19 0.00071 0.00009 0.00010
F20 -0.00008 -0.00039 0.00046
F21 0.00021 0.00043 0.00032
F22 -0.00084 0.00012 0.00084
F23 0.00006 -0.00101 -0.00010
F24 0.00017 -0.00007 -0.00024
F25 0.00007 -0.00026 -0.00010
F26 0.00023 -0.00024 0.00002
F27 -0.00072 -0.00008 -0.00106
F28 -0.00042 0.00066 0.00005
F29 0.00015 -0.00063 0.00024
F30 -0.00078 0.00040 -0.00114
F31 -0.00611 0.00002 -0.00212
F32 0.00010 -0.00008 -0.00018
F33 0.00020 -0.00085 -0.00050
F34 0.00003 -0.00083 0.00084
F35 -0.05026 -0.00833 0.00708
F36 -0.00053 0.00012 0.00009
F37 -0.00002 0.00007 -0.00015
F38 0.00126 0.00128 -0.00065
F39 -0.00006 0.00003 -0.00061
F40 0.00035 -0.00017 0.00010
F41 0.00006 -0.00010 0.00087
F42 -0.00028 -0.00040 -0.00048
F43 -0.00024 0.00120 0.00119
F44 0.00066 0.00002 -0.00041
Ge1 -0.00355 -0.00031 0.00082
Ge2 -0.00008 0.00164 0.00026
Ge3 0.00088 0.00220 0.00107
Ru1 0.04051 0.00329 -0.00475
Ru2 -0.00250 0.00046 -0.00023
Ru3 0.00019 -0.00207 -0.00555
Hg1 0.00137 -0.00120 -0.00111
Hg2 -0.00770 0.00080 -0.00356
Pb1 0.00485 -0.00059 0.00218
Pb2 -0.00044 -0.00153 -0.00147
Pb3 0.00033 -0.00069 -0.00014
Pb4 -0.00075 -0.00048 0.00004

F35 moved by -0.01500 -0.00001 0.00001; energy -141490.061398
F1 -0.00006 0.00053 -0.00018
F2 -0.00255 -0.00131 -0.01401
F3 0.00142 0.00267 0.00507
F4 -0.00019 0.00010 0.00033
F5 0.00016 0.00017 -0.00074
F6 -0.00495 -0.00059 -0.00332
F7 -0.00168 -0.00240 -0.00163
F8 0.00033 -0.00001 0.00064
F9 -0.00078 0.00062 0.00082
F10 0.00054 -0.00037 -0.00261
F11 -0.00039 0.00038 0.00010
F12 0.00032 -0.00002 -0.00153
F13 -0.00036 -0.00060 0.00024
F14 -0.00059 -0.00027 -0.00008
F15 -0.00020 0.00219 -0.00067
F16 0.00188 0.00102 -0.00260
F17 -0.00913 -0.00376 0.01376
F18 -0.00836 -0.00178 0.00441
F19 -0.00008 0.00008 -0.00045
F20 0.00034 -0.00065 0.00030
F21 -0.00059 0.00062 0.00044
F22 0.00107 -0.00047 0.00008
F23 0.00031 -0.00080 0.00069
F24 -0.00047 -0.00002 0.00021
F25 -0.00001 -0.00040 0.00042
F26 0.00052 -0.00016 0.00020
F27 -0.00062 -0.00014 -0.00075
F28 -0.00039 0.00059 0.00014
F29 0.00014 -0.00059 0.00064
F30 0.00162 -0.00101 0.00160
F31 0.00620 0.00059 0.00255
F32 -0.00045 -0.00064 -0.00018
F33 -0.00048 -0.00087 0.00000
F34 0.00002 -0.00079 0.00125
F35 0.05042 0.00720 -0.00430
F36 -0.00015 0.00021 0.00001
F37 0.00015 0.00023 0.00005
F38 -0.00130 -0.00057 0.00026
F39 0.00050 0.00001 0.00007
F40 0.00041 -0.00031 0.00056
F41 -0.00015 0.00038 -0.00007
F42 -0.00068 0.00057 0.00112
F43 0.00007 0.00019 0.00022
F44 -0.00006 0.00017 0.00017
Ge1 -0.00117 -0.00306 0.00271
Ge2 0.00001 0.00138 -0.00185
Ge3 0.00046 0.00173 -0.00034
Ru1 -0.03466 -0.00116 0.00035
Ru2 -0.00006 0.00185 -0.00234
Ru3 0.00109 0.00052 0.00325
Hg1 -0.00047 0.00079 0.00031
Hg2 0.00559 -0.00066 0.00024
Pb1 -0.00360 -0.00086 -0.00203
Pb2 0.00019 -0.00115 -0.00094
Pb3 0.00012 0.00003 -0.00150
Pb4 0.00072 0.00060 -0.00111

F35 moved by 0.00261 0.01477 0.00000; energy -141490.061380
F1 0.00027 0.00122 0.00046
F2 0.00025 -0.00320 0.00692
F3 -0.00262 -0.00044 0.01391
F4 0.00067 0.00039 -0.00047
F5 0.00039 0.00029 0.00014
F6 0.00051 -0.00018 0.00119
F7 0.00303 0.00149 0.00429
F8 0.00092 0.00022 0.00029
F9 -0.00116 0.00119 0.00120
F10 0.00067 -0.00062 0.00219
F11 0.00006 0.00036 0.00056
F12 0.00010 0.00018 -0.00086
F13 0.00038 -0.00002 -0.00026
F14 0.00040 -0.00004 0.00017
F15 -0.00022 0.00167 -0.00024
F16 -0.00138 0.00800 -0.01262
F17 0.00434 -0.00130 -0.00697
F18 0.00400 -0.00003 0.00076
F19 0.00007 0.00054 0.00009
F20 0.00012 -0.00013 0.00040
F21 -0.00015 0.00034 0.00028
F22 0.00121 0.00844 -0.00147
F23 0.00022 -0.00099 0.00024
F24 0.00031 -0.00007 -0.00039
F25 0.00007 -0.00038 -0.00008
F26 0.00024 -0.00027 -0.00007
F27 -0.00069 -0.00009 -0.00114
F28 -0.00048 0.00080 -0.00019
F29 0.00009 -0.00062 0.00005
F30 -0.00090 0.00052 -0.00139
F31 -0.00173 -0.00608 -0.00477
F32 0.00005 -0.00002 -0.00023
F33 0.00017 -0.00086 -0.00052
F34 0.00003 -0.00083 0.00072
F35 -0.01634 -0.05040 0.01170
F36 -0.00034 0.00006 -0.00012
F37 0.00002 0.00008 -0.00022
F38 0.00206 0.00211 -0.00087
F39 0.00002 0.00013 -0.00057
F40 0.00027 -0.00010 -0.00008
F41 0.00016 -0.00025 0.00080
F42 -0.00008 -0.00079 -0.00101
F43 -0.00008 0.00076 0.00084
F44 0.00075 0.00001 -0.00058
Ge1 -0.00162 -0.00346 0.00041
Ge2 -0.00003 0.00182 0.00070
Ge3 0.00048 0.00236 0.00121
Ru1 0.01219 0.04206 -0.00594
Ru2 -0.00230 0.00053 0.00029
Ru3 -0.00095 0.00148 -0.00419
Hg1 -0.00148 -0.00640 -0.00305
Hg2 -0.00313 0.00168 -0.00358
Pb1 0.00114 0.00283 0.00268
Pb2 0.00005 -0.00190 -0.00079
Pb3 0.00020 -0.00076 0.00052
Pb4 -0.00028 -0.00131 -0.00036

F35 moved by -0.00261 -0.01477 0.00000; energy -141490.061396
F1 -0.00008 -0.00006 -0.00034
F2 -0.00090 0.00210 -0.00641
F3 0.00147 0.00031 -0.01284
F4 -0.00056 0.00025 0.00049
F5 0.00044 -0.00020 -0.00105
F6 -0.00071 0.00127 0.00038
F7 -0.00341 -0.00265 -0.00316
F8 0.00070 -0.00007 0.00086
F9 -0.00030 0.00005 0.00015
F10 -0.00092 0.00060 -0.00276
F11 0.00023 -0.00021 0.00006
F12 0.00058 -0.00047 -0.00148
F13 -0.00025 -0.00046 0.00020
F14 -0.00010 0.00006 -0.00004
F15 0.00103 0.00105 -0.00065
F16 0.00062 -0.00815 0.01375
F17 -0.00716 0.00036 0.00654
F18 -0.00315 0.00096 0.00201
F19 0.00055 -0.00036 -0.00044
F20 0.00015 -0.00092 0.00036
F21 -0.00024 0.00069 0.00047
F22 -0.00098 -0.00840 0.00227
F23 0.00015 -0.00083 0.00035
F24 -0.00060 -0.00003 0.00035
F25 0.00000 -0.00028 0.00039
F26 0.00051 -0.00013 0.00029
F27 -0.00065 -0.00013 -0.00067
F28 -0.00032 0.00044 0.00038
F29 0.00020 -0.00061 0.00081
F30 0.00172 -0.00111 0.00183
F31 0.00176 0.00673 0.00518
F32 -0.00040 -0.00068 -0.00013
F33 -0.00044 -0.00086 0.00000
F34 0.00001 -0.00079 0.00137
F35 0.01643 0.04912 -0.00902
F36 -0.00035 0.00027 0.00020
F37 0.00010 0.00023 0.00011
F38 -0.00206 -0.00136 0.00046
F39 0.00041 -0.00008 0.00002
F40 0.00049 -0.00037 0.00073
F41 -0.00025 0.00053 0.00000
F42 -0.00087 0.00093 0.00161
F43 -0.00009 0.00064 0.00057
F44 -0.00014 0.00018 0.00033
Ge1 -0.00311 0.00009 0.00309
Ge2 -0.00004 0.00121 -0.00225
Ge3 0.00086 0.00158 -0.00045
Ru1 -0.00615 -0.04005 0.00172
Ru2 -0.00027 0.00175 -0.00282
Ru3 0.00227 -0.00311 0.00187
Hg1 0.00240 0.00600 0.00218
Hg2 0.00101 -0.00154 0.00025
Pb1 0.00024 -0.00422 -0.00269
Pb2 -0.00031 -0.00076 -0.00160
Pb3 0.00026 0.00009 -0.00214
Pb4 0.00024 0.00141 -0.00070

F35 moved by 0.00295 0.00248 0.01450; energy -141490.059222
F1 0.00017 0.00031 -0.00169
F2 0.01544 0.00214 0.00671
F3 -0.00492 0.01338 0.00574
F4 -0.00124 0.00007 0.00063
F5 0.00054 0.00029 -0.00284
F6 0.00466 0.00189 0.00290
F7 0.00297 0.00243 0.00208
F8 0.00084 -0.00036 0.00060
F9 -0.00148 0.00148 0.00164
F10 0.00604 0.00314 0.01879
F11 0.00004 -0.00018 -0.00132
F12 0.00129 -0.00009 -0.00400
F13 -0.00168 -0.00190 0.00045
F14 0.00262 0.00128 0.00073
F15 0.00020 0.00196 -0.00216
F16 -0.00036 -0.01428 -0.00066
F17 -0.01419 -0.00393 -0.00370
F18 -0.00343 -0.00125 -0.00028
F19 -0.00019 0.00004 -0.00195
F20 0.00083 0.00008 0.00025
F21 0.00017 0.00144 0.00066
F22 -0.00167 -0.00423 -0.00144
F23 0.00051 0.00012 0.00280
F24 -0.00079 0.00031 0.00129
F25 0.00008 -0.00122 0.00203
F26 0.00011 -0.00030 0.00172
F27 -0.00047 -0.00008 0.00147
F28 -0.00012 0.00045 0.00123
F29 0.00054 -0.00074 0.00297
F30 0.00124 -0.00112 0.00227
F31 0.00011 -0.00266 0.02742
F32 -0.00109 -0.00134 -0.00007
F33 -0.00164 -0.00088 0.00170
F34 -0.00013 -0.00076 0.00235
F35 -0.00469 0.00008 -0.35617
F36 0.00001 0.00113 0.00133
F37 0.00043 0.00079 0.00169
F38 -0.00225 -0.00107 0.00065
F39 0.00159 0.00047 0.00175
F40 0.00073 -0.00072 0.00186
F41 0.00111 -0.00090 0.00283
F42 -0.00054 0.00059 0.00239
F43 -0.00042 0.00314 0.00348
F44 -0.00103 0.00016 0.00160
Ge1 -0.00284 -0.00188 0.00931
Ge2 0.00075 0.00200 -0.00779
Ge3 0.00105 -0.00080 -0.00864
Ru1 -0.00109 -0.00451 0.30673
Ru2 0.00225 0.00420 -0.00529
Ru3 -0.01064 -0.00691 -0.01090
Hg1 0.00184 0.00101 0.00890
Hg2 -0.00074 -0.00065 0.00870
Pb1 0.01142 0.01225 -0.01560
Pb2 -0.00207 -0.00240 -0.00274
Pb3 -0.00006 -0.00032 -0.00779
Pb4 0.00017 -0.00113 -0.00463

F35 moved by -0.00295 -0.00248 -0.01450; energy -141490.059334
F1 0.00000 0.00083 0.00176
F2 -0.01546 -0.00305 -0.00609
F3 0.00375 -0.01313 -0.00508
F4 0.00132 0.00055 -0.00061
F5 0.00029 -0.00020 0.00189
F6 -0.00493 -0.00079 -0.00135
F7 -0.00323 -0.00354 -0.00081
F8 0.00078 0.00050 0.00053
F9 0.00001 -0.00024 -0.00027
F10 -0.00657 -0.00337 -0.02042
F11 0.00026 0.00034 0.00190
F12 -0.00059 -0.00020 0.00157
F13 0.00176 0.00136 -0.00051
F14 -0.00231 -0.00125 -0.00058
F15 0.00058 0.00077 0.00122
F16 -0.00049 0.01404 0.00101
F17 0.01114 0.00287 0.00281
F18 0.00405 0.00225 0.00301
F19 0.00080 0.00013 0.00156
F20 -0.00057 -0.00110 0.00048
F21 -0.00055 -0.00038 0.00009
F22 0.00193 0.00375 0.00232
F23 -0.00013 -0.00189 -0.00215
F24 0.00048 -0.00040 -0.00129
F25 -0.00001 0.00055 -0.00167
F26 0.00065 -0.00010 -0.00146
F27 -0.00086 -0.00013 -0.00321
F28 -0.00067 0.00079 -0.00102
F29 -0.00024 -0.00048 -0.00204
F30 -0.00031 0.00041 -0.00162
F31 -0.00006 0.00305 -0.02545
F32 0.00071 0.00060 -0.00029
F33 0.00131 -0.00084 -0.00215
F34 0.00017 -0.00085 -0.00022
F35 0.00692 0.00108 0.33105
F36 -0.00067 -0.00077 -0.00121
F37 -0.00029 -0.00046 -0.00175
F38 0.00213 0.00170 -0.00099
F39 -0.00113 -0.00042 -0.00225
F40 0.00004 0.00023 -0.00118
F41 -0.00121 0.00117 -0.00199
F42 -0.00045 -0.00037 -0.00161
F43 0.00024 -0.00171 -0.00201
F44 0.00160 0.00003 -0.00180
Ge1 -0.00188 -0.00151 -0.00562
Ge2 -0.00081 0.00101 0.00600
Ge3 0.00031 0.00463 0.00915
Ru1 0.00530 0.00473 -0.28272
Ru2 -0.00471 -0.00180 0.00269
Ru3 0.01199 0.00532 0.00831
Hg1 -0.00092 -0.00138 -0.00948
Hg2 -0.00137 0.00077 -0.01177
Pb1 -0.01019 -0.01376 0.01558
Pb2 0.00177 -0.00030 0.00036
Pb3 0.00050 -0.00030 0.00596
Pb4 -0.00017 0.00128 0.00345

F36 moved by 0.01500 0.00001 -0.00001; energy -141490.060348
F1 0.00032 0.00068 -0.00080
F2 -0.00208 -0.00109 -0.00005
F3 -0.00105 0.00008 0.00099
F4 0.00032 -0.00038 0.00055
F5 0.00057 0.00023 -0.00192
F6 0.00028 -0.00005 -0.00049
F7 -0.00053 0.00040 -0.00097
F8 0.00188 -0.00104 0.00222
F9 -0.00069 0.00070 0.00042
F10 -0.00093 -0.00049 -0.00064
F11 0.00051 0.00041 -0.00074
F12 0.00137 0.00139 -0.00430
F13 0.00084 -0.00026 0.00041
F14 0.00029 0.00006 -0.00041
F15 0.00052 0.00173 -0.00095
F16 -0.00048 0.00193 0.00050
F17 -0.00061 -0.00062 -0.00022
F18 0.00010 0.00046 0.00051
F19 0.00070 0.00024 -0.00054
F20 -0.00694 0.00189 -0.00449
F21 0.00515 -0.00307 -0.00642
F22 -0.00002 -0.00072 -0.00090
F23 0.04153 -0.01284 0.00963
F24 0.00070 -0.00035 -0.00090
F25 0.00193 -0.00107 0.00107
F26 0.00022 -0.00081 0.00531
F27 0.01660 0.01900 -0.02363
F28 -0.00187 0.01090 0.00304
F29 0.02292 -0.00087 0.01477
F30 -0.00026 -0.00002 -0.00100
F31 0.00073 0.00206 0.00443
F32 0.00369 0.00116 0.00041
F33 0.01362 -0.00136 -0.00563
F34 0.00061 0.00079 0.00276
F35 -0.00011 -0.00050 0.00076
F36 -0.18871 0.00829 0.07294
F37 -0.00001 -0.01726 -0.01504
F38 0.00045 0.00069 -0.00076
F39 -0.00004 -0.00007 -0.00044
F40 0.00228 -0.00179 0.00272
F41 -0.00057 0.00136 -0.00253
F42 0.00052 -0.00022 -0.00067
F43 -0.00031 0.00049 -0.00057
F44 0.00125 -0.00075 0.00022
Ge1 -0.00372 -0.00271 0.00560
Ge2 -0.01106 -0.00140 -0.01287
Ge3 0.07824 -0.00902 -0.02895
Ru1 0.00514 -0.00086 -0.00517
Ru2 -0.00771 0.00398 -0.00565
Ru3 0.00189 -0.00151 0.00514
Hg1 0.00220 -0.00166 0.00214
Hg2 -0.00147 0.00222 0.00168
Pb1 0.00089 -0.00045 0.00243
Pb2 0.01725 0.00578 -0.01201
Pb3 0.00530 -0.00367 -0.00260
Pb4 -0.00162 -0.00003 0.00158

F36 moved by -0.01500 -0.00001 0.00001; energy -141490.060313
F1 -0.00015 0.00047 0.00090
F2 0.00150 0.00008 0.00055
F3 0.00005 -0.00027 -0.00028
F4 -0.00021 0.00102 -0.00053
F5 0.00026 -0.00014 0.00098
F6 -0.00049 0.00112 0.00202
F7 0.00028 -0.00145 0.00220
F8 -0.00026 0.00117 -0.00108
F9 -0.00077 0.00054 0.00094
F10 0.00068 0.00046 0.00003
F11 -0.00021 -0.00023 0.00133
F12 -0.00070 -0.00168 0.00194
F13 -0.00073 -0.00026 -0.00047
F14 0.00003 -0.00004 0.00055
F15 0.00028 0.00098 0.00004
F16 -0.00040 -0.00193 0.00014
F17 -0.00220 -0.00041 -0.00032
F18 0.00066 0.00052 0.00221
F19 -0.00008 -0.00007 0.00017
F20 0.00711 -0.00303 0.00537
F21 -0.00539 0.00395 0.00695
F22 0.00025 0.00038 0.00179
F23 -0.04262 0.01156 -0.00953
F24 -0.00100 0.00025 0.00088
F25 -0.00187 0.00038 -0.00071
F26 0.00042 0.00039 -0.00505
F27 -0.01813 -0.01973 0.02244
F28 0.00092 -0.00952 -0.00273
F29 -0.02174 -0.00040 -0.01346
F30 0.00110 -0.00060 0.00149
F31 -0.00068 -0.00149 -0.00380
F32 -0.00406 -0.00185 -0.00078
F33 -0.01387 -0.00033 0.00518
F34 -0.00059 -0.00238 -0.00063
F35 0.00027 -0.00057 0.00000
F36 0.19700 -0.01195 -0.07807
F37 0.00044 0.01759 0.01494
F38 -0.00049 0.00002 0.00037
F39 0.00048 0.00012 -0.00009
F40 -0.00150 0.00130 -0.00204
F41 0.00049 -0.00108 0.00335
F42 -0.00149 0.00039 0.00133
F43 0.00014 0.00093 0.00200
F44 -0.00069 0.00095 -0.00043
Ge1 -0.00100 -0.00068 -0.00201
Ge2 0.01110 0.00440 0.01100
Ge3 -0.08723 0.01556 0.03614
Ru1 0.00075 0.00291 0.00314
Ru2 0.00519 -0.00167 0.00304
Ru3 -0.00062 -0.00010 -0.00749
Hg1 -0.00130 0.00129 -0.00290
Hg2 -0.00064 -0.00205 -0.00487
Pb1 0.00042 -0.00100 -0.00228
Pb2 -0.01550 -0.00697 0.00794
Pb3 -0.00484 0.00302 0.00090
Pb4 0.00159 0.00015 -0.00269

F36 moved by 0.00261 0.01477 0.00000; energy -141490.061130
F1 0.00042 0.00064 -0.00040
F2 -0.00058 -0.00056 0.00077
F3 -0.00055 -0.00087 0.00058
F4 -0.00070 0.00083 0.00058
F5 0.00047 0.00012 -0.00089
F6 0.00001 0.00037 0.00048
F7 -0.00020 -0.00030 0.00024
F8 0.00079 0.00020 0.00074
F9 -0.00075 0.00069 0.00053
F10 -0.00026 -0.00018 -0.00040
F11 0.00029 -0.00020 0.00006
F12 0.00101 0.00081 -0.00329
F13 0.00045 0.00042 0.00017
F14 0.00016 0.00002 -0.00011
F15 0.00044 0.00177 -0.00061
F16 -0.00038 0.00172 0.00056
F17 -0.00067 -0.00038 -0.00004
F18 0.00038 0.00038 0.00130
F19 0.00039 0.00017 -0.00040
F20 -0.00165 0.00142 -0.00826
F21 -0.00021 -0.00081 0.00007
F22 0.00004 -0.00059 -0.00031
F23 0.00036 -0.00869 0.00183
F24 -0.00014 0.00034 -0.00011
F25 0.00048 -0.00045 0.00009
F26 -0.00125 -0.00181 -0.00036
F27 0.01765 0.00968 -0.01994
F28 0.00382 0.01059 -0.00071
F29 0.00271 -0.00260 0.00299
F30 0.00044 -0.00014 -0.00012
F31 0.00201 0.00204 0.00497
F32 0.00175 0.00096 0.00026
F33 0.00135 -0.00213 -0.00080
F34 0.00036 -0.00099 0.00181
F35 0.00001 -0.00062 0.00143
F36 -0.02494 -0.08343 0.01974
F37 -0.01103 0.00787 0.01618
F38 0.00004 0.00044 -0.00034
F39 0.00039 0.00022 -0.00031
F40 0.00019 0.00004 0.00030
F41 -0.00016 -0.00008 -0.00003
F42 -0.00050 -0.00032 -0.00015
F43 -0.00014 0.00068 0.00006
F44 -0.00091 0.00173 0.00065
Ge1 -0.00305 -0.00202 0.00341
Ge2 -0.00054 0.00337 -0.00329
Ge3 -0.01910 0.03874 0.01364
Ru1 0.00211 0.00018 -0.00648
Ru2 -0.00045 -0.00232 -0.00285
Ru3 0.00068 -0.00032 0.00074
Hg1 0.00157 -0.00148 0.00158
Hg2 -0.00104 0.00053 -0.00139
Pb1 0.00056 -0.00012 0.00058
Pb2 0.02776 0.03136 -0.02329
Pb3 0.00026 -0.00617 -0.00184
Pb4 -0.00015 -0.00072 0.00041

F36 moved by -0.00261 -0.01477 0.00000; energy -141490.061129
F1 -0.00023 0.00052 0.00050
F2 0.00000 -0.00046 -0.00029
F3 -0.00046 0.00071 0.00014
F4 0.00080 -0.00020 -0.00056
F5 0.00037 -0.00003 -0.00005
F6 -0.00022 0.00070 0.00104
F7 -0.00006 -0.00074 0.00098
F8 0.00084 -0.00007 0.00041
F9 -0.00072 0.00055 0.00082
F10 0.00001 0.00014 -0.00021
F11 0.00000 0.00036 0.00054
F12 -0.00032 -0.00109 0.00092
F13 -0.00033 -0.00092 -0.00022
F14 0.00015 0.00001 0.00024
F15 0.00037 0.00094 -0.00030
F16 -0.00050 -0.00171 0.00008
F17 -0.00217 -0.00065 -0.00050
F18 0.00040 0.00059 0.00143
F19 0.00023 0.00000 0.00003
F20 0.00183 -0.00247 0.00887
F21 -0.00012 0.00181 0.00064
F22 0.00020 0.00025 0.00119
F23 0.00034 0.00682 -0.00117
F24 -0.00017 -0.00043 0.00008
F25 -0.00041 -0.00020 0.00024
F26 0.00195 0.00142 0.00055
F27 -0.01932 -0.00994 0.01855
F28 -0.00450 -0.00892 0.00090
F29 -0.00242 0.00133 -0.00202
F30 0.00041 -0.00049 0.00060
F31 -0.00203 -0.00150 -0.00442
F32 -0.00208 -0.00168 -0.00062
F33 -0.00155 0.00042 0.00025
F34 -0.00031 -0.00064 0.00031
F35 0.00016 -0.00044 -0.00068
F36 0.02233 0.08365 -0.01845
F37 0.01096 -0.00754 -0.01598
F38 -0.00008 0.00027 -0.00005
F39 0.00006 -0.00018 -0.00022
F40 0.00060 -0.00054 0.00038
F41 0.00007 0.00037 0.00083
F42 -0.00046 0.00048 0.00079
F43 -0.00003 0.00074 0.00137
F44 0.00154 -0.00157 -0.00088
Ge1 -0.00169 -0.00136 0.00019
Ge2 0.00046 -0.00035 0.00164
Ge3 0.02081 -0.03550 -0.01319
Ru1 0.00386 0.00185 0.00454
Ru2 -0.00214 0.00468 0.00025
Ru3 0.00062 -0.00129 -0.00305
Hg1 -0.00064 0.00108 -0.00231
Hg2 -0.00108 -0.00039 -0.00183
Pb1 0.00074 -0.00132 -0.00039
Pb2 -0.02639 -0.03343 0.01949
Pb3 0.00021 0.00553 0.00009
Pb4 0.00011 0.00082 -0.00149

F36 moved by 0.00295 0.00248 0.01450; energy -141490.061191
F1 -0.00068 0.00049 0.00102
F2 0.00033 0.00015 0.00113
F3 -0.00027 0.00033 0.00052
F4 0.00110 -0.00027 -0.00124
F5 0.00030 -0.00012 0.00122
F6 -0.00049 0.00120 0.00217
F7 0.00034 -0.00149 0.00239
F8 0.00009 0.00082 -0.00090
F9 -0.00075 0.00047 0.00125
F10 0.00027 0.00035 0.00039
F11 -0.00001 0.00001 0.00102
F12 -0.00045 -0.00064 -0.00013
F13 -0.00010 -0.00026 -0.00057
F14 0.00020 0.00001 0.00059
F15 0.00026 0.00110 0.00004
F16 -0.00058 -0.00082 0.00048
F17 -0.00065 -0.00022 0.00011
F18 0.00059 0.00043 0.00234
F19 0.00044 -0.00003 0.00039
F20 0.00229 -0.01030 0.01493
F21 -0.00322 0.00176 0.00266
F22 0.00010 0.00066 0.00237
F23 0.01095 -0.00456 -0.00503
F24 -0.00078 0.00024 0.00077
F25 0.00022 -0.00106 0.00044
F26 0.00778 -0.00078 0.00716
F27 -0.01459 -0.01166 0.00587
F28 0.00064 -0.00096 -0.00408
F29 0.00326 -0.00059 -0.00503
F30 0.00110 -0.00061 0.00195
F31 0.00168 0.00177 0.00202
F32 -0.00110 -0.00112 -0.00103
F33 -0.00452 -0.00079 0.00032
F34 0.00043 -0.00011 0.00059
F35 0.00007 -0.00071 0.00191
F36 0.03689 -0.00665 -0.08724
F37 -0.01342 0.02348 0.01677
F38 -0.00055 -0.00009 0.00059
F39 0.00069 -0.00011 0.00015
F40 -0.00090 0.00063 -0.00184
F41 0.00030 -0.00106 0.00283
F42 -0.00021 0.00097 0.00256
F43 -0.00028 0.00124 0.00199
F44 0.00091 0.00004 -0.00127
Ge1 -0.00129 -0.00111 -0.00154
Ge2 -0.00371 0.00113 0.00098
Ge3 -0.01691 0.01169 0.03879
Ru1 0.00044 -0.00014 -0.00492
Ru2 -0.00013 0.00091 0.00431
Ru3 0.00018 -0.00013 -0.00750
Hg1 -0.00175 0.00187 -0.00469
Hg2 -0.00072 -0.00107 -0.00409
Pb1 0.00090 -0.00123 -0.00425
Pb2 -0.00274 -0.00344 0.01467
Pb3 -0.00241 -0.00058 -0.00065
Pb4 0.00043 0.00094 -0.00370

F36 moved by -0.00295 -0.00248 -0.01450; energy -141490.061192
F1 0.00088 0.00066 -0.00093
F2 -0.00092 -0.00117 -0.00066
F3 -0.00074 -0.00050 0.00021
F4 -0.00101 0.00090 0.00128
F5 0.00054 0.00021 -0.00216
F6 0.00028 -0.00013 -0.00064
F7 -0.00059 0.00045 -0.00116
F8 0.00154 -0.00069 0.00207
F9 -0.00072 0.00077 0.00010
F10 -0.00052 -0.00039 -0.00099
F11 0.00030 0.00016 -0.00042
F12 0.00114 0.00034 -0.00221
F13 0.00021 -0.00024 0.00051
F14 0.00012 0.00001 -0.00045
F15 0.00054 0.00161 -0.00095
F16 -0.00030 0.00084 0.00017
F17 -0.00219 -0.00080 -0.00065
F18 0.00018 0.00055 0.00038
F19 0.00018 0.00020 -0.00076
F20 -0.00212 0.00961 -0.01463
F21 0.00292 -0.00077 -0.00197
F22 0.00013 -0.00101 -0.00150
F23 -0.01048 0.00276 0.00573
F24 0.00047 -0.00033 -0.00080
F25 -0.00014 0.00040 -0.00012
F26 -0.00683 0.00033 -0.00663
F27 0.01309 0.01128 -0.00771
F28 -0.00149 0.00220 0.00431
F29 -0.00296 -0.00067 0.00592
F30 -0.00025 -0.00001 -0.00148
F31 -0.00168 -0.00123 -0.00140
F32 0.00075 0.00039 0.00068
F33 0.00427 -0.00094 -0.00085
F34 -0.00038 -0.00150 0.00151
F35 0.00009 -0.00036 -0.00115
F36 -0.03629 0.00640 0.08690
F37 0.01320 -0.02254 -0.01655
F38 0.00051 0.00080 -0.00099
F39 -0.00024 0.00016 -0.00068
F40 0.00168 -0.00113 0.00251
F41 -0.00038 0.00134 -0.00202
F42 -0.00074 -0.00080 -0.00191
F43 0.00011 0.00018 -0.00057
F44 -0.00032 0.00014 0.00105
Ge1 -0.00346 -0.00227 0.00512
Ge2 0.00358 0.00188 -0.00254
Ge3 0.01716 -0.00774 -0.03797
Ru1 0.00555 0.00218 0.00292
Ru2 -0.00241 0.00145 -0.00691
Ru3 0.00112 -0.00147 0.00516
Hg1 0.00270 -0.00228 0.00397
Hg2 -0.00140 0.00121 0.00086
Pb1 0.00040 -0.00022 0.00442
Pb2 0.00253 0.00069 -0.01699
Pb3 0.00286 -0.00009 -0.00102
Pb4 -0.00046 -0.00083 0.00262

F37 moved by 0.01500 0.00001 -0.00001; energy -141490.060814
F1 0.00014 0.00059 0.00007
F2 -0.00049 -0.00057 0.00028
F3 -0.00076 0.00029 0.00074
F4 -0.00007 0.00015 0.00029
F5 0.00042 0.00006 -0.00025
F6 -0.00020 0.00067 0.00093
F7 -0.00030 -0.00023 0.00034
F8 0.00145 -0.00038 0.00168
F9 -0.00065 0.00073 0.00076
F10 -0.00055 -0.00023 -0.00016
F11 0.00020 0.00001 0.00036
F12 0.00062 -0.00008 -0.00156
F13 0.00024 -0.00019 0.00015
F14 -0.00002 0.00006 0.00000
F15 0.00044 0.00147 -0.00039
F16 -0.00050 0.00038 0.00038
F17 -0.00147 -0.00052 -0.00015
F18 0.00048 0.00040 0.00149
F19 0.00039 0.00013 -0.00006
F20 -0.00074 -0.00046 -0.00046
F21 0.00015 0.00047 0.00042
F22 0.00010 -0.00007 0.00072
F23 0.00163 0.00410 0.00676
F24 -0.00068 -0.00001 -0.00010
F25 0.00151 0.00240 -0.00156
F26 0.00595 -0.00301 0.00125
F27 -0.00305 0.00432 -0.00085
F28 0.00491 0.00286 -0.00709
F29 0.00315 -0.00082 0.00231
F30 0.00161 -0.00022 0.00191
F31 -0.00019 0.00050 0.00078
F32 0.00141 0.00018 0.00005
F33 0.04148 0.01344 -0.00700
F34 0.00495 -0.00286 0.00135
F35 -0.00001 -0.00056 0.00078
F36 -0.00070 -0.01097 -0.01171
F37 -0.12830 -0.12657 -0.06375
F38 0.00003 0.00008 -0.00015
F39 0.00280 0.00022 0.00076
F40 0.00556 -0.00591 0.00436
F41 -0.00092 0.00232 -0.00369
F42 0.00139 -0.00022 -0.00157
F43 -0.00058 0.00177 0.00176
F44 0.00208 -0.00031 -0.00112
Ge1 -0.00261 -0.00175 0.00163
Ge2 -0.02104 -0.00102 0.00296
Ge3 0.08952 0.12346 0.07718
Ru1 0.00375 0.00016 -0.00215
Ru2 -0.00476 0.00269 -0.00422
Ru3 0.00250 -0.00197 -0.00110
Hg1 0.00082 -0.00043 -0.00069
Hg2 -0.00115 0.00027 -0.00204
Pb1 -0.00057 0.00023 -0.00080
Pb2 -0.00544 0.00080 0.00293
Pb3 -0.00330 -0.00512 -0.00272
Pb4 -0.00066 -0.00075 -0.00005

F37 moved by -0.01500 -0.00001 0.00001; energy -141490.060807
F1 0.00004 0.00056 0.00004
F2 -0.00009 -0.00044 0.00021
F3 -0.00025 -0.00046 -0.00002
F4 0.00017 0.00048 -0.00027
F5 0.00042 0.00003 -0.00067
F6 0.00000 0.00041 0.00060
F7 0.00004 -0.00081 0.00088
F8 0.00018 0.00052 -0.00054
F9 -0.00082 0.00051 0.00060
F10 0.00028 0.00019 -0.00045
F11 0.00009 0.00015 0.00024
F12 0.00006 -0.00021 -0.00081
F13 -0.00012 -0.00031 -0.00021
F14 0.00034 -0.00003 0.00014
F15 0.00036 0.00124 -0.00051
F16 -0.00038 -0.00037 0.00026
F17 -0.00136 -0.00050 -0.00039
F18 0.00030 0.00057 0.00125
F19 0.00023 0.00004 -0.00031
F20 0.00101 -0.00059 0.00123
F21 -0.00054 0.00058 0.00035
F22 0.00013 -0.00027 0.00017
F23 -0.00125 -0.00594 -0.00626
F24 0.00039 -0.00009 0.00006
F25 -0.00144 -0.00312 0.00191
F26 -0.00514 0.00251 -0.00098
F27 0.00176 -0.00448 -0.00094
F28 -0.00564 -0.00155 0.00709
F29 -0.00290 -0.00041 -0.00149
F30 -0.00074 -0.00039 -0.00138
F31 0.00023 0.00008 -0.00014
F32 -0.00176 -0.00090 -0.00041
F33 -0.04306 -0.01570 0.00667
F34 -0.00485 0.00127 0.00076
F35 0.00017 -0.00051 0.00000
F36 -0.00024 0.01130 0.01191
F37 0.12928 0.13159 0.06638
F38 -0.00007 0.00063 -0.00024
F39 -0.00231 -0.00018 -0.00127
F40 -0.00490 0.00558 -0.00377
F41 0.00086 -0.00202 0.00445
F42 -0.00236 0.00040 0.00228
F43 0.00040 -0.00033 -0.00030
F44 -0.00147 0.00049 0.00088
Ge1 -0.00212 -0.00163 0.00194
Ge2 0.02104 0.00412 -0.00461
Ge3 -0.08775 -0.12396 -0.07912
Ru1 0.00219 0.00189 0.00013
Ru2 0.00219 -0.00034 0.00165
Ru3 -0.00118 0.00033 -0.00123
Hg1 0.00010 0.00004 -0.00008
Hg2 -0.00097 -0.00014 -0.00122
Pb1 0.00188 -0.00167 0.00091
Pb2 0.00527 -0.00338 -0.00533
Pb3 0.00371 0.00436 0.00102
Pb4 0.00060 0.00087 -0.00106

F37 moved by 0.00261 0.01477 0.00000; energy -141490.059446
F1 -0.00006 0.00055 0.00026
F2 -0.00035 -0.00034 0.00055
F3 -0.00066 0.00028 0.00076
F4 0.00052 -0.00014 -0.00083
F5 0.00039 0.00007 0.00032
F6 -0.00014 0.00063 0.00076
F7 -0.00030 -0.00013 0.00022
F8 -0.00002 0.00090 -0.00119
F9 -0.00083 0.00094 0.00089
F10 -0.00049 -0.00028 -0.00038
F11 0.00016 -0.00016 0.00055
F12 0.00032 -0.00037 -0.00130
F13 0.00067 0.00110 -0.00004
F14 0.00059 0.00057 0.00012
F15 0.00036 0.00141 -0.00038
F16 -0.00049 0.00043 0.00040
F17 -0.00097 -0.00031 -0.00015
F18 0.00051 0.00040 0.00162
F19 0.00038 0.00005 -0.00007
F20 0.00010 -0.00167 0.00127
F21 -0.00084 0.00101 0.00147
F22 0.00014 0.00005 0.00104
F23 0.00294 -0.00083 0.00454
F24 -0.00190 0.00271 0.00197
F25 0.00034 0.00271 -0.00177
F26 -0.00193 -0.00006 -0.00095
F27 0.00220 0.01333 0.00058
F28 0.00560 -0.00067 -0.00714
F29 0.00083 -0.00106 0.00117
F30 0.00194 -0.00055 0.00219
F31 0.00023 0.00072 0.00157
F32 0.00003 -0.00143 -0.00028
F33 0.02609 0.00340 -0.00484
F34 0.00323 -0.00382 0.00115
F35 -0.00001 -0.00060 0.00111
F36 -0.01738 0.00894 0.02289
F37 -0.14349 -0.28726 -0.14851
F38 -0.00052 -0.00034 0.00036
F39 0.00395 0.00076 0.00168
F40 -0.00632 0.00413 -0.00470
F41 0.00100 0.00293 -0.00796
F42 0.00032 -0.00062 -0.00169
F43 -0.00063 0.00241 0.00179
F44 0.00065 0.00063 -0.00098
Ge1 -0.00223 -0.00144 0.00093
Ge2 -0.00985 0.00163 0.00312
Ge3 0.13389 0.25601 0.13905
Ru1 0.00271 -0.00040 -0.00341
Ru2 0.00090 -0.00088 0.00451
Ru3 0.00200 -0.00298 0.00078
Hg1 0.00019 0.00009 -0.00105
Hg2 -0.00114 -0.00049 -0.00203
Pb1 -0.00015 0.00092 -0.00131
Pb2 0.00366 0.00899 -0.00346
Pb3 -0.00674 -0.00893 -0.00342
Pb4 0.00061 -0.00292 -0.00178

F37 moved by -0.00261 -0.01477 0.00000; energy -141490.059343
F1 0.00024 0.00060 -0.00015
F2 -0.00023 -0.00068 -0.00006
F3 -0.00036 -0.00044 -0.00004
F4 -0.00041 0.00076 0.00085
F5 0.00044 0.00002 -0.00123
F6 -0.00007 0.00045 0.00078
F7 0.00004 -0.00091 0.00099
F8 0.00164 -0.00076 0.00232
F9 -0.00064 0.00031 0.00047
F10 0.00022 0.00025 -0.00023
F11 0.00014 0.00032 0.00007
F12 0.00036 0.00007 -0.00106
F13 -0.00055 -0.00160 -0.00002
F14 -0.00026 -0.00053 0.00002
F15 0.00044 0.00131 -0.00052
F16 -0.00039 -0.00042 0.00024
F17 -0.00186 -0.00072 -0.00039
F18 0.00027 0.00057 0.00112
F19 0.00024 0.00012 -0.00030
F20 0.00015 0.00063 -0.00050
F21 0.00046 0.00003 -0.00071
F22 0.00010 -0.00038 -0.00014
F23 -0.00256 -0.00090 -0.00396
F24 0.00154 -0.00275 -0.00193
F25 -0.00028 -0.00332 0.00207
F26 0.00266 -0.00032 0.00117
F27 -0.00366 -0.01397 -0.00243
F28 -0.00634 0.00186 0.00724
F29 -0.00053 -0.00017 -0.00027
F30 -0.00107 -0.00009 -0.00165
F31 -0.00019 -0.00014 -0.00094
F32 -0.00039 0.00070 -0.00008
F33 -0.02660 -0.00501 0.00437
F34 -0.00317 0.00216 0.00095
F35 0.00017 -0.00047 -0.00034
F36 0.01700 -0.00866 -0.02317
F37 0.15562 0.30531 0.16241
F38 0.00048 0.00103 -0.00074
F39 -0.00339 -0.00070 -0.00215
F40 0.00701 -0.00462 0.00534
F41 -0.00112 -0.00260 0.00882
F42 -0.00128 0.00079 0.00233
F43 0.00044 -0.00094 -0.00030
F44 -0.00003 -0.00044 0.00072
Ge1 -0.00250 -0.00194 0.00263
Ge2 0.00979 0.00139 -0.00471
Ge3 -0.14442 -0.26963 -0.15190
Ru1 0.00325 0.00243 0.00140
Ru2 -0.00348 0.00326 -0.00707
Ru3 -0.00068 0.00128 -0.00309
Hg1 0.00073 -0.00048 0.00028
Hg2 -0.00098 0.00062 -0.00123
Pb1 0.00145 -0.00234 0.00145
Pb2 -0.00386 -0.01164 0.00097
Pb3 0.00704 0.00829 0.00166
Pb4 -0.00064 0.00300 0.00065

F37 moved by 0.00295 0.00248 0.01450; energy -141490.060160
F1 -0.00004 0.00060 0.00078
F2 -0.00034 -0.00030 0.00086
F3 -0.00077 0.00065 0.00115
F4 0.00064 -0.00040 -0.00008
F5 0.00027 -0.00006 0.00112
F6 -0.00053 0.00120 0.00236
F7 0.00061 -0.00224 0.00332
F8 0.00090 -0.00006 0.00098
F9 -0.00075 0.00060 0.00090
F10 0.00083 0.00047 0.00027
F11 0.00010 0.00009 0.00099
F12 -0.00010 -0.00044 0.00038
F13 0.00024 0.00004 -0.00007
F14 -0.00060 -0.00040 0.00035
F15 0.00031 0.00127 0.00013
F16 -0.00043 0.00031 0.00076
F17 -0.00095 -0.00036 0.00029
F18 0.00059 0.00031 0.00222
F19 0.00030 0.00005 0.00052
F20 0.00039 -0.00141 0.00237
F21 -0.00066 0.00096 0.00142
F22 0.00007 0.00026 0.00175
F23 0.00759 0.00669 0.00703
F24 -0.00169 0.00218 0.00131
F25 0.00054 0.00124 -0.00147
F26 0.00369 -0.00193 -0.00091
F27 -0.00105 0.00296 -0.00435
F28 -0.00386 -0.00285 0.00115
F29 -0.00029 -0.00063 -0.00226
F30 0.00230 0.00018 0.00221
F31 0.00015 0.00067 0.00238
F32 0.00004 -0.00115 -0.00025
F33 0.00995 0.00140 -0.00682
F34 0.00229 -0.00206 0.00014
F35 -0.00005 -0.00069 0.00234
F36 -0.01753 0.01788 0.01826
F37 -0.10630 -0.20599 -0.16497
F38 -0.00048 -0.00005 0.00033
F39 0.00208 0.00023 0.00030
F40 0.00263 -0.00307 -0.00002
F41 -0.00262 -0.00806 0.01279
F42 0.00016 -0.00003 -0.00064
F43 -0.00019 0.00084 0.00097
F44 0.00170 -0.00005 -0.00158
Ge1 -0.00181 -0.00160 -0.00187
Ge2 -0.00800 0.00129 0.00557
Ge3 0.11113 0.18956 0.13902
Ru1 0.00280 -0.00059 -0.00631
Ru2 -0.00300 0.00306 -0.00020
Ru3 -0.00097 0.00330 -0.00852
Hg1 -0.00011 0.00037 -0.00363
Hg2 -0.00086 -0.00017 -0.00426
Pb1 -0.00045 -0.00003 -0.00322
Pb2 0.00643 0.00358 -0.00537
Pb3 -0.00562 -0.00649 0.00133
Pb4 0.00134 -0.00114 -0.00123

F37 moved by -0.00295 -0.00248 -0.01450; energy -141490.060125
F1 0.00023 0.00055 -0.00067
F2 -0.00023 -0.00071 -0.00037
F3 -0.00023 -0.00083 -0.00044
F4 -0.00055 0.00104 0.00011
F5 0.00057 0.00014 -0.00204
F6 0.00032 -0.00012 -0.00082
F7 -0.00086 0.00117 -0.00206
F8 0.00073 0.00019 0.00018
F9 -0.00072 0.00064 0.00046
F10 -0.00107 -0.00049 -0.00088
F11 0.00019 0.00007 -0.00038
F12 0.00078 0.00015 -0.00273
F13 -0.00013 -0.00055 0.00001
F14 0.00090 0.00042 -0.00021
F15 0.00049 0.00144 -0.00103
F16 -0.00045 -0.00031 -0.00011
F17 -0.00189 -0.00066 -0.00082
F18 0.00018 0.00066 0.00051
F19 0.00032 0.00012 -0.00089
F20 -0.00012 0.00037 -0.00160
F21 0.00029 0.00009 -0.00065
F22 0.00016 -0.00061 -0.00086
F23 -0.00748 -0.00871 -0.00671
F24 0.00135 -0.00222 -0.00130
F25 -0.00047 -0.00187 0.00177
F26 -0.00295 0.00152 0.00112
F27 -0.00028 -0.00311 0.00260
F28 0.00309 0.00413 -0.00092
F29 0.00060 -0.00059 0.00318
F30 -0.00141 -0.00078 -0.00167
F31 -0.00011 -0.00010 -0.00175
F32 -0.00041 0.00043 -0.00011
F33 -0.01000 -0.00301 0.00637
F34 -0.00221 0.00042 0.00196
F35 0.00021 -0.00037 -0.00157
F36 0.01730 -0.01807 -0.01846
F37 0.11279 0.21952 0.16869
F38 0.00045 0.00075 -0.00073
F39 -0.00160 -0.00018 -0.00082
F40 -0.00183 0.00258 0.00074
F41 0.00241 0.00813 -0.01175
F42 -0.00112 0.00020 0.00127
F43 0.00002 0.00058 0.00046
F44 -0.00109 0.00023 0.00134
Ge1 -0.00292 -0.00177 0.00543
Ge2 0.00783 0.00171 -0.00715
Ge3 -0.11639 -0.19805 -0.14202
Ru1 0.00314 0.00266 0.00431
Ru2 0.00044 -0.00071 -0.00243
Ru3 0.00226 -0.00490 0.00616
Hg1 0.00102 -0.00076 0.00286
Hg2 -0.00125 0.00030 0.00100
Pb1 0.00174 -0.00139 0.00337
Pb2 -0.00668 -0.00631 0.00289
Pb3 0.00597 0.00573 -0.00299
Pb4 -0.00136 0.00123 0.00016

F38 moved by 0.01500 0.00001 -0.00001; energy -141490.061181
F1 -0.00310 0.00002 0.00021
F2 -0.00037 -0.00050 -0.00036
F3 -0.00024 -0.00061 0.00010
F4 0.00054 0.00017 -0.00055
F5 0.01117 0.01048 0.01967
F6 0.00018 -0.00027 0.00114
F7 0.00031 -0.00071 0.00111
F8 0.00038 0.00063 -0.00064
F9 -0.00330 0.00399 0.00218
F10 0.00351 0.00512 0.00253
F11 -0.00010 -0.00267 0.00200
F12 0.00010 -0.00015 -0.00087
F13 0.00017 -0.00010 -0.00030
F14 0.00497 0.00336 0.00160
F15 0.00030 0.00454 0.00112
F16 -0.00058 0.00102 0.00024
F17 -0.00040 -0.00024 -0.00051
F18 -0.00063 0.00021 0.00088
F19 0.00274 0.00036 0.00166
F20 -0.00029 -0.00054 -0.00013
F21 -0.00028 0.00024 0.00010
F22 -0.00126 -0.00067 0.00068
F23 0.00017 -0.00099 -0.00020
F24 0.00823 0.00358 -0.00572
F25 -0.00061 0.00237 -0.00150
F26 0.00012 0.00028 0.00019
F27 -0.00043 -0.00007 -0.00117
F28 -0.00034 0.00032 -0.00042
F29 -0.00026 -0.00034 -0.00052
F30 0.00329 -0.00029 0.00226
F31 0.00020 0.00076 -0.00147
F32 -0.00042 -0.00059 -0.00038
F33 -0.00007 -0.00092 -0.00052
F34 -0.00017 -0.00124 0.00132
F35 0.00136 0.00133 -0.00248
F36 0.00013 0.00015 -0.00059
F37 0.00012 -0.00037 -0.00045
F38 -0.07902 -0.06626 0.01515
F39 -0.00615 -0.00376 0.00220
F40 -0.00026 0.00005 -0.00122
F41 0.00102 -0.00143 0.00172
F42 -0.00017 0.00361 0.00291
F43 -0.00010 0.00241 0.00237
F44 0.00049 0.00004 -0.00066
Ge1 0.00144 -0.00291 -0.01166
Ge2 0.00133 -0.00073 -0.00168
Ge3 -0.00003 0.00261 0.00212
Ru1 0.00186 -0.00059 0.00294
Ru2 -0.00087 0.00072 0.00205
Ru3 -0.00670 -0.00355 -0.00577
Hg1 -0.00013 0.00044 0.00043
Hg2 -0.00059 -0.00001 -0.00129
Pb1 0.04439 0.02135 -0.01698
Pb2 0.00049 -0.00105 0.00008
Pb3 -0.00097 0.00226 -0.00271
Pb4 0.01882 0.01916 -0.01024

F38 moved by -0.01500 -0.00001 0.00001; energy -141490.061170
F1 0.00327 0.00109 -0.00020
F2 -0.00018 -0.00050 0.00085
F3 -0.00076 0.00046 0.00061
F4 -0.00044 0.00047 0.00058
F5 -0.01007 -0.01011 -0.02010
F6 -0.00041 0.00139 0.00045
F7 -0.00055 -0.00036 0.00015
F8 0.00124 -0.00049 0.00179
F9 0.00173 -0.00274 -0.00076
F10 -0.00357 -0.00505 -0.00316
F11 0.00037 0.00282 -0.00140
F12 0.00058 -0.00014 -0.00151
F13 -0.00006 -0.00041 0.00024
F14 -0.00470 -0.00335 -0.00149
F15 0.00049 -0.00181 -0.00202
F16 -0.00029 -0.00103 0.00040
F17 -0.00244 -0.00079 -0.00003
F18 0.00134 0.00086 0.00174
F19 -0.00211 -0.00019 -0.00201
F20 0.00056 -0.00050 0.00089
F21 -0.00010 0.00080 0.00066
F22 0.00156 0.00021 0.00011
F23 0.00020 -0.00080 0.00081
F24 -0.00824 -0.00367 0.00547
F25 0.00066 -0.00301 0.00183
F26 0.00064 -0.00068 0.00005
F27 -0.00091 -0.00014 -0.00062
F28 -0.00046 0.00092 0.00062
F29 0.00055 -0.00089 0.00143
F30 -0.00256 -0.00041 -0.00176
F31 -0.00017 -0.00019 0.00211
F32 0.00006 -0.00013 0.00002
F33 -0.00024 -0.00080 0.00004
F34 0.00022 -0.00039 0.00080
F35 -0.00119 -0.00240 0.00321
F36 -0.00081 0.00019 0.00069
F37 0.00002 0.00068 0.00035
F38 0.08124 0.06770 -0.01669
F39 0.00667 0.00368 -0.00263
F40 0.00102 -0.00054 0.00188
F41 -0.00111 0.00171 -0.00091
F42 -0.00076 -0.00339 -0.00217
F43 -0.00005 -0.00104 -0.00098
F44 0.00009 0.00015 0.00044
Ge1 -0.00604 -0.00042 0.01522
Ge2 -0.00139 0.00371 -0.00005
Ge3 0.00139 0.00129 -0.00145
Ru1 0.00409 0.00267 -0.00493
Ru2 -0.00165 0.00161 -0.00465
Ru3 0.00792 0.00195 0.00345
Hg1 0.00102 -0.00081 -0.00116
Hg2 -0.00149 0.00013 -0.00194
Pb1 -0.04625 -0.02515 0.01860
Pb2 -0.00076 -0.00163 -0.00249
Pb3 0.00129 -0.00292 0.00103
Pb4 -0.01844 -0.01759 0.00858

F38 moved by 0.00261 0.01477 0.00000; energy -141490.060512
F1 -0.00155 0.00004 0.00407
F2 0.00016 -0.00043 -0.00062
F3 -0.00029 -0.00061 0.00008
F4 0.00075 0.00004 -0.00080
F5 0.01070 0.00490 0.01769
F6 -0.00086 0.00166 0.00207
F7 -0.00045 0.00023 0.00054
F8 0.00024 0.00084 -0.00120
F9 -0.00195 0.01356 0.00363
F10 0.00120 0.00488 0.00207
F11 -0.00008 -0.00374 0.00159
F12 0.00034 -0.00023 -0.00082
F13 0.00022 -0.00008 -0.00039
F14 0.00661 0.00466 0.00235
F15 0.00089 0.00522 0.00127
F16 -0.00062 0.00134 0.00030
F17 -0.00051 -0.00018 -0.00060
F18 0.00170 0.00521 -0.00442
F19 0.00248 0.00021 0.00149
F20 -0.00030 -0.00062 -0.00014
F21 -0.00022 0.00004 -0.00020
F22 -0.00081 -0.00252 -0.00031
F23 0.00011 -0.00098 -0.00005
F24 0.00826 0.00089 -0.00491
F25 -0.00070 0.00567 -0.00270
F26 0.00098 0.00125 0.00054
F27 -0.00053 0.00036 -0.00120
F28 -0.00027 0.00008 -0.00061
F29 -0.00023 -0.00019 -0.00067
F30 0.00168 -0.00300 0.00346
F31 0.00020 0.00082 -0.00164
F32 -0.00046 -0.00075 -0.00042
F33 -0.00039 -0.00042 0.00010
F34 0.00059 -0.00240 0.00195
F35 0.00122 0.00137 -0.00201
F36 0.00007 0.00019 -0.00059
F37 -0.00020 -0.00057 -0.00036
F38 -0.08110 -0.15859 0.04881
F39 -0.01187 0.00373 -0.01588
F40 -0.00018 -0.00009 -0.00137
F41 -0.00015 0.00063 0.00070
F42 0.00531 0.01322 0.00986
F43 -0.00115 0.00421 0.00349
F44 0.00104 -0.00022 -0.00170
Ge1 -0.00083 -0.00094 -0.01083
Ge2 -0.00071 -0.00428 -0.00661
Ge3 0.00087 0.00197 0.00139
Ru1 0.00172 -0.00115 0.00300
Ru2 -0.00159 0.00124 0.00344
Ru3 -0.00221 -0.01090 -0.00605
Hg1 0.00054 0.00046 -0.00010
Hg2 0.00025 -0.00117 0.00107
Pb1 0.01819 0.01572 -0.01033
Pb2 0.00039 -0.00069 0.00040
Pb3 0.00378 0.00383 -0.00012
Pb4 0.03970 0.09624 -0.03773

F38 moved by -0.00261 -0.01477 0.00000; energy -141490.060539
F1 0.00170 0.00104 -0.00404
F2 -0.00073 -0.00058 0.00110
F3 -0.00072 0.00045 0.00063
F4 -0.00065 0.00059 0.00082
F5 -0.00964 -0.00485 -0.01830
F6 0.00063 -0.00053 -0.00048
F7 0.00021 -0.00130 0.00071
F8 0.00138 -0.00070 0.00234
F9 0.00027 -0.01189 -0.00207
F10 -0.00123 -0.00475 -0.00267
F11 0.00036 0.00390 -0.00099
F12 0.00034 -0.00006 -0.00157
F13 -0.00011 -0.00043 0.00033
F14 -0.00629 -0.00465 -0.00222
F15 -0.00009 -0.00253 -0.00217
F16 -0.00026 -0.00135 0.00034
F17 -0.00234 -0.00084 0.00006
F18 -0.00100 -0.00435 0.00734
F19 -0.00184 -0.00004 -0.00185
F20 0.00056 -0.00041 0.00088
F21 -0.00016 0.00100 0.00095
F22 0.00110 0.00211 0.00111
F23 0.00026 -0.00082 0.00066
F24 -0.00827 -0.00110 0.00471
F25 0.00077 -0.00634 0.00300
F26 -0.00024 -0.00165 -0.00032
F27 -0.00080 -0.00057 -0.00059
F28 -0.00054 0.00117 0.00081
F29 0.00052 -0.00103 0.00156
F30 -0.00077 0.00237 -0.00289
F31 -0.00016 -0.00025 0.00227
F32 0.00010 0.00003 0.00006
F33 0.00010 -0.00128 -0.00059
F34 -0.00055 0.00080 0.00017
F35 -0.00104 -0.00242 0.00271
F36 -0.00075 0.00015 0.00069
F37 0.00033 0.00088 0.00027
F38 0.07860 0.15212 -0.04601
F39 0.01208 -0.00384 0.01515
F40 0.00095 -0.00039 0.00203
F41 0.00005 -0.00032 0.00010
F42 -0.00649 -0.01355 -0.00955
F43 0.00100 -0.00284 -0.00209
F44 -0.00045 0.00041 0.00147
Ge1 -0.00378 -0.00236 0.01444
Ge2 0.00065 0.00721 0.00503
Ge3 0.00048 0.00191 -0.00071
Ru1 0.00423 0.00322 -0.00496
Ru2 -0.00093 0.00110 -0.00601
Ru3 0.00341 0.00924 0.00372
Hg1 0.00036 -0.00081 -0.00060
Hg2 -0.00237 0.00127 -0.00432
Pb1 -0.01909 -0.01841 0.01139
Pb2 -0.00066 -0.00200 -0.00278
Pb3 -0.00337 -0.00442 -0.00163
Pb4 -0.03512 -0.08729 0.03260

F38 moved by 0.00295 0.00248 0.01450; energy -141490.061468
F1 -0.00045 0.00417 0.00874
F2 -0.00058 -0.00055 0.00051
F3 -0.00052 -0.00012 0.00054
F4 -0.00061 0.00068 0.00092
F5 0.01214 0.00840 0.00623
F6 0.00033 -0.00022 -0.00030
F7 -0.00031 0.00009 -0.00038
F8 0.00134 -0.00045 0.00215
F9 -0.00067 0.00227 -0.00192
F10 -0.00132 -0.00151 -0.00120
F11 0.00064 -0.00072 0.00115
F12 0.00029 -0.00022 0.00104
F13 -0.00001 -0.00030 0.00026
F14 -0.00073 -0.00043 -0.00107
F15 0.00066 0.00251 0.00013
F16 -0.00050 0.00049 0.00060
F17 -0.00144 -0.00057 -0.00008
F18 -0.00157 -0.00278 0.00313
F19 0.00130 0.00036 0.00070
F20 0.00055 -0.00074 0.00146
F21 -0.00021 0.00065 0.00111
F22 0.00067 -0.00161 -0.00062
F23 0.00018 -0.00086 0.00093
F24 -0.00294 -0.00131 -0.00006
F25 -0.00030 -0.00047 0.00032
F26 0.00097 -0.00022 0.00032
F27 -0.00082 -0.00014 -0.00069
F28 -0.00045 0.00096 0.00091
F29 0.00049 -0.00062 0.00186
F30 0.00240 0.00118 -0.00158
F31 0.00001 0.00024 0.00119
F32 0.00007 -0.00010 0.00032
F33 -0.00099 -0.00064 0.00038
F34 0.00053 -0.00022 0.00184
F35 0.00004 -0.00047 0.00051
F36 -0.00074 0.00012 0.00074
F37 0.00008 0.00048 0.00027
F38 -0.01164 0.00684 -0.04132
F39 0.00745 -0.01229 0.01238
F40 0.00080 -0.00055 0.00174
F41 -0.00047 0.00100 -0.00086
F42 0.00269 0.00779 0.00185
F43 0.00045 -0.00080 -0.00091
F44 -0.00040 0.00035 0.00109
Ge1 -0.00580 -0.00411 -0.00519
Ge2 -0.00069 -0.00019 -0.00416
Ge3 0.00168 0.00140 -0.00147
Ru1 0.00346 0.00095 -0.00252
Ru2 -0.00105 0.00110 -0.00565
Ru3 0.00118 0.00028 0.00392
Hg1 0.00152 -0.00053 -0.00195
Hg2 -0.00180 0.00086 -0.00344
Pb1 0.00046 -0.00080 0.00927
Pb2 -0.00053 -0.00108 -0.00494
Pb3 -0.00404 -0.00026 -0.00311
Pb4 -0.00081 -0.00728 0.01491

F38 moved by -0.00295 -0.00248 -0.01450; energy -141490.061474
F1 0.00061 -0.00288 -0.00832
F2 0.00000 -0.00046 -0.00003
F3 -0.00049 -0.00006 0.00018
F4 0.00071 -0.00004 -0.00089
F5 -0.01093 -0.00809 -0.00706
F6 -0.00053 0.00130 0.00182
F7 0.00006 -0.00114 0.00160
F8 0.00029 0.00059 -0.00100
F9 -0.00079 -0.00106 0.00325
F10 0.00109 0.00149 0.00061
F11 -0.00034 0.00088 -0.00055
F12 0.00039 -0.00007 -0.00339
F13 0.00012 -0.00020 -0.00032
F14 0.00103 0.00044 0.00119
F15 0.00015 0.00021 -0.00104
F16 -0.00038 -0.00047 0.00005
F17 -0.00139 -0.00045 -0.00046
F18 0.00237 0.00363 -0.00031
F19 -0.00068 -0.00019 -0.00107
F20 -0.00028 -0.00031 -0.00069
F21 -0.00017 0.00039 -0.00035
F22 -0.00046 0.00126 0.00152
F23 0.00019 -0.00094 -0.00032
F24 0.00261 0.00123 0.00006
F25 0.00038 -0.00022 0.00004
F26 -0.00022 -0.00018 -0.00008
F27 -0.00052 -0.00008 -0.00109
F28 -0.00035 0.00028 -0.00071
F29 -0.00019 -0.00060 -0.00096
F30 -0.00163 -0.00178 0.00202
F31 0.00003 0.00035 -0.00057
F32 -0.00043 -0.00062 -0.00068
F33 0.00070 -0.00108 -0.00088
F34 -0.00049 -0.00140 0.00025
F35 0.00012 -0.00059 0.00023
F36 0.00006 0.00021 -0.00064
F37 0.00006 -0.00016 -0.00035
F38 0.01134 -0.00613 0.04059
F39 -0.00716 0.01272 -0.01321
F40 -0.00003 0.00006 -0.00108
F41 0.00039 -0.00073 0.00168
F42 -0.00368 -0.00784 -0.00124
F43 -0.00062 0.00222 0.00234
F44 0.00099 -0.00016 -0.00131
Ge1 0.00100 0.00071 0.00878
Ge2 0.00062 0.00326 0.00253
Ge3 -0.00034 0.00251 0.00213
Ru1 0.00249 0.00109 0.00056
Ru2 -0.00149 0.00123 0.00307
Ru3 0.00010 -0.00187 -0.00627
Hg1 -0.00059 0.00013 0.00119
Hg2 -0.00033 -0.00072 0.00018
Pb1 0.00137 -0.00033 -0.00932
Pb2 0.00027 -0.00159 0.00252
Pb3 0.00452 -0.00041 0.00142
Pb4 0.00048 0.00664 -0.01559

F39 moved by 0.01500 0.00001 -0.00001; energy -141490.060818
F1 -0.00036 0.00046 0.00146
F2 -0.00044 -0.00046 0.00062
F3 -0.00049 0.00007 0.00059
F4 -0.00035 0.00054 0.00053
F5 0.00144 -0.00064 0.00268
F6 0.00047 -0.00041 -0.00025
F7 -0.00023 -0.00037 0.00025
F8 0.00078 -0.00013 0.00136
F9 -0.00349 0.00537 0.00769
F10 -0.00074 0.00010 -0.00097
F11 0.00027 -0.00035 0.00107
F12 -0.00019 -0.00042 0.00104
F13 -0.00022 -0.00060 -0.00013
F14 0.00425 0.00197 0.00056
F15 0.00077 0.00160 0.00068
F16 -0.00047 0.00002 0.00070
F17 -0.00133 -0.00052 0.00001
F18 0.00037 0.00036 0.00204
F19 0.00102 0.00012 0.00058
F20 0.00125 -0.00059 0.00204
F21 -0.00032 0.00073 0.00082
F22 0.00002 -0.00016 0.00029
F23 0.00074 -0.00088 0.00055
F24 0.01625 -0.00297 -0.00353
F25 0.00538 0.02050 -0.00649
F26 -0.00231 -0.00055 -0.00052
F27 0.00047 -0.00216 -0.00077
F28 -0.00211 0.00433 0.00416
F29 -0.00115 0.00100 -0.00114
F30 0.00227 0.00600 -0.00759
F31 0.00013 0.00007 0.00192
F32 -0.00119 -0.00091 -0.00002
F33 0.00279 0.00065 -0.00204
F34 -0.00222 0.00511 0.00097
F35 -0.00020 -0.00068 0.00186
F36 -0.00060 0.00038 0.00054
F37 0.00260 0.00339 0.00077
F38 -0.00654 -0.01066 0.01048
F39 -0.12845 -0.02996 -0.07864
F40 0.00086 -0.00057 -0.00294
F41 0.00036 0.00000 -0.00014
F42 -0.00177 0.00168 -0.00007
F43 0.00564 -0.00611 -0.00573
F44 -0.00306 0.00065 0.00372
Ge1 -0.00299 -0.00128 -0.00398
Ge2 0.00835 -0.01198 0.00495
Ge3 -0.00351 0.00185 0.00037
Ru1 0.00311 0.00106 -0.00457
Ru2 0.00301 0.00059 -0.00108
Ru3 -0.00374 0.00307 0.00457
Hg1 0.00052 0.00014 -0.00212
Hg2 -0.00160 0.00001 -0.00346
Pb1 0.00903 -0.00152 0.00221
Pb2 0.00177 -0.00372 -0.00424
Pb3 0.02368 0.00198 0.01302
Pb4 0.07247 0.01483 0.05526

F39 moved by -0.01500 -0.00001 0.00001; energy -141490.060823
F1 0.00054 0.00068 -0.00137
F2 -0.00014 -0.00055 -0.00014
F3 -0.00052 -0.00024 0.00012
F4 0.00043 0.00011 -0.00049
F5 -0.00062 0.00073 -0.00362
F6 -0.00068 0.00151 0.00180
F7 -0.00002 -0.00069 0.00098
F8 0.00085 0.00027 -0.00019
F9 0.00181 -0.00405 -0.00629
F10 0.00051 -0.00011 0.00036
F11 0.00002 0.00051 -0.00046
F12 0.00088 0.00013 -0.00343
F13 0.00032 0.00009 0.00007
F14 -0.00394 -0.00195 -0.00042
F15 0.00003 0.00111 -0.00159
F16 -0.00040 -0.00002 -0.00006
F17 -0.00151 -0.00050 -0.00055
F18 0.00040 0.00062 0.00069
F19 -0.00040 0.00005 -0.00095
F20 -0.00100 -0.00045 -0.00130
F21 -0.00005 0.00030 -0.00007
F22 0.00022 -0.00018 0.00060
F23 -0.00038 -0.00092 0.00006
F24 -0.01613 0.00277 0.00337
F25 -0.00524 -0.02075 0.00667
F26 0.00306 0.00008 0.00077
F27 -0.00180 0.00196 -0.00101
F28 0.00134 -0.00312 -0.00399
F29 0.00144 -0.00223 0.00207
F30 -0.00145 -0.00672 0.00814
F31 -0.00010 0.00052 -0.00131
F32 0.00085 0.00022 -0.00033
F33 -0.00312 -0.00236 0.00156
F34 0.00232 -0.00668 0.00116
F35 0.00036 -0.00039 -0.00111
F36 -0.00007 -0.00006 -0.00045
F37 -0.00251 -0.00315 -0.00088
F38 0.00626 0.01137 -0.01098
F39 0.12671 0.02908 0.07403
F40 -0.00011 0.00008 0.00359
F41 -0.00044 0.00027 0.00096
F42 0.00080 -0.00150 0.00071
F43 -0.00593 0.00765 0.00727
F44 0.00364 -0.00043 -0.00381
Ge1 -0.00174 -0.00209 0.00758
Ge2 -0.00829 0.01501 -0.00664
Ge3 0.00490 0.00208 0.00032
Ru1 0.00284 0.00100 0.00261
Ru2 -0.00542 0.00168 -0.00162
Ru3 0.00498 -0.00470 -0.00697
Hg1 0.00041 -0.00054 0.00137
Hg2 -0.00052 0.00013 0.00021
Pb1 -0.00780 0.00003 -0.00199
Pb2 -0.00209 0.00106 0.00183
Pb3 -0.02668 -0.00343 -0.01611
Pb4 -0.06684 -0.01325 -0.05074

F39 moved by 0.00261 0.01477 0.00000; energy -141490.061370
F1 -0.00006 0.00023 0.00043
F2 -0.00027 -0.00049 0.00035
F3 -0.00050 0.00000 0.00044
F4 -0.00017 0.00042 0.00042
F5 0.00081 -0.00081 0.00081
F6 -0.00027 0.00089 0.00119
F7 -0.00023 -0.00057 0.00088
F8 0.00102 -0.00020 0.00130
F9 0.00051 0.00311 0.00881
F10 -0.00017 0.00071 -0.00019
F11 0.00016 -0.00010 0.00054
F12 0.00017 -0.00025 -0.00037
F13 -0.00017 -0.00078 -0.00013
F14 0.00165 0.00063 0.00045
F15 0.00070 0.00142 0.00019
F16 -0.00047 0.00004 0.00050
F17 -0.00138 -0.00052 -0.00013
F18 0.00038 0.00089 0.00130
F19 0.00061 0.00004 0.00012
F20 0.00047 -0.00049 0.00086
F21 -0.00020 0.00051 0.00038
F22 0.00005 -0.00031 0.00020
F23 0.00030 -0.00078 0.00030
F24 0.00413 -0.00226 -0.00129
F25 0.01108 0.01712 -0.00525
F26 0.00042 0.00582 -0.00148
F27 -0.00018 -0.00111 -0.00102
F28 -0.00085 0.00183 0.00135
F29 -0.00046 0.00120 -0.00089
F30 0.00374 0.00331 -0.00357
F31 0.00005 0.00021 0.00089
F32 -0.00035 -0.00035 0.00005
F33 0.00118 0.00092 -0.00110
F34 0.00189 0.00999 0.00355
F35 0.00004 -0.00045 0.00107
F36 -0.00048 0.00042 -0.00002
F37 0.00071 0.00143 0.00015
F38 -0.00476 0.00287 -0.01100
F39 -0.05117 -0.04615 -0.02271
F40 0.00027 -0.00060 0.00159
F41 -0.00010 0.00054 0.00007
F42 -0.00061 0.00262 0.00105
F43 -0.00204 0.00095 0.00105
F44 -0.00038 -0.00110 0.00041
Ge1 -0.00265 -0.00097 -0.00022
Ge2 0.00118 -0.01612 0.00345
Ge3 -0.00017 0.00094 0.00089
Ru1 0.00298 0.00090 -0.00249
Ru2 -0.00085 0.00259 -0.00342
Ru3 0.00055 -0.00280 -0.00196
Hg1 0.00051 0.00013 -0.00109
Hg2 -0.00109 -0.00007 -0.00240
Pb1 0.00036 -0.00503 0.00364
Pb2 0.00025 -0.00293 -0.00204
Pb3 0.00877 0.00565 0.00448
Pb4 0.02508 0.01692 0.01965

F39 moved by -0.00261 -0.01477 0.00000; energy -141490.061368
F1 0.00024 0.00092 -0.00033
F2 -0.00031 -0.00053 0.00014
F3 -0.00051 -0.00018 0.00028
F4 0.00026 0.00022 -0.00039
F5 0.00002 0.00090 -0.00175
F6 0.00006 0.00019 0.00035
F7 -0.00003 -0.00048 0.00036
F8 0.00061 0.00034 -0.00015
F9 -0.00200 -0.00186 -0.00731
F10 -0.00008 -0.00074 -0.00041
F11 0.00014 0.00026 0.00006
F12 0.00052 -0.00004 -0.00200
F13 0.00028 0.00027 0.00006
F14 -0.00134 -0.00062 -0.00031
F15 0.00011 0.00129 -0.00109
F16 -0.00041 -0.00003 0.00015
F17 -0.00145 -0.00051 -0.00041
F18 0.00039 0.00009 0.00143
F19 0.00001 0.00013 -0.00049
F20 -0.00021 -0.00054 -0.00011
F21 -0.00018 0.00053 0.00037
F22 0.00019 -0.00004 0.00068
F23 0.00008 -0.00101 0.00031
F24 -0.00443 0.00215 0.00126
F25 -0.01053 -0.01733 0.00540
F26 0.00029 -0.00610 0.00169
F27 -0.00115 0.00090 -0.00077
F28 0.00005 -0.00058 -0.00115
F29 0.00075 -0.00244 0.00173
F30 -0.00301 -0.00399 0.00414
F31 -0.00002 0.00037 -0.00027
F32 0.00000 -0.00036 -0.00041
F33 -0.00143 -0.00262 0.00060
F34 -0.00194 -0.01193 -0.00159
F35 0.00012 -0.00061 -0.00031
F36 -0.00020 -0.00009 0.00011
F37 -0.00057 -0.00110 -0.00024
F38 0.00481 -0.00215 0.01076
F39 0.05129 0.04632 0.02207
F40 0.00049 0.00012 -0.00092
F41 0.00002 -0.00028 0.00077
F42 -0.00035 -0.00243 -0.00035
F43 0.00188 0.00045 0.00038
F44 0.00097 0.00130 -0.00057
Ge1 -0.00208 -0.00241 0.00381
Ge2 -0.00126 0.01913 -0.00508
Ge3 0.00150 0.00295 -0.00021
Ru1 0.00297 0.00115 0.00052
Ru2 -0.00166 -0.00027 0.00083
Ru3 0.00073 0.00122 -0.00041
Hg1 0.00041 -0.00052 0.00034
Hg2 -0.00103 0.00020 -0.00085
Pb1 0.00092 0.00358 -0.00354
Pb2 -0.00051 0.00024 -0.00032
Pb3 -0.00852 -0.00624 -0.00629
Pb4 -0.02490 -0.01720 -0.02054

F39 moved by 0.00295 0.00248 0.01450; energy -141490.060771
F1 -0.00010 0.00048 0.00205
F2 -0.00038 -0.00050 0.00091
F3 -0.00056 0.00006 0.00080
F4 -0.00194 0.00143 0.00243
F5 0.00157 -0.00053 0.00296
F6 -0.00001 0.00043 0.00091
F7 -0.00043 -0.00030 0.00075
F8 0.00164 -0.00110 0.00441
F9 0.00155 0.00873 0.01212
F10 -0.00069 0.00041 -0.00079
F11 0.00030 -0.00032 0.00143
F12 -0.00017 -0.00041 0.00197
F13 -0.00055 -0.00097 0.00036
F14 0.00310 0.00171 0.00023
F15 0.00096 0.00168 0.00122
F16 -0.00050 0.00006 0.00097
F17 -0.00164 -0.00067 0.00038
F18 0.00050 0.00017 0.00261
F19 0.00104 0.00023 0.00106
F20 0.00122 -0.00066 0.00227
F21 -0.00021 0.00072 0.00131
F22 -0.00001 -0.00014 0.00104
F23 0.00040 -0.00067 0.00057
F24 0.01006 -0.00214 -0.00444
F25 -0.00041 0.00551 -0.00631
F26 -0.00045 0.00008 -0.00183
F27 -0.00016 -0.00142 -0.00111
F28 -0.00120 0.00282 0.00252
F29 -0.00040 0.00045 -0.00013
F30 -0.00178 0.00155 -0.00616
F31 0.00003 -0.00003 0.00277
F32 0.00017 0.00069 0.00056
F33 0.00118 0.00012 -0.00154
F34 0.00014 0.00788 0.00093
F35 -0.00030 -0.00078 0.00286
F36 -0.00057 0.00023 0.00058
F37 0.00158 0.00262 0.00019
F38 0.00046 -0.01696 0.01491
F39 -0.10643 -0.02195 -0.11400
F40 -0.00027 0.00007 0.00286
F41 -0.00013 0.00074 -0.00103
F42 -0.00118 0.00054 -0.00285
F43 -0.00119 -0.00043 -0.00188
F44 -0.00251 0.00111 0.01374
Ge1 -0.00342 -0.00144 -0.00615
Ge2 0.00447 -0.00731 0.00731
Ge3 -0.00111 0.00112 0.00093
Ru1 0.00351 0.00132 -0.00702
Ru2 0.00450 -0.00090 -0.01244
Ru3 -0.00029 -0.00178 0.00162
Hg1 0.00080 -0.00018 -0.00406
Hg2 -0.00159 0.00052 -0.00562
Pb1 0.00850 0.00225 -0.00049
Pb2 -0.00038 -0.00313 -0.00583
Pb3 0.00799 0.00088 0.01424
Pb4 0.07531 0.01815 0.07492

F39 moved by -0.00295 -0.00248 -0.01450; energy -141490.060803
F1 0.00029 0.00066 -0.00194
F2 -0.00020 -0.00051 -0.00042
F3 -0.00045 -0.00023 -0.00009
F4 0.00204 -0.00080 -0.00241
F5 -0.00073 0.00062 -0.00390
F6 -0.00018 0.00063 0.00061
F7 0.00017 -0.00075 0.00046
F8 -0.00002 0.00124 -0.00328
F9 -0.00307 -0.00716 -0.01038
F10 0.00044 -0.00043 0.00018
F11 -0.00001 0.00048 -0.00083
F12 0.00085 0.00012 -0.00433
F13 0.00067 0.00047 -0.00042
F14 -0.00276 -0.00168 -0.00010
F15 -0.00015 0.00104 -0.00211
F16 -0.00038 -0.00005 -0.00032
F17 -0.00119 -0.00036 -0.00092
F18 0.00028 0.00080 0.00012
F19 -0.00041 -0.00006 -0.00143
F20 -0.00095 -0.00038 -0.00150
F21 -0.00017 0.00032 -0.00054
F22 0.00025 -0.00021 -0.00016
F23 -0.00002 -0.00113 0.00005
F24 -0.01022 0.00201 0.00434
F25 0.00036 -0.00631 0.00660
F26 0.00119 -0.00054 0.00208
F27 -0.00117 0.00120 -0.00067
F28 0.00039 -0.00155 -0.00228
F29 0.00069 -0.00169 0.00106
F30 0.00270 -0.00210 0.00658
F31 0.00001 0.00062 -0.00214
F32 -0.00054 -0.00142 -0.00092
F33 -0.00149 -0.00185 0.00107
F34 -0.00011 -0.00962 0.00119
F35 0.00046 -0.00029 -0.00209
F36 -0.00010 0.00010 -0.00047
F37 -0.00146 -0.00232 -0.00029
F38 -0.00050 0.01718 -0.01502
F39 0.10112 0.02138 0.10946
F40 0.00106 -0.00057 -0.00216
F41 0.00004 -0.00046 0.00184
F42 0.00022 -0.00038 0.00346
F43 0.00108 0.00177 0.00324
F44 0.00313 -0.00090 -0.01453
Ge1 -0.00133 -0.00192 0.00970
Ge2 -0.00452 0.01043 -0.00899
Ge3 0.00248 0.00279 -0.00029
Ru1 0.00245 0.00073 0.00503
Ru2 -0.00713 0.00328 0.00983
Ru3 0.00154 0.00023 -0.00388
Hg1 0.00012 -0.00020 0.00330
Hg2 -0.00053 -0.00040 0.00237
Pb1 -0.00713 -0.00373 0.00075
Pb2 0.00011 0.00046 0.00339
Pb3 -0.00875 -0.00178 -0.01631
Pb4 -0.06850 -0.01679 -0.07159

F40 moved by 0.01500 0.00001 -0.00001; energy -141490.060936
F1 0.00041 0.00072 0.00050
F2 0.00060 -0.00071 0.00040
F3 -0.00048 -0.00033 0.00032
F4 -0.00717 0.00350 -0.00743
F5 0.00036 0.00007 0.00099
F6 -0.00034 0.00089 0.00160
F7 0.00004 -0.00092 0.00142
F8 0.00068 -0.00597 0.01493
F9 -0.00082 0.00058 0.00095
F10 0.00012 0.00017 -0.00009
F11 0.00010 0.00002 0.00073
F12 0.00076 0.00031 -0.00016
F13 -0.00710 -0.00130 -0.00501
F14 0.00053 0.00033 0.00049
F15 0.00060 0.00216 0.00045
F16 -0.00025 0.00005 0.00040
F17 -0.00290 -0.00066 -0.00021
F18 0.00071 0.00013 0.00221
F19 -0.00017 0.00036 0.00022
F20 0.00040 -0.00050 0.00001
F21 0.00013 -0.00016 -0.00011
F22 0.00009 0.00002 0.00091
F23 -0.00019 -0.00244 -0.00085
F24 -0.00014 0.00107 0.00378
F25 -0.00055 0.00032 0.00014
F26 0.00062 -0.00021 -0.00009
F27 -0.00042 -0.00045 -0.00112
F28 0.00123 0.00014 -0.00106
F29 -0.00026 -0.00044 -0.00126
F30 0.00071 -0.00061 0.00092
F31 -0.00005 0.00025 -0.00033
F32 0.00795 0.00710 0.00711
F33 -0.00224 -0.00122 -0.00004
F34 0.00051 -0.00033 0.00034
F35 0.00005 -0.00064 0.00076
F36 0.00155 -0.00038 -0.00158
F37 0.00537 -0.00765 0.00257
F38 -0.00066 -0.00011 0.00044
F39 0.00072 -0.00017 -0.00100
F40 -0.11251 0.05064 -0.13660
F41 0.00017 -0.00044 0.00139
F42 -0.00081 0.00041 0.00106
F43 -0.00012 0.00111 0.00124
F44 0.01233 -0.00685 0.00486
Ge1 -0.00214 -0.00279 -0.00109
Ge2 0.00242 0.00095 0.00054
Ge3 -0.00020 0.01007 0.00280
Ru1 0.00287 0.00160 -0.00079
Ru2 0.10490 -0.04351 0.11988
Ru3 0.00005 -0.00081 -0.00395
Hg1 0.00056 -0.00044 -0.00077
Hg2 -0.00039 0.00253 -0.00549
Pb1 0.00069 -0.00044 -0.00181
Pb2 -0.00533 -0.00295 0.00136
Pb3 -0.00544 -0.00092 -0.00029
Pb4 0.00242 -0.00118 -0.00463

F40 moved by -0.01500 -0.00001 0.00001; energy -141490.060921
F1 -0.00023 0.00043 -0.00039
F2 -0.00117 -0.00030 0.00008
F3 -0.00053 0.00016 0.00040
F4 0.00724 -0.00292 0.00745
F5 0.00048 0.00002 -0.00191
F6 0.00013 0.00019 -0.00005
F7 -0.00029 -0.00013 -0.00019
F8 0.00096 0.00617 -0.01397
F9 -0.00064 0.00066 0.00040
F10 -0.00038 -0.00020 -0.00051
F11 0.00019 0.00014 -0.00012
F12 -0.00008 -0.00059 -0.00221
F13 0.00723 0.00074 0.00510
F14 -0.00022 -0.00031 -0.00035
F15 0.00020 0.00055 -0.00135
F16 -0.00063 -0.00005 0.00025
F17 0.00006 -0.00037 -0.00033
F18 0.00007 0.00084 0.00052
F19 0.00079 -0.00019 -0.00058
F20 -0.00014 -0.00054 0.00074
F21 -0.00051 0.00120 0.00086
F22 0.00014 -0.00036 -0.00002
F23 0.00055 0.00064 0.00145
F24 -0.00019 -0.00114 -0.00376
F25 0.00062 -0.00098 0.00018
F26 0.00014 -0.00019 0.00032
F27 -0.00092 0.00024 -0.00067
F28 -0.00201 0.00108 0.00125
F29 0.00055 -0.00078 0.00215
F30 0.00014 -0.00002 -0.00042
F31 0.00008 0.00033 0.00094
F32 -0.00841 -0.00797 -0.00769
F33 0.00193 -0.00047 -0.00046
F34 -0.00048 -0.00131 0.00177
F35 0.00011 -0.00043 0.00000
F36 -0.00222 0.00071 0.00167
F37 -0.00509 0.00773 -0.00255
F38 0.00062 0.00081 -0.00083
F39 -0.00025 0.00023 0.00050
F40 0.11388 -0.05269 0.14196
F41 -0.00026 0.00071 -0.00056
F42 -0.00014 -0.00024 -0.00040
F43 -0.00005 0.00032 0.00020
F44 -0.01217 0.00738 -0.00533
Ge1 -0.00260 -0.00060 0.00465
Ge2 -0.00250 0.00206 -0.00216
Ge3 0.00162 -0.00611 -0.00211
Ru1 0.00309 0.00046 -0.00118
Ru2 -0.10761 0.04741 -0.12683
Ru3 0.00123 -0.00079 0.00156
Hg1 0.00037 0.00004 0.00000
Hg2 -0.00173 -0.00239 0.00222
Pb1 0.00061 -0.00100 0.00195
Pb2 0.00503 0.00028 -0.00374
Pb3 0.00581 0.00027 -0.00146
Pb4 -0.00243 0.00129 0.00355

F40 moved by 0.00261 0.01477 0.00000; energy -141490.061289
F1 0.00005 0.00051 0.00002
F2 -0.00045 -0.00032 0.00011
F3 -0.00055 0.00032 0.00039
F4 0.00223 -0.00368 0.00154
F5 0.00042 0.00001 -0.00089
F6 0.00001 0.00038 0.00035
F7 -0.00023 -0.00029 0.00015
F8 -0.00347 -0.00327 -0.00639
F9 -0.00073 0.00063 0.00057
F10 -0.00023 -0.00008 -0.00045
F11 0.00012 0.00024 0.00022
F12 0.00029 -0.00043 -0.00019
F13 -0.00445 0.01126 -0.01597
F14 0.00018 0.00004 -0.00004
F15 0.00027 0.00080 -0.00080
F16 -0.00049 -0.00016 0.00023
F17 -0.00070 -0.00042 -0.00054
F18 0.00024 0.00065 0.00099
F19 0.00031 -0.00013 -0.00035
F20 0.00020 -0.00055 0.00076
F21 -0.00060 0.00189 0.00096
F22 0.00016 -0.00023 0.00026
F23 -0.00032 0.00184 0.00133
F24 0.00019 -0.00048 0.00077
F25 -0.00001 0.00122 0.00028
F26 0.00026 0.00027 0.00007
F27 -0.00087 0.00123 -0.00099
F28 -0.00025 0.00004 0.00019
F29 0.00044 0.00002 0.00123
F30 0.00036 -0.00039 -0.00002
F31 0.00014 0.00050 0.00000
F32 0.00836 0.00025 0.00982
F33 0.00187 0.00504 -0.00264
F34 0.00129 -0.00027 0.00061
F35 0.00015 -0.00043 -0.00006
F36 -0.00152 0.00063 0.00087
F37 -0.00462 0.00416 -0.00221
F38 0.00016 0.00037 -0.00047
F39 -0.00001 -0.00032 0.00005
F40 0.03167 -0.07125 0.07261
F41 -0.00023 0.00057 -0.00030
F42 -0.00023 0.00020 -0.00053
F43 -0.00005 0.00061 0.00051
F44 -0.00584 0.00022 -0.00082
Ge1 -0.00210 -0.00106 0.00203
Ge2 -0.00265 -0.00248 0.00016
Ge3 0.00474 -0.00643 0.00030
Ru1 0.00244 0.00023 0.00007
Ru2 -0.02546 0.06267 -0.06049
Ru3 0.00084 -0.00122 0.00038
Hg1 0.00027 0.00018 -0.00020
Hg2 -0.00115 -0.00123 0.00022
Pb1 0.00050 -0.00077 0.00129
Pb2 -0.00129 -0.00328 -0.00329
Pb3 0.00034 0.00143 -0.00141
Pb4 -0.00001 0.00078 -0.00026

F40 moved by -0.00261 -0.01477 0.00000; energy -141490.061288
F1 0.00014 0.00064 0.00008
F2 -0.00012 -0.00070 0.00038
F3 -0.00046 -0.00050 0.00032
F4 -0.00214 0.00436 -0.00141
F5 0.00042 0.00008 -0.00002
F6 -0.00022 0.00070 0.00120
F7 -0.00002 -0.00077 0.00109
F8 0.00513 0.00331 0.00766
F9 -0.00074 0.00061 0.00079
F10 -0.00002 0.00005 -0.00015
F11 0.00018 -0.00008 0.00039
F12 0.00040 0.00016 -0.00219
F13 0.00445 -0.01125 0.01526
F14 0.00014 -0.00001 0.00018
F15 0.00054 0.00193 -0.00009
F16 -0.00039 0.00017 0.00042
F17 -0.00216 -0.00062 0.00000
F18 0.00054 0.00032 0.00176
F19 0.00031 0.00031 -0.00001
F20 0.00006 -0.00048 -0.00001
F21 0.00022 -0.00086 -0.00022
F22 0.00007 -0.00011 0.00063
F23 0.00071 -0.00374 -0.00076
F24 -0.00050 0.00039 -0.00078
F25 0.00007 -0.00188 0.00007
F26 0.00048 -0.00068 0.00017
F27 -0.00045 -0.00146 -0.00079
F28 -0.00055 0.00121 0.00000
F29 -0.00017 -0.00124 -0.00036
F30 0.00048 -0.00023 0.00052
F31 -0.00010 0.00008 0.00062
F32 -0.00897 -0.00104 -0.01041
F33 -0.00223 -0.00703 0.00227
F34 -0.00128 -0.00135 0.00151
F35 0.00002 -0.00064 0.00083
F36 0.00087 -0.00030 -0.00079
F37 0.00488 -0.00391 0.00218
F38 -0.00020 0.00033 0.00008
F39 0.00045 0.00036 -0.00057
F40 -0.03082 0.07201 -0.07209
F41 0.00015 -0.00031 0.00114
F42 -0.00074 -0.00002 0.00121
F43 -0.00012 0.00082 0.00093
F44 0.00644 -0.00009 0.00057
Ge1 -0.00264 -0.00234 0.00152
Ge2 0.00266 0.00553 -0.00182
Ge3 -0.00350 0.01045 0.00036
Ru1 0.00351 0.00185 -0.00205
Ru2 0.02314 -0.06161 0.05865
Ru3 0.00044 -0.00038 -0.00279
Hg1 0.00067 -0.00058 -0.00057
Hg2 -0.00095 0.00142 -0.00353
Pb1 0.00081 -0.00068 -0.00118
Pb2 0.00102 0.00060 0.00094
Pb3 0.00009 -0.00211 -0.00027
Pb4 -0.00001 -0.00067 -0.00088

F40 moved by 0.00295 0.00248 0.01450; energy -141490.059493
F1 0.00045 0.00087 0.00114
F2 0.00078 -0.00097 0.00071
F3 -0.00051 -0.00055 0.00045
F4 -0.00531 0.00234 0.01366
F5 0.00043 0.00007 0.00313
F6 -0.00061 0.00135 0.00266
F7 0.00028 -0.00148 0.00262
F8 0.01108 -0.01185 0.02055
F9 -0.00092 0.00083 0.00181
F10 0.00030 0.00038 0.00022
F11 0.00017 0.00003 0.00123
F12 0.00092 0.00072 0.00018
F13 -0.00498 -0.00926 -0.00359
F14 0.00128 0.00082 0.00107
F15 0.00081 0.00276 0.00138
F16 -0.00038 -0.00022 0.00071
F17 -0.00396 -0.00134 0.00032
F18 0.00108 -0.00022 0.00327
F19 0.00037 0.00084 0.00130
F20 -0.00010 -0.00018 -0.00036
F21 0.00050 -0.00112 -0.00078
F22 -0.00010 0.00049 0.00192
F23 -0.00040 -0.00126 -0.00222
F24 0.00150 0.00225 0.00800
F25 -0.00098 0.00196 0.00022
F26 0.00014 -0.00027 -0.00026
F27 -0.00014 -0.00038 -0.00183
F28 0.00110 0.00004 -0.00213
F29 -0.00086 -0.00040 -0.00396
F30 0.00087 -0.00101 0.00187
F31 -0.00024 0.00000 0.00011
F32 0.01126 0.01002 0.00444
F33 -0.00151 -0.00418 -0.00055
F34 -0.00126 -0.00223 0.00052
F35 -0.00013 -0.00089 0.00200
F36 0.00206 -0.00029 -0.00264
F37 0.00407 -0.00608 -0.00024
F38 -0.00159 -0.00113 0.00182
F39 -0.00293 0.00174 0.00252
F40 -0.14261 0.08688 -0.29804
F41 0.00046 -0.00092 0.00213
F42 -0.00115 0.00077 0.00258
F43 -0.00036 0.00183 0.00198
F44 0.00707 -0.00211 -0.01011
Ge1 -0.00266 -0.00391 -0.00460
Ge2 0.00429 0.00249 0.00178
Ge3 -0.00254 0.01092 0.00862
Ru1 0.00400 0.00305 -0.00307
Ru2 0.12488 -0.07406 0.27084
Ru3 -0.00061 -0.00127 -0.00732
Hg1 0.00165 -0.00161 -0.00370
Hg2 -0.00023 0.00457 -0.00925
Pb1 0.00161 0.00004 -0.00537
Pb2 -0.00562 -0.00384 0.00489
Pb3 -0.00261 -0.00135 0.00117
Pb4 0.00187 -0.00370 -0.01380

F40 moved by -0.00295 -0.00248 -0.01450; energy -141490.059385
F1 -0.00028 0.00028 -0.00104
F2 -0.00138 -0.00003 -0.00023
F3 -0.00050 0.00039 0.00027
F4 0.00569 -0.00179 -0.01408
F5 0.00041 0.00002 -0.00407
F6 0.00040 -0.00028 -0.00114
F7 -0.00054 0.00043 -0.00141
F8 -0.00995 0.01244 -0.02030
F9 -0.00055 0.00041 -0.00046
F10 -0.00055 -0.00041 -0.00083
F11 0.00012 0.00013 -0.00063
F12 -0.00025 -0.00103 -0.00253
F13 0.00533 0.00883 0.00383
F14 -0.00096 -0.00079 -0.00093
F15 -0.00001 -0.00008 -0.00231
F16 -0.00050 0.00023 -0.00006
F17 0.00118 0.00032 -0.00085
F18 -0.00031 0.00121 -0.00056
F19 0.00025 -0.00068 -0.00168
F20 0.00037 -0.00086 0.00114
F21 -0.00089 0.00220 0.00157
F22 0.00034 -0.00084 -0.00105
F23 0.00076 -0.00048 0.00283
F24 -0.00169 -0.00229 -0.00779
F25 0.00104 -0.00258 0.00009
F26 0.00061 -0.00012 0.00048
F27 -0.00121 0.00019 0.00003
F28 -0.00191 0.00121 0.00235
F29 0.00116 -0.00082 0.00487
F30 -0.00003 0.00040 -0.00141
F31 0.00027 0.00058 0.00056
F32 -0.01186 -0.01097 -0.00485
F33 0.00125 0.00251 0.00000
F34 0.00132 0.00063 0.00156
F35 0.00029 -0.00017 -0.00124
F36 -0.00277 0.00063 0.00276
F37 -0.00395 0.00638 0.00009
F38 0.00155 0.00183 -0.00221
F39 0.00330 -0.00167 -0.00303
F40 0.15470 -0.09623 0.31802
F41 -0.00054 0.00120 -0.00133
F42 0.00019 -0.00061 -0.00196
F43 0.00019 -0.00042 -0.00056
F44 -0.00644 0.00222 0.01021
Ge1 -0.00206 0.00058 0.00819
Ge2 -0.00441 0.00046 -0.00334
Ge3 0.00402 -0.00724 -0.00787
Ru1 0.00195 -0.00103 0.00103
Ru2 -0.13865 0.08524 -0.29227
Ru3 0.00189 -0.00034 0.00502
Hg1 -0.00074 0.00125 0.00295
Hg2 -0.00192 -0.00455 0.00613
Pb1 -0.00030 -0.00148 0.00556
Pb2 0.00537 0.00115 -0.00742
Pb3 0.00305 0.00072 -0.00280
Pb4 -0.00186 0.00376 0.01267

F41 moved by 0.01500 0.00001 -0.00001; energy -141490.061229
F1 0.00051 0.00054 0.00000
F2 -0.00006 -0.00045 0.00032
F3 -0.00056 0.00005 0.00049
F4 -0.00018 0.00040 0.00035
F5 0.00054 0.00038 -0.00135
F6 -0.00352 0.00318 -0.00087
F7 -0.00369 -0.00539 0.00746
F8 0.00097 -0.00010 0.00105
F9 0.00017 0.00016 0.00010
F10 0.01671 -0.00534 0.01465
F11 0.00008 0.00016 0.00025
F12 0.00027 -0.00019 -0.00086
F13 0.00007 -0.00022 0.00009
F14 0.00061 0.01229 -0.01079
F15 0.00040 0.00134 -0.00059
F16 -0.00034 0.00018 0.00052
F17 -0.00150 -0.00041 -0.00008
F18 0.00072 0.00033 0.00121
F19 -0.00035 -0.00010 -0.00011
F20 0.00033 -0.00060 0.00072
F21 -0.00018 0.00061 0.00062
F22 0.00025 -0.00070 0.00025
F23 0.00002 -0.00091 0.00105
F24 -0.00023 -0.00024 -0.00010
F25 0.00090 0.00021 0.00012
F26 0.00232 0.00001 -0.00042
F27 -0.00163 0.00059 -0.00025
F28 -0.00038 0.00051 0.00021
F29 0.00080 -0.00061 0.00100
F30 0.00071 0.00009 -0.00039
F31 0.00005 0.00030 0.00100
F32 -0.00009 -0.00040 -0.00002
F33 0.00478 -0.00172 0.00754
F34 0.00079 -0.00133 0.00121
F35 0.00019 -0.00034 0.00153
F36 -0.00087 0.00015 0.00051
F37 -0.00083 0.00140 -0.00269
F38 0.00104 0.00007 -0.00080
F39 0.00062 -0.00011 -0.00041
F40 0.00059 -0.00047 0.00084
F41 -0.07286 0.05680 -0.07391
F42 0.00338 -0.00037 -0.00013
F43 0.00005 -0.00512 0.00072
F44 0.00033 0.00010 -0.00006
Ge1 -0.00215 -0.00159 0.00242
Ge2 -0.00598 0.00076 -0.00229
Ge3 0.00414 0.00165 -0.00413
Ru1 0.00276 0.00063 -0.00290
Ru2 -0.00149 0.00143 -0.00262
Ru3 0.05925 -0.05488 0.06297
Hg1 0.00003 0.00055 -0.00171
Hg2 -0.00072 -0.00007 -0.00170
Pb1 -0.00425 -0.00210 0.00131
Pb2 -0.00040 -0.00106 -0.00238
Pb3 0.00032 0.00033 0.00049
Pb4 -0.00243 -0.00037 0.00053

F41 moved by -0.01500 -0.00001 0.00001; energy -141490.061225
F1 -0.00033 0.00061 0.00011
F2 -0.00052 -0.00056 0.00016
F3 -0.00045 -0.00023 0.00022
F4 0.00028 0.00023 -0.00034
F5 0.00030 -0.00030 0.00044
F6 0.00335 -0.00209 0.00233
F7 0.00338 0.00435 -0.00626
F8 0.00065 0.00025 0.00008
F9 -0.00164 0.00107 0.00126
F10 -0.01627 0.00510 -0.01462
F11 0.00021 0.00000 0.00035
F12 0.00042 -0.00010 -0.00151
F13 0.00004 -0.00029 -0.00016
F14 -0.00035 -0.01256 0.01112
F15 0.00040 0.00137 -0.00032
F16 -0.00054 -0.00018 0.00012
F17 -0.00134 -0.00062 -0.00046
F18 0.00006 0.00064 0.00153
F19 0.00099 0.00028 -0.00026
F20 -0.00006 -0.00043 0.00003
F21 -0.00020 0.00043 0.00013
F22 -0.00002 0.00038 0.00065
F23 0.00035 -0.00089 -0.00045
F24 -0.00008 0.00015 0.00008
F25 -0.00084 -0.00089 0.00020
F26 -0.00155 -0.00042 0.00063
F27 0.00030 -0.00080 -0.00152
F28 -0.00042 0.00073 -0.00001
F29 -0.00052 -0.00061 -0.00012
F30 0.00014 -0.00070 0.00088
F31 -0.00001 0.00028 -0.00039
F32 -0.00027 -0.00032 -0.00034
F33 -0.00517 0.00004 -0.00829
F34 -0.00076 -0.00027 0.00089
F35 -0.00003 -0.00073 -0.00076
F36 0.00019 0.00019 -0.00041
F37 0.00094 -0.00108 0.00260
F38 -0.00109 0.00065 0.00042
F39 -0.00018 0.00015 -0.00011
F40 0.00017 -0.00001 -0.00019
F41 0.07382 -0.05626 0.07443
F42 -0.00450 0.00056 0.00079
F43 -0.00026 0.00650 0.00074
F44 0.00026 0.00008 -0.00017
Ge1 -0.00260 -0.00179 0.00115
Ge2 0.00597 0.00227 0.00071
Ge3 -0.00285 0.00228 0.00484
Ru1 0.00320 0.00144 0.00092
Ru2 -0.00104 0.00090 0.00008
Ru3 -0.05934 0.05350 -0.06557
Hg1 0.00091 -0.00096 0.00098
Hg2 -0.00141 0.00021 -0.00154
Pb1 0.00558 0.00060 -0.00122
Pb2 0.00014 -0.00163 0.00000
Pb3 0.00013 -0.00100 -0.00219
Pb4 0.00241 0.00048 -0.00165

F41 moved by 0.00261 0.01477 0.00000; energy -141490.060550
F1 -0.00027 0.00076 -0.00002
F2 -0.00056 -0.00061 0.00009
F3 -0.00044 -0.00026 0.00016
F4 0.00047 0.00015 -0.00069
F5 0.00094 0.00115 -0.00021
F6 0.00170 -0.00752 0.00441
F7 -0.00584 0.00431 -0.01413
F8 0.00048 0.00041 -0.00045
F9 -0.00089 0.00091 0.00130
F10 -0.00103 -0.00797 0.00365
F11 0.00025 0.00040 0.00014
F12 0.00062 0.00003 -0.00215
F13 0.00008 -0.00023 -0.00022
F14 0.01000 0.01171 -0.00885
F15 0.00057 0.00127 -0.00080
F16 -0.00065 -0.00068 -0.00012
F17 -0.00147 -0.00082 -0.00065
F18 0.00022 0.00043 0.00153
F19 0.00127 0.00059 -0.00063
F20 -0.00025 -0.00032 -0.00039
F21 -0.00017 0.00036 -0.00013
F22 -0.00001 0.00136 0.00124
F23 -0.00007 -0.00123 -0.00088
F24 -0.00050 0.00183 0.00069
F25 0.00026 -0.00160 0.00103
F26 0.00113 -0.00072 0.00007
F27 -0.00060 -0.00083 0.00081
F28 -0.00017 0.00081 -0.00034
F29 -0.00032 -0.00064 -0.00060
F30 0.00223 0.00053 0.00172
F31 -0.00003 0.00024 -0.00059
F32 -0.00025 -0.00027 -0.00047
F33 -0.00303 -0.00248 -0.00191
F34 -0.00050 0.00000 0.00086
F35 -0.00013 -0.00085 -0.00036
F36 0.00076 -0.00028 -0.00126
F37 0.00206 0.00275 -0.00968
F38 -0.00139 0.00105 0.00077
F39 0.00016 0.00044 0.00027
F40 -0.00015 0.00026 -0.00064
F41 0.04150 -0.17286 0.16136
F42 -0.00161 0.00000 0.00166
F43 -0.00530 0.01163 0.00044
F44 0.00039 0.00005 -0.00031
Ge1 -0.00342 -0.00271 0.00259
Ge2 0.00232 0.00353 -0.00060
Ge3 0.00081 0.00724 0.00979
Ru1 0.00345 0.00215 0.00144
Ru2 -0.00090 0.00057 0.00134
Ru3 -0.04117 0.15949 -0.14223
Hg1 0.00151 -0.00216 0.00250
Hg2 -0.00149 0.00067 -0.00073
Pb1 0.00146 -0.00085 -0.00415
Pb2 -0.00034 -0.00187 0.00164
Pb3 -0.00040 -0.00387 -0.00252
Pb4 -0.00127 -0.00545 -0.00484

F41 moved by -0.00261 -0.01477 0.00000; energy -141490.060527
F1 0.00046 0.00039 0.00013
F2 -0.00002 -0.00041 0.00040
F3 -0.00057 0.00009 0.00055
F4 -0.00037 0.00049 0.00072
F5 -0.00011 -0.00107 -0.00070
F6 -0.00198 0.00866 -0.00296
F7 0.00572 -0.00551 0.01573
F8 0.00114 -0.00027 0.00160
F9 -0.00058 0.00033 0.00005
F10 0.00068 0.00799 -0.00444
F11 0.00005 -0.00025 0.00047
F12 0.00007 -0.00033 -0.00021
F13 0.00003 -0.00028 0.00015
F14 -0.01004 -0.01200 0.00934
F15 0.00024 0.00145 -0.00010
F16 -0.00023 0.00069 0.00076
F17 -0.00136 -0.00020 0.00012
F18 0.00055 0.00054 0.00120
F19 -0.00065 -0.00042 0.00027
F20 0.00052 -0.00072 0.00116
F21 -0.00021 0.00069 0.00089
F22 0.00025 -0.00172 -0.00036
F23 0.00045 -0.00058 0.00150
F24 0.00019 -0.00189 -0.00072
F25 -0.00019 0.00096 -0.00071
F26 -0.00040 0.00031 0.00016
F27 -0.00073 0.00061 -0.00261
F28 -0.00063 0.00042 0.00054
F29 0.00061 -0.00059 0.00150
F30 -0.00135 -0.00115 -0.00123
F31 0.00007 0.00034 0.00122
F32 -0.00011 -0.00045 0.00011
F33 0.00279 0.00072 0.00148
F34 0.00055 -0.00163 0.00124
F35 0.00029 -0.00022 0.00113
F36 -0.00145 0.00061 0.00137
F37 -0.00189 -0.00244 0.00942
F38 0.00133 -0.00035 -0.00115
F39 0.00029 -0.00039 -0.00080
F40 0.00092 -0.00075 0.00130
F41 -0.04475 0.17764 -0.16878
F42 0.00067 0.00016 -0.00101
F43 0.00537 -0.01060 0.00102
F44 0.00021 0.00014 0.00008
Ge1 -0.00130 -0.00066 0.00095
Ge2 -0.00242 -0.00049 -0.00106
Ge3 0.00055 -0.00324 -0.00924
Ru1 0.00250 -0.00010 -0.00344
Ru2 -0.00163 0.00176 -0.00392
Ru3 0.04568 -0.16492 0.14783
Hg1 -0.00059 0.00179 -0.00329
Hg2 -0.00063 -0.00054 -0.00252
Pb1 -0.00017 -0.00054 0.00429
Pb2 0.00008 -0.00080 -0.00406
Pb3 0.00084 0.00320 0.00087
Pb4 0.00128 0.00550 0.00378

F41 moved by 0.00295 0.00248 0.01450; energy -141490.060137
F1 0.00048 0.00049 0.00028
F2 0.00017 -0.00034 0.00067
F3 -0.00057 0.00028 0.00085
F4 -0.00069 0.00058 0.00128
F5 -0.00011 -0.00034 -0.00122
F6 -0.00164 -0.00010 0.01829
F7 0.00524 -0.01592 0.01371
F8 0.00146 -0.00068 0.00271
F9 -0.00007 -0.00002 -0.00064
F10 0.01484 -0.00040 0.00408
F11 -0.00013 0.00046 0.00079
F12 -0.00018 -0.00038 0.00080
F13 0.00012 -0.00011 0.00041
F14 -0.00731 -0.00370 -0.00494
F15 0.00014 0.00117 -0.00007
F16 -0.00017 0.00063 0.00101
F17 -0.00073 -0.00021 0.00079
F18 -0.00012 0.00069 0.00086
F19 -0.00081 -0.00040 0.00054
F20 0.00088 -0.00091 0.00200
F21 -0.00033 0.00105 0.00165
F22 0.00058 -0.00168 -0.00032
F23 0.00057 -0.00095 0.00282
F24 0.00044 -0.00100 -0.00140
F25 0.00062 0.00178 -0.00138
F26 -0.00128 -0.00004 -0.00015
F27 -0.00113 0.00482 0.00644
F28 -0.00077 0.00031 0.00098
F29 0.00123 -0.00071 0.00267
F30 -0.00052 0.00027 -0.00275
F31 0.00017 0.00032 0.00274
F32 -0.00002 -0.00056 0.00040
F33 0.01162 -0.00212 0.01014
F34 0.00098 -0.00219 0.00099
F35 0.00052 -0.00024 0.00271
F36 -0.00307 0.00017 0.00288
F37 -0.00358 -0.00658 0.01210
F38 0.00121 0.00048 -0.00168
F39 -0.00025 -0.00018 -0.00148
F40 0.00128 -0.00107 0.00194
F41 -0.07872 0.16005 -0.23927
F42 0.00179 -0.00088 -0.00324
F43 -0.00047 -0.00027 -0.01142
F44 0.00002 0.00025 0.00033
Ge1 -0.00093 -0.00148 0.00009
Ge2 -0.00643 0.00033 0.00046
Ge3 0.00189 0.00184 -0.01975
Ru1 0.00170 -0.00031 -0.00712
Ru2 -0.00197 0.00200 -0.00628
Ru3 0.06491 -0.13623 0.20749
Hg1 -0.00091 0.00206 -0.00485
Hg2 0.00105 -0.00029 -0.00541
Pb1 -0.00309 -0.00204 0.00526
Pb2 0.00043 -0.00014 -0.00704
Pb3 0.00169 0.00093 0.00228
Pb4 0.00000 0.00149 0.00697

F41 moved by -0.00295 -0.00248 -0.01450; energy -141490.060158
F1 -0.00028 0.00065 -0.00019
F2 -0.00074 -0.00067 -0.00019
F3 -0.00044 -0.00045 -0.00014
F4 0.00079 0.00006 -0.00126
F5 0.00095 0.00043 0.00026
F6 0.00136 0.00118 -0.01602
F7 -0.00534 0.01442 -0.01206
F8 0.00016 0.00082 -0.00158
F9 -0.00139 0.00125 0.00199
F10 -0.01479 0.00037 -0.00471
F11 0.00042 -0.00030 -0.00019
F12 0.00086 0.00009 -0.00318
F13 -0.00001 -0.00040 -0.00048
F14 0.00759 0.00389 0.00489
F15 0.00067 0.00154 -0.00084
F16 -0.00071 -0.00061 -0.00037
F17 -0.00209 -0.00081 -0.00132
F18 0.00089 0.00029 0.00184
F19 0.00142 0.00056 -0.00091
F20 -0.00062 -0.00013 -0.00125
F21 -0.00005 0.00000 -0.00090
F22 -0.00034 0.00132 0.00118
F23 -0.00020 -0.00085 -0.00223
F24 -0.00074 0.00089 0.00139
F25 -0.00056 -0.00246 0.00173
F26 0.00203 -0.00036 0.00040
F27 -0.00020 -0.00525 -0.00849
F28 -0.00002 0.00093 -0.00078
F29 -0.00095 -0.00052 -0.00178
F30 0.00135 -0.00091 0.00325
F31 -0.00014 0.00026 -0.00213
F32 -0.00035 -0.00016 -0.00076
F33 -0.01241 0.00051 -0.01107
F34 -0.00095 0.00058 0.00112
F35 -0.00035 -0.00082 -0.00196
F36 0.00242 0.00017 -0.00280
F37 0.00389 0.00721 -0.01252
F38 -0.00123 0.00021 0.00128
F39 0.00071 0.00022 0.00097
F40 -0.00051 0.00059 -0.00128
F41 0.07527 -0.14951 0.23209
F42 -0.00274 0.00106 0.00394
F43 0.00028 0.00177 0.01273
F44 0.00057 -0.00006 -0.00055
Ge1 -0.00380 -0.00189 0.00354
Ge2 0.00646 0.00271 -0.00221
Ge3 -0.00054 0.00198 0.02067
Ru1 0.00423 0.00235 0.00516
Ru2 -0.00055 0.00032 0.00371
Ru3 -0.06035 0.12442 -0.20173
Hg1 0.00183 -0.00241 0.00408
Hg2 -0.00313 0.00041 0.00217
Pb1 0.00439 0.00059 -0.00506
Pb2 -0.00071 -0.00255 0.00466
Pb3 -0.00125 -0.00157 -0.00405
Pb4 -0.00007 -0.00135 -0.00810

F42 moved by 0.01500 0.00001 -0.00001; energy -141490.061221
F1 -0.00030 0.00051 0.00021
F2 -0.00036 -0.00050 0.00016
F3 -0.00042 -0.00019 0.00024
F4 0.00007 0.00035 -0.00011
F5 0.00048 0.00003 0.00028
F6 0.00021 0.00037 0.00099
F7 0.00047 -0.00116 0.00154
F8 0.00065 0.00022 0.00023
F9 -0.00117 0.00174 0.00028
F10 0.00467 0.00107 -0.00174
F11 0.00015 -0.00008 0.00047
F12 0.00029 -0.00016 -0.00111
F13 -0.00005 -0.00033 -0.00016
F14 0.00460 -0.00198 0.00221
F15 0.00041 0.00147 -0.00025
F16 -0.00047 0.00013 0.00029
F17 -0.00123 -0.00045 -0.00032
F18 0.00003 0.00109 0.00327
F19 0.00063 0.00003 -0.00007
F20 0.00016 -0.00051 0.00033
F21 -0.00024 0.00055 0.00043
F22 0.00241 -0.00256 -0.00147
F23 0.00087 -0.00102 -0.00152
F24 0.00024 -0.00009 0.00004
F25 -0.00438 -0.01008 -0.00500
F26 0.01465 0.01007 0.01712
F27 0.00080 -0.00133 -0.00085
F28 -0.00027 0.00063 0.00030
F29 -0.00139 -0.00038 0.00172
F30 0.00088 -0.00216 -0.00093
F31 0.00009 0.00036 -0.00009
F32 -0.00056 -0.00054 -0.00015
F33 0.01287 -0.00144 -0.01729
F34 -0.00237 -0.00635 0.00966
F35 0.00028 -0.00016 0.00023
F36 0.00067 -0.00003 0.00015
F37 0.00194 0.00064 0.00015
F38 0.00027 0.00632 0.00202
F39 -0.00105 0.00012 -0.00075
F40 0.00005 0.00008 -0.00034
F41 0.00396 -0.00174 0.00228
F42 -0.07384 -0.00076 -0.04528
F43 0.00059 0.00037 0.00025
F44 -0.00015 0.00020 0.00012
Ge1 -0.00217 -0.00166 0.00083
Ge2 0.03899 0.01262 0.05224
Ge3 -0.00885 0.00408 0.00360
Ru1 0.00265 0.00077 -0.00026
Ru2 -0.00009 0.00087 -0.00034
Ru3 -0.00909 0.00035 -0.00474
Hg1 0.00036 0.00013 -0.00013
Hg2 -0.00124 0.00011 -0.00225
Pb1 0.01349 -0.01033 -0.01130
Pb2 0.00013 -0.00133 -0.00186
Pb3 -0.00076 0.00135 -0.00153
Pb4 0.00145 0.00068 -0.00179

F42 moved by -0.01500 -0.00001 0.00001; energy -141490.061240
F1 0.00048 0.00064 -0.00010
F2 -0.00022 -0.00051 0.00033
F3 -0.00058 0.00002 0.00047
F4 0.00002 0.00029 0.00014
F5 0.00035 0.00006 -0.00121
F6 -0.00042 0.00071 0.00055
F7 -0.00071 0.00009 -0.00029
F8 0.00098 -0.00009 0.00093
F9 -0.00029 -0.00050 0.00106
F10 -0.00508 -0.00114 0.00122
F11 0.00015 0.00024 0.00014
F12 0.00039 -0.00013 -0.00125
F13 0.00016 -0.00018 0.00010
F14 -0.00426 0.00192 -0.00204
F15 0.00039 0.00123 -0.00066
F16 -0.00041 -0.00012 0.00035
F17 -0.00161 -0.00057 -0.00022
F18 0.00076 -0.00012 -0.00050
F19 -0.00001 0.00014 -0.00030
F20 0.00012 -0.00053 0.00044
F21 -0.00014 0.00049 0.00034
F22 -0.00216 0.00219 0.00233
F23 -0.00049 -0.00078 0.00213
F24 -0.00055 0.00001 -0.00008
F25 0.00432 0.00962 0.00541
F26 -0.01426 -0.01078 -0.01735
F27 -0.00214 0.00111 -0.00093
F28 -0.00053 0.00060 -0.00010
F29 0.00168 -0.00084 -0.00078
F30 -0.00008 0.00162 0.00141
F31 -0.00006 0.00022 0.00073
F32 0.00020 -0.00018 -0.00020
F33 -0.01309 -0.00026 0.01650
F34 0.00257 0.00464 -0.00747
F35 -0.00012 -0.00090 0.00054
F36 -0.00135 0.00037 -0.00005
F37 -0.00181 -0.00033 -0.00024
F38 -0.00032 -0.00557 -0.00243
F39 0.00151 -0.00007 0.00021
F40 0.00072 -0.00056 0.00101
F41 -0.00392 0.00198 -0.00144
F42 0.07198 0.00080 0.04556
F43 -0.00075 0.00103 0.00116
F44 0.00074 -0.00002 -0.00035
Ge1 -0.00256 -0.00171 0.00273
Ge2 -0.03795 -0.00949 -0.05345
Ge3 0.01021 -0.00019 -0.00293
Ru1 0.00330 0.00129 -0.00175
Ru2 -0.00243 0.00146 -0.00227
Ru3 0.01036 -0.00189 0.00236
Hg1 0.00056 -0.00052 -0.00064
Hg2 -0.00088 0.00003 -0.00102
Pb1 -0.01209 0.00911 0.01181
Pb2 -0.00041 -0.00135 -0.00060
Pb3 0.00116 -0.00197 -0.00011
Pb4 -0.00145 -0.00064 0.00079

F42 moved by 0.00261 0.01477 0.00000; energy -141490.061163
F1 0.00035 0.00089 0.00021
F2 -0.00040 -0.00052 0.00061
F3 -0.00060 0.00005 0.00055
F4 -0.00029 0.00050 0.00048
F5 0.00066 0.00061 -0.00087
F6 0.00031 0.00000 -0.00008
F7 -0.00031 -0.00017 -0.00006
F8 0.00111 -0.00022 0.00144
F9 -0.00007 0.00585 -0.00179
F10 0.00177 -0.00003 -0.00162
F11 0.00022 0.00053 0.00035
F12 0.00026 -0.00020 -0.00063
F13 0.00025 0.00024 0.00039
F14 -0.00398 0.00066 -0.00214
F15 0.00027 0.00096 -0.00062
F16 -0.00039 -0.00025 0.00044
F17 -0.00172 -0.00062 -0.00009
F18 0.00086 0.00006 0.00181
F19 0.00006 0.00021 -0.00011
F20 0.00042 -0.00068 0.00095
F21 -0.00022 0.00084 0.00111
F22 -0.00140 0.00257 0.00232
F23 0.00026 -0.00098 0.00068
F24 -0.00030 0.00123 -0.00084
F25 -0.00718 0.02891 0.01866
F26 0.01489 0.00149 0.01253
F27 -0.00080 -0.00022 -0.00045
F28 -0.00055 0.00038 -0.00012
F29 0.00058 -0.00247 0.00395
F30 -0.00112 0.00160 -0.00007
F31 -0.00004 0.00013 0.00132
F32 0.00005 -0.00029 -0.00012
F33 -0.00012 -0.00411 -0.00168
F34 -0.00721 0.00248 -0.01433
F35 -0.00037 -0.00125 0.00108
F36 -0.00046 -0.00021 0.00109
F37 0.00008 -0.00042 0.00005
F38 0.00357 0.01444 0.00541
F39 0.00155 0.00228 -0.00059
F40 0.00065 -0.00014 0.00084
F41 0.00017 -0.00018 -0.00017
F42 -0.01399 -0.08067 -0.06909
F43 0.00025 0.00032 -0.00013
F44 0.00033 0.00052 0.00013
Ge1 -0.00251 -0.00221 0.00161
Ge2 0.01375 0.03663 0.03826
Ge3 0.00035 0.00317 -0.00154
Ru1 0.00350 0.00165 -0.00297
Ru2 -0.00176 0.00001 -0.00341
Ru3 0.00156 0.00127 0.00217
Hg1 0.00052 -0.00058 -0.00116
Hg2 -0.00138 0.00036 -0.00246
Pb1 -0.00105 0.00518 0.00378
Pb2 -0.00057 0.00034 -0.00352
Pb3 0.00095 -0.00402 0.00081
Pb4 -0.00078 -0.01591 0.00763

F42 moved by -0.00261 -0.01477 0.00000; energy -141490.061165
F1 -0.00017 0.00026 -0.00010
F2 -0.00018 -0.00049 -0.00012
F3 -0.00041 -0.00021 0.00017
F4 0.00039 0.00013 -0.00045
F5 0.00019 -0.00052 -0.00004
F6 -0.00052 0.00108 0.00161
F7 0.00006 -0.00088 0.00129
F8 0.00052 0.00035 -0.00028
F9 -0.00144 -0.00470 0.00323
F10 -0.00202 0.00000 0.00100
F11 0.00008 -0.00037 0.00026
F12 0.00042 -0.00009 -0.00172
F13 -0.00014 -0.00075 -0.00045
F14 0.00434 -0.00066 0.00230
F15 0.00053 0.00175 -0.00028
F16 -0.00049 0.00025 0.00021
F17 -0.00112 -0.00041 -0.00045
F18 -0.00007 0.00091 0.00096
F19 0.00056 -0.00004 -0.00025
F20 -0.00014 -0.00036 -0.00018
F21 -0.00016 0.00020 -0.00034
F22 0.00167 -0.00294 -0.00147
F23 0.00011 -0.00081 -0.00004
F24 0.00002 -0.00133 0.00080
F25 0.00752 -0.03029 -0.01909
F26 -0.01431 -0.00179 -0.01242
F27 -0.00054 0.00003 -0.00134
F28 -0.00025 0.00086 0.00033
F29 -0.00028 0.00125 -0.00300
F30 0.00191 -0.00217 0.00052
F31 0.00008 0.00045 -0.00067
F32 -0.00041 -0.00044 -0.00023
F33 -0.00037 0.00240 0.00137
F34 0.00723 -0.00425 0.01633
F35 0.00053 0.00018 -0.00030
F36 -0.00022 0.00055 -0.00098
F37 0.00003 0.00072 -0.00014
F38 -0.00341 -0.01318 -0.00553
F39 -0.00113 -0.00224 0.00004
F40 0.00012 -0.00035 -0.00017
F41 -0.00027 0.00046 0.00097
F42 0.01290 0.08059 0.07023
F43 -0.00042 0.00108 0.00154
F44 0.00025 -0.00033 -0.00035
Ge1 -0.00223 -0.00117 0.00193
Ge2 -0.01365 -0.03297 -0.04017
Ge3 0.00110 0.00069 0.00215
Ru1 0.00246 0.00041 0.00095
Ru2 -0.00077 0.00234 0.00080
Ru3 -0.00029 -0.00288 -0.00447
Hg1 0.00041 0.00020 0.00039
Hg2 -0.00074 -0.00023 -0.00082
Pb1 0.00228 -0.00669 -0.00347
Pb2 0.00029 -0.00301 0.00105
Pb3 -0.00052 0.00341 -0.00244
Pb4 0.00071 0.01600 -0.00867

F42 moved by 0.00295 0.00248 0.01450; energy -141490.059600
F1 0.00053 0.00100 0.00094
F2 -0.00090 -0.00051 0.00160
F3 -0.00081 0.00057 0.00114
F4 -0.00130 0.00080 0.00195
F5 0.00075 0.00024 -0.00061
F6 0.00093 -0.00035 -0.00076
F7 -0.00019 -0.00012 -0.00013
F8 0.00202 -0.00134 0.00437
F9 -0.00120 -0.00115 -0.00097
F10 -0.00059 -0.00037 -0.00117
F11 0.00038 0.00157 0.00092
F12 -0.00024 -0.00054 0.00215
F13 0.00004 0.00015 0.00088
F14 0.00105 -0.00306 -0.00103
F15 0.00021 -0.00031 0.00007
F16 -0.00035 -0.00061 0.00098
F17 -0.00203 -0.00078 0.00059
F18 0.00120 0.00112 0.00642
F19 0.00006 0.00032 0.00065
F20 0.00144 -0.00100 0.00296
F21 -0.00026 0.00174 0.00311
F22 -0.00369 0.00523 0.00561
F23 -0.00041 -0.00074 0.00383
F24 0.00024 0.00092 -0.00268
F25 -0.00766 0.03516 0.00743
F26 0.02351 0.01080 0.01350
F27 -0.00182 0.00198 -0.00072
F28 0.00034 -0.00008 0.00198
F29 0.00161 -0.00087 0.01021
F30 -0.00052 0.00196 -0.00654
F31 -0.00008 -0.00012 0.00404
F32 -0.00029 -0.00112 0.00138
F33 -0.02367 -0.00014 0.01830
F34 0.01394 -0.02669 0.02418
F35 -0.00073 -0.00173 0.00279
F36 -0.00116 -0.00022 0.00274
F37 -0.00147 -0.00149 -0.00028
F38 0.00310 0.01289 0.00057
F39 -0.00015 0.00117 -0.00361
F40 0.00108 -0.00115 0.00261
F41 0.00018 0.00118 -0.00315
F42 -0.05641 -0.07177 -0.27282
F43 0.00138 -0.00248 -0.00386
F44 -0.00008 0.00042 0.00084
Ge1 -0.00258 -0.00194 -0.00202
Ge2 0.04594 0.04396 0.18578
Ge3 0.01053 -0.00059 -0.00705
Ru1 0.00442 0.00213 -0.00902
Ru2 -0.00090 0.00241 -0.01006
Ru3 -0.00164 0.00264 0.00847
Hg1 0.00043 -0.00059 -0.00428
Hg2 -0.00257 0.00086 -0.00719
Pb1 0.00714 -0.00545 0.00327
Pb2 -0.00256 0.00053 -0.01400
Pb3 -0.00527 0.00469 0.00680
Pb4 -0.00093 -0.00912 0.01887

F42 moved by -0.00295 -0.00248 -0.01450; energy -141490.059470
F1 -0.00036 0.00015 -0.00085
F2 0.00033 -0.00050 -0.00110
F3 -0.00020 -0.00072 -0.00042
F4 0.00139 -0.00016 -0.00191
F5 0.00008 -0.00015 -0.00035
F6 -0.00114 0.00144 0.00228
F7 -0.00007 -0.00092 0.00134
F8 -0.00039 0.00147 -0.00320
F9 -0.00029 0.00245 0.00230
F10 0.00044 0.00038 0.00052
F11 -0.00008 -0.00138 -0.00032
F12 0.00093 0.00025 -0.00451
F13 0.00007 -0.00066 -0.00093
F14 -0.00079 0.00306 0.00111
F15 0.00059 0.00300 -0.00098
F16 -0.00052 0.00060 -0.00033
F17 -0.00082 -0.00025 -0.00112
F18 -0.00043 -0.00008 -0.00346
F19 0.00056 -0.00015 -0.00102
F20 -0.00117 -0.00004 -0.00220
F21 -0.00011 -0.00070 -0.00235
F22 0.00399 -0.00565 -0.00481
F23 0.00078 -0.00106 -0.00321
F24 -0.00052 -0.00103 0.00264
F25 0.00793 -0.03649 -0.00714
F26 -0.02336 -0.01145 -0.01338
F27 0.00048 -0.00220 -0.00106
F28 -0.00114 0.00133 -0.00176
F29 -0.00130 -0.00037 -0.00922
F30 0.00140 -0.00263 0.00696
F31 0.00011 0.00070 -0.00338
F32 -0.00006 0.00040 -0.00173
F33 0.02381 -0.00152 -0.01907
F34 -0.01416 0.02573 -0.02247
F35 0.00090 0.00067 -0.00209
F36 0.00047 0.00056 -0.00261
F37 0.00161 0.00182 0.00021
F38 -0.00307 -0.01192 -0.00099
F39 0.00058 -0.00113 0.00307
F40 -0.00031 0.00066 -0.00192
F41 -0.00032 -0.00087 0.00390
F42 0.06064 0.07709 0.29688
F43 -0.00153 0.00385 0.00524
F44 0.00066 -0.00022 -0.00105
Ge1 -0.00215 -0.00143 0.00563
Ge2 -0.05070 -0.04657 -0.21104
Ge3 -0.00916 0.00449 0.00767
Ru1 0.00155 -0.00005 0.00701
Ru2 -0.00163 -0.00008 0.00741
Ru3 0.00294 -0.00427 -0.01066
Hg1 0.00049 0.00023 0.00356
Hg2 0.00044 -0.00071 0.00391
Pb1 -0.00632 0.00448 -0.00208
Pb2 0.00228 -0.00320 0.01152
Pb3 0.00571 -0.00533 -0.00855
Pb4 0.00096 0.00909 -0.01991

F43 moved by 0.01500 0.00001 -0.00001; energy -141490.061269
F1 0.00046 0.00050 0.00009
F2 -0.00033 -0.00054 0.00013
F3 -0.00056 -0.00014 0.00025
F4 0.00034 0.00018 -0.00039
F5 0.00093 0.00013 -0.00044
F6 -0.00348 -0.00492 -0.00599
F7 -0.00381 0.00213 -0.00006
F8 0.00064 0.00032 -0.00014
F9 0.00251 0.00089 0.00174
F10 -0.00264 0.00832 0.00604
F11 0.00040 -0.00059 -0.00009
F12 0.00058 -0.00011 -0.00194
F13 0.00014 -0.00020 -0.00014
F14 0.01285 -0.00643 -0.00875
F15 0.00063 0.00162 -0.00071
F16 -0.00048 0.00008 0.00021
F17 -0.00188 -0.00051 -0.00061
F18 0.00111 0.00027 0.00136
F19 0.00015 0.00007 -0.00043
F20 -0.00015 -0.00050 -0.00009
F21 -0.00012 0.00031 -0.00006
F22 0.00015 -0.00040 0.00053
F23 0.00012 -0.00097 0.00023
F24 0.00340 0.00223 0.00095
F25 0.00103 -0.00048 0.00048
F26 0.00380 0.00234 -0.00159
F27 -0.00084 -0.00079 0.00116
F28 -0.00021 -0.00015 -0.00100
F29 0.00037 -0.00061 -0.00045
F30 0.00065 -0.00260 0.00183
F31 -0.00003 0.00034 -0.00018
F32 -0.00003 -0.00029 -0.00035
F33 0.00027 -0.00090 -0.00004
F34 0.00086 -0.00131 0.00106
F35 -0.00008 -0.00050 0.00006
F36 -0.00057 0.00015 -0.00011
F37 -0.00042 -0.00030 0.00002
F38 -0.00005 -0.00074 0.00056
F39 0.00609 -0.00305 -0.00214
F40 0.00034 -0.00020 0.00004
F41 0.00014 -0.00528 0.00093
F42 0.00019 0.00031 0.00167
F43 -0.06774 0.06010 0.05433
F44 0.00092 -0.00003 -0.00075
Ge1 -0.00315 -0.00134 0.00275
Ge2 -0.00413 0.00133 -0.00125
Ge3 0.00164 0.00219 -0.00004
Ru1 0.00353 0.00104 0.00029
Ru2 -0.00191 0.00119 0.00042
Ru3 0.05960 -0.05571 -0.04944
Hg1 0.00083 -0.00047 0.00015
Hg2 -0.00208 -0.00012 0.00061
Pb1 -0.00072 0.00051 -0.00259
Pb2 -0.00024 -0.00104 0.00051
Pb3 0.00101 0.00528 0.00459
Pb4 -0.01005 -0.00059 -0.00323

F43 moved by -0.01500 -0.00001 0.00001; energy -141490.061276
F1 -0.00027 0.00065 0.00001
F2 -0.00025 -0.00048 0.00036
F3 -0.00045 -0.00003 0.00046
F4 -0.00024 0.00045 0.00041
F5 -0.00009 -0.00005 -0.00046
F6 0.00332 0.00602 0.00753
F7 0.00356 -0.00321 0.00119
F8 0.00098 -0.00018 0.00128
F9 -0.00388 0.00035 -0.00035
F10 0.00241 -0.00819 -0.00658
F11 -0.00010 0.00073 0.00069
F12 0.00010 -0.00018 -0.00044
F13 -0.00003 -0.00031 0.00008
F14 -0.01307 0.00675 0.00932
F15 0.00017 0.00110 -0.00018
F16 -0.00040 -0.00007 0.00043
F17 -0.00096 -0.00052 0.00006
F18 -0.00032 0.00071 0.00139
F19 0.00048 0.00010 0.00006
F20 0.00042 -0.00054 0.00085
F21 -0.00026 0.00073 0.00081
F22 0.00008 0.00006 0.00035
F23 0.00025 -0.00083 0.00038
F24 -0.00380 -0.00242 -0.00101
F25 -0.00095 -0.00018 -0.00016
F26 -0.00299 -0.00267 0.00176
F27 -0.00048 0.00058 -0.00296
F28 -0.00059 0.00139 0.00120
F29 -0.00008 -0.00061 0.00132
F30 0.00019 0.00197 -0.00133
F31 0.00006 0.00025 0.00079
F32 -0.00033 -0.00043 -0.00001
F33 -0.00055 -0.00081 -0.00046
F34 -0.00082 -0.00029 0.00104
F35 0.00023 -0.00057 0.00070
F36 -0.00011 0.00019 0.00020
F37 0.00055 0.00061 -0.00011
F38 0.00000 0.00142 -0.00093
F39 -0.00547 0.00298 0.00153
F40 0.00042 -0.00028 0.00061
F41 -0.00017 0.00560 -0.00010
F42 -0.00115 -0.00013 -0.00100
F43 0.06681 -0.05952 -0.05360
F44 -0.00033 0.00022 0.00052
Ge1 -0.00159 -0.00201 0.00080
Ge2 0.00403 0.00167 -0.00037
Ge3 -0.00029 0.00172 0.00070
Ru1 0.00243 0.00101 -0.00225
Ru2 -0.00062 0.00114 -0.00297
Ru3 -0.05737 0.05438 0.04731
Hg1 0.00010 0.00008 -0.00090
Hg2 -0.00006 0.00025 -0.00383
Pb1 0.00204 -0.00194 0.00271
Pb2 -0.00002 -0.00164 -0.00290
Pb3 -0.00049 -0.00576 -0.00607
Pb4 0.00995 0.00076 0.00212

F43 moved by 0.00261 0.01477 0.00000; energy -141490.060527
F1 -0.00016 0.00077 0.00005
F2 0.00001 -0.00041 0.00070
F3 -0.00040 0.00025 0.00069
F4 -0.00088 0.00074 0.00125
F5 0.00041 0.00004 -0.00196
F6 -0.00906 0.00948 0.02036
F7 0.00204 -0.00928 0.00293
F8 0.00135 -0.00072 0.00272
F9 -0.00162 -0.00029 -0.00043
F10 0.00894 0.01396 0.00778
F11 -0.00043 0.00255 0.00104
F12 -0.00026 -0.00019 0.00087
F13 -0.00019 -0.00049 0.00032
F14 -0.00593 -0.00815 -0.00334
F15 0.00009 0.00031 -0.00024
F16 -0.00032 -0.00039 0.00069
F17 -0.00037 -0.00059 0.00075
F18 -0.00074 0.00059 0.00134
F19 0.00033 0.00010 0.00021
F20 0.00106 -0.00052 0.00185
F21 -0.00037 0.00106 0.00142
F22 -0.00032 0.00043 0.00018
F23 0.00040 -0.00097 0.00080
F24 0.00665 0.00199 -0.00085
F25 0.00008 -0.00172 0.00004
F26 0.00200 0.00057 -0.00168
F27 -0.00079 -0.00204 -0.00124
F28 -0.00103 0.00376 0.00413
F29 0.00018 -0.00027 0.00099
F30 -0.00216 0.00922 -0.00451
F31 0.00017 0.00012 0.00237
F32 -0.00053 -0.00039 0.00027
F33 -0.00060 -0.00093 -0.00087
F34 -0.00288 0.00454 0.00028
F35 0.00056 -0.00055 0.00270
F36 -0.00060 0.00016 0.00061
F37 0.00101 0.00156 -0.00037
F38 0.00166 0.00338 -0.00250
F39 -0.00552 0.00096 -0.00057
F40 0.00077 -0.00041 0.00138
F41 -0.00586 0.01150 -0.00146
F42 -0.00070 -0.00020 -0.00253
F43 0.04914 -0.17976 -0.12751
F44 -0.00235 0.00018 0.00218
Ge1 -0.00159 -0.00304 0.00133
Ge2 0.00124 -0.00011 0.00235
Ge3 0.00000 0.00329 0.00118
Ru1 0.00158 0.00103 -0.00634
Ru2 0.00036 0.00109 -0.00637
Ru3 -0.04264 0.15364 0.10510
Hg1 -0.00012 0.00066 -0.00214
Hg2 0.00196 0.00096 -0.00761
Pb1 0.00019 -0.00821 0.00582
Pb2 0.00055 -0.00316 -0.00534
Pb3 0.00416 -0.00866 -0.00623
Pb4 0.00153 0.00254 0.00740

F43 moved by -0.00261 -0.01477 0.00000; energy -141490.060536
F1 0.00034 0.00038 0.00005
F2 -0.00058 -0.00060 -0.00021
F3 -0.00060 -0.00043 0.00003
F4 0.00098 -0.00011 -0.00123
F5 0.00042 0.00006 0.00103
F6 0.00865 -0.00820 -0.01838
F7 -0.00222 0.00807 -0.00187
F8 0.00027 0.00086 -0.00158
F9 0.00011 0.00155 0.00179
F10 -0.00883 -0.01360 -0.00813
F11 0.00072 -0.00238 -0.00043
F12 0.00094 -0.00010 -0.00325
F13 0.00031 -0.00001 -0.00038
F14 0.00631 0.00800 0.00330
F15 0.00071 0.00241 -0.00067
F16 -0.00056 0.00039 -0.00005
F17 -0.00245 -0.00044 -0.00129
F18 0.00147 0.00041 0.00135
F19 0.00029 0.00007 -0.00058
F20 -0.00080 -0.00052 -0.00110
F21 -0.00001 -0.00002 -0.00066
F22 0.00058 -0.00080 0.00068
F23 -0.00002 -0.00084 -0.00018
F24 -0.00710 -0.00212 0.00080
F25 -0.00002 0.00107 0.00028
F26 -0.00126 -0.00098 0.00190
F27 -0.00052 0.00176 -0.00047
F28 0.00024 -0.00256 -0.00397
F29 0.00011 -0.00097 -0.00008
F30 0.00308 -0.01012 0.00504
F31 -0.00013 0.00046 -0.00174
F32 0.00017 -0.00033 -0.00063
F33 0.00032 -0.00080 0.00038
F34 0.00295 -0.00623 0.00184
F35 -0.00039 -0.00051 -0.00193
F36 -0.00010 0.00016 -0.00050
F37 -0.00089 -0.00127 0.00028
F38 -0.00173 -0.00269 0.00212
F39 0.00601 -0.00088 0.00005
F40 0.00000 -0.00008 -0.00071
F41 0.00554 -0.01086 0.00225
F42 -0.00028 0.00036 0.00320
F43 -0.04536 0.17433 0.12103
F44 0.00297 0.00002 -0.00242
Ge1 -0.00314 -0.00035 0.00226
Ge2 -0.00125 0.00320 -0.00403
Ge3 0.00134 0.00072 -0.00056
Ru1 0.00436 0.00102 0.00436
Ru2 -0.00291 0.00123 0.00381
Ru3 0.03996 -0.14847 -0.09959
Hg1 0.00105 -0.00106 0.00141
Hg2 -0.00404 -0.00082 0.00433
Pb1 0.00104 0.00676 -0.00572
Pb2 -0.00081 0.00052 0.00294
Pb3 -0.00372 0.00785 0.00438
Pb4 -0.00151 -0.00252 -0.00852

F43 moved by 0.00295 0.00248 0.01450; energy -141490.060406
F1 0.00001 0.00073 0.00037
F2 0.00008 -0.00036 0.00089
F3 -0.00043 0.00030 0.00090
F4 -0.00119 0.00088 0.00174
F5 0.00002 -0.00003 -0.00168
F6 -0.00980 0.01683 0.01467
F7 -0.00109 0.00096 0.01915
F8 0.00155 -0.00095 0.00345
F9 -0.00035 -0.00020 -0.00093
F10 0.00821 0.01160 0.00292
F11 -0.00047 0.00219 0.00134
F12 -0.00049 -0.00032 0.00181
F13 -0.00015 -0.00036 0.00048
F14 -0.00910 -0.00427 -0.00411
F15 0.00004 0.00053 0.00007
F16 -0.00024 -0.00013 0.00099
F17 -0.00030 -0.00036 0.00110
F18 -0.00061 0.00055 0.00149
F19 -0.00003 -0.00010 0.00063
F20 0.00148 -0.00071 0.00264
F21 -0.00042 0.00124 0.00192
F22 0.00000 -0.00024 0.00041
F23 0.00066 -0.00145 0.00161
F24 0.00547 0.00163 -0.00214
F25 -0.00023 -0.00074 -0.00083
F26 -0.00254 -0.00205 0.00000
F27 0.00229 -0.00592 0.00727
F28 -0.00117 0.00404 0.00493
F29 0.00012 -0.00034 0.00207
F30 -0.00171 0.00517 -0.00668
F31 0.00023 0.00011 0.00335
F32 -0.00057 -0.00051 0.00048
F33 0.00027 -0.00119 -0.00121
F34 -0.00362 0.00481 0.00010
F35 0.00061 -0.00048 0.00335
F36 -0.00165 -0.00026 0.00172
F37 0.00113 0.00116 -0.00018
F38 0.00186 0.00312 -0.00282
F39 -0.00603 0.00112 -0.00211
F40 0.00094 -0.00056 0.00168
F41 -0.00095 0.00076 -0.01193
F42 -0.00085 -0.00067 -0.00423
F43 0.05100 -0.15494 -0.17504
F44 -0.00270 0.00027 0.00247
Ge1 -0.00097 -0.00278 -0.00045
Ge2 0.00332 0.00002 0.00330
Ge3 -0.00049 0.00755 -0.00205
Ru1 0.00123 0.00057 -0.00869
Ru2 0.00052 0.00107 -0.00799
Ru3 -0.04171 0.12512 0.14820
Hg1 -0.00070 0.00145 -0.00457
Hg2 0.00207 0.00065 -0.00843
Pb1 -0.00077 -0.00544 0.00653
Pb2 0.00085 -0.00270 -0.00783
Pb3 0.00523 -0.00873 -0.00110
Pb4 0.00213 0.00236 0.01098

F43 moved by -0.00295 -0.00248 -0.01450; energy -141490.060416
F1 0.00017 0.00042 -0.00029
F2 -0.00065 -0.00065 -0.00042
F3 -0.00057 -0.00047 -0.00019
F4 0.00129 -0.00025 -0.00173
F5 0.00082 0.00012 0.00073
F6 0.00935 -0.01535 -0.01280
F7 0.00077 -0.00195 -0.01717
F8 0.00006 0.00110 -0.00233
F9 -0.00116 0.00145 0.00231
F10 -0.00824 -0.01145 -0.00359
F11 0.00077 -0.00202 -0.00074
F12 0.00118 0.00003 -0.00421
F13 0.00027 -0.00014 -0.00055
F14 0.00944 0.00411 0.00406
F15 0.00076 0.00219 -0.00098
F16 -0.00064 0.00014 -0.00035
F17 -0.00252 -0.00066 -0.00163
F18 0.00132 0.00046 0.00118
F19 0.00065 0.00027 -0.00100
F20 -0.00123 -0.00032 -0.00192
F21 0.00004 -0.00020 -0.00117
F22 0.00025 -0.00013 0.00042
F23 -0.00029 -0.00034 -0.00101
F24 -0.00581 -0.00175 0.00216
F25 0.00029 0.00007 0.00118
F26 0.00328 0.00163 0.00027
F27 -0.00376 0.00588 -0.00937
F28 0.00038 -0.00284 -0.00479
F29 0.00017 -0.00090 -0.00116
F30 0.00259 -0.00579 0.00727
F31 -0.00019 0.00047 -0.00275
F32 0.00023 -0.00020 -0.00084
F33 -0.00058 -0.00053 0.00074
F34 0.00373 -0.00654 0.00204
F35 -0.00044 -0.00058 -0.00261
F36 0.00099 0.00059 -0.00163
F37 -0.00101 -0.00086 0.00010
F38 -0.00193 -0.00244 0.00245
F39 0.00653 -0.00106 0.00166
F40 -0.00018 0.00008 -0.00101
F41 0.00093 -0.00060 0.01258
F42 -0.00012 0.00085 0.00495
F43 -0.04676 0.14700 0.17007
F44 0.00332 -0.00007 -0.00271
Ge1 -0.00376 -0.00060 0.00410
Ge2 -0.00336 0.00308 -0.00504
Ge3 0.00184 -0.00371 0.00270
Ru1 0.00469 0.00147 0.00676
Ru2 -0.00307 0.00125 0.00545
Ru3 0.03869 -0.11737 -0.14409
Hg1 0.00162 -0.00182 0.00386
Hg2 -0.00414 -0.00052 0.00519
Pb1 0.00206 0.00393 -0.00636
Pb2 -0.00114 0.00005 0.00547
Pb3 -0.00481 0.00779 -0.00103
Pb4 -0.00213 -0.00228 -0.01218

F44 moved by 0.01500 0.00001 -0.00001; energy -141490.060107
F1 0.00006 0.00040 -0.00065
F2 0.00046 -0.00017 0.00008
F3 -0.00022 -0.00019 0.00012
F4 0.01644 -0.01209 -0.01898
F5 0.00030 0.00006 -0.00258
F6 0.00034 -0.00028 -0.00078
F7 -0.00039 0.00014 -0.00094
F8 -0.00731 0.00386 -0.00752
F9 -0.00074 0.00030 -0.00014
F10 0.00014 0.00008 -0.00070
F11 -0.00002 -0.00021 -0.00023
F12 -0.00023 -0.00039 -0.00149
F13 0.01371 0.00682 -0.00570
F14 0.00013 -0.00018 -0.00031
F15 0.00011 0.00120 -0.00132
F16 0.00032 0.00113 -0.00014
F17 0.00008 0.00069 -0.00139
F18 -0.00018 0.00091 0.00010
F19 -0.00107 -0.00054 -0.00183
F20 0.00261 -0.00167 0.00222
F21 -0.00092 0.00057 0.00090
F22 0.00052 -0.00133 -0.00163
F23 0.00155 -0.00215 0.00229
F24 0.00200 -0.00034 -0.00068
F25 -0.00050 -0.00086 0.00109
F26 -0.00045 -0.00088 -0.00002
F27 0.00039 -0.00146 -0.00001
F28 0.00334 0.00939 0.00426
F29 -0.00082 -0.00054 0.00258
F30 -0.00225 0.00447 -0.00762
F31 0.00192 0.00071 0.00014
F32 -0.01037 -0.00867 0.00004
F33 -0.00104 -0.00141 0.00076
F34 -0.00146 0.00176 0.00118
F35 0.00044 -0.00015 -0.00113
F36 0.00064 -0.00125 0.00073
F37 0.00184 0.00018 0.00103
F38 0.00019 0.00108 -0.00109
F39 -0.00314 -0.00007 -0.00256
F40 0.01280 -0.00878 0.00636
F41 -0.00001 0.00022 0.00010
F42 -0.00092 0.00020 -0.00001
F43 0.00054 -0.00209 -0.00204
F44 -0.22498 0.08265 0.12123
Ge1 -0.00102 -0.00062 0.00555
Ge2 0.00409 0.00070 -0.00311
Ge3 -0.00445 0.00618 -0.00389
Ru1 -0.00138 -0.00147 0.00138
Ru2 0.19715 -0.06842 -0.10605
Ru3 -0.00039 0.00094 0.00327
Hg1 -0.00184 0.00237 0.00566
Hg2 -0.00040 -0.00193 0.00221
Pb1 0.00163 -0.00181 0.00475
Pb2 0.00544 -0.00173 -0.00742
Pb3 -0.00492 -0.00582 0.01230
Pb4 0.00223 0.00049 0.00162

F44 moved by -0.01500 -0.00001 0.00001; energy -141490.060160
F1 0.00013 0.00075 0.00076
F2 -0.00102 -0.00084 0.00041
F3 -0.00079 0.00002 0.00059
F4 -0.01593 0.01238 0.01851
F5 0.00053 0.00003 0.00165
F6 -0.00055 0.00136 0.00232
F7 0.00013 -0.00119 0.00216
F8 0.00869 -0.00364 0.00890
F9 -0.00073 0.00094 0.00148
F10 -0.00040 -0.00012 0.00009
F11 0.00031 0.00037 0.00084
F12 0.00092 0.00010 -0.00085
F13 -0.01317 -0.00704 0.00543
F14 0.00017 0.00020 0.00045
F15 0.00069 0.00152 0.00042
F16 -0.00119 -0.00111 0.00078
F17 -0.00293 -0.00171 0.00084
F18 0.00096 0.00006 0.00264
F19 0.00166 0.00071 0.00146
F20 -0.00232 0.00062 -0.00145
F21 0.00055 0.00046 -0.00012
F22 -0.00029 0.00100 0.00253
F23 -0.00119 0.00035 -0.00168
F24 -0.00235 0.00026 0.00066
F25 0.00055 0.00019 -0.00079
F26 0.00121 0.00046 0.00023
F27 -0.00172 0.00125 -0.00177
F28 -0.00421 -0.00834 -0.00412
F29 0.00111 -0.00071 -0.00168
F30 0.00313 -0.00515 0.00819
F31 -0.00187 -0.00012 0.00047
F32 0.00987 0.00808 -0.00027
F33 0.00071 -0.00031 -0.00125
F34 0.00153 -0.00336 0.00090
F35 -0.00028 -0.00092 0.00188
F36 -0.00130 0.00158 -0.00063
F37 -0.00172 0.00011 -0.00113
F38 -0.00021 -0.00036 0.00068
F39 0.00357 0.00012 0.00189
F40 -0.01171 0.00802 -0.00551
F41 -0.00008 0.00005 0.00071
F42 -0.00004 -0.00004 0.00062
F43 -0.00071 0.00353 0.00348
F44 0.21327 -0.07554 -0.11168
Ge1 -0.00370 -0.00276 -0.00200
Ge2 -0.00411 0.00237 0.00156
Ge3 0.00582 -0.00227 0.00455
Ru1 0.00731 0.00350 -0.00333
Ru2 -0.18780 0.06409 0.09393
Ru3 0.00170 -0.00255 -0.00562
Hg1 0.00273 -0.00273 -0.00636
Hg2 -0.00171 0.00209 -0.00551
Pb1 -0.00036 0.00037 -0.00458
Pb2 -0.00585 -0.00093 0.00497
Pb3 0.00512 0.00521 -0.01401
Pb4 -0.00218 -0.00040 -0.00262

F44 moved by 0.00261 0.01477 0.00000; energy -141490.061342
F1 0.00011 0.00060 0.00021
F2 -0.00050 -0.00056 0.00006
F3 -0.00055 0.00014 0.00033
F4 -0.00555 -0.00370 0.00370
F5 0.00046 0.00003 -0.00024
F6 -0.00011 0.00054 0.00080
F7 -0.00010 -0.00063 0.00078
F8 0.00222 -0.00362 0.00016
F9 -0.00075 0.00065 0.00089
F10 -0.00016 0.00000 -0.00025
F11 0.00016 0.00034 0.00033
F12 0.00043 -0.00006 -0.00049
F13 0.01090 -0.00608 -0.00695
F14 0.00027 0.00003 0.00015
F15 0.00043 0.00119 -0.00035
F16 -0.00055 -0.00054 0.00034
F17 -0.00166 -0.00074 -0.00032
F18 0.00041 0.00048 0.00140
F19 0.00052 0.00011 0.00009
F20 -0.00006 -0.00002 0.00034
F21 0.00001 0.00131 -0.00003
F22 0.00007 -0.00006 0.00058
F23 -0.00038 -0.00030 -0.00021
F24 0.00042 -0.00028 -0.00027
F25 0.00044 -0.00012 0.00094
F26 0.00077 0.00088 0.00063
F27 -0.00087 0.00004 -0.00081
F28 0.00380 0.00509 0.00139
F29 0.00068 0.00163 0.00007
F30 0.00022 -0.00002 0.00001
F31 -0.00004 0.00030 -0.00044
F32 -0.00450 0.01034 0.00654
F33 0.00012 -0.00042 -0.00034
F34 0.00021 0.00145 0.00009
F35 0.00007 -0.00054 0.00022
F36 -0.00102 0.00173 -0.00002
F37 -0.00002 0.00077 -0.00002
F38 -0.00004 0.00018 -0.00002
F39 0.00017 -0.00129 0.00047
F40 -0.00447 -0.00028 0.00034
F41 -0.00003 0.00010 0.00053
F42 -0.00045 0.00051 0.00052
F43 -0.00010 0.00032 0.00042
F44 0.03995 -0.06627 -0.03053
Ge1 -0.00248 -0.00182 0.00087
Ge2 -0.00147 -0.00308 -0.00211
Ge3 0.00237 -0.00021 0.00054
Ru1 0.00366 0.00152 0.00015
Ru2 -0.04541 0.06584 0.03101
Ru3 0.00060 -0.00063 -0.00154
Hg1 0.00081 -0.00051 -0.00131
Hg2 -0.00119 0.00025 -0.00128
Pb1 0.00084 -0.00093 -0.00012
Pb2 -0.00243 -0.00859 -0.00090
Pb3 0.00466 0.00410 -0.00444
Pb4 -0.00087 0.00083 -0.00183

F44 moved by -0.00261 -0.01477 0.00000; energy -141490.061341
F1 0.00007 0.00055 -0.00010
F2 -0.00008 -0.00046 0.00042
F3 -0.00046 -0.00031 0.00038
F4 0.00562 0.00443 -0.00362
F5 0.00038 0.00006 -0.00067
F6 -0.00010 0.00054 0.00075
F7 -0.00015 -0.00042 0.00046
F8 -0.00062 0.00373 0.00112
F9 -0.00072 0.00059 0.00047
F10 -0.00010 -0.00004 -0.00036
F11 0.00013 -0.00018 0.00028
F12 0.00025 -0.00022 -0.00189
F13 -0.01052 0.00553 0.00678
F14 0.00005 0.00000 -0.00001
F15 0.00038 0.00153 -0.00055
F16 -0.00033 0.00054 0.00031
F17 -0.00119 -0.00030 -0.00021
F18 0.00037 0.00049 0.00134
F19 0.00012 0.00007 -0.00044
F20 0.00030 -0.00100 0.00040
F21 -0.00039 -0.00027 0.00077
F22 0.00016 -0.00028 0.00031
F23 0.00075 -0.00149 0.00081
F24 -0.00073 0.00018 0.00024
F25 -0.00036 -0.00055 -0.00059
F26 -0.00002 -0.00127 -0.00038
F27 -0.00047 -0.00025 -0.00097
F28 -0.00478 -0.00399 -0.00125
F29 -0.00036 -0.00279 0.00083
F30 0.00063 -0.00059 0.00048
F31 0.00008 0.00027 0.00106
F32 0.00437 -0.01149 -0.00719
F33 -0.00040 -0.00129 -0.00015
F34 -0.00018 -0.00312 0.00206
F35 0.00009 -0.00053 0.00055
F36 0.00031 -0.00137 0.00012
F37 0.00015 -0.00045 -0.00007
F38 0.00000 0.00053 -0.00037
F39 0.00028 0.00133 -0.00103
F40 0.00526 -0.00014 0.00030
F41 -0.00006 0.00017 0.00030
F42 -0.00051 -0.00034 0.00016
F43 -0.00007 0.00110 0.00102
F44 -0.03926 0.06569 0.03023
Ge1 -0.00227 -0.00157 0.00270
Ge2 0.00136 0.00608 0.00042
Ge3 -0.00099 0.00408 0.00014
Ru1 0.00231 0.00057 -0.00214
Ru2 0.04250 -0.06235 -0.03322
Ru3 0.00069 -0.00097 -0.00085
Hg1 0.00013 0.00010 0.00051
Hg2 -0.00093 -0.00009 -0.00198
Pb1 0.00047 -0.00052 0.00025
Pb2 0.00220 0.00586 -0.00143
Pb3 -0.00422 -0.00468 0.00279
Pb4 0.00083 -0.00070 0.00071

F44 moved by 0.00295 0.00248 0.01450; energy -141490.061052
F1 0.00025 0.00074 0.00088
F2 -0.00028 -0.00073 0.00063
F3 -0.00057 -0.00027 0.00056
F4 -0.01310 0.00572 0.00325
F5 0.00053 0.00002 0.00172
F6 -0.00050 0.00123 0.00217
F7 0.00009 -0.00108 0.00195
F8 -0.00638 0.00021 0.01940
F9 -0.00077 0.00119 0.00193
F10 -0.00023 0.00004 0.00007
F11 0.00022 0.00026 0.00094
F12 0.00055 0.00023 -0.00012
F13 -0.00150 -0.00516 -0.00381
F14 0.00057 0.00033 0.00055
F15 0.00065 0.00174 0.00056
F16 -0.00055 -0.00048 0.00080
F17 -0.00275 -0.00121 0.00037
F18 0.00090 0.00006 0.00264
F19 0.00068 0.00062 0.00107
F20 -0.00057 0.00004 -0.00006
F21 0.00016 0.00001 -0.00022
F22 -0.00014 0.00067 0.00207
F23 -0.00054 -0.00031 -0.00127
F24 -0.00111 0.00012 0.00076
F25 0.00049 0.00098 -0.00003
F26 0.00066 0.00063 0.00019
F27 -0.00100 0.00084 -0.00175
F28 0.00174 0.00203 -0.00166
F29 0.00019 0.00040 -0.00259
F30 0.00191 -0.00298 0.00474
F31 -0.00040 -0.00010 0.00089
F32 0.00079 0.00876 0.00105
F33 0.00073 -0.00058 -0.00113
F34 0.00056 -0.00285 0.00081
F35 -0.00014 -0.00087 0.00194
F36 0.00003 0.00089 -0.00120
F37 -0.00062 -0.00040 -0.00102
F38 -0.00052 -0.00103 0.00125
F39 0.00335 -0.00039 0.01319
F40 0.00655 -0.00325 -0.00957
F41 0.00002 -0.00005 0.00084
F42 -0.00032 0.00037 0.00117
F43 -0.00060 0.00255 0.00252
F44 0.08111 -0.04694 -0.10841
Ge1 -0.00290 -0.00278 -0.00272
Ge2 -0.00246 -0.00002 0.00110
Ge3 0.00183 0.00060 0.00465
Ru1 0.00413 0.00288 -0.00395
Ru2 -0.07039 0.04066 0.09093
Ru3 0.00107 -0.00220 -0.00515
Hg1 0.00140 -0.00153 -0.00415
Hg2 -0.00115 0.00252 -0.00619
Pb1 0.00066 0.00023 -0.00426
Pb2 -0.00307 -0.00458 0.00276
Pb3 0.00471 0.00271 -0.00523
Pb4 -0.00395 -0.00049 -0.00587

F44 moved by -0.00295 -0.00248 -0.01450; energy -141490.061054
F1 -0.00007 0.00041 -0.00076
F2 -0.00031 -0.00028 -0.00014
F3 -0.00044 0.00010 0.00016
F4 0.01333 -0.00512 -0.00320
F5 0.00031 0.00007 -0.00263
F6 0.00029 -0.00015 -0.00063
F7 -0.00035 0.00003 -0.00071
F8 0.00835 -0.00009 -0.01906
F9 -0.00070 0.00006 -0.00055
F10 -0.00002 -0.00008 -0.00068
F11 0.00008 -0.00009 -0.00033
F12 0.00013 -0.00052 -0.00222
F13 0.00148 0.00468 0.00381
F14 -0.00024 -0.00030 -0.00041
F15 0.00015 0.00096 -0.00146
F16 -0.00033 0.00048 -0.00015
F17 -0.00006 0.00018 -0.00089
F18 -0.00012 0.00091 0.00011
F19 -0.00005 -0.00045 -0.00142
F20 0.00083 -0.00108 0.00083
F21 -0.00054 0.00104 0.00099
F22 0.00037 -0.00100 -0.00117
F23 0.00091 -0.00148 0.00186
F24 0.00081 -0.00022 -0.00078
F25 -0.00041 -0.00161 0.00035
F26 0.00009 -0.00101 0.00004
F27 -0.00034 -0.00105 -0.00004
F28 -0.00255 -0.00079 0.00187
F29 0.00010 -0.00162 0.00345
F30 -0.00105 0.00234 -0.00424
F31 0.00043 0.00067 -0.00023
F32 -0.00108 -0.00953 -0.00138
F33 -0.00101 -0.00114 0.00062
F34 -0.00052 0.00122 0.00128
F35 0.00030 -0.00020 -0.00115
F36 -0.00070 -0.00055 0.00128
F37 0.00075 0.00071 0.00091
F38 0.00048 0.00171 -0.00162
F39 -0.00281 0.00040 -0.01315
F40 -0.00575 0.00270 0.01023
F41 -0.00011 0.00033 -0.00002
F42 -0.00064 -0.00020 -0.00052
F43 0.00042 -0.00112 -0.00108
F44 -0.08369 0.04828 0.10855
Ge1 -0.00183 -0.00059 0.00625
Ge2 0.00238 0.00301 -0.00268
Ge3 -0.00048 0.00328 -0.00393
Ru1 0.00182 -0.00081 0.00189
Ru2 0.07055 -0.03925 -0.09378
Ru3 0.00022 0.00059 0.00276
Hg1 -0.00048 0.00113 0.00335
Hg2 -0.00096 -0.00241 0.00294
Pb1 0.00066 -0.00167 0.00438
Pb2 0.00279 0.00186 -0.00518
Pb3 -0.00424 -0.00333 0.00354
Pb4 0.00384 0.00059 0.00472

Ge1 moved by 0.01500 0.00001 -0.00001; energy -141490.057969
F1 0.16885 0.03178 0.04209
F2 -0.00314 -0.00139 0.00051
F3 -0.00407 0.00784 -0.00016
F4 0.00123 -0.00221 -0.00542
F5 0.04276 -0.00647 -0.03321
F6 -0.00004 0.00124 0.00147
F7 -0.00329 -0.00422 0.00583
F8 0.00267 -0.00134 -0.00027
F9 0.00329 0.00016 -0.00503
F10 -0.00263 -0.00168 -0.00038
F11 0.03519 -0.03549 0.00319
F12 0.02466 -0.00700 -0.01972
F13 0.00020 -0.00050 -0.00020
F14 -0.00062 -0.00197 0.00111
F15 0.03291 -0.01963 0.00327
F16 -0.00524 0.00996 0.00218
F17 -0.00603 -0.00215 -0.00135
F18 -0.00009 -0.00086 -0.00059
F19 0.14449 0.03438 0.04591
F20 -0.00389 -0.00163 0.00544
F21 0.00217 -0.00434 -0.00156
F22 -0.01129 0.00185 0.00258
F23 -0.00033 -0.00082 0.00025
F24 -0.00086 0.00016 0.00237
F25 0.00045 -0.00062 0.00025
F26 0.00014 -0.00027 0.00044
F27 -0.00088 -0.00037 -0.00041
F28 -0.00105 0.00206 0.00297
F29 0.00069 -0.00095 0.00181
F30 -0.00020 -0.00039 0.00114
F31 -0.00065 0.00091 0.00039
F32 0.00479 0.00305 0.00223
F33 0.00022 -0.00083 -0.00008
F34 0.00000 -0.00060 0.00141
F35 -0.00111 0.00043 -0.00005
F36 -0.00170 -0.00028 0.00153
F37 -0.00018 0.00034 0.00055
F38 0.00371 0.00119 -0.00459
F39 -0.00039 -0.00015 -0.00118
F40 0.00061 -0.00001 -0.00006
F41 0.00019 -0.00098 0.00205
F42 -0.00029 -0.00009 0.00010
F43 -0.00087 0.00163 0.00217
F44 0.00163 -0.00025 -0.00088
Ge1 -0.50485 -0.00339 -0.01817
Ge2 -0.00062 0.00183 -0.00214
Ge3 0.00250 0.00181 -0.00157
Ru1 0.01768 -0.01269 -0.00111
Ru2 -0.00735 0.00165 0.00575
Ru3 0.00485 0.00482 -0.00902
Hg1 0.08176 -0.00987 -0.00896
Hg2 -0.01242 -0.00133 -0.00240
Pb1 0.01295 0.00637 0.00939
Pb2 -0.00101 0.00877 -0.02289
Pb3 0.00140 -0.00112 -0.00311
Pb4 -0.01689 0.00368 -0.00384

Ge1 moved by -0.01500 -0.00001 0.00001; energy -141490.058021
F1 -0.18902 -0.03505 -0.04715
F2 0.00252 0.00039 -0.00002
F3 0.00302 -0.00796 0.00087
F4 -0.00114 0.00284 0.00542
F5 -0.04262 0.00657 0.03227
F6 -0.00015 -0.00018 0.00004
F7 0.00300 0.00309 -0.00451
F8 -0.00103 0.00144 0.00142
F9 -0.00483 0.00109 0.00648
F10 0.00238 0.00164 -0.00022
F11 -0.03582 0.03684 -0.00269
F12 -0.02361 0.00664 0.01740
F13 -0.00008 0.00000 0.00014
F14 0.00098 0.00202 -0.00096
F15 -0.03135 0.02062 -0.00400
F16 0.00446 -0.00998 -0.00155
F17 0.00326 0.00111 0.00083
F18 0.00082 0.00188 0.00329
F19 -0.12694 -0.02981 -0.04002
F20 0.00413 0.00058 -0.00474
F21 -0.00254 0.00532 0.00232
F22 0.01135 -0.00219 -0.00172
F23 0.00070 -0.00098 0.00036
F24 0.00059 -0.00027 -0.00244
F25 -0.00039 -0.00005 0.00009
F26 0.00061 -0.00013 -0.00020
F27 -0.00045 0.00016 -0.00138
F28 0.00022 -0.00079 -0.00273
F29 -0.00039 -0.00028 -0.00089
F30 0.00105 -0.00023 -0.00065
F31 0.00069 -0.00033 0.00021
F32 -0.00509 -0.00372 -0.00257
F33 -0.00050 -0.00089 -0.00041
F34 0.00004 -0.00101 0.00070
F35 0.00127 -0.00150 0.00081
F36 0.00101 0.00062 -0.00143
F37 0.00031 -0.00003 -0.00064
F38 -0.00378 -0.00049 0.00425
F39 0.00085 0.00020 0.00067
F40 0.00016 -0.00048 0.00072
F41 -0.00026 0.00125 -0.00121
F42 -0.00067 0.00026 0.00056
F43 0.00070 -0.00022 -0.00072
F44 -0.00104 0.00044 0.00065
Ge1 0.50399 0.00057 0.02042
Ge2 0.00056 0.00120 0.00048
Ge3 -0.00115 0.00209 0.00224
Ru1 -0.01173 0.01475 -0.00083
Ru2 0.00477 0.00067 -0.00826
Ru3 -0.00363 -0.00630 0.00654
Hg1 -0.08081 0.00953 0.00839
Hg2 0.01029 0.00150 -0.00086
Pb1 -0.01165 -0.00791 -0.00933
Pb2 0.00087 -0.01139 0.02043
Pb3 -0.00096 0.00046 0.00139
Pb4 0.01700 -0.00361 0.00277

Ge1 moved by 0.00261 0.01477 0.00000; energy -141490.057424
F1 0.05711 0.04015 0.01669
F2 0.00026 -0.00368 -0.00032
F3 0.00303 -0.00419 0.00110
F4 0.00003 -0.00025 -0.00202
F5 0.00270 0.02301 -0.00033
F6 0.00080 -0.00598 -0.00347
F7 -0.00143 -0.00320 0.00456
F8 -0.00249 0.00091 -0.00903
F9 -0.00026 0.00367 0.00452
F10 -0.00092 -0.00117 -0.00034
F11 -0.03756 0.18541 -0.01583
F12 0.00360 0.02365 -0.00172
F13 -0.00058 -0.00150 -0.00037
F14 -0.00285 -0.00015 0.00205
F15 -0.03548 0.20899 -0.02186
F16 0.00312 -0.00204 -0.00064
F17 -0.00129 -0.00410 -0.00001
F18 -0.00235 -0.00883 0.00064
F19 0.04877 0.03683 0.01684
F20 -0.00125 0.00044 0.00273
F21 -0.00334 0.00225 0.00928
F22 -0.00080 0.00098 0.00120
F23 0.00005 -0.00074 0.00051
F24 0.00050 0.00016 -0.00063
F25 0.00021 -0.00093 0.00069
F26 0.00032 -0.00036 0.00035
F27 -0.00084 -0.00035 -0.00069
F28 -0.00009 0.00090 0.00005
F29 0.00086 -0.00085 0.00239
F30 0.00050 -0.00022 -0.00008
F31 0.00009 -0.00043 0.00047
F32 0.00158 0.00213 0.00012
F33 -0.00003 -0.00080 -0.00013
F34 0.00004 -0.00057 0.00105
F35 0.00123 -0.00238 0.00018
F36 -0.00158 -0.00007 0.00113
F37 -0.00004 0.00045 0.00012
F38 -0.00059 0.00141 -0.00332
F39 0.00052 0.00064 -0.00037
F40 -0.00066 0.00064 -0.00195
F41 0.00009 -0.00110 0.00107
F42 -0.00042 -0.00047 0.00011
F43 0.00010 -0.00052 0.00004
F44 0.00158 -0.00027 -0.00152
Ge1 -0.09232 -0.57143 0.00889
Ge2 -0.00039 0.00208 -0.00195
Ge3 0.00165 0.00162 -0.00064
Ru1 -0.00457 0.01674 0.00011
Ru2 0.00113 -0.00087 0.00955
Ru3 0.00425 0.01162 -0.00327
Hg1 0.02748 -0.01073 -0.00649
Hg2 0.02396 0.07546 0.00138
Pb1 0.00587 0.00635 0.00516
Pb2 0.00195 -0.00811 -0.01355
Pb3 -0.00013 -0.00084 0.00001
Pb4 -0.00112 -0.00937 -0.00244

Ge1 moved by -0.00261 -0.01477 0.00000; energy -141490.057492
F1 -0.05806 -0.03829 -0.01682
F2 -0.00083 0.00268 0.00080
F3 -0.00409 0.00403 -0.00040
F4 0.00005 0.00090 0.00206
F5 -0.00242 -0.02280 0.00119
F6 -0.00102 0.00713 0.00503
F7 0.00113 0.00217 -0.00333
F8 0.00405 -0.00078 0.01007
F9 -0.00122 -0.00237 -0.00309
F10 0.00065 0.00113 -0.00026
F11 0.04315 -0.20632 0.01901
F12 -0.00253 -0.02411 -0.00203
F13 0.00070 0.00101 0.00030
F14 0.00314 0.00020 -0.00185
F15 0.03241 -0.18477 0.01927
F16 -0.00390 0.00212 0.00127
F17 -0.00149 0.00306 -0.00051
F18 0.00316 0.00985 0.00210
F19 -0.04676 -0.03717 -0.01674
F20 0.00151 -0.00153 -0.00196
F21 0.00300 -0.00124 -0.00861
F22 0.00101 -0.00140 -0.00039
F23 0.00032 -0.00106 0.00010
F24 -0.00078 -0.00026 0.00057
F25 -0.00015 0.00026 -0.00036
F26 0.00043 -0.00005 -0.00011
F27 -0.00050 0.00014 -0.00109
F28 -0.00073 0.00038 0.00019
F29 -0.00057 -0.00038 -0.00149
F30 0.00035 -0.00040 0.00055
F31 -0.00005 0.00101 0.00014
F32 -0.00189 -0.00280 -0.00045
F33 -0.00026 -0.00092 -0.00036
F34 0.00000 -0.00105 0.00106
F35 -0.00106 0.00131 0.00057
F36 0.00089 0.00040 -0.00102
F37 0.00017 -0.00014 -0.00020
F38 0.00055 -0.00074 0.00295
F39 -0.00006 -0.00059 -0.00015
F40 0.00142 -0.00111 0.00260
F41 -0.00018 0.00137 -0.00024
F42 -0.00054 0.00064 0.00054
F43 -0.00028 0.00196 0.00141
F44 -0.00099 0.00047 0.00129
Ge1 0.08591 0.56717 -0.00690
Ge2 0.00033 0.00095 0.00030
Ge3 -0.00029 0.00229 0.00130
Ru1 0.01047 -0.01472 -0.00202
Ru2 -0.00361 0.00309 -0.01203
Ru3 -0.00285 -0.01324 0.00078
Hg1 -0.02658 0.01035 0.00573
Hg2 -0.02596 -0.07524 -0.00450
Pb1 -0.00468 -0.00772 -0.00509
Pb2 -0.00222 0.00564 0.01110
Pb3 0.00057 0.00016 -0.00171
Pb4 0.00116 0.00936 0.00144

Ge1 moved by 0.00295 0.00248 0.01450; energy -141490.058289
F1 0.06674 0.02006 0.05065
F2 -0.00079 -0.00056 0.00263
F3 -0.00138 0.00315 0.00181
F4 0.00058 -0.00193 -0.00325
F5 -0.04220 0.01709 0.13189
F6 -0.00019 0.00036 0.00357
F7 0.00092 -0.00216 0.00645
F8 -0.00277 -0.00337 -0.00340
F9 -0.00548 0.00628 -0.00466
F10 0.00210 0.00202 -0.00004
F11 0.00400 0.00656 0.02411
F12 -0.01694 0.02328 0.09854
F13 -0.00179 -0.00284 -0.00149
F14 0.01107 0.00962 -0.00103
F15 0.00406 0.02282 0.02348
F16 0.00125 -0.00199 0.00315
F17 -0.00210 -0.00184 0.00151
F18 0.00011 -0.00243 0.00488
F19 0.07249 0.02251 0.04745
F20 0.01263 0.00065 0.00569
F21 -0.00064 0.01116 0.00144
F22 -0.00188 0.00229 0.00756
F23 -0.00053 -0.00004 -0.00303
F24 0.00342 -0.00077 -0.00886
F25 -0.00110 0.00479 -0.00586
F26 0.00031 0.00060 -0.00305
F27 -0.00039 0.00169 -0.00385
F28 0.00285 -0.00260 -0.00853
F29 -0.00165 0.00074 -0.00857
F30 0.00094 -0.00001 -0.00250
F31 -0.00005 -0.00045 0.00347
F32 -0.00661 -0.00695 -0.00797
F33 0.00172 -0.00026 -0.00378
F34 0.00021 -0.00146 -0.00275
F35 -0.00083 -0.00183 0.00810
F36 0.00290 0.00099 -0.00375
F37 -0.00014 -0.00057 -0.00340
F38 -0.01245 -0.00945 -0.00399
F39 -0.00540 -0.00089 -0.00704
F40 -0.00253 0.00069 -0.00607
F41 0.00063 0.00045 -0.00119
F42 -0.00136 -0.00003 -0.00338
F43 0.00076 0.00002 -0.00152
F44 0.00438 -0.00157 -0.00544
Ge1 -0.12156 -0.08679 -0.44238
Ge2 0.00158 -0.00242 0.01737
Ge3 -0.00199 0.00042 0.01388
Ru1 0.00440 0.00393 -0.01500
Ru2 0.00699 0.01278 0.02169
Ru3 -0.01290 -0.00618 -0.00274
Hg1 0.03061 -0.00638 -0.02447
Hg2 -0.00199 0.00792 -0.01922
Pb1 0.01295 0.00889 -0.00322
Pb2 -0.02162 -0.03219 0.05551
Pb3 -0.00076 0.00215 0.01519
Pb4 0.01939 -0.01589 0.06543

Ge1 moved by -0.00295 -0.00248 -0.01450; energy -141490.058250
F1 -0.06938 -0.01927 -0.05001
F2 0.00022 -0.00044 -0.00213
F3 0.00035 -0.00330 -0.00108
F4 -0.00053 0.00257 0.00330
F5 0.04831 -0.01758 -0.14841
F6 -0.00001 0.00072 -0.00208
F7 -0.00120 0.00113 -0.00527
F8 0.00432 0.00339 0.00449
F9 0.00395 -0.00502 0.00615
F10 -0.00232 -0.00202 -0.00057
F11 -0.00418 -0.00416 -0.02370
F12 0.01346 -0.02318 -0.08837
F13 0.00189 0.00233 0.00143
F14 -0.01077 -0.00963 0.00121
F15 -0.00292 -0.02218 -0.02443
F16 -0.00206 0.00203 -0.00246
F17 -0.00073 0.00080 -0.00203
F18 0.00060 0.00346 -0.00225
F19 -0.06741 -0.02151 -0.04750
F20 -0.01236 -0.00169 -0.00496
F21 0.00033 -0.01021 -0.00076
F22 0.00209 -0.00276 -0.00683
F23 0.00089 -0.00175 0.00364
F24 -0.00362 0.00063 0.00874
F25 0.00116 -0.00547 0.00620
F26 0.00044 -0.00100 0.00329
F27 -0.00095 -0.00191 0.00207
F28 -0.00370 0.00397 0.00885
F29 0.00195 -0.00197 0.00950
F30 -0.00009 -0.00061 0.00298
F31 0.00009 0.00102 -0.00280
F32 0.00634 0.00629 0.00757
F33 -0.00201 -0.00145 0.00329
F34 -0.00016 -0.00015 0.00486
F35 0.00099 0.00077 -0.00739
F36 -0.00359 -0.00065 0.00387
F37 0.00028 0.00089 0.00331
F38 0.01246 0.01013 0.00376
F39 0.00588 0.00094 0.00654
F40 0.00329 -0.00117 0.00674
F41 -0.00072 -0.00016 0.00199
F42 0.00040 0.00021 0.00405
F43 -0.00092 0.00138 0.00294
F44 -0.00379 0.00176 0.00522
Ge1 0.11429 0.08303 0.44853
Ge2 -0.00165 0.00545 -0.01904
Ge3 0.00337 0.00347 -0.01324
Ru1 0.00157 -0.00188 0.01298
Ru2 -0.00939 -0.01042 -0.02409
Ru3 0.01422 0.00459 0.00046
Hg1 -0.02966 0.00602 0.02367
Hg2 -0.00011 -0.00771 0.01590
Pb1 -0.01177 -0.01039 0.00350
Pb2 0.02107 0.02931 -0.05753
Pb3 0.00117 -0.00282 -0.01692
Pb4 -0.01939 0.01615 -0.06715

Ge2 moved by 0.01500 0.00001 -0.00001; energy -141490.057874
F1 0.00034 0.00059 -0.00023
F2 -0.00074 -0.00066 0.00015
F3 -0.00080 0.00036 0.00085
F4 0.00079 -0.00039 0.00000
F5 0.00050 0.00012 -0.00138
F6 -0.00118 0.00116 0.00137
F7 -0.00112 0.00033 -0.00036
F8 0.00190 -0.00069 0.00195
F9 0.00216 -0.00047 0.00015
F10 -0.00624 -0.00184 0.00322
F11 0.00023 0.00016 -0.00001
F12 0.00085 0.00028 -0.00240
F13 0.00158 0.00035 0.00071
F14 -0.00508 -0.00119 -0.00235
F15 0.00050 0.00156 -0.00068
F16 -0.00052 0.00055 0.00039
F17 -0.00132 -0.00055 -0.00015
F18 0.00033 0.00032 0.00073
F19 0.00026 0.00014 -0.00027
F20 -0.00153 -0.00017 -0.00092
F21 -0.00001 -0.00040 -0.00180
F22 0.00011 0.00004 0.00100
F23 -0.00677 -0.00043 0.01407
F24 -0.00242 0.00152 -0.00076
F25 0.05535 -0.05959 0.00049
F26 0.28134 0.08383 -0.04547
F27 -0.01582 0.01193 -0.00123
F28 -0.00143 0.00165 -0.00219
F29 0.02306 0.00170 0.00287
F30 0.00103 0.00186 0.00538
F31 -0.00027 0.00061 0.00132
F32 0.00386 0.00212 -0.00036
F33 0.03802 0.02460 0.00607
F34 0.03169 -0.03250 0.00812
F35 0.00003 -0.00052 0.00120
F36 -0.01146 0.00161 -0.00164
F37 -0.02091 -0.00608 -0.00285
F38 0.00135 -0.00057 -0.00099
F39 0.00850 -0.00022 0.00271
F40 0.00286 -0.00340 0.00489
F41 -0.00607 0.00365 -0.00574
F42 0.03750 0.00710 0.04069
F43 -0.00416 0.00271 0.00465
F44 0.00440 -0.00207 -0.00308
Ge1 -0.00296 -0.00195 0.00361
Ge2 -0.51800 0.00188 -0.01356
Ge3 0.10300 -0.01282 -0.03448
Ru1 0.00404 -0.00008 -0.00290
Ru2 -0.01289 0.00495 -0.00521
Ru3 0.02273 -0.00472 -0.00103
Hg1 0.00098 -0.00065 -0.00063
Hg2 -0.00097 0.00070 -0.00086
Pb1 -0.00887 0.00104 -0.00416
Pb2 0.00087 -0.00729 0.01925
Pb3 0.01324 -0.01152 -0.00126
Pb4 -0.01188 -0.00866 0.01308

Ge2 moved by -0.01500 -0.00001 0.00001; energy -141490.057800
F1 -0.00017 0.00056 0.00034
F2 0.00015 -0.00035 0.00034
F3 -0.00021 -0.00053 -0.00012
F4 -0.00069 0.00102 0.00003
F5 0.00034 -0.00003 0.00046
F6 0.00099 -0.00009 0.00013
F7 0.00085 -0.00135 0.00155
F8 -0.00027 0.00082 -0.00079
F9 -0.00366 0.00172 0.00125
F10 0.00598 0.00180 -0.00393
F11 0.00007 0.00000 0.00061
F12 -0.00017 -0.00057 0.00003
F13 -0.00145 -0.00085 -0.00077
F14 0.00545 0.00125 0.00248
F15 0.00031 0.00114 -0.00022
F16 -0.00036 -0.00054 0.00026
F17 -0.00150 -0.00048 -0.00039
F18 0.00047 0.00065 0.00204
F19 0.00037 0.00003 -0.00010
F20 0.00179 -0.00088 0.00169
F21 -0.00037 0.00139 0.00248
F22 0.00012 -0.00037 -0.00011
F23 0.00709 -0.00138 -0.01339
F24 0.00219 -0.00167 0.00071
F25 -0.05539 0.05686 0.00029
F26 -0.30606 -0.09430 0.05104
F27 0.01438 -0.01212 -0.00050
F28 0.00058 -0.00039 0.00241
F29 -0.02265 -0.00263 -0.00078
F30 -0.00024 -0.00250 -0.00494
F31 0.00031 -0.00002 -0.00066
F32 -0.00416 -0.00277 0.00000
F33 -0.02868 -0.02359 -0.00905
F34 -0.03101 0.03055 -0.00594
F35 0.00012 -0.00055 -0.00043
F36 0.01070 -0.00130 0.00190
F37 0.02118 0.00642 0.00284
F38 -0.00137 0.00130 0.00060
F39 -0.00812 0.00028 -0.00326
F40 -0.00207 0.00287 -0.00418
F41 0.00589 -0.00328 0.00636
F42 -0.03943 -0.00713 -0.04091
F43 0.00399 -0.00126 -0.00323
F44 -0.00381 0.00227 0.00285
Ge1 -0.00178 -0.00143 -0.00004
Ge2 0.53300 0.01090 0.00866
Ge3 -0.10093 0.01674 0.03469
Ru1 0.00192 0.00212 0.00086
Ru2 0.01027 -0.00260 0.00258
Ru3 -0.02144 0.00296 -0.00105
Hg1 -0.00006 0.00026 -0.00014
Hg2 -0.00116 -0.00056 -0.00238
Pb1 0.01035 -0.00257 0.00419
Pb2 -0.00084 0.00455 -0.02159
Pb3 -0.01262 0.01074 -0.00045
Pb4 0.01178 0.00890 -0.01429

Ge2 moved by 0.00261 0.01477 0.00000; energy -141490.057826
F1 -0.00039 0.00020 0.00066
F2 -0.00043 -0.00050 0.00014
F3 -0.00053 0.00034 0.00057
F4 0.00048 -0.00073 -0.00011
F5 0.00060 -0.00075 0.00215
F6 -0.00048 0.00130 0.00153
F7 -0.00022 -0.00034 0.00080
F8 0.00105 -0.00090 0.00137
F9 -0.00175 -0.00101 0.00604
F10 0.00001 0.00160 0.00111
F11 0.00011 -0.00027 0.00064
F12 0.00013 -0.00009 0.00021
F13 -0.00195 -0.00523 -0.00188
F14 0.00677 0.00367 0.00390
F15 0.00065 0.00177 0.00038
F16 -0.00045 0.00010 0.00052
F17 -0.00101 -0.00050 -0.00022
F18 -0.00008 0.00072 0.00034
F19 0.00091 0.00002 0.00040
F20 0.00049 -0.00007 0.00113
F21 0.00006 -0.00104 -0.00266
F22 0.00046 -0.00101 -0.00047
F23 -0.00221 0.00064 0.00704
F24 0.00547 -0.00750 0.00012
F25 -0.04516 0.11707 0.00222
F26 0.13777 0.07429 -0.02484
F27 -0.00369 0.00831 -0.00262
F28 0.00113 0.00212 0.00593
F29 -0.00039 0.03352 0.01388
F30 0.00313 -0.00266 -0.00670
F31 0.00003 0.00040 0.00048
F32 -0.00091 -0.00183 0.00348
F33 0.00817 0.03060 0.00491
F34 -0.02630 0.19224 -0.03604
F35 0.00020 -0.00025 0.00096
F36 -0.00515 0.00277 -0.00046
F37 -0.00611 -0.00033 -0.00033
F38 -0.00196 -0.00515 -0.00077
F39 -0.01163 -0.01528 -0.00354
F40 0.00027 -0.00471 0.00298
F41 -0.00183 0.00289 -0.00207
F42 0.01697 0.03380 0.04546
F43 -0.00095 -0.00058 0.00014
F44 0.00019 -0.00469 -0.00121
Ge1 -0.00216 -0.00122 -0.00206
Ge2 -0.09383 -0.52086 0.02368
Ge3 0.03867 -0.01795 -0.01402
Ru1 0.00280 0.00023 -0.00190
Ru2 0.00146 0.02044 -0.00341
Ru3 -0.00019 -0.00760 -0.00345
Hg1 0.00043 0.00045 -0.00130
Hg2 -0.00073 0.00020 -0.00138
Pb1 -0.00410 0.00138 0.01710
Pb2 0.00188 -0.01849 -0.00558
Pb3 -0.01643 0.04176 0.00732
Pb4 0.00070 0.04871 -0.04061

Ge2 moved by -0.00261 -0.01477 0.00000; energy -141490.057810
F1 0.00058 0.00096 -0.00056
F2 -0.00016 -0.00051 0.00035
F3 -0.00048 -0.00051 0.00015
F4 -0.00042 0.00138 0.00017
F5 0.00023 0.00083 -0.00308
F6 0.00028 -0.00021 0.00002
F7 -0.00003 -0.00072 0.00045
F8 0.00059 0.00101 -0.00017
F9 0.00020 0.00228 -0.00465
F10 -0.00026 -0.00163 -0.00172
F11 0.00018 0.00045 -0.00004
F12 0.00056 -0.00019 -0.00257
F13 0.00207 0.00474 0.00187
F14 -0.00644 -0.00364 -0.00376
F15 0.00016 0.00093 -0.00129
F16 -0.00043 -0.00009 0.00012
F17 -0.00182 -0.00053 -0.00032
F18 0.00087 0.00026 0.00242
F19 -0.00029 0.00015 -0.00077
F20 -0.00023 -0.00096 -0.00038
F21 -0.00043 0.00203 0.00334
F22 -0.00022 0.00066 0.00134
F23 0.00258 -0.00243 -0.00648
F24 -0.00566 0.00731 -0.00021
F25 0.05159 -0.12970 0.00069
F26 -0.14203 -0.07415 0.02602
F27 0.00233 -0.00859 0.00085
F28 -0.00194 -0.00083 -0.00570
F29 0.00077 -0.03418 -0.01208
F30 -0.00225 0.00205 0.00712
F31 0.00000 0.00018 0.00015
F32 0.00061 0.00119 -0.00377
F33 -0.00720 -0.03232 -0.00573
F34 0.02069 -0.17572 0.03395
F35 -0.00004 -0.00082 -0.00019
F36 0.00442 -0.00246 0.00057
F37 0.00630 0.00072 0.00025
F38 0.00194 0.00589 0.00031
F39 0.01204 0.01535 0.00287
F40 0.00049 0.00420 -0.00222
F41 0.00174 -0.00261 0.00289
F42 -0.01818 -0.03443 -0.04505
F43 0.00080 0.00197 0.00127
F44 0.00039 0.00493 0.00106
Ge1 -0.00257 -0.00216 0.00564
Ge2 0.09671 0.51772 -0.02515
Ge3 -0.03731 0.02191 0.01472
Ru1 0.00316 0.00184 -0.00011
Ru2 -0.00396 -0.01817 0.00056
Ru3 0.00147 0.00605 0.00110
Hg1 0.00049 -0.00084 0.00054
Hg2 -0.00139 -0.00004 -0.00188
Pb1 0.00544 -0.00302 -0.01696
Pb2 -0.00212 0.01559 0.00331
Pb3 0.01668 -0.04239 -0.00907
Pb4 -0.00047 -0.04873 0.03986

Ge2 moved by 0.00295 0.00248 0.01450; energy -141490.057843
F1 -0.00040 0.00021 -0.00367
F2 -0.00090 -0.00103 -0.00237
F3 0.00010 -0.00118 -0.00123
F4 0.00277 -0.00071 -0.00311
F5 -0.00011 0.00056 -0.00632
F6 -0.00017 -0.00010 -0.00176
F7 -0.00121 0.00166 -0.00330
F8 -0.00036 0.00148 -0.00456
F9 -0.00073 0.00560 -0.00035
F10 0.00261 0.00081 -0.00154
F11 0.00026 -0.00046 -0.00318
F12 0.00216 0.00181 -0.01127
F13 -0.00003 -0.00446 -0.00132
F14 -0.00347 0.00209 -0.00102
F15 0.00059 0.00304 -0.00349
F16 -0.00058 0.00061 -0.00131
F17 -0.00040 -0.00050 -0.00245
F18 -0.00184 0.00086 -0.00636
F19 0.00080 -0.00001 -0.00318
F20 -0.00401 0.00150 -0.00570
F21 0.00018 -0.00703 -0.01544
F22 0.00197 -0.00372 -0.00532
F23 0.00150 -0.00013 0.00431
F24 -0.00158 0.00007 0.00268
F25 0.00852 -0.01039 0.03024
F26 0.03103 0.01210 0.02424
F27 -0.00188 -0.00261 0.00390
F28 -0.00432 0.00874 0.00255
F29 -0.00172 0.04350 0.12623
F30 0.00350 -0.00664 0.00525
F31 0.00003 0.00081 -0.00622
F32 0.00566 0.01140 -0.00269
F33 -0.00209 0.00358 0.02163
F34 0.00813 -0.01057 0.03290
F35 0.00111 0.00079 -0.00675
F36 -0.01452 0.00044 0.00387
F37 -0.00081 0.00224 0.00450
F38 -0.00089 -0.00631 -0.00268
F39 0.00523 0.00059 0.00617
F40 0.00208 -0.00076 0.00369
F41 -0.00282 0.00167 0.00052
F42 0.06250 0.03939 0.20960
F43 -0.00135 0.00405 0.00500
F44 -0.00129 -0.00189 0.00170
Ge1 -0.00369 -0.00253 0.02009
Ge2 -0.11745 -0.06240 -0.50898
Ge3 0.01000 -0.00047 -0.02091
Ru1 0.00191 0.00080 0.01664
Ru2 -0.00663 0.00148 0.00156
Ru3 0.00663 -0.00747 0.00323
Hg1 0.00151 -0.00052 0.01100
Hg2 0.00028 0.00141 0.01439
Pb1 -0.02525 0.02776 0.05005
Pb2 0.03340 -0.03662 0.05978
Pb3 0.00190 -0.00169 -0.02191
Pb4 0.00415 -0.01083 -0.00737

Ge2 moved by -0.00295 -0.00248 -0.01450; energy -141490.057891
F1 0.00057 0.00093 0.00375
F2 0.00034 0.00002 0.00287
F3 -0.00111 0.00103 0.00195
F4 -0.00269 0.00135 0.00315
F5 0.00095 -0.00047 0.00536
F6 -0.00003 0.00118 0.00328
F7 0.00095 -0.00270 0.00451
F8 0.00199 -0.00135 0.00573
F9 -0.00075 -0.00427 0.00172
F10 -0.00285 -0.00083 0.00093
F11 0.00004 0.00064 0.00377
F12 -0.00148 -0.00209 0.00887
F13 0.00015 0.00409 0.00130
F14 0.00371 -0.00202 0.00115
F15 0.00022 -0.00033 0.00257
F16 -0.00029 -0.00063 0.00195
F17 -0.00246 -0.00054 0.00192
F18 0.00264 0.00013 0.00913
F19 -0.00019 0.00018 0.00280
F20 0.00426 -0.00252 0.00642
F21 -0.00049 0.00787 0.01601
F22 -0.00163 0.00326 0.00609
F23 -0.00117 -0.00169 -0.00378
F24 0.00131 -0.00019 -0.00269
F25 -0.00912 0.01117 -0.03019
F26 -0.02746 -0.01153 -0.02410
F27 0.00058 0.00234 -0.00570
F28 0.00346 -0.00735 -0.00227
F29 0.00023 -0.04757 -0.14402
F30 -0.00266 0.00605 -0.00479
F31 0.00000 -0.00024 0.00688
F32 -0.00594 -0.01210 0.00238
F33 0.00099 -0.00559 -0.02198
F34 -0.00756 0.00703 -0.03016
F35 -0.00095 -0.00185 0.00742
F36 0.01387 -0.00017 -0.00371
F37 0.00100 -0.00189 -0.00459
F38 0.00088 0.00700 0.00224
F39 -0.00480 -0.00058 -0.00667
F40 -0.00132 0.00030 -0.00304
F41 0.00268 -0.00137 0.00028
F42 -0.05872 -0.03361 -0.18521
F43 0.00117 -0.00260 -0.00354
F44 0.00187 0.00214 -0.00191
Ge1 -0.00104 -0.00085 -0.01646
Ge2 0.11285 0.06219 0.50231
Ge3 -0.00886 0.00445 0.02186
Ru1 0.00406 0.00128 -0.01863
Ru2 0.00411 0.00069 -0.00416
Ru3 -0.00523 0.00579 -0.00556
Hg1 -0.00057 0.00015 -0.01169
Hg2 -0.00239 -0.00126 -0.01759
Pb1 0.02637 -0.02907 -0.04954
Pb2 -0.03397 0.03419 -0.06279
Pb3 -0.00140 0.00090 0.02016
Pb4 -0.00415 0.01091 0.00603

Ge3 moved by 0.01500 0.00001 -0.00001; energy -141490.058591
F1 -0.00069 0.00046 0.00105
F2 0.00141 0.00045 0.00132
F3 0.00081 -0.00150 -0.00077
F4 0.00090 0.00138 -0.00144
F5 0.00041 -0.00012 0.00075
F6 0.00005 0.00054 0.00095
F7 0.00029 -0.00105 0.00141
F8 -0.00127 0.00189 -0.00270
F9 -0.00132 0.00047 0.00153
F10 0.00080 0.00044 -0.00057
F11 -0.00020 0.00010 0.00091
F12 -0.00154 -0.00107 0.00106
F13 -0.00204 -0.00264 -0.00129
F14 0.00199 0.00033 0.00099
F15 0.00018 0.00085 -0.00003
F16 -0.00028 -0.00209 0.00031
F17 -0.00066 -0.00027 -0.00033
F18 0.00055 0.00059 0.00237
F19 0.00014 -0.00005 -0.00005
F20 0.00639 -0.00533 0.01138
F21 -0.00555 0.00262 0.00367
F22 0.00009 0.00054 0.00174
F23 0.11625 -0.02530 0.17243
F24 0.00181 -0.00135 -0.00021
F25 -0.00731 -0.01227 0.00781
F26 -0.01703 -0.00116 -0.00409
F27 0.02129 0.00346 0.00184
F28 -0.00644 -0.00749 0.00145
F29 -0.02191 0.00053 -0.01568
F30 -0.00114 0.00020 -0.00132
F31 0.00220 -0.00040 0.00032
F32 -0.00673 -0.00129 -0.00240
F33 0.02434 -0.02156 -0.01659
F34 -0.01561 0.00643 -0.00018
F35 0.00029 -0.00076 0.00075
F36 0.08767 -0.03611 -0.03185
F37 0.08846 0.12778 0.07933
F38 -0.00073 0.00067 0.00093
F39 -0.00397 -0.00007 -0.00125
F40 -0.00055 0.00407 -0.00361
F41 0.00345 -0.00035 0.00106
F42 -0.01002 0.00139 0.01223
F43 0.00089 -0.00014 -0.00054
F44 -0.00485 0.00272 0.00168
Ge1 -0.00054 -0.00103 -0.00148
Ge2 0.10182 0.02210 -0.01512
Ge3 -0.42587 -0.08094 -0.16806
Ru1 -0.00319 0.00386 -0.00133
Ru2 0.01054 -0.00632 0.00708
Ru3 -0.00471 0.00018 -0.00159
Hg1 -0.00287 0.00197 -0.00337
Hg2 -0.00045 -0.00161 -0.00339
Pb1 0.00523 -0.00354 -0.00440
Pb2 0.06057 0.02239 -0.03147
Pb3 0.00817 0.00326 0.00612
Pb4 0.00047 0.00413 -0.00735

Ge3 moved by -0.01500 -0.00001 0.00001; energy -141490.058578
F1 0.00088 0.00069 -0.00094
F2 -0.00198 -0.00146 -0.00084
F3 -0.00182 0.00131 0.00148
F4 -0.00084 -0.00071 0.00149
F5 0.00043 0.00021 -0.00169
F6 -0.00026 0.00054 0.00059
F7 -0.00054 -0.00001 -0.00016
F8 0.00289 -0.00176 0.00387
F9 -0.00014 0.00078 -0.00019
F10 -0.00103 -0.00046 -0.00004
F11 0.00049 0.00006 -0.00031
F12 0.00222 0.00077 -0.00340
F13 0.00217 0.00218 0.00125
F14 -0.00170 -0.00031 -0.00085
F15 0.00062 0.00186 -0.00088
F16 -0.00059 0.00209 0.00033
F17 -0.00219 -0.00075 -0.00021
F18 0.00023 0.00038 0.00036
F19 0.00047 0.00022 -0.00032
F20 -0.00618 0.00430 -0.01066
F21 0.00525 -0.00167 -0.00298
F22 0.00015 -0.00089 -0.00087
F23 -0.11602 0.02454 -0.17831
F24 -0.00213 0.00127 0.00019
F25 0.00740 0.01167 -0.00757
F26 0.01752 0.00077 0.00418
F27 -0.02253 -0.00045 -0.00498
F28 0.00559 0.00879 -0.00115
F29 0.02239 -0.00182 0.01669
F30 0.00199 -0.00083 0.00180
F31 -0.00216 0.00099 0.00028
F32 0.00638 0.00052 0.00208
F33 -0.03268 0.02175 0.02083
F34 0.01560 -0.00807 0.00224
F35 -0.00013 -0.00031 -0.00001
F36 -0.07783 0.03375 0.02532
F37 -0.08880 -0.12345 -0.07704
F38 0.00070 0.00003 -0.00134
F39 0.00444 0.00014 0.00072
F40 0.00128 -0.00460 0.00429
F41 -0.00354 0.00062 -0.00022
F42 0.00903 -0.00124 -0.01158
F43 -0.00104 0.00156 0.00198
F44 0.00541 -0.00250 -0.00189
Ge1 -0.00418 -0.00235 0.00505
Ge2 -0.10208 -0.01894 0.01388
Ge3 0.42561 0.07717 0.17616
Ru1 0.00912 -0.00178 -0.00060
Ru2 -0.01297 0.00863 -0.00975
Ru3 0.00596 -0.00175 -0.00083
Hg1 0.00379 -0.00237 0.00264
Hg2 -0.00166 0.00175 0.00014
Pb1 -0.00395 0.00211 0.00462
Pb2 -0.06070 -0.02499 0.02862
Pb3 -0.00790 -0.00384 -0.00783
Pb4 -0.00045 -0.00409 0.00634

Ge3 moved by 0.00261 0.01477 0.00000; energy -141490.056515
F1 0.00023 0.00057 0.00039
F2 0.00114 -0.00022 -0.00023
F3 -0.00088 0.00167 0.00030
F4 0.00162 -0.00156 0.00137
F5 0.00042 -0.00010 -0.00032
F6 -0.00044 0.00124 0.00159
F7 -0.00033 -0.00002 0.00050
F8 0.00276 -0.00222 0.00461
F9 -0.00069 0.00045 0.00094
F10 0.00025 0.00063 -0.00040
F11 0.00004 0.00067 0.00047
F12 -0.00012 -0.00029 0.00095
F13 -0.00391 -0.00764 -0.00098
F14 0.00045 0.00030 0.00082
F15 0.00049 0.00097 -0.00009
F16 -0.00045 -0.00224 -0.00008
F17 -0.00315 -0.00108 -0.00056
F18 0.00058 0.00049 0.00146
F19 0.00022 0.00015 0.00028
F20 -0.00056 0.00073 0.00190
F21 0.00047 0.00040 -0.00023
F22 0.00006 0.00022 0.00076
F23 -0.00351 0.02842 -0.01846
F24 0.00030 -0.00382 -0.00074
F25 -0.00420 0.00291 0.00199
F26 -0.00015 0.00445 -0.00037
F27 0.01117 0.31173 -0.11978
F28 -0.00706 0.00132 0.00471
F29 0.00028 0.00137 0.00082
F30 -0.00087 -0.00230 0.00098
F31 -0.00084 -0.00018 -0.00981
F32 -0.00045 -0.00100 0.00050
F33 0.00546 0.02424 0.00179
F34 -0.00032 -0.00207 -0.00002
F35 0.00035 -0.00023 -0.00239
F36 0.00161 0.03354 0.00095
F37 0.14325 0.27198 0.15181
F38 0.00051 0.00033 -0.00068
F39 -0.00063 -0.00098 -0.00110
F40 0.00832 -0.00944 0.00904
F41 0.00027 0.00534 -0.00038
F42 -0.00006 0.00118 -0.00071
F43 0.00031 0.00180 0.00596
F44 0.00359 -0.00234 -0.00153
Ge1 -0.00219 -0.00189 -0.00027
Ge2 0.00336 -0.01214 0.00002
Ge3 -0.15813 -0.68550 -0.01050
Ru1 0.00344 0.00071 0.01083
Ru2 -0.01094 0.02216 -0.01402
Ru3 0.00100 -0.00893 -0.00742
Hg1 0.00050 0.00024 -0.00276
Hg2 -0.00081 0.00066 -0.00263
Pb1 0.00059 -0.00193 0.00211
Pb2 0.00641 -0.01357 -0.00716
Pb3 0.00072 0.03478 -0.00209
Pb4 0.00052 0.00606 -0.00213

Ge3 moved by -0.00261 -0.01477 0.00000; energy -141490.056417
F1 -0.00004 0.00058 -0.00028
F2 -0.00174 -0.00081 0.00072
F3 -0.00013 -0.00187 0.00042
F4 -0.00151 0.00219 -0.00130
F5 0.00042 0.00019 -0.00061
F6 0.00022 -0.00015 -0.00004
F7 0.00009 -0.00106 0.00077
F8 -0.00109 0.00233 -0.00338
F9 -0.00077 0.00079 0.00042
F10 -0.00049 -0.00065 -0.00020
F11 0.00026 -0.00050 0.00014
F12 0.00081 0.00001 -0.00331
F13 0.00409 0.00719 0.00096
F14 -0.00015 -0.00029 -0.00069
F15 0.00032 0.00175 -0.00081
F16 -0.00043 0.00227 0.00074
F17 0.00033 0.00005 0.00004
F18 0.00020 0.00048 0.00129
F19 0.00041 0.00002 -0.00064
F20 0.00079 -0.00171 -0.00120
F21 -0.00080 0.00059 0.00092
F22 0.00017 -0.00056 0.00013
F23 0.00558 -0.03114 0.02225
F24 -0.00058 0.00370 0.00068
F25 0.00434 -0.00371 -0.00166
F26 0.00092 -0.00487 0.00062
F27 -0.01166 -0.33831 0.13101
F28 0.00613 0.00001 -0.00443
F29 0.00001 -0.00262 0.00003
F30 0.00172 0.00171 -0.00050
F31 0.00087 0.00076 0.01068
F32 0.00015 0.00039 -0.00086
F33 -0.00538 -0.02632 -0.00254
F34 0.00028 0.00057 0.00211
F35 -0.00019 -0.00085 0.00321
F36 -0.00306 -0.03280 -0.00038
F37 -0.13131 -0.25432 -0.13837
F38 -0.00054 0.00039 0.00029
F39 0.00107 0.00102 0.00056
F40 -0.00732 0.00874 -0.00820
F41 -0.00033 -0.00509 0.00121
F42 -0.00094 -0.00100 0.00147
F43 -0.00048 -0.00039 -0.00456
F44 -0.00295 0.00251 0.00129
Ge1 -0.00255 -0.00150 0.00382
Ge2 -0.00312 0.01540 -0.00177
Ge3 0.14535 0.69949 -0.01897
Ru1 0.00253 0.00142 -0.01303
Ru2 0.00809 -0.01983 0.01115
Ru3 0.00028 0.00742 0.00499
Hg1 0.00043 -0.00066 0.00199
Hg2 -0.00131 -0.00049 -0.00065
Pb1 0.00073 0.00046 -0.00201
Pb2 -0.00683 0.01052 0.00490
Pb3 -0.00026 -0.03549 0.00049
Pb4 -0.00059 -0.00592 0.00109

Ge3 moved by 0.00295 0.00248 0.01450; energy -141490.056819
F1 0.00088 0.00050 -0.00272
F2 0.00159 -0.00116 -0.00236
F3 0.00071 -0.00351 -0.00333
F4 -0.00403 0.00529 0.00167
F5 0.00083 0.00057 -0.00628
F6 0.00156 -0.00218 -0.00623
F7 -0.00299 0.00550 -0.00932
F8 0.00096 0.00005 0.00078
F9 -0.00068 0.00122 -0.00062
F10 -0.00415 -0.00211 -0.00331
F11 0.00010 -0.00006 -0.00217
F12 0.00180 0.00082 -0.00582
F13 -0.00172 -0.00308 0.00079
F14 0.00209 0.00162 -0.00171
F15 0.00076 0.00176 -0.00263
F16 -0.00033 -0.00300 -0.00182
F17 -0.00463 -0.00143 -0.00281
F18 -0.00024 0.00107 -0.00223
F19 -0.00017 0.00031 -0.00296
F20 0.00322 0.00250 -0.00569
F21 0.00049 -0.00085 -0.00157
F22 0.00066 -0.00196 -0.00456
F23 0.18051 -0.04741 0.33844
F24 0.00150 -0.00131 -0.00131
F25 0.00104 0.00399 0.00045
F26 -0.00875 0.00022 0.00354
F27 0.00606 -0.06868 0.05389
F28 -0.00212 0.00615 0.00813
F29 0.00594 -0.00044 0.01899
F30 -0.00184 -0.00043 -0.00315
F31 -0.00029 -0.00310 -0.01326
F32 -0.00395 0.00292 0.00056
F33 -0.00462 0.01408 0.03208
F34 0.00217 -0.00393 0.00449
F35 0.00083 0.00018 -0.00920
F36 -0.01688 0.01862 0.03681
F37 0.11674 0.20092 0.14220
F38 0.00166 0.00111 -0.00235
F39 -0.00058 0.00038 -0.00003
F40 0.00391 -0.00148 0.00894
F41 -0.00379 0.01117 -0.02101
F42 0.00113 -0.00187 -0.00537
F43 -0.00023 0.00171 -0.00105
F44 -0.00409 0.00104 0.00492
Ge1 -0.00387 -0.00223 0.01498
Ge2 -0.01562 -0.00548 -0.01642
Ge3 -0.25792 -0.10388 -0.61074
Ru1 0.00227 0.01087 0.02865
Ru2 0.00561 -0.00569 -0.01679
Ru3 0.00858 -0.01628 0.03507
Hg1 0.00240 -0.00280 0.01281
Hg2 -0.00144 0.00085 0.00801
Pb1 0.00027 0.00065 0.01397
Pb2 -0.01782 -0.01447 0.00030
Pb3 0.00985 0.00495 -0.00734
Pb4 -0.00336 -0.00221 0.00567

Ge3 moved by -0.00295 -0.00248 -0.01450; energy -141490.056683
F1 -0.00070 0.00064 0.00281
F2 -0.00218 0.00015 0.00286
F3 -0.00172 0.00336 0.00409
F4 0.00417 -0.00470 -0.00168
F5 0.00002 -0.00048 0.00533
F6 -0.00176 0.00327 0.00772
F7 0.00270 -0.00648 0.01046
F8 0.00065 0.00011 0.00031
F9 -0.00080 0.00003 0.00200
F10 0.00387 0.00208 0.00268
F11 0.00020 0.00022 0.00276
F12 -0.00110 -0.00111 0.00339
F13 0.00186 0.00262 -0.00086
F14 -0.00171 -0.00155 0.00185
F15 0.00005 0.00096 0.00171
F16 -0.00055 0.00303 0.00246
F17 0.00181 0.00040 0.00226
F18 0.00099 -0.00007 0.00493
F19 0.00080 -0.00014 0.00258
F20 -0.00310 -0.00354 0.00639
F21 -0.00082 0.00183 0.00224
F22 -0.00041 0.00159 0.00541
F23 -0.19687 0.05198 -0.36407
F24 -0.00180 0.00120 0.00132
F25 -0.00100 -0.00475 -0.00003
F26 0.00933 -0.00062 -0.00325
F27 -0.00761 0.06935 -0.05749
F28 0.00132 -0.00481 -0.00792
F29 -0.00561 -0.00081 -0.01807
F30 0.00269 -0.00025 0.00373
F31 0.00031 0.00381 0.01409
F32 0.00364 -0.00363 -0.00093
F33 0.00319 -0.01572 -0.03247
F34 -0.00221 0.00237 -0.00236
F35 -0.00068 -0.00124 0.00992
F36 0.01738 -0.01830 -0.03698
F37 -0.11008 -0.18820 -0.13872
F38 -0.00172 -0.00044 0.00198
F39 0.00106 -0.00032 -0.00045
F40 -0.00316 0.00102 -0.00830
F41 0.00365 -0.01063 0.02117
F42 -0.00214 0.00207 0.00620
F43 0.00004 -0.00021 0.00253
F44 0.00469 -0.00086 -0.00514
Ge1 -0.00088 -0.00115 -0.01132
Ge2 0.01600 0.00865 0.01450
Ge3 0.26961 0.08796 0.63615
Ru1 0.00371 -0.00888 -0.03084
Ru2 -0.00818 0.00796 0.01438
Ru3 -0.00716 0.01424 -0.03695
Hg1 -0.00147 0.00241 -0.01351
Hg2 -0.00069 -0.00071 -0.01117
Pb1 0.00108 -0.00209 -0.01384
Pb2 0.01744 0.01164 -0.00235
Pb3 -0.00946 -0.00561 0.00541
Pb4 0.00330 0.00235 -0.00690

Ru1 moved by 0.01500 0.00001 -0.00001; energy -141490.056329
F1 -0.00386 0.00121 0.00126
F2 0.28741 0.07993 0.02107
F3 0.06957 -0.08422 -0.00549
F4 -0.00265 -0.00256 0.00480
F5 -0.00103 0.00121 -0.00088
F6 0.00107 -0.00197 -0.00719
F7 0.00039 -0.00114 -0.00307
F8 -0.00937 0.00027 0.00131
F9 -0.00092 0.00077 0.00139
F10 0.00146 0.00124 -0.00008
F11 -0.00494 0.00674 -0.00087
F12 -0.00258 0.00129 -0.00037
F13 -0.00316 -0.00465 0.00296
F14 -0.00121 -0.00046 -0.00016
F15 -0.00557 0.00495 0.00067
F16 0.05547 -0.04225 0.00190
F17 0.18854 0.05867 0.00336
F18 0.00023 -0.00141 0.01270
F19 -0.00312 -0.00033 -0.00180
F20 0.00150 -0.00546 -0.00235
F21 -0.01011 0.00128 0.00043
F22 0.00300 -0.00120 -0.00233
F23 0.00248 -0.00108 0.00259
F24 -0.00044 -0.00004 0.00026
F25 -0.00018 -0.00021 0.00059
F26 0.00035 -0.00011 0.00003
F27 0.00009 -0.00010 -0.00106
F28 -0.00092 0.00049 -0.00159
F29 -0.00073 -0.00037 0.00006
F30 0.00141 -0.00113 0.00154
F31 0.03678 -0.00030 0.00471
F32 -0.00379 -0.00364 -0.00041
F33 -0.00090 -0.00099 0.00039
F34 -0.00024 -0.00084 0.00122
F35 0.03766 0.00217 -0.01005
F36 0.00187 -0.00111 -0.00282
F37 0.00085 -0.00026 -0.00031
F38 -0.00115 -0.00074 0.00073
F39 0.00036 0.00000 0.00026
F40 0.00027 -0.00076 0.00150
F41 -0.00027 0.00066 -0.00095
F42 -0.00081 0.00068 0.00179
F43 0.00047 -0.00081 -0.00093
F44 -0.00406 0.00155 0.00171
Ge1 0.01233 -0.01191 0.00201
Ge2 0.00103 0.00114 -0.00209
Ge3 -0.00549 0.00349 0.00056
Ru1 -0.73061 0.00086 -0.01911
Ru2 0.01787 0.00851 -0.01204
Ru3 -0.00085 0.00186 0.00893
Hg1 -0.02077 -0.00190 -0.00026
Hg2 0.08753 -0.01355 -0.00402
Pb1 -0.00596 0.00120 -0.00661
Pb2 0.01363 0.00422 0.00850
Pb3 0.00037 0.00046 -0.00035
Pb4 0.00169 0.00068 -0.00207

Ru1 moved by -0.01500 -0.00001 0.00001; energy -141490.056267
F1 0.00409 -0.00008 -0.00117
F2 -0.26066 -0.07213 -0.01935
F3 -0.06951 0.08561 0.00620
F4 0.00273 0.00326 -0.00481
F5 0.00187 -0.00113 -0.00006
F6 -0.00127 0.00307 0.00875
F7 -0.00066 0.00011 0.00430
F8 0.01092 -0.00017 -0.00009
F9 -0.00054 0.00046 -0.00004
F10 -0.00173 -0.00129 -0.00055
F11 0.00527 -0.00655 0.00148
F12 0.00327 -0.00158 -0.00199
F13 0.00326 0.00418 -0.00307
F14 0.00151 0.00048 0.00030
F15 0.00631 -0.00226 -0.00158
F16 -0.05724 0.04210 -0.00132
F17 -0.21313 -0.06753 -0.00599
F18 0.00047 0.00242 -0.00998
F19 0.00367 0.00050 0.00142
F20 -0.00116 0.00433 0.00317
F21 0.00979 -0.00026 0.00035
F22 -0.00274 0.00084 0.00314
F23 -0.00211 -0.00071 -0.00197
F24 0.00013 -0.00005 -0.00028
F25 0.00025 -0.00045 -0.00026
F26 0.00040 -0.00029 0.00020
F27 -0.00142 -0.00012 -0.00072
F28 0.00012 0.00077 0.00180
F29 0.00102 -0.00086 0.00083
F30 -0.00054 0.00049 -0.00102
F31 -0.03662 0.00121 -0.00679
F32 0.00345 0.00294 0.00005
F33 0.00060 -0.00073 -0.00088
F34 0.00029 -0.00078 0.00088
F35 -0.03751 -0.00321 0.01297
F36 -0.00253 0.00144 0.00292
F37 -0.00071 0.00057 0.00022
F38 0.00108 0.00142 -0.00111
F39 0.00009 0.00004 -0.00079
F40 0.00049 0.00028 -0.00085
F41 0.00018 -0.00038 0.00176
F42 -0.00016 -0.00049 -0.00112
F43 -0.00064 0.00221 0.00235
F44 0.00465 -0.00136 -0.00195
Ge1 -0.01707 0.00855 0.00155
Ge2 -0.00109 0.00188 0.00046
Ge3 0.00682 0.00040 0.00008
Ru1 0.73097 -0.00147 0.01846
Ru2 -0.02045 -0.00630 0.00958
Ru3 0.00218 -0.00347 -0.01130
Hg1 0.02177 0.00157 -0.00046
Hg2 -0.08971 0.01368 0.00068
Pb1 0.00713 -0.00268 0.00683
Pb2 -0.01393 -0.00682 -0.01086
Pb3 0.00007 -0.00111 -0.00135
Pb4 -0.00171 -0.00054 0.00098

Ru1 moved by 0.00261 0.01477 0.00000; energy -141490.056071
F1 0.00412 -0.00519 -0.00223
F2 0.11126 0.06949 0.00943
F3 -0.08637 0.29795 0.01306
F4 -0.00898 -0.00087 0.00761
F5 0.00112 -0.00126 -0.00166
F6 0.00059 0.00154 -0.00166
F7 -0.00249 0.00247 -0.00704
F8 -0.00157 0.00022 0.00258
F9 -0.00013 0.00010 -0.00047
F10 0.00143 0.00121 0.00020
F11 0.00465 -0.00288 0.00196
F12 0.00265 -0.00610 0.00075
F13 -0.00064 0.00041 0.00173
F14 0.00001 0.00022 -0.00025
F15 0.00490 0.00081 -0.00257
F16 -0.05483 0.19279 0.00346
F17 0.08002 0.06935 0.00059
F18 -0.00053 0.00119 0.00610
F19 -0.00150 -0.00574 -0.00028
F20 -0.00364 -0.01409 0.00140
F21 -0.00156 -0.00029 -0.00068
F22 -0.00263 -0.00474 0.00677
F23 -0.00142 -0.00150 -0.00613
F24 -0.00051 -0.00007 0.00036
F25 -0.00007 0.00056 0.00000
F26 0.00038 -0.00001 -0.00004
F27 -0.00080 0.00135 -0.00187
F28 0.00023 -0.00318 0.00086
F29 0.00013 -0.00076 0.00005
F30 0.00156 -0.00168 0.00280
F31 0.00540 0.04252 -0.02997
F32 -0.00189 -0.00444 -0.00015
F33 0.00150 -0.00100 -0.00202
F34 0.00027 -0.00155 0.00149
F35 0.00875 0.04057 -0.01273
F36 -0.00182 -0.00055 -0.00117
F37 -0.00065 -0.00118 -0.00136
F38 -0.00183 -0.00174 0.00055
F39 0.00028 -0.00011 0.00015
F40 0.00094 -0.00125 0.00266
F41 -0.00048 0.00142 -0.00131
F42 -0.00079 0.00086 0.00164
F43 0.00003 0.00044 -0.00003
F44 -0.00290 0.00125 0.00243
Ge1 -0.01330 0.01464 0.00442
Ge2 -0.00093 0.00083 -0.00096
Ge3 0.00239 0.00136 0.01002
Ru1 -0.12033 -0.75340 0.01111
Ru2 0.01060 0.00322 -0.01494
Ru3 0.00069 -0.00677 0.00634
Hg1 0.03056 0.07652 0.00264
Hg2 0.03121 -0.01840 -0.00322
Pb1 0.00166 -0.00200 -0.00862
Pb2 0.00425 0.01511 0.00143
Pb3 0.00082 0.00060 -0.00347
Pb4 0.00018 0.00178 0.00027

Ru1 moved by -0.00261 -0.01477 0.00000; energy -141490.056037
F1 -0.00393 0.00633 0.00232
F2 -0.10707 -0.07104 -0.00891
F3 0.07552 -0.27441 -0.01155
F4 0.00922 0.00152 -0.00769
F5 -0.00029 0.00135 0.00072
F6 -0.00079 -0.00048 0.00316
F7 0.00225 -0.00355 0.00832
F8 0.00321 -0.00016 -0.00132
F9 -0.00134 0.00114 0.00183
F10 -0.00170 -0.00125 -0.00083
F11 -0.00433 0.00313 -0.00135
F12 -0.00199 0.00583 -0.00310
F13 0.00074 -0.00094 -0.00179
F14 0.00029 -0.00021 0.00038
F15 -0.00416 0.00183 0.00166
F16 0.06003 -0.21322 -0.00424
F17 -0.08728 -0.07031 -0.00159
F18 0.00125 -0.00016 -0.00344
F19 0.00211 0.00592 -0.00008
F20 0.00381 0.01293 -0.00065
F21 0.00119 0.00139 0.00150
F22 0.00286 0.00435 -0.00589
F23 0.00179 -0.00028 0.00669
F24 0.00020 -0.00002 -0.00038
F25 0.00014 -0.00122 0.00033
F26 0.00037 -0.00039 0.00027
F27 -0.00054 -0.00156 0.00009
F28 -0.00105 0.00445 -0.00068
F29 0.00016 -0.00047 0.00086
F30 -0.00070 0.00105 -0.00229
F31 -0.00535 -0.04122 0.02830
F32 0.00154 0.00372 -0.00021
F33 -0.00179 -0.00072 0.00152
F34 -0.00023 -0.00006 0.00061
F35 -0.00866 -0.04170 0.01556
F36 0.00113 0.00090 0.00127
F37 0.00078 0.00150 0.00126
F38 0.00177 0.00244 -0.00093
F39 0.00017 0.00016 -0.00067
F40 -0.00016 0.00076 -0.00199
F41 0.00039 -0.00115 0.00212
F42 -0.00017 -0.00068 -0.00098
F43 -0.00019 0.00096 0.00145
F44 0.00351 -0.00108 -0.00266
Ge1 0.00861 -0.01804 -0.00089
Ge2 0.00086 0.00219 -0.00068
Ge3 -0.00104 0.00251 -0.00932
Ru1 0.12996 0.75246 -0.01182
Ru2 -0.01329 -0.00077 0.01241
Ru3 0.00059 0.00524 -0.00868
Hg1 -0.02977 -0.07715 -0.00349
Hg2 -0.03336 0.01854 0.00007
Pb1 -0.00034 0.00042 0.00878
Pb2 -0.00439 -0.01788 -0.00377
Pb3 -0.00037 -0.00125 0.00178
Pb4 -0.00020 -0.00166 -0.00137

Ru1 moved by 0.00295 0.00248 0.01450; energy -141490.055273
F1 0.00093 0.00018 0.00286
F2 0.06754 0.02618 0.04936
F3 -0.00672 0.03922 0.04424
F4 0.00086 0.00195 0.00460
F5 0.00018 -0.00023 0.00066
F6 -0.00274 -0.00318 -0.00592
F7 -0.00453 -0.00078 -0.00687
F8 -0.00068 -0.00199 0.00842
F9 0.00083 -0.00108 -0.00234
F10 -0.00295 -0.00122 -0.00614
F11 -0.00072 0.00214 0.00339
F12 -0.00172 -0.00186 0.00874
F13 0.00791 0.00768 -0.00005
F14 -0.00386 -0.00219 -0.00211
F15 0.00222 -0.00045 0.00250
F16 -0.00213 0.04160 0.04392
F17 0.06103 0.02524 0.04060
F18 0.00782 0.00145 0.00524
F19 -0.00029 -0.00114 0.00295
F20 0.00100 -0.00652 0.00623
F21 -0.00170 0.00011 0.00286
F22 0.00200 0.00635 0.00219
F23 -0.00012 -0.00649 -0.00724
F24 0.00122 -0.00067 -0.00340
F25 0.00002 0.00186 -0.00468
F26 0.00021 -0.00012 -0.00364
F27 -0.00130 -0.00039 -0.00783
F28 -0.00186 0.00247 -0.00108
F29 -0.00056 -0.00057 -0.00436
F30 -0.00206 0.00384 -0.00861
F31 0.01413 -0.02412 0.37731
F32 0.00280 0.00283 0.00070
F33 0.00504 -0.00104 -0.00599
F34 0.00028 -0.00099 -0.00218
F35 0.00645 0.00459 0.27797
F36 -0.00427 -0.00491 -0.00295
F37 -0.00103 -0.00232 -0.00504
F38 0.00330 0.00307 -0.00280
F39 -0.00323 -0.00087 -0.00529
F40 0.00065 0.00051 -0.00133
F41 -0.00200 0.00316 -0.00634
F42 0.00014 -0.00175 -0.00705
F43 0.00125 -0.00506 -0.00673
F44 0.00128 0.00127 -0.00288
Ge1 -0.00188 0.00040 -0.01188
Ge2 -0.00182 0.00079 0.01708
Ge3 -0.00042 0.01394 0.02990
Ru1 -0.15948 -0.10879 -0.84681
Ru2 -0.01201 -0.01162 -0.00586
Ru3 0.01353 0.00616 0.02866
Hg1 0.00218 0.01485 -0.01906
Hg2 0.02195 -0.00477 -0.02142
Pb1 -0.01673 -0.02068 0.03421
Pb2 0.00816 0.00482 -0.00807
Pb3 0.00183 -0.00195 0.01849
Pb4 0.00006 0.00110 0.01286

Ru1 moved by -0.00295 -0.00248 -0.01450; energy -141490.055295
F1 -0.00075 0.00098 -0.00276
F2 -0.06758 -0.02734 -0.05007
F3 0.00606 -0.04104 -0.04429
F4 -0.00074 -0.00129 -0.00456
F5 0.00066 0.00033 -0.00160
F6 0.00260 0.00428 0.00750
F7 0.00434 -0.00024 0.00820
F8 0.00230 0.00209 -0.00718
F9 -0.00232 0.00235 0.00372
F10 0.00261 0.00111 0.00551
F11 0.00103 -0.00194 -0.00279
F12 0.00239 0.00157 -0.01109
F13 -0.00764 -0.00809 -0.00005
F14 0.00418 0.00221 0.00225
F15 -0.00145 0.00313 -0.00342
F16 0.00110 -0.04082 -0.04270
F17 -0.06502 -0.02652 -0.04052
F18 -0.00694 -0.00053 -0.00245
F19 0.00088 0.00133 -0.00332
F20 -0.00075 0.00543 -0.00542
F21 0.00131 0.00095 -0.00206
F22 -0.00180 -0.00662 -0.00124
F23 0.00050 0.00462 0.00778
F24 -0.00149 0.00058 0.00335
F25 0.00005 -0.00252 0.00499
F26 0.00052 -0.00029 0.00386
F27 -0.00003 0.00017 0.00602
F28 0.00103 -0.00118 0.00130
F29 0.00086 -0.00067 0.00527
F30 0.00288 -0.00440 0.00899
F31 -0.01422 0.02046 -0.34492
F32 -0.00314 -0.00353 -0.00104
F33 -0.00529 -0.00068 0.00547
F34 -0.00024 -0.00062 0.00427
F35 -0.00431 -0.00352 -0.30502
F36 0.00352 0.00517 0.00302
F37 0.00116 0.00261 0.00493
F38 -0.00332 -0.00234 0.00239
F39 0.00365 0.00092 0.00474
F40 0.00013 -0.00100 0.00201
F41 0.00192 -0.00288 0.00715
F42 -0.00109 0.00190 0.00765
F43 -0.00142 0.00647 0.00815
F44 -0.00073 -0.00106 0.00267
Ge1 -0.00284 -0.00380 0.01545
Ge2 0.00175 0.00224 -0.01865
Ge3 0.00175 -0.00995 -0.02904
Ru1 0.16400 0.11435 0.84136
Ru2 0.00940 0.01383 0.00319
Ru3 -0.01227 -0.00774 -0.03120
Hg1 -0.00127 -0.01535 0.01835
Hg2 -0.02417 0.00493 0.01827
Pb1 0.01801 0.01919 -0.03396
Pb2 -0.00833 -0.00746 0.00557
Pb3 -0.00137 0.00126 -0.02012
Pb4 -0.00009 -0.00103 -0.01392

Ru2 moved by 0.01500 0.00001 -0.00001; energy -141490.055862
F1 -0.00306 0.00011 -0.00084
F2 -0.00957 -0.00076 0.00036
F3 -0.00132 0.00013 0.00122
F4 0.18493 -0.07548 -0.09891
F5 0.00095 -0.00017 -0.00081
F6 0.00016 0.00066 0.00076
F7 0.00037 -0.00123 0.00212
F8 0.09095 -0.02191 0.07632
F9 -0.00069 0.00108 0.00116
F10 -0.00063 -0.00029 0.00002
F11 0.00117 0.00023 -0.00086
F12 -0.00126 -0.00308 -0.00941
F13 0.12250 0.15576 0.01272
F14 0.00007 -0.00014 -0.00019
F15 0.00002 -0.00199 -0.00323
F16 -0.00437 -0.00270 0.00184
F17 0.00374 -0.00475 0.00522
F18 -0.00045 0.00145 0.00004
F19 0.01010 0.00031 0.00254
F20 -0.00984 0.00325 -0.00399
F21 0.00039 0.00142 0.00106
F22 -0.00086 0.00104 0.00252
F23 -0.00032 0.00292 -0.00278
F24 -0.00083 -0.00081 -0.00257
F25 0.00257 -0.00152 -0.00107
F26 0.00069 0.00030 0.00134
F27 -0.00367 0.00052 -0.00229
F28 -0.01119 -0.00419 -0.00033
F29 0.00318 -0.00494 0.00420
F30 0.00159 -0.00287 0.00483
F31 -0.00492 -0.00258 0.00763
F32 0.05203 0.05476 -0.00017
F33 0.00549 0.00068 -0.00262
F34 0.00115 -0.00489 0.00452
F35 -0.00114 -0.00135 0.00440
F36 -0.00679 0.00216 0.00220
F37 -0.00340 0.00300 -0.00161
F38 0.00037 -0.00006 0.00002
F39 0.00442 -0.00031 0.00495
F40 0.10676 -0.04455 0.12467
F41 -0.00026 0.00055 -0.00036
F42 0.00069 -0.00062 0.00059
F43 -0.00073 0.00247 0.00240
F44 0.18655 -0.07511 -0.09375
Ge1 -0.00840 0.00179 0.01089
Ge2 -0.01160 0.00630 -0.00486
Ge3 0.01240 -0.00977 0.00710
Ru1 0.02212 0.00980 -0.01760
Ru2 -0.78692 0.00847 -0.01537
Ru3 0.00133 -0.00141 -0.00240
Hg1 0.00888 -0.00861 -0.01936
Hg2 -0.00830 -0.01061 0.01314
Pb1 0.00191 -0.00075 -0.00274
Pb2 0.03531 0.02263 0.00658
Pb3 0.02418 0.00454 -0.02223
Pb4 -0.00645 0.00115 0.00298

Ru2 moved by -0.01500 -0.00001 0.00001; energy -141490.055885
F1 0.00323 0.00103 0.00095
F2 0.00898 -0.00025 0.00016
F3 0.00032 -0.00034 -0.00049
F4 -0.17458 0.06897 0.08889
F5 -0.00012 0.00026 -0.00015
F6 -0.00036 0.00041 0.00076
F7 -0.00063 0.00019 -0.00091
F8 -0.09027 0.02370 -0.07976
F9 -0.00078 0.00016 0.00019
F10 0.00038 0.00026 -0.00063
F11 -0.00088 -0.00006 0.00146
F12 0.00193 0.00285 0.00706
F13 -0.12173 -0.14945 -0.01229
F14 0.00025 0.00017 0.00033
F15 0.00076 0.00468 0.00231
F16 0.00355 0.00276 -0.00116
F17 -0.00651 0.00369 -0.00569
F18 0.00121 -0.00046 0.00267
F19 -0.00956 -0.00015 -0.00294
F20 0.01016 -0.00431 0.00483
F21 -0.00078 -0.00045 -0.00033
F22 0.00111 -0.00139 -0.00165
F23 0.00071 -0.00469 0.00337
F24 0.00054 0.00071 0.00253
F25 -0.00250 0.00085 0.00140
F26 0.00005 -0.00070 -0.00111
F27 0.00234 -0.00076 0.00050
F28 0.01037 0.00568 0.00058
F29 -0.00289 0.00369 -0.00323
F30 -0.00075 0.00228 -0.00440
F31 0.00494 0.00308 -0.00683
F32 -0.05320 -0.05886 -0.00036
F33 -0.00575 -0.00241 0.00212
F34 -0.00114 0.00331 -0.00243
F35 0.00130 0.00028 -0.00360
F36 0.00609 -0.00184 -0.00209
F37 0.00355 -0.00266 0.00150
F38 -0.00041 0.00076 -0.00042
F39 -0.00401 0.00036 -0.00549
F40 -0.10574 0.04225 -0.11897
F41 0.00018 -0.00027 0.00116
F42 -0.00165 0.00080 0.00006
F43 0.00057 -0.00108 -0.00099
F44 -0.19841 0.08248 0.10376
Ge1 0.00372 -0.00516 -0.00734
Ge2 0.01156 -0.00332 0.00320
Ge3 -0.01111 0.01367 -0.00639
Ru1 -0.01619 -0.00768 0.01534
Ru2 0.78736 -0.00932 0.01159
Ru3 -0.00005 -0.00019 0.00009
Hg1 -0.00808 0.00826 0.01871
Hg2 0.00619 0.01069 -0.01630
Pb1 -0.00059 -0.00070 0.00292
Pb2 -0.03540 -0.02560 -0.00909
Pb3 -0.02370 -0.00517 0.02066
Pb4 0.00641 -0.00105 -0.00406

Ru2 moved by 0.00261 0.01477 0.00000; energy -141490.055948
F1 -0.00090 0.00043 -0.00202
F2 -0.00220 -0.00171 0.00162
F3 -0.00037 -0.00444 0.00076
F4 -0.04467 0.06575 0.03628
F5 0.00021 0.00025 -0.00166
F6 -0.00030 0.00078 0.00174
F7 -0.00007 -0.00013 0.00057
F8 -0.01274 0.04464 -0.03136
F9 -0.00069 0.00067 0.00026
F10 0.00009 0.00008 -0.00001
F11 0.00042 -0.00388 -0.00048
F12 -0.00141 0.00063 -0.01654
F13 0.18074 0.36510 0.02430
F14 -0.00001 0.00001 -0.00007
F15 0.00091 0.00598 -0.00042
F16 -0.00002 0.00583 0.00061
F17 -0.00559 0.00013 0.00372
F18 0.00049 -0.00001 0.00191
F19 0.00020 0.00101 -0.00319
F20 -0.00026 -0.00287 -0.00110
F21 0.00302 -0.01655 -0.00383
F22 0.00031 -0.00143 -0.00081
F23 0.00386 -0.00993 0.00394
F24 0.00001 0.00092 0.00046
F25 0.00065 -0.00370 -0.00296
F26 0.00026 -0.00262 0.00021
F27 -0.00186 -0.00519 -0.00057
F28 -0.01102 0.00702 0.00593
F29 0.00174 -0.01491 0.00610
F30 0.00010 0.00047 -0.00023
F31 -0.00437 -0.00091 0.00965
F32 0.03277 0.13494 -0.00183
F33 -0.00142 -0.00488 0.00233
F34 -0.00237 -0.00414 0.00616
F35 -0.00082 -0.00116 0.00436
F36 0.00129 -0.00348 0.00027
F37 0.00094 -0.00170 0.00169
F38 -0.00039 0.00043 -0.00016
F39 0.00042 0.00150 -0.00161
F40 -0.02590 0.06295 -0.06255
F41 0.00018 -0.00043 0.00118
F42 -0.00056 -0.00116 0.00187
F43 -0.00017 0.00095 0.00093
F44 -0.03132 0.06157 0.02369
Ge1 -0.00294 -0.00312 0.01543
Ge2 0.00162 0.02097 -0.00498
Ge3 -0.00454 0.02218 -0.00767
Ru1 0.01364 0.00320 -0.01848
Ru2 -0.13445 -0.76917 0.00225
Ru3 0.00043 -0.00096 -0.00261
Hg1 -0.00248 0.00010 0.00699
Hg2 -0.00375 0.00655 -0.01315
Pb1 0.00093 0.00077 -0.00142
Pb2 0.05404 0.05636 0.01097
Pb3 -0.00274 -0.01044 0.00133
Pb4 0.00106 -0.00326 0.00219

Ru2 moved by -0.00261 -0.01477 0.00000; energy -141490.055993
F1 0.00109 0.00071 0.00212
F2 0.00162 0.00071 -0.00113
F3 -0.00066 0.00431 -0.00003
F4 0.04534 -0.06422 -0.03657
F5 0.00063 -0.00017 0.00072
F6 0.00009 0.00029 -0.00022
F7 -0.00019 -0.00092 0.00065
F8 0.01455 -0.04513 0.03282
F9 -0.00078 0.00058 0.00110
F10 -0.00035 -0.00011 -0.00060
F11 -0.00013 0.00404 0.00109
F12 0.00217 -0.00088 0.01412
F13 -0.16280 -0.33591 -0.02176
F14 0.00032 0.00002 0.00020
F15 -0.00011 -0.00329 -0.00051
F16 -0.00085 -0.00579 0.00003
F17 0.00276 -0.00113 -0.00420
F18 0.00027 0.00100 0.00081
F19 0.00041 -0.00086 0.00283
F20 0.00052 0.00179 0.00188
F21 -0.00327 0.01726 0.00455
F22 -0.00007 0.00109 0.00170
F23 -0.00363 0.00822 -0.00342
F24 -0.00032 -0.00101 -0.00048
F25 -0.00058 0.00305 0.00323
F26 0.00050 0.00222 0.00000
F27 0.00049 0.00500 -0.00124
F28 0.01014 -0.00558 -0.00559
F29 -0.00133 0.01349 -0.00512
F30 0.00075 -0.00110 0.00072
F31 0.00431 0.00150 -0.00895
F32 -0.04220 -0.15263 0.00067
F33 0.00113 0.00318 -0.00288
F34 0.00247 0.00251 -0.00412
F35 0.00098 0.00010 -0.00360
F36 -0.00203 0.00380 -0.00015
F37 -0.00084 0.00198 -0.00180
F38 0.00036 0.00027 -0.00023
F39 0.00004 -0.00144 0.00112
F40 0.02676 -0.06205 0.06283
F41 -0.00027 0.00071 -0.00038
F42 -0.00039 0.00132 -0.00125
F43 0.00000 0.00048 0.00050
F44 0.03191 -0.06225 -0.02394
Ge1 -0.00180 -0.00021 -0.01188
Ge2 -0.00175 -0.01800 0.00351
Ge3 0.00611 -0.01833 0.00851
Ru1 -0.00761 -0.00125 0.01640
Ru2 0.12261 0.75839 -0.00632
Ru3 0.00086 -0.00065 0.00029
Hg1 0.00339 -0.00044 -0.00769
Hg2 0.00159 -0.00652 0.00996
Pb1 0.00038 -0.00221 0.00161
Pb2 -0.05473 -0.05912 -0.01346
Pb3 0.00325 0.00984 -0.00316
Pb4 -0.00110 0.00333 -0.00328

Ru2 moved by 0.00295 0.00248 0.01450; energy -141490.055686
F1 -0.00200 -0.00055 -0.00345
F2 -0.00451 0.00145 -0.00052
F3 -0.00050 0.00105 0.00076
F4 -0.08004 0.05336 0.10600
F5 -0.00005 -0.00009 -0.01165
F6 0.00181 -0.00233 -0.00582
F7 -0.00122 0.00268 -0.00616
F8 0.09851 -0.03560 0.17899
F9 -0.00035 -0.00017 -0.00361
F10 -0.00060 -0.00081 -0.00207
F11 -0.00026 -0.00124 -0.00250
F12 -0.00367 -0.00612 -0.00205
F13 0.06047 0.10330 0.04918
F14 -0.00237 -0.00160 -0.00288
F15 -0.00167 -0.00260 -0.00654
F16 -0.00070 0.00213 -0.00062
F17 0.01203 0.00434 -0.00086
F18 -0.00228 0.00293 -0.00483
F19 0.00086 -0.00389 -0.00749
F20 0.00231 -0.00269 0.00463
F21 -0.00071 0.00540 0.00826
F22 0.00119 -0.00323 -0.00512
F23 0.00099 -0.00046 0.00780
F24 0.00077 -0.00198 -0.00820
F25 0.00125 -0.00515 -0.00401
F26 0.00118 -0.00116 -0.00081
F27 -0.00244 -0.00180 0.00059
F28 -0.00341 0.00489 0.00873
F29 0.00351 -0.00685 0.01225
F30 -0.00192 0.00423 -0.00927
F31 -0.00097 0.00104 0.00901
F32 0.01974 0.04238 0.03208
F33 0.00058 0.00302 -0.00006
F34 0.00232 0.00373 0.00081
F35 0.00075 0.00057 -0.00275
F36 -0.00536 -0.00089 0.00706
F37 -0.00320 0.00652 0.00064
F38 0.00322 0.00437 -0.00588
F39 0.00124 -0.00193 -0.01048
F40 0.13923 -0.08147 0.29098
F41 -0.00135 0.00292 -0.00480
F42 0.00063 -0.00248 -0.00792
F43 0.00143 -0.00424 -0.00512
F44 -0.07108 0.04647 0.09123
Ge1 0.00324 0.00802 0.02547
Ge2 -0.00548 0.00434 0.00159
Ge3 0.00991 -0.01041 -0.01485
Ru1 -0.00245 -0.00869 -0.00705
Ru2 -0.16993 -0.11722 -0.78492
Ru3 0.00185 0.00145 0.01976
Hg1 -0.00732 0.00632 0.01146
Hg2 -0.00266 -0.02313 0.03095
Pb1 -0.00069 -0.00238 0.01830
Pb2 0.01643 0.01589 -0.02986
Pb3 -0.00904 -0.00425 0.01307
Pb4 0.00276 0.00260 0.03252

Ru2 moved by -0.00295 -0.00248 -0.01450; energy -141490.055739
F1 0.00219 0.00170 0.00354
F2 0.00391 -0.00245 0.00101
F3 -0.00052 -0.00120 -0.00005
F4 0.08447 -0.05465 -0.10699
F5 0.00090 0.00018 0.01071
F6 -0.00201 0.00341 0.00734
F7 0.00096 -0.00374 0.00739
F8 -0.10672 0.04255 -0.19327
F9 -0.00112 0.00141 0.00496
F10 0.00035 0.00078 0.00146
F11 0.00057 0.00146 0.00309
F12 0.00444 0.00594 -0.00038
F13 -0.05996 -0.10278 -0.05086
F14 0.00267 0.00162 0.00301
F15 0.00247 0.00523 0.00561
F16 -0.00017 -0.00215 0.00126
F17 -0.01490 -0.00545 0.00036
F18 0.00303 -0.00194 0.00752
F19 -0.00023 0.00411 0.00722
F20 -0.00207 0.00165 -0.00390
F21 0.00033 -0.00443 -0.00755
F22 -0.00096 0.00290 0.00600
F23 -0.00062 -0.00135 -0.00718
F24 -0.00107 0.00188 0.00811
F25 -0.00117 0.00440 0.00430
F26 -0.00042 0.00075 0.00105
F27 0.00109 0.00156 -0.00235
F28 0.00253 -0.00357 -0.00847
F29 -0.00317 0.00555 -0.01121
F30 0.00277 -0.00485 0.00976
F31 0.00100 -0.00046 -0.00837
F32 -0.02031 -0.04363 -0.03181
F33 -0.00089 -0.00472 -0.00041
F34 -0.00225 -0.00530 0.00132
F35 -0.00058 -0.00164 0.00344
F36 0.00463 0.00122 -0.00692
F37 0.00334 -0.00618 -0.00070
F38 -0.00325 -0.00365 0.00547
F39 -0.00075 0.00196 0.00987
F40 -0.12659 0.07144 -0.27057
F41 0.00126 -0.00264 0.00561
F42 -0.00159 0.00264 0.00856
F43 -0.00160 0.00565 0.00654
F44 0.06815 -0.04523 -0.09111
Ge1 -0.00809 -0.01145 -0.02197
Ge2 0.00536 -0.00126 -0.00333
Ge3 -0.00851 0.01431 0.01538
Ru1 0.00846 0.01079 0.00515
Ru2 0.16430 0.12264 0.77961
Ru3 -0.00056 -0.00303 -0.02209
Hg1 0.00833 -0.00673 -0.01216
Hg2 0.00048 0.02332 -0.03415
Pb1 0.00199 0.00090 -0.01809
Pb2 -0.01660 -0.01858 0.02758
Pb3 0.00950 0.00360 -0.01491
Pb4 -0.00277 -0.00247 -0.03345

Ru3 moved by 0.01500 0.00001 -0.00001; energy -141490.056433
F1 -0.00545 0.00026 0.00079
F2 -0.00241 -0.00076 -0.00012
F3 0.00022 -0.00144 -0.00015
F4 0.00063 0.00015 -0.00052
F5 -0.00435 -0.00662 0.00887
F6 0.05587 -0.05188 -0.04553
F7 0.05066 -0.04038 0.04852
F8 0.00086 -0.00001 0.00110
F9 -0.01839 0.00473 0.00503
F10 0.23737 0.07402 -0.02003
F11 -0.00054 0.00019 0.00303
F12 -0.00043 -0.00041 0.00090
F13 0.00012 -0.00022 -0.00030
F14 0.18994 0.04457 -0.00319
F15 -0.00146 0.00064 0.00417
F16 -0.00088 0.00071 -0.00039
F17 0.00312 -0.00071 0.00015
F18 -0.00805 0.00549 0.00030
F19 0.00625 0.00072 0.00150
F20 -0.00051 -0.00040 -0.00002
F21 -0.00061 0.00083 0.00101
F22 0.00020 0.00139 -0.00016
F23 0.00040 -0.00107 -0.00091
F24 0.00162 -0.00562 -0.00496
F25 -0.00707 0.00374 -0.00524
F26 -0.00818 -0.00132 0.00602
F27 0.00135 -0.00188 -0.00202
F28 -0.00058 0.00140 0.00080
F29 -0.00171 -0.00015 0.00084
F30 -0.00148 -0.00349 0.00207
F31 -0.00006 0.00055 -0.00364
F32 -0.00053 -0.00051 -0.00015
F33 -0.00094 -0.00035 -0.00247
F34 -0.00255 0.00010 0.00097
F35 -0.00037 -0.00210 -0.01103
F36 0.00091 -0.00002 -0.00065
F37 0.00190 0.00119 -0.00226
F38 -0.00736 -0.00123 0.00212
F39 -0.00414 0.00071 -0.00042
F40 -0.00021 0.00006 -0.00089
F41 0.05996 -0.05424 0.06225
F42 -0.01015 0.00270 -0.00052
F43 0.05790 -0.05178 -0.04406
F44 -0.00075 0.00023 0.00052
Ge1 0.00189 0.00113 -0.01357
Ge2 0.02209 -0.00323 0.00154
Ge3 -0.00465 0.00325 0.00930
Ru1 0.00143 0.00133 0.01265
Ru2 -0.00057 0.00082 -0.00014
Ru3 -0.71358 0.02586 -0.01670
Hg1 0.00061 -0.00314 0.00488
Hg2 0.00269 -0.00176 -0.01617
Pb1 0.05183 0.02986 0.01168
Pb2 0.00158 -0.00172 -0.00201
Pb3 -0.00116 -0.00609 -0.01057
Pb4 0.05768 0.03591 0.01776

Ru3 moved by -0.01500 -0.00001 0.00001; energy -141490.056420
F1 0.00564 0.00089 -0.00070
F2 0.00185 -0.00025 0.00060
F3 -0.00122 0.00126 0.00086
F4 -0.00053 0.00048 0.00055
F5 0.00523 0.00674 -0.00971
F6 -0.05512 0.05334 0.04747
F7 -0.05194 0.03926 -0.04721
F8 0.00076 0.00015 0.00005
F9 0.01646 -0.00313 -0.00348
F10 -0.21556 -0.06271 0.01827
F11 0.00083 -0.00002 -0.00243
F12 0.00111 0.00012 -0.00328
F13 0.00000 -0.00028 0.00024
F14 -0.21063 -0.05348 0.00188
F15 0.00226 0.00209 -0.00513
F16 0.00002 -0.00069 0.00103
F17 -0.00593 -0.00032 -0.00068
F18 0.00893 -0.00459 0.00244
F19 -0.00567 -0.00054 -0.00187
F20 0.00077 -0.00064 0.00078
F21 0.00022 0.00022 -0.00024
F22 0.00005 -0.00170 0.00107
F23 -0.00002 -0.00073 0.00153
F24 -0.00171 0.00541 0.00478
F25 0.00713 -0.00430 0.00552
F26 0.00887 0.00090 -0.00569
F27 -0.00270 0.00168 0.00022
F28 -0.00022 -0.00016 -0.00060
F29 0.00200 -0.00108 0.00009
F30 0.00231 0.00292 -0.00169
F31 0.00011 0.00004 0.00427
F32 0.00017 -0.00021 -0.00020
F33 0.00063 -0.00136 0.00200
F34 0.00261 -0.00176 0.00115
F35 0.00053 0.00101 0.01166
F36 -0.00159 0.00036 0.00076
F37 -0.00177 -0.00088 0.00218
F38 0.00727 0.00190 -0.00250
F39 0.00459 -0.00065 -0.00007
F40 0.00097 -0.00055 0.00156
F41 -0.05864 0.05449 -0.06140
F42 0.00929 -0.00262 0.00118
F43 -0.05907 0.05264 0.04496
F44 0.00134 -0.00004 -0.00075
Ge1 -0.00659 -0.00459 0.01720
Ge2 -0.02208 0.00629 -0.00336
Ge3 0.00602 0.00063 -0.00865
Ru1 0.00446 0.00070 -0.01454
Ru2 -0.00195 0.00150 -0.00245
Ru3 0.71362 -0.02973 0.01701
Hg1 0.00028 0.00278 -0.00569
Hg2 -0.00472 0.00192 0.01294
Pb1 -0.05063 -0.03119 -0.01151
Pb2 -0.00186 -0.00095 -0.00043
Pb3 0.00153 0.00548 0.00897
Pb4 -0.05768 -0.03605 -0.01899

Ru3 moved by 0.00261 0.01477 0.00000; energy -141490.055845
F1 0.00107 -0.00127 0.00139
F2 -0.00092 -0.00040 -0.00057
F3 -0.00089 -0.00096 -0.00006
F4 0.00001 0.00061 0.00032
F5 -0.00452 -0.00611 0.00565
F6 -0.03589 0.16343 0.10562
F7 -0.02780 0.11762 -0.09701
F8 0.00051 0.00099 -0.00095
F9 -0.00296 0.00159 0.00072
F10 0.12866 0.07872 -0.00986
F11 0.00123 -0.01059 0.00011
F12 0.00006 -0.00120 -0.00056
F13 0.00031 0.00006 -0.00034
F14 0.09875 0.06622 0.00147
F15 -0.00012 0.00600 0.00278
F16 0.00016 0.00552 0.00164
F17 -0.00409 0.00195 -0.00179
F18 0.00618 0.00032 0.00273
F19 -0.00325 -0.00322 0.00263
F20 0.00013 -0.00113 0.00042
F21 0.00029 -0.00069 -0.00080
F22 0.00203 -0.01042 -0.00324
F23 0.00023 -0.00038 0.00095
F24 -0.00573 -0.00693 -0.00194
F25 -0.00302 0.00651 -0.00429
F26 -0.00182 0.00298 0.00303
F27 -0.00151 0.00629 -0.00215
F28 -0.00030 -0.00123 -0.00163
F29 0.00011 -0.00034 0.00040
F30 -0.00090 -0.01107 0.00383
F31 -0.00020 0.00089 -0.00293
F32 -0.00011 -0.00067 -0.00020
F33 0.00372 0.00048 0.00273
F34 0.00236 -0.00555 0.00202
F35 -0.00129 0.00173 -0.00803
F36 -0.00082 0.00074 0.00065
F37 -0.00074 -0.00158 0.00433
F38 -0.00400 -0.00953 0.00350
F39 0.00328 -0.00256 -0.00164
F40 0.00028 -0.00061 -0.00027
F41 -0.04501 0.16436 -0.14435
F42 -0.00106 0.00243 0.00312
F43 -0.04198 0.14872 0.09567
F44 0.00182 -0.00001 -0.00174
Ge1 0.00382 0.01029 -0.00938
Ge2 0.00006 -0.00549 -0.00531
Ge3 0.00069 -0.00620 -0.01243
Ru1 0.00531 -0.00543 0.00904
Ru2 -0.00174 0.00106 0.00130
Ru3 -0.09634 -0.78569 0.02191
Hg1 -0.00455 0.00985 -0.01248
Hg2 -0.01208 -0.00740 0.01494
Pb1 0.02048 0.03098 0.00413
Pb2 -0.00049 0.00139 -0.00118
Pb3 -0.00364 0.02541 0.01898
Pb4 0.02625 0.02950 0.00915

Ru3 moved by -0.00261 -0.01477 0.00000; energy -141490.055874
F1 -0.00087 0.00241 -0.00131
F2 0.00036 -0.00060 0.00105
F3 -0.00012 0.00081 0.00077
F4 0.00008 0.00003 -0.00029
F5 0.00547 0.00618 -0.00663
F6 0.03191 -0.15677 -0.09559
F7 0.03011 -0.12158 0.10495
F8 0.00112 -0.00086 0.00212
F9 0.00136 -0.00030 0.00069
F10 -0.12106 -0.07678 0.00905
F11 -0.00092 0.01081 0.00047
F12 0.00062 0.00091 -0.00180
F13 -0.00019 -0.00056 0.00028
F14 -0.10420 -0.06668 -0.00175
F15 0.00091 -0.00334 -0.00371
F16 -0.00102 -0.00549 -0.00098
F17 0.00134 -0.00297 0.00128
F18 -0.00545 0.00071 -0.00006
F19 0.00383 0.00338 -0.00302
F20 0.00013 0.00010 0.00033
F21 -0.00067 0.00174 0.00156
F22 -0.00182 0.01008 0.00403
F23 0.00015 -0.00141 -0.00033
F24 0.00560 0.00679 0.00190
F25 0.00308 -0.00717 0.00459
F26 0.00254 -0.00337 -0.00278
F27 0.00017 -0.00652 0.00035
F28 -0.00050 0.00247 0.00184
F29 0.00018 -0.00089 0.00050
F30 0.00163 0.01050 -0.00335
F31 0.00025 -0.00031 0.00357
F32 -0.00025 -0.00005 -0.00016
F33 -0.00400 -0.00219 -0.00322
F34 -0.00232 0.00394 0.00009
F35 0.00143 -0.00276 0.00873
F36 0.00014 -0.00040 -0.00054
F37 0.00088 0.00192 -0.00438
F38 0.00395 0.01019 -0.00387
F39 -0.00284 0.00258 0.00111
F40 0.00050 0.00012 0.00095
F41 0.04149 -0.15999 0.13660
F42 0.00012 -0.00225 -0.00252
F43 0.04620 -0.15437 -0.10290
F44 -0.00125 0.00020 0.00153
Ge1 -0.00859 -0.01363 0.01311
Ge2 -0.00008 0.00848 0.00370
Ge3 0.00064 0.01004 0.01308
Ru1 0.00058 0.00740 -0.01099
Ru2 -0.00079 0.00128 -0.00392
Ru3 0.09574 0.78274 -0.02135
Hg1 0.00548 -0.01010 0.01172
Hg2 0.01007 0.00748 -0.01830
Pb1 -0.01899 -0.03272 -0.00394
Pb2 0.00023 -0.00408 -0.00124
Pb3 0.00411 -0.02599 -0.02074
Pb4 -0.02644 -0.02917 -0.01028

Ru3 moved by 0.00295 0.00248 0.01450; energy -141490.055500
F1 -0.00160 0.00056 0.00087
F2 -0.00393 -0.00135 -0.00139
F3 -0.00060 -0.00232 -0.00156
F4 0.00371 -0.00110 -0.00537
F5 0.00105 -0.00337 0.01221
F6 -0.04499 0.14875 0.17211
F7 0.05210 -0.10569 0.17976
F8 -0.00156 0.00325 -0.00836
F9 -0.00373 0.00108 0.00661
F10 0.05534 0.02700 0.03090
F11 0.00210 -0.00577 -0.00088
F12 0.00236 0.00037 -0.00810
F13 0.00030 -0.00042 -0.00198
F14 0.05984 0.02502 0.04023
F15 0.00199 0.00429 0.00029
F16 -0.00153 0.00002 -0.00219
F17 -0.00557 -0.00194 -0.00595
F18 0.00815 -0.00167 0.00753
F19 0.00462 0.00244 -0.00224
F20 -0.00283 0.00039 -0.00523
F21 0.00047 -0.00193 -0.00465
F22 -0.00224 0.00534 0.00537
F23 -0.00107 -0.00018 -0.00615
F24 -0.00761 -0.00220 0.00269
F25 -0.00253 -0.00085 0.00014
F26 0.00730 0.00281 -0.00098
F27 -0.00120 0.00196 -0.01239
F28 0.00065 -0.00147 -0.00577
F29 -0.00185 0.00032 -0.00877
F30 0.00538 -0.00842 0.01251
F31 -0.00083 0.00051 -0.00982
F32 -0.00014 0.00012 -0.00236
F33 -0.00548 -0.00010 -0.00415
F34 0.00113 -0.00123 0.00014
F35 -0.00455 -0.00267 -0.01137
F36 0.00587 0.00100 -0.00766
F37 0.00030 0.00191 -0.00736
F38 -0.00636 -0.00557 0.00750
F39 0.00558 -0.00205 0.00137
F40 -0.00240 0.00177 -0.00595
F41 0.06322 -0.12963 0.20110
F42 -0.00560 0.00477 0.01021
F43 -0.04210 0.12107 0.14368
F44 0.00467 -0.00100 -0.00492
Ge1 -0.00814 0.00014 -0.00268
Ge2 0.00367 -0.00267 0.00366
Ge3 -0.00056 -0.00513 0.03674
Ru1 0.01295 0.00566 0.03004
Ru2 -0.00243 -0.00012 0.02073
Ru3 -0.15032 -0.10473 -0.81681
Hg1 0.00631 -0.01144 0.01599
Hg2 -0.01898 0.00172 0.02238
Pb1 0.01242 0.00689 -0.02886
Pb2 -0.00103 -0.00297 0.01977
Pb3 -0.00731 0.02291 0.01923
Pb4 0.01757 0.01591 -0.01987

Ru3 moved by -0.00295 -0.00248 -0.01450; energy -141490.055547
F1 0.00179 0.00058 -0.00075
F2 0.00333 0.00033 0.00188
F3 -0.00041 0.00214 0.00227
F4 -0.00361 0.00174 0.00538
F5 -0.00020 0.00342 -0.01305
F6 0.03946 -0.13658 -0.16186
F7 -0.04917 0.09501 -0.16960
F8 0.00318 -0.00310 0.00949
F9 0.00218 0.00019 -0.00520
F10 -0.05608 -0.02699 -0.03196
F11 -0.00179 0.00593 0.00150
F12 -0.00168 -0.00066 0.00575
F13 -0.00017 -0.00007 0.00192
F14 -0.06031 -0.02515 -0.03926
F15 -0.00119 -0.00158 -0.00118
F16 0.00066 0.00003 0.00284
F17 0.00274 0.00089 0.00537
F18 -0.00732 0.00263 -0.00474
F19 -0.00402 -0.00224 0.00188
F20 0.00308 -0.00143 0.00598
F21 -0.00084 0.00295 0.00540
F22 0.00247 -0.00570 -0.00447
F23 0.00144 -0.00163 0.00676
F24 0.00741 0.00212 -0.00279
F25 0.00263 0.00021 0.00015
F26 -0.00663 -0.00325 0.00120
F27 -0.00013 -0.00221 0.01073
F28 -0.00146 0.00271 0.00598
F29 0.00215 -0.00155 0.00967
F30 -0.00456 0.00786 -0.01212
F31 0.00086 0.00008 0.01045
F32 -0.00021 -0.00083 0.00200
F33 0.00525 -0.00164 0.00365
F34 -0.00108 -0.00040 0.00195
F35 0.00457 0.00154 0.01197
F36 -0.00659 -0.00068 0.00779
F37 -0.00017 -0.00162 0.00727
F38 0.00632 0.00627 -0.00789
F39 -0.00515 0.00208 -0.00194
F40 0.00317 -0.00226 0.00662
F41 -0.06684 0.14091 -0.20883
F42 0.00471 -0.00464 -0.00966
F43 0.04674 -0.12991 -0.14887
F44 -0.00408 0.00119 0.00470
Ge1 0.00339 -0.00351 0.00616
Ge2 -0.00377 0.00574 -0.00521
Ge3 0.00191 0.00919 -0.03621
Ru1 -0.00691 -0.00360 -0.03182
Ru2 -0.00012 0.00243 -0.02329
Ru3 0.15396 0.10108 0.81163
Hg1 -0.00539 0.01105 -0.01682
Hg2 0.01676 -0.00155 -0.02562
Pb1 -0.01121 -0.00849 0.02879
Pb2 0.00078 0.00031 -0.02219
Pb3 0.00780 -0.02357 -0.02075
Pb4 -0.01764 -0.01579 0.01896

Hg1 moved by 0.01500 0.00001 -0.00001; energy -141490.060771
F1 0.00375 -0.00496 -0.01126
F2 0.00118 0.00027 0.00050
F3 0.00686 -0.01014 -0.00049
F4 -0.00280 0.00372 0.00543
F5 -0.00687 -0.00061 -0.00448
F6 -0.00020 0.00087 0.00061
F7 0.00127 0.00178 -0.00243
F8 -0.00050 0.00148 0.00120
F9 -0.00190 0.00051 0.00222
F10 0.00142 0.00106 -0.00022
F11 -0.00872 -0.00409 -0.00048
F12 -0.01162 -0.00160 0.00273
F13 0.00029 0.00093 0.00030
F14 -0.00063 -0.00009 -0.00044
F15 -0.01027 0.00324 -0.00204
F16 0.02164 0.00455 0.00854
F17 0.00482 0.00141 0.00082
F18 0.00007 0.00138 0.00206
F19 0.03484 -0.01420 -0.00385
F20 0.01050 -0.01709 0.02608
F21 -0.00266 0.00277 0.00126
F22 0.00767 0.01435 0.02115
F23 0.00131 -0.00124 0.00042
F24 -0.00019 -0.00006 -0.00029
F25 -0.00014 -0.00017 0.00011
F26 0.00039 -0.00014 -0.00019
F27 -0.00028 0.00018 -0.00143
F28 -0.00134 -0.00109 -0.00293
F29 -0.00045 -0.00045 -0.00042
F30 0.00073 -0.00036 -0.00019
F31 0.00102 -0.00123 -0.00036
F32 -0.00285 -0.00231 -0.00007
F33 -0.00019 -0.00096 -0.00043
F34 -0.00014 -0.00094 0.00080
F35 0.00100 -0.00268 0.00199
F36 0.00140 0.00097 -0.00274
F37 0.00043 -0.00018 -0.00065
F38 -0.00057 0.00057 0.00099
F39 0.00029 0.00007 0.00008
F40 0.00047 -0.00046 0.00158
F41 -0.00049 0.00129 -0.00112
F42 -0.00058 0.00016 0.00030
F43 0.00028 0.00005 -0.00044
F44 -0.00200 0.00085 0.00120
Ge1 0.07881 0.01135 0.01406
Ge2 0.00048 0.00140 0.00018
Ge3 -0.00264 0.00257 0.00290
Ru1 -0.01830 0.03545 -0.00077
Ru2 0.00728 -0.00331 -0.01029
Ru3 0.00086 -0.00593 0.00571
Hg1 -0.13409 -0.00926 -0.06186
Hg2 0.00331 -0.00448 -0.00245
Pb1 -0.00432 -0.00157 -0.00263
Pb2 0.01845 -0.00390 0.01211
Pb3 0.00033 0.00036 0.00079
Pb4 0.00362 -0.00008 -0.00119

Hg1 moved by -0.01500 -0.00001 0.00001; energy -141490.060742
F1 -0.00203 0.00575 0.01040
F2 -0.00170 -0.00126 -0.00002
F3 -0.00793 0.00988 0.00126
F4 0.00276 -0.00302 -0.00529
F5 0.00773 0.00070 0.00372
F6 -0.00002 0.00023 0.00095
F7 -0.00159 -0.00276 0.00356
F8 0.00210 -0.00135 -0.00013
F9 0.00043 0.00072 -0.00083
F10 -0.00168 -0.00111 -0.00039
F11 0.00905 0.00444 0.00110
F12 0.01231 0.00135 -0.00528
F13 -0.00019 -0.00145 -0.00037
F14 0.00090 0.00009 0.00058
F15 0.01106 -0.00068 0.00114
F16 -0.02194 -0.00316 -0.00745
F17 -0.00775 -0.00243 -0.00137
F18 0.00080 -0.00044 0.00076
F19 -0.03969 0.01528 0.00310
F20 -0.00991 0.01529 -0.02410
F21 0.00232 -0.00173 -0.00054
F22 -0.00682 -0.01492 -0.02049
F23 -0.00094 -0.00056 0.00019
F24 -0.00012 -0.00003 0.00028
F25 0.00021 -0.00051 0.00022
F26 0.00037 -0.00026 0.00042
F27 -0.00106 -0.00039 -0.00036
F28 0.00055 0.00235 0.00312
F29 0.00074 -0.00077 0.00129
F30 0.00011 -0.00024 0.00060
F31 -0.00099 0.00181 0.00101
F32 0.00247 0.00156 -0.00033
F33 -0.00010 -0.00076 -0.00007
F34 0.00018 -0.00068 0.00129
F35 -0.00084 0.00159 -0.00122
F36 -0.00209 -0.00064 0.00285
F37 -0.00030 0.00049 0.00055
F38 0.00058 0.00018 -0.00137
F39 0.00018 -0.00002 -0.00059
F40 0.00028 -0.00002 -0.00093
F41 0.00039 -0.00100 0.00192
F42 -0.00037 0.00001 0.00034
F43 -0.00045 0.00137 0.00187
F44 0.00257 -0.00065 -0.00142
Ge1 -0.08375 -0.01477 -0.01076
Ge2 -0.00055 0.00164 -0.00179
Ge3 0.00401 0.00132 -0.00223
Ru1 0.02428 -0.03345 -0.00125
Ru2 -0.00968 0.00566 0.00782
Ru3 0.00052 0.00429 -0.00805
Hg1 0.13805 0.00793 0.06094
Hg2 -0.00542 0.00464 -0.00079
Pb1 0.00537 0.00024 0.00288
Pb2 -0.01887 0.00109 -0.01427
Pb3 0.00011 -0.00103 -0.00245
Pb4 -0.00368 0.00020 -0.00005

Hg1 moved by 0.00261 0.01477 0.00000; energy -141490.061129
F1 -0.00163 0.00441 0.00208
F2 -0.00441 -0.00594 0.00082
F3 0.00861 -0.02002 -0.00095
F4 0.00415 0.00027 -0.00215
F5 -0.00011 0.00091 -0.00028
F6 0.00044 -0.00073 0.00078
F7 0.00259 -0.00418 0.00777
F8 0.00109 -0.00004 0.00013
F9 -0.00150 0.00138 0.00169
F10 -0.00162 -0.00169 -0.00020
F11 -0.00095 0.00075 0.00022
F12 0.00124 0.00244 -0.00350
F13 0.00024 -0.00066 -0.00045
F14 0.00107 0.00018 0.00050
F15 -0.00142 0.00266 -0.00003
F16 0.02688 -0.00437 0.00868
F17 -0.00090 -0.00787 -0.00115
F18 0.00192 -0.00118 0.00225
F19 0.00838 -0.00169 0.00143
F20 -0.00130 0.00534 -0.01043
F21 0.00154 -0.00193 -0.00063
F22 0.01870 0.02272 0.04168
F23 -0.00012 -0.00115 0.00120
F24 0.00000 0.00009 -0.00025
F25 0.00015 -0.00062 0.00026
F26 0.00032 -0.00037 0.00029
F27 -0.00094 -0.00048 -0.00050
F28 -0.00036 0.00354 0.00171
F29 0.00042 -0.00069 0.00077
F30 0.00046 -0.00005 -0.00208
F31 0.00019 -0.00334 -0.00079
F32 0.00129 0.00165 -0.00009
F33 -0.00025 -0.00079 0.00012
F34 0.00020 -0.00084 0.00092
F35 -0.00074 -0.00694 0.00312
F36 -0.00149 -0.00072 0.00216
F37 -0.00010 0.00042 0.00042
F38 0.00049 0.00090 -0.00055
F39 0.00057 0.00030 -0.00031
F40 0.00016 0.00014 -0.00093
F41 0.00063 -0.00177 0.00263
F42 -0.00018 -0.00034 -0.00007
F43 -0.00029 0.00150 0.00208
F44 0.00239 -0.00052 -0.00162
Ge1 0.00225 -0.00826 0.00109
Ge2 -0.00039 0.00222 -0.00103
Ge3 0.00224 0.00214 -0.00231
Ru1 -0.00239 0.08427 0.00170
Ru2 -0.00805 0.00208 0.00516
Ru3 -0.00227 0.00879 -0.01267
Hg1 -0.03254 -0.08221 -0.05056
Hg2 -0.00430 0.00504 -0.00300
Pb1 -0.00809 0.01346 0.01299
Pb2 -0.01174 -0.00422 -0.00761
Pb3 -0.00028 -0.00177 0.00029
Pb4 -0.00022 -0.00220 -0.00079

Hg1 moved by -0.00261 -0.01477 0.00000; energy -141490.061140
F1 0.00205 -0.00319 -0.00197
F2 0.00375 0.00494 -0.00034
F3 -0.01000 0.01932 0.00192
F4 -0.00415 0.00044 0.00233
F5 0.00097 -0.00082 -0.00074
F6 -0.00065 0.00182 0.00079
F7 -0.00290 0.00322 -0.00672
F8 0.00051 0.00021 0.00099
F9 0.00003 -0.00013 -0.00034
F10 0.00139 0.00167 -0.00040
F11 0.00130 -0.00072 0.00041
F12 -0.00059 -0.00271 0.00122
F13 -0.00011 0.00018 0.00038
F14 -0.00074 -0.00015 -0.00036
F15 0.00217 0.00019 -0.00086
F16 -0.02586 0.00645 -0.00707
F17 -0.00186 0.00681 0.00061
F18 -0.00114 0.00214 0.00050
F19 -0.00755 0.00179 -0.00185
F20 0.00181 -0.00624 0.01161
F21 -0.00190 0.00294 0.00138
F22 -0.01900 -0.02379 -0.04316
F23 0.00049 -0.00066 -0.00061
F24 -0.00031 -0.00019 0.00023
F25 -0.00009 -0.00004 0.00006
F26 0.00043 -0.00003 -0.00005
F27 -0.00040 0.00026 -0.00129
F28 -0.00044 -0.00227 -0.00149
F29 -0.00013 -0.00053 0.00012
F30 0.00039 -0.00058 0.00256
F31 -0.00015 0.00391 0.00137
F32 -0.00165 -0.00237 -0.00026
F33 -0.00004 -0.00093 -0.00062
F34 -0.00016 -0.00078 0.00118
F35 0.00089 0.00585 -0.00233
F36 0.00080 0.00104 -0.00204
F37 0.00023 -0.00011 -0.00051
F38 -0.00054 -0.00022 0.00015
F39 -0.00012 -0.00025 -0.00022
F40 0.00060 -0.00062 0.00159
F41 -0.00071 0.00205 -0.00182
F42 -0.00079 0.00052 0.00075
F43 0.00012 -0.00008 -0.00065
F44 -0.00183 0.00072 0.00140
Ge1 -0.00699 0.00488 0.00248
Ge2 0.00032 0.00081 -0.00061
Ge3 -0.00087 0.00178 0.00301
Ru1 0.00854 -0.08201 -0.00348
Ru2 0.00559 0.00016 -0.00776
Ru3 0.00352 -0.01042 0.01026
Hg1 0.03181 0.08054 0.05067
Hg2 0.00215 -0.00491 -0.00028
Pb1 0.00948 -0.01489 -0.01297
Pb2 0.01138 0.00158 0.00510
Pb3 0.00073 0.00111 -0.00198
Pb4 0.00019 0.00229 -0.00025

Hg1 moved by 0.00295 0.00248 0.01450; energy -141490.060505
F1 0.00050 0.00416 0.01030
F2 -0.00167 -0.00021 0.00299
F3 0.00062 -0.00216 0.00335
F4 0.01137 -0.00468 -0.00380
F5 -0.00075 0.00055 0.00002
F6 -0.00093 0.00184 0.00207
F7 -0.00176 0.00496 -0.00354
F8 0.00241 -0.00162 0.00422
F9 0.00023 0.00086 -0.00089
F10 0.00146 0.00101 -0.00063
F11 -0.00047 -0.00192 0.00375
F12 -0.00655 -0.00148 0.01129
F13 -0.00010 -0.00199 -0.00087
F14 -0.00189 -0.00051 -0.00116
F15 -0.00044 0.00331 0.00255
F16 0.02174 0.01289 0.01040
F17 0.00159 -0.00200 0.00268
F18 0.00268 -0.00154 0.00478
F19 0.02110 -0.00276 0.00241
F20 0.01278 -0.02408 0.03361
F21 -0.00339 0.00416 0.00284
F22 0.02699 0.03388 0.05768
F23 0.00048 0.00036 -0.00352
F24 0.00035 -0.00035 -0.00227
F25 -0.00027 0.00128 -0.00283
F26 0.00054 0.00000 -0.00219
F27 -0.00051 0.00174 -0.00371
F28 -0.00150 -0.00274 -0.00603
F29 -0.00076 -0.00033 -0.00394
F30 0.00026 0.00119 -0.00654
F31 0.00015 -0.00138 0.00427
F32 0.00131 0.00092 -0.00057
F33 0.00178 -0.00060 -0.00326
F34 0.00034 -0.00120 -0.00156
F35 -0.00059 -0.00440 0.01082
F36 0.00217 0.00163 -0.00512
F37 -0.00020 -0.00045 -0.00314
F38 0.00075 0.00060 -0.00181
F39 -0.00140 -0.00033 -0.00349
F40 0.00000 0.00002 -0.00296
F41 -0.00131 0.00308 -0.00420
F42 -0.00021 -0.00077 -0.00356
F43 0.00045 -0.00111 -0.00325
F44 0.00609 -0.00181 -0.00475
Ge1 0.00362 -0.00509 -0.01780
Ge2 -0.00024 0.00075 0.01084
Ge3 -0.00251 0.00025 0.01439
Ru1 -0.00140 0.02380 -0.01977
Ru2 -0.01950 0.01110 0.01209
Ru3 0.00528 -0.01276 0.01555
Hg1 -0.08766 -0.05193 -0.14791
Hg2 -0.00120 0.00074 -0.01353
Pb1 -0.01450 0.02192 0.01923
Pb2 0.02469 -0.00615 0.01504
Pb3 -0.00051 0.00023 0.01243
Pb4 0.00051 -0.00090 0.00903

Hg1 moved by -0.00295 -0.00248 -0.01450; energy -141490.060497
F1 0.00005 -0.00305 -0.01023
F2 0.00114 -0.00078 -0.00249
F3 -0.00161 0.00195 -0.00266
F4 -0.01133 0.00545 0.00423
F5 0.00165 -0.00047 -0.00105
F6 0.00074 -0.00078 -0.00056
F7 0.00139 -0.00579 0.00445
F8 -0.00076 0.00173 -0.00301
F9 -0.00172 0.00038 0.00224
F10 -0.00172 -0.00106 0.00003
F11 0.00079 0.00203 -0.00315
F12 0.00716 0.00119 -0.01356
F13 0.00022 0.00146 0.00081
F14 0.00222 0.00053 0.00130
F15 0.00123 -0.00053 -0.00348
F16 -0.02199 -0.01186 -0.00983
F17 -0.00447 0.00094 -0.00321
F18 -0.00189 0.00250 -0.00206
F19 -0.02081 0.00301 -0.00253
F20 -0.01069 0.02099 -0.03039
F21 0.00304 -0.00316 -0.00210
F22 -0.02809 -0.03870 -0.06227
F23 -0.00010 -0.00214 0.00410
F24 -0.00064 0.00026 0.00224
F25 0.00034 -0.00194 0.00316
F26 0.00021 -0.00040 0.00243
F27 -0.00083 -0.00195 0.00193
F28 0.00065 0.00405 0.00625
F29 0.00106 -0.00090 0.00487
F30 0.00056 -0.00177 0.00696
F31 -0.00011 0.00194 -0.00357
F32 -0.00164 -0.00161 0.00022
F33 -0.00206 -0.00112 0.00277
F34 -0.00030 -0.00042 0.00366
F35 0.00074 0.00335 -0.01014
F36 -0.00290 -0.00130 0.00526
F37 0.00033 0.00077 0.00306
F38 -0.00077 0.00012 0.00140
F39 0.00184 0.00037 0.00296
F40 0.00078 -0.00052 0.00363
F41 0.00122 -0.00280 0.00501
F42 -0.00076 0.00096 0.00424
F43 -0.00062 0.00251 0.00469
F44 -0.00548 0.00199 0.00453
Ge1 -0.00837 0.00177 0.02146
Ge2 0.00017 0.00227 -0.01250
Ge3 0.00388 0.00361 -0.01370
Ru1 0.00739 -0.02161 0.01776
Ru2 0.01674 -0.00865 -0.01458
Ru3 -0.00405 0.01129 -0.01801
Hg1 0.08750 0.05670 0.15000
Hg2 -0.00093 -0.00061 0.01029
Pb1 0.01596 -0.02365 -0.01924
Pb2 -0.02477 0.00335 -0.01739
Pb3 0.00096 -0.00090 -0.01413
Pb4 -0.00054 0.00099 -0.01009

Hg2 moved by 0.01500 0.00001 -0.00001; energy -141490.060706
F1 0.00089 -0.00089 0.00040
F2 -0.00294 -0.01424 -0.01278
F3 -0.00584 0.00012 0.00010
F4 0.00147 0.00063 -0.00180
F5 0.00196 -0.00283 -0.00053
F6 0.00229 0.00987 0.00372
F7 -0.00120 0.00103 0.00280
F8 0.00466 -0.00099 0.00377
F9 -0.00084 0.00022 -0.00032
F10 -0.00272 -0.00133 -0.00023
F11 0.00751 0.00326 -0.00072
F12 0.00119 -0.00274 -0.00032
F13 0.00112 0.00125 -0.00078
F14 0.00325 0.00116 0.00039
F15 0.01257 0.00713 0.00588
F16 -0.00543 0.00144 0.00054
F17 0.01117 -0.02358 0.01478
F18 0.02589 -0.01009 0.04349
F19 0.00369 -0.00101 0.00085
F20 -0.00032 0.00045 0.00096
F21 0.00157 0.00172 0.00180
F22 -0.00126 0.00081 0.00113
F23 -0.00008 -0.00097 0.00004
F24 0.00031 -0.00001 -0.00011
F25 0.00016 -0.00034 -0.00010
F26 -0.00008 -0.00032 0.00016
F27 -0.00073 -0.00012 -0.00067
F28 -0.00058 0.00093 0.00056
F29 0.00024 -0.00068 0.00054
F30 0.00004 -0.00016 0.00010
F31 -0.00350 -0.00041 0.00001
F32 0.00050 0.00001 -0.00002
F33 0.00041 -0.00088 -0.00042
F34 -0.00010 -0.00069 0.00086
F35 -0.00657 -0.00147 0.00222
F36 -0.00077 0.00026 0.00047
F37 -0.00002 0.00009 0.00018
F38 0.00043 0.00161 -0.00126
F39 -0.00031 0.00009 -0.00071
F40 0.00107 -0.00047 0.00113
F41 0.00031 -0.00036 0.00259
F42 -0.00066 -0.00021 -0.00115
F43 -0.00110 0.00393 0.00359
F44 0.00095 -0.00015 -0.00030
Ge1 -0.01371 0.02568 -0.00155
Ge2 0.00006 0.00183 0.00048
Ge3 0.00127 0.00211 -0.00018
Ru1 0.09159 0.01809 0.00206
Ru2 -0.00864 -0.00025 -0.00127
Ru3 0.00433 -0.01272 -0.01846
Hg1 0.00481 -0.00427 -0.00072
Hg2 -0.14190 0.01021 -0.05984
Pb1 0.01683 -0.00838 0.01237
Pb2 -0.00186 -0.00169 -0.00328
Pb3 0.00071 -0.00114 -0.00154
Pb4 -0.00209 -0.00055 0.00107

Hg2 moved by -0.01500 -0.00001 0.00001; energy -141490.060739
F1 -0.00081 0.00201 -0.00030
F2 0.00037 0.01385 0.01444
F3 0.00479 -0.00034 0.00060
F4 -0.00132 0.00001 0.00176
F5 -0.00112 0.00292 -0.00046
F6 -0.00231 -0.00871 -0.00264
F7 0.00097 -0.00209 -0.00149
F8 -0.00293 0.00118 -0.00260
F9 -0.00064 0.00103 0.00168
F10 0.00248 0.00129 -0.00037
F11 -0.00734 -0.00261 0.00123
F12 -0.00053 0.00247 -0.00201
F13 -0.00096 -0.00172 0.00070
F14 -0.00294 -0.00114 -0.00026
F15 -0.01194 -0.00528 -0.00706
F16 0.00458 -0.00135 0.00010
F17 -0.01052 0.02126 -0.01370
F18 -0.02609 0.01190 -0.04324
F19 -0.00296 0.00121 -0.00119
F20 0.00053 -0.00150 -0.00025
F21 -0.00207 -0.00065 -0.00106
F22 0.00147 -0.00113 -0.00020
F23 0.00045 -0.00084 0.00055
F24 -0.00061 -0.00008 0.00008
F25 -0.00009 -0.00032 0.00043
F26 0.00082 -0.00008 0.00008
F27 -0.00061 -0.00009 -0.00112
F28 -0.00023 0.00030 -0.00037
F29 0.00006 -0.00055 0.00039
F30 0.00082 -0.00046 0.00040
F31 0.00354 0.00099 0.00057
F32 -0.00085 -0.00072 -0.00033
F33 -0.00069 -0.00084 -0.00009
F34 0.00014 -0.00092 0.00124
F35 0.00672 0.00038 -0.00145
F36 0.00007 0.00007 -0.00037
F37 0.00015 0.00022 -0.00028
F38 -0.00046 -0.00089 0.00086
F39 0.00076 -0.00004 0.00018
F40 -0.00028 -0.00002 -0.00044
F41 -0.00039 0.00063 -0.00176
F42 -0.00030 0.00038 0.00178
F43 0.00093 -0.00253 -0.00216
F44 -0.00036 0.00034 0.00008
Ge1 0.00903 -0.02914 0.00512
Ge2 -0.00013 0.00119 -0.00212
Ge3 0.00007 0.00181 0.00090
Ru1 -0.08561 -0.01610 -0.00376
Ru2 0.00588 0.00258 -0.00139
Ru3 -0.00309 0.01113 0.01597
Hg1 -0.00392 0.00382 -0.00007
Hg2 0.13947 -0.00990 0.05724
Pb1 -0.01554 0.00699 -0.01241
Pb2 0.00174 -0.00104 0.00086
Pb3 -0.00026 0.00048 -0.00014
Pb4 0.00208 0.00064 -0.00215

Hg2 moved by 0.00261 0.01477 0.00000; energy -141490.061145
F1 0.00101 -0.00899 0.00088
F2 0.00019 0.00094 0.00086
F3 -0.00324 0.00344 -0.00006
F4 0.00213 -0.00099 -0.00021
F5 0.00132 -0.00745 0.00079
F6 0.00178 0.00623 -0.00030
F7 0.00045 0.00072 -0.00211
F8 0.01018 0.00654 0.00046
F9 -0.00077 -0.00017 -0.00067
F10 -0.00011 0.00036 -0.00027
F11 0.01674 0.01077 -0.00349
F12 -0.00012 -0.00888 0.00060
F13 0.00149 0.00198 0.00075
F14 0.00185 0.00050 -0.00092
F15 0.01576 0.00268 0.00801
F16 -0.00252 0.00153 0.00063
F17 -0.00319 0.00274 -0.00235
F18 -0.00862 0.00370 -0.01069
F19 0.00040 -0.01170 -0.00064
F20 0.00290 -0.00258 0.00116
F21 0.00518 -0.00235 0.00124
F22 -0.00020 -0.00083 0.00050
F23 0.00041 -0.00123 0.00017
F24 -0.00035 -0.00005 0.00048
F25 -0.00020 0.00040 -0.00017
F26 0.00049 -0.00007 -0.00012
F27 -0.00039 0.00023 -0.00105
F28 -0.00082 0.00023 0.00033
F29 -0.00110 -0.00033 -0.00334
F30 0.00044 -0.00050 0.00067
F31 0.00017 0.00103 -0.00033
F32 -0.00345 -0.00587 -0.00028
F33 -0.00053 -0.00112 -0.00026
F34 -0.00001 -0.00150 0.00109
F35 -0.00036 0.00079 -0.00043
F36 0.00170 0.00028 -0.00148
F37 0.00026 -0.00045 -0.00019
F38 0.00003 -0.00060 0.00064
F39 0.00008 -0.00009 0.00016
F40 0.00293 -0.00204 0.00492
F41 -0.00012 0.00068 0.00035
F42 -0.00047 0.00032 0.00079
F43 -0.00044 0.00218 0.00169
F44 -0.00157 0.00058 0.00267
Ge1 -0.00584 0.07872 -0.00356
Ge2 0.00061 0.00159 0.00067
Ge3 -0.00088 0.00284 0.00123
Ru1 0.00495 -0.01212 0.00005
Ru2 -0.01301 0.00933 -0.02420
Ru3 -0.00050 -0.00990 -0.00090
Hg1 -0.00324 0.00488 0.00019
Hg2 -0.01559 -0.08283 0.02367
Pb1 -0.00307 -0.00004 -0.00406
Pb2 -0.00355 0.01384 0.00917
Pb3 0.00089 0.00006 -0.00227
Pb4 -0.00007 0.00258 -0.00043

Hg2 moved by -0.00261 -0.01477 0.00000; energy -141490.061150
F1 -0.00064 0.01011 -0.00074
F2 -0.00074 -0.00204 -0.00043
F3 0.00217 -0.00350 0.00077
F4 -0.00203 0.00159 0.00021
F5 -0.00048 0.00752 -0.00151
F6 -0.00197 -0.00525 0.00177
F7 -0.00071 -0.00182 0.00339
F8 -0.00863 -0.00690 0.00166
F9 -0.00069 0.00140 0.00207
F10 -0.00017 -0.00042 -0.00035
F11 -0.01522 -0.00786 0.00356
F12 0.00088 0.00862 -0.00316
F13 -0.00139 -0.00249 -0.00081
F14 -0.00160 -0.00053 0.00107
F15 -0.01628 -0.00174 -0.00972
F16 0.00170 -0.00165 -0.00001
F17 0.00055 -0.00358 0.00178
F18 0.00930 -0.00296 0.01333
F19 -0.00001 0.01191 0.00025
F20 -0.00261 0.00155 -0.00041
F21 -0.00550 0.00361 -0.00008
F22 0.00039 0.00059 0.00049
F23 -0.00004 -0.00056 0.00044
F24 0.00005 -0.00004 -0.00050
F25 0.00027 -0.00108 0.00050
F26 0.00026 -0.00033 0.00035
F27 -0.00094 -0.00043 -0.00074
F28 0.00003 0.00100 -0.00015
F29 0.00139 -0.00090 0.00422
F30 0.00039 -0.00009 -0.00022
F31 -0.00013 -0.00046 0.00100
F32 0.00306 0.00511 -0.00011
F33 0.00024 -0.00060 -0.00024
F34 0.00006 -0.00011 0.00100
F35 0.00052 -0.00186 0.00118
F36 -0.00236 0.00007 0.00157
F37 -0.00012 0.00076 0.00009
F38 0.00001 0.00138 -0.00104
F39 0.00038 0.00014 -0.00068
F40 -0.00216 0.00155 -0.00425
F41 0.00003 -0.00041 0.00047
F42 -0.00049 -0.00016 -0.00019
F43 0.00028 -0.00079 -0.00028
F44 0.00216 -0.00039 -0.00291
Ge1 0.00100 -0.08203 0.00696
Ge2 -0.00067 0.00145 -0.00224
Ge3 0.00222 0.00105 -0.00054
Ru1 0.00085 0.01412 -0.00205
Ru2 0.01053 -0.00695 0.02170
Ru3 0.00182 0.00851 -0.00139
Hg1 0.00423 -0.00526 -0.00094
Hg2 0.01359 0.08249 -0.02696
Pb1 0.00450 -0.00162 0.00432
Pb2 0.00318 -0.01652 -0.01128
Pb3 -0.00045 -0.00072 0.00060
Pb4 -0.00001 -0.00247 -0.00081

Hg2 moved by 0.00295 0.00248 0.01450; energy -141490.060592
F1 -0.00136 -0.00080 0.00317
F2 -0.00267 0.00192 0.00584
F3 -0.00206 -0.00095 0.00194
F4 -0.00236 0.00224 0.00086
F5 0.00072 -0.00229 0.00113
F6 -0.00198 -0.00967 0.00328
F7 0.00212 -0.00290 0.00230
F8 -0.00817 -0.00872 0.00826
F9 -0.00084 -0.00049 -0.00111
F10 0.00298 0.00098 -0.00063
F11 0.00086 -0.00378 0.00413
F12 -0.00165 -0.00390 0.01050
F13 -0.00084 0.00067 -0.00230
F14 -0.00013 -0.00221 -0.00291
F15 0.01139 0.00571 0.00994
F16 -0.00172 0.00307 0.00257
F17 0.02120 -0.01196 0.01159
F18 0.03537 -0.01218 0.05553
F19 0.00351 -0.00148 0.00437
F20 0.00433 -0.00310 0.00398
F21 0.00722 -0.00335 0.00844
F22 -0.00075 0.00187 0.00429
F23 -0.00032 -0.00061 -0.00175
F24 0.00057 -0.00059 -0.00238
F25 -0.00048 0.00121 -0.00359
F26 0.00079 -0.00005 -0.00271
F27 -0.00059 0.00109 -0.00335
F28 -0.00013 0.00104 -0.00096
F29 -0.00164 -0.00025 -0.00868
F30 -0.00011 0.00123 -0.00321
F31 -0.00032 -0.00011 0.00368
F32 0.00073 0.00107 -0.00115
F33 0.00077 -0.00061 -0.00303
F34 0.00039 -0.00133 -0.00175
F35 -0.00293 -0.00202 0.01139
F36 0.00309 -0.00015 -0.00319
F37 -0.00032 -0.00028 -0.00252
F38 0.00040 0.00300 -0.00256
F39 -0.00166 -0.00043 -0.00382
F40 -0.00280 0.00192 -0.00612
F41 -0.00009 0.00104 -0.00317
F42 -0.00110 -0.00064 -0.00517
F43 0.00183 -0.00474 -0.00481
F44 0.00382 -0.00018 -0.00495
Ge1 -0.00558 0.01932 -0.01757
Ge2 0.00084 0.00171 0.01548
Ge3 -0.00118 0.00145 0.01044
Ru1 0.01593 0.00047 -0.01951
Ru2 0.00981 -0.01168 0.02698
Ru3 -0.01287 0.01442 0.01954
Hg1 -0.00025 -0.00122 -0.01190
Hg2 -0.08210 0.02225 -0.14819
Pb1 0.02058 -0.01320 0.01492
Pb2 -0.01056 0.01637 0.00911
Pb3 -0.00110 0.00085 0.00960
Pb4 0.00138 0.00097 0.00975

Hg2 moved by -0.00295 -0.00248 -0.01450; energy -141490.060629
F1 0.00151 0.00194 -0.00308
F2 0.00204 -0.00293 -0.00545
F3 0.00102 0.00083 -0.00121
F4 0.00243 -0.00159 -0.00083
F5 0.00013 0.00240 -0.00212
F6 0.00231 0.01097 -0.00242
F7 -0.00239 0.00188 -0.00109
F8 0.00960 0.00784 -0.00603
F9 -0.00062 0.00175 0.00247
F10 -0.00329 -0.00105 0.00002
F11 -0.00067 0.00390 -0.00349
F12 0.00232 0.00361 -0.01280
F13 0.00095 -0.00111 0.00221
F14 0.00039 0.00226 0.00309
F15 -0.01102 -0.00379 -0.01084
F16 0.00085 -0.00312 -0.00193
F17 -0.02309 0.01053 -0.01222
F18 -0.03854 0.01516 -0.05727
F19 -0.00289 0.00168 -0.00472
F20 -0.00403 0.00205 -0.00321
F21 -0.00753 0.00529 -0.00635
F22 0.00096 -0.00217 -0.00337
F23 0.00068 -0.00119 0.00236
F24 -0.00087 0.00050 0.00235
F25 0.00055 -0.00188 0.00391
F26 -0.00004 -0.00035 0.00294
F27 -0.00074 -0.00130 0.00157
F28 -0.00068 0.00024 0.00119
F29 0.00194 -0.00100 0.00956
F30 0.00096 -0.00185 0.00368
F31 0.00035 0.00068 -0.00298
F32 -0.00106 -0.00176 0.00079
F33 -0.00106 -0.00111 0.00253
F34 -0.00035 -0.00029 0.00385
F35 0.00311 0.00095 -0.01070
F36 -0.00378 0.00047 0.00330
F37 0.00045 0.00059 0.00243
F38 -0.00038 -0.00226 0.00214
F39 0.00211 0.00048 0.00329
F40 0.00357 -0.00241 0.00680
F41 -0.00001 -0.00076 0.00399
F42 0.00015 0.00078 0.00578
F43 -0.00200 0.00617 0.00625
F44 -0.00323 0.00038 0.00472
Ge1 0.00089 -0.02286 0.02115
Ge2 -0.00090 0.00134 -0.01708
Ge3 0.00253 0.00244 -0.00978
Ru1 -0.00988 0.00158 0.01752
Ru2 -0.01231 0.01378 -0.02939
Ru3 0.01441 -0.01612 -0.02207
Hg1 0.00116 0.00083 0.01111
Hg2 0.08326 -0.02308 0.14778
Pb1 -0.01953 0.01188 -0.01488
Pb2 0.01015 -0.01874 -0.01134
Pb3 0.00154 -0.00152 -0.01128
Pb4 -0.00143 -0.00092 -0.01084

Pb1 moved by 0.01500 0.00001 -0.00001; energy -141490.060081
F1 0.00405 -0.00386 -0.00610
F2 0.00706 0.00042 -0.00163
F3 -0.00066 -0.00195 0.00201
F4 -0.00086 0.00076 0.00093
F5 -0.00505 -0.00146 -0.00502
F6 -0.00791 0.00218 0.00595
F7 -0.00224 0.00055 -0.00007
F8 0.00013 0.00050 -0.00044
F9 0.00093 -0.00294 -0.00017
F10 -0.01005 0.00322 0.00690
F11 -0.00375 -0.00299 -0.00117
F12 0.00029 -0.00008 -0.00399
F13 -0.00020 -0.00039 0.00020
F14 -0.01340 -0.00331 -0.00088
F15 -0.00063 0.00555 -0.00200
F16 0.00013 -0.00166 0.00113
F17 -0.00331 -0.00071 -0.00001
F18 0.05649 -0.03681 0.04166
F19 -0.00900 0.00023 -0.00154
F20 0.00270 -0.00129 0.00256
F21 0.00030 -0.00054 -0.00095
F22 0.03796 -0.02865 -0.02119
F23 -0.00022 -0.00075 0.00122
F24 -0.00691 -0.00035 0.00237
F25 -0.00074 0.00305 0.00242
F26 0.00644 0.00036 0.00071
F27 -0.00165 0.00117 -0.00113
F28 0.00013 0.00006 -0.00005
F29 0.00093 -0.00093 0.00182
F30 0.03435 -0.01658 0.02672
F31 0.00057 0.00028 0.00403
F32 -0.00023 -0.00054 -0.00010
F33 -0.00540 -0.00063 0.00327
F34 0.00449 -0.00519 0.00339
F35 0.00426 -0.00087 0.01082
F36 -0.00011 0.00004 0.00029
F37 -0.00116 -0.00044 -0.00082
F38 0.04711 0.01252 -0.01259
F39 0.00864 -0.00177 0.00642
F40 0.00043 -0.00041 0.00135
F41 -0.00497 0.00188 -0.00277
F42 0.01238 -0.00398 0.00524
F43 -0.00147 0.00053 -0.00043
F44 0.00130 0.00011 -0.00032
Ge1 0.00996 0.00156 0.01162
Ge2 -0.00967 -0.00164 -0.02505
Ge3 0.00527 0.00106 -0.00089
Ru1 -0.00357 0.00321 -0.01804
Ru2 -0.00002 0.00123 -0.00295
Ru3 0.05187 0.00999 -0.00127
Hg1 -0.00438 -0.00828 -0.01378
Hg2 0.01515 -0.00668 0.01706
Pb1 -0.22755 0.06201 -0.03412
Pb2 -0.00357 -0.00025 -0.00119
Pb3 -0.00605 -0.00845 0.01424
Pb4 0.02137 0.03190 -0.01365

Pb1 moved by -0.01500 -0.00001 0.00001; energy -141490.060084
F1 -0.00381 0.00494 0.00613
F2 -0.00764 -0.00143 0.00211
F3 -0.00036 0.00178 -0.00129
F4 0.00095 -0.00012 -0.00090
F5 0.00590 0.00148 0.00409
F6 0.00770 -0.00093 -0.00439
F7 0.00197 -0.00156 0.00126
F8 0.00149 -0.00036 0.00159
F9 -0.00243 0.00421 0.00156
F10 0.00910 -0.00422 -0.00783
F11 0.00404 0.00316 0.00172
F12 0.00040 -0.00022 0.00160
F13 0.00031 -0.00012 -0.00026
F14 0.01366 0.00334 0.00102
F15 0.00142 -0.00288 0.00107
F16 -0.00100 0.00166 -0.00048
F17 0.00044 -0.00032 -0.00053
F18 -0.05289 0.03531 -0.03573
F19 0.00955 -0.00006 0.00115
F20 -0.00242 0.00024 -0.00179
F21 -0.00068 0.00159 0.00171
F22 -0.03838 0.02992 0.02366
F23 0.00059 -0.00105 -0.00060
F24 0.00669 0.00021 -0.00241
F25 0.00081 -0.00372 -0.00208
F26 -0.00571 -0.00077 -0.00047
F27 0.00031 -0.00137 -0.00065
F28 -0.00093 0.00118 0.00025
F29 -0.00063 -0.00030 -0.00091
F30 -0.03425 0.01708 -0.02817
F31 -0.00053 0.00029 -0.00339
F32 -0.00013 -0.00018 -0.00026
F33 0.00512 -0.00109 -0.00376
F34 -0.00444 0.00356 -0.00129
F35 -0.00420 -0.00029 -0.00995
F36 -0.00058 0.00030 -0.00018
F37 0.00129 0.00075 0.00074
F38 -0.04356 -0.00934 0.01058
F39 -0.00819 0.00179 -0.00693
F40 0.00034 -0.00008 -0.00067
F41 0.00487 -0.00152 0.00356
F42 -0.01321 0.00394 -0.00484
F43 0.00129 0.00092 0.00188
F44 -0.00069 0.00008 0.00009
Ge1 -0.01464 -0.00480 -0.00787
Ge2 0.00957 0.00468 0.02338
Ge3 -0.00391 0.00283 0.00151
Ru1 0.00953 -0.00113 0.01604
Ru2 -0.00252 0.00111 0.00036
Ru3 -0.05059 -0.01200 -0.00114
Hg1 0.00531 0.00785 0.01299
Hg2 -0.01722 0.00672 -0.02012
Pb1 0.22442 -0.06497 0.03364
Pb2 0.00328 -0.00243 -0.00121
Pb3 0.00650 0.00778 -0.01594
Pb4 -0.02132 -0.03144 0.01235

Pb1 moved by 0.00261 0.01477 0.00000; energy -141490.060645
F1 -0.00949 -0.00390 -0.00686
F2 -0.00034 -0.00003 0.00168
F3 -0.00097 0.00520 -0.00009
F4 0.00008 -0.00011 -0.00018
F5 -0.00166 -0.00323 -0.00316
F6 -0.00102 0.00005 0.00087
F7 0.00100 -0.00824 0.00625
F8 0.00131 -0.00080 0.00198
F9 -0.00032 -0.01110 -0.00171
F10 -0.00787 0.01227 0.01174
F11 -0.00044 0.00688 -0.00139
F12 -0.00003 -0.00031 -0.00441
F13 -0.00040 -0.00093 0.00009
F14 -0.00774 -0.00549 -0.00069
F15 -0.00045 -0.00711 -0.00087
F16 -0.00060 -0.00493 0.00019
F17 -0.00342 -0.00119 0.00057
F18 -0.02363 0.01745 -0.01474
F19 0.00399 -0.00111 -0.00082
F20 -0.00170 0.00070 -0.00276
F21 -0.00052 0.00202 0.00103
F22 -0.03402 0.03648 0.02823
F23 0.00041 -0.00059 -0.00007
F24 -0.00271 -0.00229 0.00193
F25 0.00109 -0.00667 -0.00004
F26 -0.00070 -0.00146 -0.00366
F27 -0.00031 -0.00099 -0.00112
F28 -0.00051 0.00076 -0.00005
F29 0.00002 -0.00011 -0.00106
F30 -0.01779 0.01666 -0.01985
F31 0.00059 0.00011 0.00544
F32 -0.00039 -0.00035 -0.00042
F33 0.00294 -0.00066 -0.00308
F34 -0.00229 0.00548 -0.00052
F35 0.00090 0.00285 0.01479
F36 -0.00003 0.00069 -0.00057
F37 0.00079 0.00151 0.00007
F38 0.03209 0.01589 -0.00991
F39 0.00092 -0.00445 0.00484
F40 0.00067 -0.00037 0.00125
F41 -0.00221 0.00051 -0.00121
F42 -0.00774 0.00699 -0.00334
F43 0.00091 -0.00704 -0.00318
F44 -0.00060 0.00008 0.00104
Ge1 0.00689 0.00465 0.01093
Ge2 0.00011 0.00291 0.02319
Ge3 -0.00130 0.00110 0.00220
Ru1 0.00376 -0.00012 -0.02428
Ru2 -0.00108 0.00267 -0.00350
Ru3 0.03928 0.02757 -0.00398
Hg1 -0.00130 0.01271 0.01825
Hg2 -0.00585 0.00106 -0.01003
Pb1 0.02411 -0.15696 0.01608
Pb2 0.00134 -0.00398 0.00207
Pb3 -0.00279 0.00627 -0.01587
Pb4 0.01904 0.04302 -0.01130

Pb1 moved by -0.00261 -0.01477 0.00000; energy -141490.060664
F1 0.00959 0.00506 0.00686
F2 -0.00030 -0.00100 -0.00119
F3 -0.00004 -0.00540 0.00080
F4 0.00002 0.00075 0.00020
F5 0.00248 0.00333 0.00224
F6 0.00088 0.00101 0.00061
F7 -0.00120 0.00716 -0.00503
F8 0.00032 0.00094 -0.00083
F9 -0.00132 0.01255 0.00322
F10 0.00638 -0.01373 -0.01300
F11 0.00073 -0.00665 0.00199
F12 0.00070 0.00003 0.00201
F13 0.00052 0.00043 -0.00015
F14 0.00805 0.00551 0.00082
F15 0.00122 0.00977 -0.00006
F16 -0.00028 0.00494 0.00044
F17 0.00060 0.00017 -0.00111
F18 0.02475 -0.01622 0.01773
F19 -0.00342 0.00129 0.00044
F20 0.00197 -0.00174 0.00353
F21 0.00014 -0.00097 -0.00026
F22 0.03273 -0.03598 -0.02574
F23 -0.00003 -0.00121 0.00068
F24 0.00248 0.00221 -0.00200
F25 -0.00103 0.00596 0.00039
F26 0.00141 0.00103 0.00393
F27 -0.00102 0.00079 -0.00066
F28 -0.00029 0.00047 0.00025
F29 0.00027 -0.00113 0.00197
F30 0.01828 -0.01756 0.01992
F31 -0.00056 0.00047 -0.00485
F32 0.00004 -0.00037 0.00006
F33 -0.00322 -0.00107 0.00258
F34 0.00234 -0.00712 0.00261
F35 -0.00085 -0.00406 -0.01407
F36 -0.00065 -0.00036 0.00067
F37 -0.00066 -0.00121 -0.00016
F38 -0.02946 -0.01394 0.00839
F39 -0.00049 0.00451 -0.00531
F40 0.00010 -0.00012 -0.00058
F41 0.00217 -0.00025 0.00206
F42 0.00695 -0.00689 0.00374
F43 -0.00103 0.00843 0.00462
F44 0.00120 0.00011 -0.00127
Ge1 -0.01146 -0.00805 -0.00727
Ge2 -0.00012 0.00023 -0.02486
Ge3 0.00265 0.00281 -0.00154
Ru1 0.00224 0.00222 0.02254
Ru2 -0.00147 -0.00034 0.00092
Ru3 -0.03865 -0.02931 0.00166
Hg1 0.00217 -0.01315 -0.01895
Hg2 0.00365 -0.00086 0.00669
Pb1 -0.02232 0.15530 -0.01538
Pb2 -0.00161 0.00130 -0.00447
Pb3 0.00317 -0.00705 0.01422
Pb4 -0.01877 -0.04304 0.00998

Pb1 moved by 0.00295 0.00248 0.01450; energy -141490.060036
F1 -0.01026 -0.00623 -0.00272
F2 0.00175 0.00114 -0.00299
F3 0.00040 0.00067 -0.00224
F4 0.00337 -0.00119 -0.00429
F5 -0.00015 -0.00097 0.01131
F6 -0.00578 0.00591 0.01204
F7 0.00225 -0.00791 0.01179
F8 -0.00160 0.00262 -0.00646
F9 -0.00081 -0.00135 0.00526
F10 -0.00546 0.00754 0.00998
F11 -0.00221 -0.00160 -0.00003
F12 0.00066 0.00029 -0.00846
F13 0.00056 -0.00011 -0.00152
F14 -0.00277 -0.00114 0.00289
F15 -0.00100 0.00305 0.00009
F16 0.00003 0.00168 -0.00132
F17 0.00265 0.00067 -0.00107
F18 0.04893 -0.03068 0.04129
F19 0.00290 -0.00103 -0.00006
F20 -0.00388 0.00026 -0.00690
F21 -0.00039 -0.00116 -0.00406
F22 -0.03602 0.03810 0.04132
F23 -0.00013 -0.00112 -0.00428
F24 -0.00250 0.00094 0.00170
F25 0.00239 -0.00749 -0.00215
F26 -0.00226 -0.00428 -0.00593
F27 -0.00052 0.00060 -0.00324
F28 -0.00019 -0.00143 -0.00512
F29 -0.00141 -0.00061 -0.00943
F30 0.04402 -0.02676 0.05656
F31 -0.00040 0.00056 -0.00809
F32 -0.00013 -0.00011 -0.00253
F33 0.00734 -0.00138 -0.00650
F34 -0.00041 0.00141 -0.00830
F35 0.00296 0.00226 -0.01183
F36 0.00202 0.00031 -0.00481
F37 -0.00084 -0.00092 -0.00307
F38 -0.00455 -0.00296 0.01048
F39 0.00373 0.00212 0.00010
F40 -0.00138 0.00124 -0.00470
F41 0.00000 -0.00385 0.00523
F42 -0.01035 0.00574 0.00405
F43 -0.00270 0.00547 0.00575
F44 0.00481 -0.00089 -0.00501
Ge1 0.01039 0.00337 -0.00086
Ge2 -0.00553 0.01849 0.04659
Ge3 -0.00324 0.00444 0.01474
Ru1 -0.00452 -0.00624 0.02894
Ru2 -0.00374 0.00044 0.01696
Ru3 0.02692 0.00777 -0.03307
Hg1 -0.00336 0.01390 0.01804
Hg2 0.01288 -0.00716 0.01361
Pb1 -0.06505 0.00436 -0.22755
Pb2 0.00312 -0.00199 0.01996
Pb3 0.00442 -0.01845 0.02721
Pb4 -0.00496 0.00366 -0.01730

Pb1 moved by -0.00295 -0.00248 -0.01450; energy -141490.060025
F1 0.01031 0.00726 0.00279
F2 -0.00228 -0.00211 0.00345
F3 -0.00140 -0.00081 0.00294
F4 -0.00327 0.00182 0.00432
F5 0.00099 0.00106 -0.01215
F6 0.00556 -0.00481 -0.01048
F7 -0.00249 0.00684 -0.01053
F8 0.00322 -0.00249 0.00763
F9 -0.00068 0.00265 -0.00390
F10 0.00487 -0.00800 -0.01055
F11 0.00248 0.00179 0.00063
F12 0.00001 -0.00058 0.00609
F13 -0.00045 -0.00039 0.00146
F14 0.00302 0.00114 -0.00276
F15 0.00177 -0.00039 -0.00099
F16 -0.00090 -0.00170 0.00196
F17 -0.00549 -0.00170 0.00054
F18 -0.04523 0.02951 -0.03688
F19 -0.00232 0.00120 -0.00029
F20 0.00414 -0.00130 0.00765
F21 0.00001 0.00220 0.00482
F22 0.03422 -0.03638 -0.03904
F23 0.00050 -0.00068 0.00490
F24 0.00229 -0.00105 -0.00179
F25 -0.00235 0.00689 0.00245
F26 0.00300 0.00395 0.00623
F27 -0.00081 -0.00081 0.00146
F28 -0.00061 0.00268 0.00535
F29 0.00170 -0.00061 0.01039
F30 -0.04629 0.02896 -0.05966
F31 0.00043 0.00001 0.00877
F32 -0.00023 -0.00062 0.00219
F33 -0.00767 -0.00032 0.00603
F34 0.00043 -0.00303 0.01052
F35 -0.00280 -0.00335 0.01264
F36 -0.00271 0.00003 0.00493
F37 0.00099 0.00124 0.00299
F38 0.00429 0.00360 -0.01076
F39 -0.00338 -0.00211 -0.00070
F40 0.00215 -0.00173 0.00538
F41 -0.00008 0.00417 -0.00448
F42 0.01019 -0.00635 -0.00445
F43 0.00256 -0.00411 -0.00440
F44 -0.00424 0.00108 0.00480
Ge1 -0.01490 -0.00668 0.00439
Ge2 0.00571 -0.01579 -0.04864
Ge3 0.00459 -0.00057 -0.01411
Ru1 0.01036 0.00820 -0.03083
Ru2 0.00123 0.00191 -0.01958
Ru3 -0.02569 -0.00940 0.03080
Hg1 0.00418 -0.01418 -0.01875
Hg2 -0.01491 0.00723 -0.01687
Pb1 0.06857 -0.00694 0.22918
Pb2 -0.00339 -0.00068 -0.02242
Pb3 -0.00405 0.01804 -0.02907
Pb4 0.00485 -0.00381 0.01641

Pb2 moved by 0.01500 0.00001 -0.00001; energy -141490.059137
F1 0.00954 0.00179 0.00044
F2 0.00036 -0.00383 -0.00172
F3 -0.00420 -0.00191 0.00014
F4 -0.01311 0.00444 0.00794
F5 0.00083 -0.00019 0.00070
F6 -0.00063 0.00116 0.00172
F7 -0.00063 -0.00032 0.00035
F8 0.00145 -0.00314 0.00527
F9 -0.00040 0.00062 0.00019
F10 -0.00024 -0.00020 -0.00053
F11 -0.00003 0.00030 0.00461
F12 0.01341 0.01057 -0.00970
F13 -0.00558 -0.00819 -0.00049
F14 -0.00097 -0.00044 -0.00013
F15 0.00045 -0.00033 0.00190
F16 0.00029 0.00685 0.00000
F17 -0.00873 -0.00117 -0.00037
F18 0.00222 -0.00035 0.00281
F19 -0.00621 -0.00053 0.00061
F20 0.10475 0.00187 0.05738
F21 0.04598 -0.07685 -0.04289
F22 -0.00031 -0.00251 -0.00443
F23 -0.01479 0.00050 -0.00200
F24 -0.00099 0.00031 -0.00032
F25 -0.00148 0.00302 -0.00485
F26 0.00815 0.00060 -0.00280
F27 -0.00727 -0.00511 0.00444
F28 0.04320 -0.06993 -0.03806
F29 0.01926 -0.01680 0.00153
F30 0.00096 -0.00089 0.00020
F31 -0.00235 -0.00038 -0.00151
F32 0.04446 -0.00207 0.01082
F33 -0.01142 -0.00067 0.00075
F34 0.00468 -0.00624 -0.00381
F35 -0.00024 -0.00030 -0.00157
F36 0.01502 0.02391 -0.00934
F37 -0.00529 0.00493 0.00697
F38 0.00061 0.00078 -0.00081
F39 0.00216 0.00007 -0.00092
F40 -0.00478 -0.00052 -0.00425
F41 -0.00031 -0.00003 0.00108
F42 -0.00020 -0.00040 -0.00215
F43 -0.00020 0.00143 0.00165
F44 0.00597 -0.00328 -0.00373
Ge1 -0.00336 0.00060 -0.02046
Ge2 0.00076 0.00338 0.03351
Ge3 0.06126 -0.00219 -0.02928
Ru1 0.01676 0.00290 0.00433
Ru2 0.03409 0.05043 0.00027
Ru3 0.00236 -0.00147 -0.00234
Hg1 0.01910 -0.01521 0.02388
Hg2 -0.00287 -0.00298 -0.01138
Pb1 -0.00277 0.00138 0.00378
Pb2 -0.35118 0.10910 0.02688
Pb3 -0.00785 -0.00110 -0.00721
Pb4 0.00036 -0.00140 0.00291

Pb2 moved by -0.01500 -0.00001 0.00001; energy -141490.059116
F1 -0.00939 -0.00065 -0.00036
F2 -0.00098 0.00288 0.00225
F3 0.00317 0.00180 0.00062
F4 0.01331 -0.00390 -0.00795
F5 0.00002 0.00028 -0.00165
F6 0.00043 -0.00008 -0.00019
F7 0.00038 -0.00073 0.00088
F8 0.00021 0.00318 -0.00404
F9 -0.00107 0.00063 0.00116
F10 -0.00002 0.00016 -0.00008
F11 0.00036 -0.00014 -0.00403
F12 -0.01285 -0.01072 0.00699
F13 0.00572 0.00770 0.00042
F14 0.00129 0.00046 0.00026
F15 0.00037 0.00309 -0.00284
F16 -0.00117 -0.00680 0.00067
F17 0.00594 0.00014 -0.00015
F18 -0.00146 0.00133 -0.00009
F19 0.00689 0.00071 -0.00096
F20 -0.11226 -0.00237 -0.06330
F21 -0.04692 0.07581 0.04235
F22 0.00054 0.00215 0.00530
F23 0.01510 -0.00222 0.00241
F24 0.00069 -0.00040 0.00029
F25 0.00157 -0.00370 0.00519
F26 -0.00743 -0.00101 0.00302
F27 0.00590 0.00492 -0.00625
F28 -0.04334 0.07288 0.03929
F29 -0.01849 0.01487 0.00046
F30 -0.00012 0.00025 0.00029
F31 0.00239 0.00099 0.00220
F32 -0.04039 0.00434 -0.01002
F33 0.01125 -0.00103 -0.00133
F34 -0.00457 0.00462 0.00591
F35 0.00040 -0.00077 0.00236
F36 -0.01771 -0.02536 0.01126
F37 0.00542 -0.00463 -0.00714
F38 -0.00064 -0.00007 0.00041
F39 -0.00169 -0.00002 0.00039
F40 0.00558 -0.00001 0.00494
F41 0.00022 0.00031 -0.00028
F42 -0.00075 0.00056 0.00278
F43 0.00002 0.00001 -0.00021
F44 -0.00533 0.00344 0.00348
Ge1 -0.00149 -0.00397 0.02420
Ge2 -0.00095 -0.00039 -0.03511
Ge3 -0.06005 0.00587 0.03054
Ru1 -0.01081 -0.00102 -0.00647
Ru2 -0.03658 -0.04757 -0.00281
Ru3 -0.00107 -0.00014 0.00001
Hg1 -0.01825 0.01487 -0.02482
Hg2 0.00073 0.00322 0.00824
Pb1 0.00408 -0.00282 -0.00361
Pb2 0.35589 -0.11284 -0.02635
Pb3 0.00830 0.00038 0.00539
Pb4 -0.00040 0.00150 -0.00397

Pb2 moved by 0.00261 0.01477 0.00000; energy -141490.058577
F1 0.00520 0.00269 0.00454
F2 -0.00861 -0.00495 -0.00256
F3 0.00023 -0.00125 -0.00026
F4 -0.00275 -0.00100 0.00220
F5 0.00031 0.00049 0.00111
F6 -0.00004 0.00020 0.00044
F7 0.00006 -0.00149 0.00179
F8 0.00040 -0.00888 0.00672
F9 -0.00072 0.00018 0.00121
F10 -0.00026 -0.00005 -0.00001
F11 -0.00055 0.01170 -0.00047
F12 0.00824 0.02985 -0.01559
F13 -0.00618 -0.01548 -0.00069
F14 -0.00007 -0.00035 0.00041
F15 -0.00066 -0.00463 0.00299
F16 0.00230 -0.00629 0.00170
F17 -0.00233 -0.00296 -0.00059
F18 -0.00033 0.00042 -0.00013
F19 -0.00652 0.00000 0.00232
F20 0.01310 0.01113 0.00569
F21 -0.06751 0.14242 0.07519
F22 -0.00009 0.00078 0.00059
F23 -0.00760 0.00367 -0.00254
F24 0.00029 -0.00062 -0.00034
F25 0.00175 -0.00521 0.00478
F26 0.00049 0.00072 0.00537
F27 -0.00493 -0.00577 0.00417
F28 -0.06847 0.16266 0.08347
F29 -0.00638 0.02114 0.00151
F30 0.00003 0.00136 -0.00157
F31 -0.00120 -0.00253 0.00006
F32 0.02473 0.00252 0.00670
F33 0.00209 0.00192 0.00184
F34 -0.00320 0.01087 -0.00299
F35 -0.00016 -0.00103 -0.00088
F36 0.00785 0.03528 -0.00973
F37 0.00119 0.01094 0.00410
F38 0.00038 0.00103 -0.00021
F39 -0.00180 -0.00114 -0.00153
F40 -0.00212 -0.00194 -0.00241
F41 0.00019 -0.00048 0.00180
F42 -0.00042 0.00168 0.00151
F43 0.00019 -0.00106 -0.00026
F44 0.00082 -0.00762 -0.00272
Ge1 0.00738 -0.00995 -0.03399
Ge2 -0.00573 -0.01420 -0.02707
Ge3 0.03453 -0.01490 -0.02012
Ru1 0.01069 0.01693 0.00237
Ru2 0.02886 0.06313 0.00259
Ru3 0.00056 0.00189 -0.00347
Hg1 0.00130 -0.00535 0.00001
Hg2 -0.00167 0.01479 0.01197
Pb1 0.00113 -0.00318 0.00031
Pb2 0.04622 -0.44063 -0.12305
Pb3 -0.00066 0.00911 0.01664
Pb4 0.00044 0.00343 -0.00292

Pb2 moved by -0.00261 -0.01477 0.00000; energy -141490.058629
F1 -0.00501 -0.00153 -0.00445
F2 0.00814 0.00399 0.00315
F3 -0.00123 0.00101 0.00098
F4 0.00281 0.00168 -0.00215
F5 0.00053 -0.00040 -0.00204
F6 -0.00016 0.00088 0.00110
F7 -0.00032 0.00044 -0.00055
F8 0.00111 0.00901 -0.00557
F9 -0.00075 0.00106 0.00015
F10 0.00001 0.00001 -0.00060
F11 0.00086 -0.01154 0.00108
F12 -0.00694 -0.02958 0.01135
F13 0.00628 0.01510 0.00061
F14 0.00038 0.00038 -0.00027
F15 0.00146 0.00740 -0.00391
F16 -0.00311 0.00632 -0.00100
F17 -0.00044 0.00193 0.00007
F18 0.00111 0.00054 0.00286
F19 0.00716 0.00019 -0.00268
F20 -0.01213 -0.01186 -0.00448
F21 0.07249 -0.14863 -0.08036
F22 0.00032 -0.00114 0.00027
F23 0.00797 -0.00546 0.00314
F24 -0.00059 0.00052 0.00031
F25 -0.00167 0.00450 -0.00441
F26 0.00023 -0.00114 -0.00513
F27 0.00358 0.00551 -0.00594
F28 0.06249 -0.15342 -0.07699
F29 0.00721 -0.02256 0.00017
F30 0.00081 -0.00197 0.00204
F31 0.00128 0.00310 0.00063
F32 -0.02228 -0.00181 -0.00646
F33 -0.00234 -0.00363 -0.00234
F34 0.00324 -0.01240 0.00506
F35 0.00033 -0.00005 0.00169
F36 -0.01036 -0.03588 0.01135
F37 -0.00105 -0.01062 -0.00419
F38 -0.00041 -0.00032 -0.00019
F39 0.00224 0.00119 0.00099
F40 0.00287 0.00147 0.00306
F41 -0.00028 0.00075 -0.00098
F42 -0.00054 -0.00150 -0.00086
F43 -0.00036 0.00247 0.00169
F44 -0.00037 0.00786 0.00249
Ge1 -0.01213 0.00653 0.03756
Ge2 0.00564 0.01718 0.02528
Ge3 -0.03328 0.01886 0.02086
Ru1 -0.00496 -0.01482 -0.00451
Ru2 -0.03088 -0.06103 -0.00510
Ru3 0.00073 -0.00349 0.00110
Hg1 -0.00030 0.00482 -0.00064
Hg2 -0.00039 -0.01460 -0.01529
Pb1 0.00018 0.00175 -0.00016
Pb2 -0.04976 0.43601 0.11862
Pb3 0.00105 -0.00979 -0.01825
Pb4 -0.00046 -0.00331 0.00184

Pb2 moved by 0.00295 0.00248 0.01450; energy -141490.058893
F1 -0.00171 0.00135 -0.00914
F2 -0.00755 -0.00550 -0.00130
F3 -0.00150 -0.00312 0.00065
F4 -0.00946 0.00402 0.01058
F5 0.00111 0.00120 -0.01058
F6 0.00166 -0.00258 -0.00491
F7 -0.00148 0.00279 -0.00550
F8 0.00640 -0.00626 0.01568
F9 -0.00046 0.00098 -0.00311
F10 -0.00023 -0.00065 -0.00252
F11 0.00377 -0.00530 -0.00708
F12 -0.00578 -0.02159 0.02748
F13 -0.00268 -0.00513 0.00293
F14 -0.00076 -0.00023 -0.00229
F15 0.00244 0.00930 -0.00535
F16 -0.00133 0.00710 0.00126
F17 -0.00388 -0.00214 -0.00005
F18 -0.00250 0.00124 -0.00432
F19 0.00862 0.00238 -0.00302
F20 0.08674 0.00131 0.06592
F21 -0.04928 0.10124 0.06853
F22 0.00060 -0.00515 -0.00831
F23 0.00142 -0.00133 0.00704
F24 0.00096 -0.00009 -0.00322
F25 -0.00322 0.00754 -0.00886
F26 0.00335 0.00300 -0.00887
F27 0.00030 0.00309 -0.00244
F28 -0.04685 0.10885 0.06956
F29 0.01597 -0.01960 0.01512
F30 -0.00112 0.00245 -0.00929
F31 -0.00032 -0.00042 0.00872
F32 0.01948 -0.00077 0.01371
F33 -0.00831 -0.00087 -0.00179
F34 -0.00183 -0.00650 -0.01295
F35 -0.00027 -0.00013 -0.00176
F36 -0.00591 -0.00912 0.01768
F37 0.00337 -0.00008 -0.00258
F38 0.00139 0.00188 -0.00451
F39 -0.00273 -0.00050 -0.00454
F40 0.00158 -0.00309 0.00522
F41 -0.00120 0.00301 -0.00538
F42 -0.00105 -0.00186 -0.01219
F43 0.00159 -0.00383 -0.00554
F44 -0.00467 -0.00045 0.00384
Ge1 -0.02169 -0.01094 0.05419
Ge2 0.01909 -0.00887 0.05932
Ge3 -0.01239 -0.00239 -0.00090
Ru1 0.01586 0.00487 -0.00833
Ru2 0.01719 0.03034 -0.03251
Ru3 0.00016 -0.00029 0.01935
Hg1 0.01640 -0.01203 0.01884
Hg2 -0.00344 0.01237 0.00793
Pb1 0.00017 0.00242 0.02140
Pb2 -0.02421 -0.18019 -0.35989
Pb3 -0.00451 0.01332 0.01800
Pb4 0.00269 -0.00505 0.02008

Pb2 moved by -0.00295 -0.00248 -0.01450; energy -141490.058912
F1 0.00189 -0.00025 0.00928
F2 0.00709 0.00461 0.00181
F3 0.00051 0.00295 0.00006
F4 0.00960 -0.00341 -0.01060
F5 -0.00028 -0.00113 0.00966
F6 -0.00187 0.00367 0.00645
F7 0.00122 -0.00384 0.00673
F8 -0.00480 0.00640 -0.01459
F9 -0.00101 0.00026 0.00448
F10 -0.00002 0.00062 0.00190
F11 -0.00352 0.00546 0.00774
F12 0.00765 0.02327 -0.03249
F13 0.00283 0.00471 -0.00299
F14 0.00107 0.00025 0.00243
F15 -0.00165 -0.00657 0.00441
F16 0.00048 -0.00710 -0.00062
F17 0.00108 0.00111 -0.00050
F18 0.00328 -0.00026 0.00706
F19 -0.00803 -0.00223 0.00264
F20 -0.09308 -0.00149 -0.06841
F21 0.05161 -0.10450 -0.06863
F22 -0.00036 0.00481 0.00919
F23 -0.00110 -0.00047 -0.00643
F24 -0.00125 -0.00001 0.00319
F25 0.00327 -0.00820 0.00921
F26 -0.00260 -0.00334 0.00906
F27 -0.00168 -0.00336 0.00073
F28 0.04360 -0.10329 -0.06870
F29 -0.01412 0.01663 -0.01230
F30 0.00197 -0.00308 0.00975
F31 0.00035 0.00101 -0.00814
F32 -0.01874 0.00079 -0.01420
F33 0.00792 -0.00082 0.00134
F34 0.00178 0.00489 0.01481
F35 0.00044 -0.00093 0.00248
F36 0.00477 0.00925 -0.01751
F37 -0.00319 0.00045 0.00256
F38 -0.00143 -0.00117 0.00412
F39 0.00317 0.00053 0.00402
F40 -0.00078 0.00259 -0.00449
F41 0.00112 -0.00273 0.00619
F42 0.00007 0.00205 0.01279
F43 -0.00176 0.00524 0.00696
F44 0.00521 0.00064 -0.00400
Ge1 0.01715 0.00782 -0.05076
Ge2 -0.01883 0.01146 -0.06061
Ge3 0.01399 0.00618 0.00126
Ru1 -0.01009 -0.00289 0.00646
Ru2 -0.01977 -0.02819 0.02984
Ru3 0.00112 -0.00132 -0.02170
Hg1 -0.01565 0.01171 -0.01957
Hg2 0.00137 -0.01231 -0.01107
Pb1 0.00111 -0.00388 -0.02120
Pb2 0.02670 0.17606 0.36188
Pb3 0.00486 -0.01382 -0.01978
Pb4 -0.00270 0.00516 -0.02119

Pb3 moved by 0.01500 0.00001 -0.00001; energy -141490.061188
F1 0.00009 0.00064 -0.00031
F2 0.00020 -0.00054 0.00026
F3 -0.00057 -0.00016 0.00029
F4 -0.00415 0.00250 0.00282
F5 -0.00067 0.00009 0.00139
F6 -0.00069 0.00154 0.00235
F7 0.00044 -0.00119 0.00198
F8 0.00071 -0.00054 0.00327
F9 -0.00121 -0.00318 -0.00482
F10 0.00140 0.00056 -0.00017
F11 -0.00004 0.00011 0.00058
F12 0.00065 -0.00001 -0.00106
F13 -0.00240 -0.00178 0.00007
F14 -0.00030 0.00105 0.00093
F15 0.00016 0.00156 -0.00037
F16 -0.00041 -0.00030 0.00028
F17 -0.00211 -0.00074 -0.00008
F18 0.00068 0.00038 0.00145
F19 0.00007 0.00026 0.00022
F20 -0.00024 -0.00040 -0.00050
F21 0.00008 0.00054 0.00105
F22 0.00024 0.00037 0.00122
F23 -0.00158 -0.00044 -0.00155
F24 -0.01739 0.00576 0.00774
F25 -0.00453 -0.00162 0.00047
F26 0.00278 0.00014 -0.00056
F27 -0.00033 0.00469 -0.00331
F28 0.00423 -0.00270 -0.00180
F29 0.00052 0.00137 0.00576
F30 0.00804 -0.00324 0.00477
F31 -0.00024 0.00040 -0.00129
F32 0.00081 0.00157 0.00166
F33 -0.01197 0.00065 0.00297
F34 0.00964 -0.00169 -0.00179
F35 0.00019 -0.00058 0.00009
F36 0.00470 -0.00071 -0.00354
F37 -0.00346 -0.00622 -0.00423
F38 -0.00112 0.00422 -0.00510
F39 0.02732 0.00482 0.00334
F40 -0.00521 0.00088 -0.00156
F41 0.00004 -0.00050 0.00201
F42 -0.00143 0.00098 -0.00534
F43 0.00064 0.00459 0.00510
F44 -0.00458 0.00556 0.00449
Ge1 -0.00119 -0.00225 0.00067
Ge2 0.01288 -0.01754 0.00153
Ge3 0.00873 0.00099 0.00882
Ru1 0.00313 0.00161 0.00050
Ru2 0.02270 -0.00614 -0.01472
Ru3 -0.00061 -0.00455 -0.00812
Hg1 0.00057 -0.00074 -0.00109
Hg2 -0.00057 0.00067 -0.00321
Pb1 -0.00574 -0.00260 0.00600
Pb2 -0.00827 -0.00072 -0.00449
Pb3 -0.07964 0.01214 -0.02078
Pb4 0.04901 0.00044 0.01571

Pb3 moved by -0.01500 -0.00001 0.00001; energy -141490.061204
F1 0.00011 0.00051 0.00040
F2 -0.00078 -0.00047 0.00023
F3 -0.00044 -0.00001 0.00043
F4 0.00423 -0.00185 -0.00277
F5 0.00151 0.00000 -0.00240
F6 0.00046 -0.00043 -0.00078
F7 -0.00069 0.00014 -0.00074
F8 0.00094 0.00065 -0.00204
F9 -0.00030 0.00445 0.00619
F10 -0.00168 -0.00061 -0.00043
F11 0.00033 0.00007 0.00002
F12 0.00005 -0.00028 -0.00133
F13 0.00251 0.00127 -0.00011
F14 0.00052 -0.00109 -0.00082
F15 0.00064 0.00114 -0.00054
F16 -0.00047 0.00031 0.00036
F17 -0.00073 -0.00029 -0.00045
F18 0.00011 0.00059 0.00130
F19 0.00053 -0.00009 -0.00059
F20 0.00048 -0.00065 0.00123
F21 -0.00045 0.00050 -0.00028
F22 -0.00001 -0.00069 -0.00028
F23 0.00194 -0.00135 0.00216
F24 0.01714 -0.00599 -0.00785
F25 0.00461 0.00087 -0.00015
F26 -0.00200 -0.00058 0.00079
F27 -0.00105 -0.00484 0.00152
F28 -0.00498 0.00384 0.00192
F29 -0.00021 -0.00263 -0.00483
F30 -0.00707 0.00273 -0.00444
F31 0.00027 0.00019 0.00192
F32 -0.00111 -0.00222 -0.00199
F33 0.01170 -0.00236 -0.00346
F34 -0.00913 -0.00070 0.00383
F35 -0.00003 -0.00049 0.00069
F36 -0.00543 0.00104 0.00367
F37 0.00355 0.00654 0.00417
F38 0.00114 -0.00344 0.00461
F39 -0.02303 -0.00387 -0.00228
F40 0.00604 -0.00138 0.00239
F41 -0.00015 0.00080 -0.00122
F42 0.00050 -0.00084 0.00594
F43 -0.00086 -0.00314 -0.00365
F44 0.00548 -0.00525 -0.00497
Ge1 -0.00356 -0.00113 0.00297
Ge2 -0.01299 0.02063 -0.00316
Ge3 -0.00734 0.00279 -0.00821
Ru1 0.00283 0.00045 -0.00252
Ru2 -0.02520 0.00845 0.01174
Ru3 0.00207 0.00283 0.00569
Hg1 0.00036 0.00033 0.00031
Hg2 -0.00154 -0.00052 -0.00007
Pb1 0.00682 0.00120 -0.00593
Pb2 0.00788 -0.00184 0.00211
Pb3 0.07541 -0.01321 0.01792
Pb4 -0.04897 -0.00009 -0.01622

Pb3 moved by 0.00261 0.01477 0.00000; energy -141490.061262
F1 0.00050 0.00075 -0.00045
F2 -0.00066 -0.00073 0.00042
F3 -0.00053 -0.00074 0.00041
F4 -0.00245 0.00210 0.00180
F5 0.00037 0.00052 -0.00118
F6 0.00176 -0.00344 -0.00388
F7 -0.00043 0.00004 -0.00206
F8 0.00078 0.00014 0.00161
F9 -0.00151 -0.00045 -0.00127
F10 -0.00386 -0.00426 -0.00081
F11 0.00031 -0.00018 -0.00010
F12 0.00101 0.00011 -0.00313
F13 0.00003 0.00031 0.00039
F14 0.00187 -0.00035 -0.00065
F15 0.00040 0.00162 -0.00093
F16 -0.00053 0.00045 0.00028
F17 -0.00173 -0.00067 -0.00031
F18 0.00068 0.00039 0.00145
F19 0.00005 0.00037 -0.00048
F20 -0.00102 -0.00089 -0.00115
F21 -0.00035 0.00011 -0.00007
F22 0.00026 0.00081 0.00238
F23 -0.00024 -0.00375 -0.00011
F24 -0.00205 0.00313 0.00031
F25 0.00058 -0.00533 0.00141
F26 -0.00500 -0.01090 0.00138
F27 -0.00154 -0.00958 0.00293
F28 0.00121 0.00006 -0.00206
F29 0.00024 -0.00569 -0.00270
F30 0.00659 0.01641 -0.01737
F31 0.00015 0.00005 0.00221
F32 0.00323 0.00358 -0.00106
F33 0.00533 -0.00580 -0.00159
F34 -0.00431 -0.00267 0.00469
F35 -0.00026 -0.00090 0.00046
F36 -0.00279 -0.00527 0.00080
F37 -0.00522 -0.00878 -0.00469
F38 0.00232 0.00467 -0.00210
F39 0.00752 0.00624 0.00023
F40 -0.00118 0.00181 -0.00127
F41 0.00063 -0.00361 0.00241
F42 0.00098 -0.00377 0.00475
F43 0.00548 -0.00771 -0.00630
F44 -0.00596 0.00640 0.00393
Ge1 -0.00293 -0.00215 0.00432
Ge2 -0.00860 0.04207 -0.00699
Ge3 0.00545 0.03633 0.00045
Ru1 0.00377 0.00191 -0.00267
Ru2 0.00767 -0.01107 -0.00666
Ru3 -0.00533 0.02532 0.01804
Hg1 0.00116 -0.00186 0.00019
Hg2 -0.00177 0.00070 -0.00063
Pb1 -0.00845 0.00706 -0.01719
Pb2 -0.00225 0.00838 0.01045
Pb3 -0.00134 -0.06893 0.01342
Pb4 0.01198 -0.00239 0.00875

Pb3 moved by -0.00261 -0.01477 0.00000; energy -141490.061265
F1 -0.00032 0.00040 0.00056
F2 0.00008 -0.00028 0.00007
F3 -0.00048 0.00056 0.00032
F4 0.00256 -0.00148 -0.00179
F5 0.00047 -0.00043 0.00028
F6 -0.00196 0.00452 0.00540
F7 0.00017 -0.00107 0.00325
F8 0.00084 0.00000 -0.00047
F9 0.00002 0.00173 0.00265
F10 0.00361 0.00420 0.00016
F11 -0.00001 0.00033 0.00071
F12 -0.00032 -0.00040 0.00076
F13 0.00010 -0.00079 -0.00045
F14 -0.00152 0.00039 0.00077
F15 0.00040 0.00109 0.00002
F16 -0.00035 -0.00043 0.00037
F17 -0.00110 -0.00036 -0.00023
F18 0.00009 0.00059 0.00128
F19 0.00057 -0.00020 0.00012
F20 0.00127 -0.00016 0.00191
F21 -0.00003 0.00094 0.00085
F22 -0.00003 -0.00113 -0.00145
F23 0.00064 0.00195 0.00077
F24 0.00170 -0.00320 -0.00029
F25 -0.00055 0.00480 -0.00115
F26 0.00557 0.01046 -0.00116
F27 0.00010 0.00956 -0.00471
F28 -0.00198 0.00094 0.00202
F29 0.00005 0.00446 0.00367
F30 -0.00564 -0.01766 0.01938
F31 -0.00011 0.00054 -0.00157
F32 -0.00358 -0.00432 0.00071
F33 -0.00553 0.00408 0.00107
F34 0.00517 0.00003 -0.00269
F35 0.00041 -0.00017 0.00031
F36 0.00202 0.00557 -0.00058
F37 0.00533 0.00901 0.00466
F38 -0.00238 -0.00402 0.00174
F39 -0.00653 -0.00622 -0.00049
F40 0.00196 -0.00232 0.00193
F41 -0.00072 0.00392 -0.00167
F42 -0.00196 0.00392 -0.00420
F43 -0.00565 0.00937 0.00806
F44 0.00667 -0.00619 -0.00425
Ge1 -0.00180 -0.00123 -0.00077
Ge2 0.00887 -0.03930 0.00540
Ge3 -0.00430 -0.03239 -0.00005
Ru1 0.00218 0.00013 0.00065
Ru2 -0.01027 0.01345 0.00414
Ru3 0.00654 -0.02681 -0.02007
Hg1 -0.00024 0.00146 -0.00097
Hg2 -0.00035 -0.00057 -0.00263
Pb1 0.00976 -0.00843 0.01742
Pb2 0.00202 -0.01096 -0.01306
Pb3 0.00056 0.06977 -0.01680
Pb4 -0.01202 0.00236 -0.00993

Pb3 moved by 0.00295 0.00248 0.01450; energy -141490.060958
F1 -0.00031 0.00020 -0.00323
F2 -0.00006 -0.00057 -0.00187
F3 -0.00059 0.00010 -0.00114
F4 0.00342 -0.00177 -0.00474
F5 0.00080 0.00010 -0.00587
F6 0.00239 -0.00378 -0.00576
F7 -0.00058 0.00018 -0.00388
F8 -0.00032 0.00243 -0.00611
F9 -0.00229 -0.00075 -0.00126
F10 -0.00154 -0.00135 -0.00197
F11 0.00045 -0.00058 -0.00230
F12 0.00270 0.00042 -0.01061
F13 0.00159 0.00168 -0.00068
F14 0.00279 -0.00009 -0.00033
F15 0.00063 0.00163 -0.00318
F16 -0.00084 0.00054 -0.00168
F17 -0.00190 -0.00030 -0.00244
F18 -0.00028 0.00125 -0.00169
F19 0.00093 -0.00023 -0.00309
F20 -0.00472 -0.00072 -0.00726
F21 -0.00032 0.00045 -0.00141
F22 -0.00020 -0.00178 -0.00597
F23 -0.00083 -0.00156 0.00033
F24 -0.00254 0.00043 0.00439
F25 -0.00055 -0.00668 0.00650
F26 -0.00080 -0.00323 0.00504
F27 -0.00180 0.00233 0.00160
F28 0.00557 -0.01100 -0.00416
F29 0.00206 -0.00313 0.00667
F30 -0.00559 -0.01819 0.03717
F31 -0.00057 0.00184 -0.00878
F32 0.00275 -0.00025 -0.00157
F33 -0.00472 -0.00191 0.00397
F34 0.00201 -0.00617 0.00956
F35 0.00070 0.00058 -0.00687
F36 -0.00155 -0.00151 0.00018
F37 -0.00320 -0.00456 0.00134
F38 -0.00166 0.00276 -0.00340
F39 0.02042 0.00473 0.01239
F40 -0.00025 -0.00037 0.00170
F41 0.00139 -0.00250 0.00424
F42 -0.00108 0.00131 0.00767
F43 0.00612 -0.00591 0.00053
F44 0.01112 -0.00373 -0.00465
Ge1 -0.00442 -0.00063 0.01827
Ge2 0.00025 0.01332 -0.02379
Ge3 0.00953 0.00502 -0.00545
Ru1 0.00362 -0.00136 0.01857
Ru2 -0.01643 0.00378 0.01280
Ru3 -0.01009 0.02427 0.01924
Hg1 0.00216 0.00028 0.01240
Hg2 -0.00177 -0.00101 0.00906
Pb1 0.01275 -0.01720 0.02640
Pb2 -0.00784 0.01836 0.01714
Pb3 -0.03234 0.00903 -0.10764
Pb4 0.01584 0.00581 0.00563

Pb3 moved by -0.00295 -0.00248 -0.01450; energy -141490.061000
F1 0.00049 0.00095 0.00335
F2 -0.00051 -0.00044 0.00237
F3 -0.00042 -0.00026 0.00186
F4 -0.00330 0.00240 0.00476
F5 0.00004 -0.00001 0.00498
F6 -0.00260 0.00487 0.00732
F7 0.00033 -0.00126 0.00512
F8 0.00193 -0.00230 0.00726
F9 0.00077 0.00201 0.00266
F10 0.00126 0.00128 0.00136
F11 -0.00016 0.00076 0.00292
F12 -0.00204 -0.00070 0.00830
F13 -0.00148 -0.00220 0.00062
F14 -0.00243 0.00013 0.00048
F15 0.00017 0.00107 0.00228
F16 -0.00003 -0.00056 0.00234
F17 -0.00094 -0.00073 0.00191
F18 0.00104 -0.00026 0.00444
F19 -0.00032 0.00040 0.00274
F20 0.00502 -0.00029 0.00807
F21 -0.00005 0.00056 0.00214
F22 0.00042 0.00149 0.00691
F23 0.00121 -0.00022 0.00025
F24 0.00220 -0.00051 -0.00436
F25 0.00060 0.00607 -0.00621
F26 0.00154 0.00281 -0.00480
F27 0.00047 -0.00247 -0.00344
F28 -0.00652 0.01222 0.00391
F29 -0.00180 0.00190 -0.00588
F30 0.00634 0.01548 -0.03385
F31 0.00061 -0.00129 0.00951
F32 -0.00317 -0.00049 0.00121
F33 0.00448 0.00020 -0.00448
F34 -0.00203 0.00455 -0.00742
F35 -0.00054 -0.00165 0.00763
F36 0.00094 0.00190 -0.00013
F37 0.00335 0.00491 -0.00147
F38 0.00155 -0.00209 0.00303
F39 -0.01849 -0.00441 -0.01253
F40 0.00102 -0.00011 -0.00106
F41 -0.00146 0.00276 -0.00342
F42 0.00012 -0.00114 -0.00698
F43 -0.00631 0.00790 0.00155
F44 -0.01051 0.00394 0.00435
Ge1 -0.00029 -0.00275 -0.01478
Ge2 -0.00034 -0.01017 0.02219
Ge3 -0.00828 -0.00129 0.00626
Ru1 0.00232 0.00346 -0.02069
Ru2 0.01398 -0.00142 -0.01537
Ru3 0.01126 -0.02560 -0.02143
Hg1 -0.00126 -0.00067 -0.01320
Hg2 -0.00035 0.00115 -0.01234
Pb1 -0.01131 0.01553 -0.02606
Pb2 0.00777 -0.02149 -0.01974
Pb3 0.03143 -0.00819 0.10245
Pb4 -0.01574 -0.00572 -0.00686

Pb4 moved by 0.01500 0.00001 -0.00001; energy -141490.058175
F1 0.00685 0.00057 0.00263
F2 -0.00054 -0.00060 0.00035
F3 -0.00082 0.00035 0.00034
F4 0.00097 -0.00027 -0.00103
F5 0.02287 -0.00675 -0.00239
F6 -0.00134 -0.00079 -0.00134
F7 -0.00468 0.00143 -0.00264
F8 0.00101 0.00015 -0.00025
F9 0.11497 -0.10766 -0.10644
F10 -0.01291 -0.00605 -0.00043
F11 0.00161 0.00451 -0.00326
F12 0.00132 -0.00004 -0.00236
F13 0.00053 -0.00008 -0.00005
F14 -0.01304 -0.00274 0.00027
F15 0.00325 -0.00282 -0.00247
F16 -0.00062 0.00002 0.00035
F17 -0.00247 -0.00066 -0.00067
F18 0.00180 -0.00082 0.00360
F19 -0.00287 -0.00060 -0.00387
F20 -0.00011 -0.00052 0.00012
F21 0.00000 0.00033 -0.00033
F22 -0.00182 0.00030 0.00146
F23 0.00035 -0.00102 0.00068
F24 0.18394 -0.08899 -0.10218
F25 0.01228 -0.00167 -0.00315
F26 0.00163 0.00311 -0.00220
F27 -0.00156 -0.00108 0.00059
F28 -0.00043 0.00002 -0.00071
F29 0.00099 -0.00129 -0.00055
F30 -0.00651 -0.00238 0.00183
F31 -0.00009 0.00026 0.00038
F32 0.00024 -0.00030 -0.00059
F33 0.00267 -0.00110 -0.00063
F34 -0.00070 -0.00303 -0.00061
F35 -0.00066 -0.00067 0.00072
F36 -0.00195 0.00032 0.00082
F37 -0.00056 0.00090 0.00136
F38 0.01851 0.03430 -0.01033
F39 0.06714 0.01233 0.05480
F40 0.00281 -0.00067 0.00185
F41 -0.00246 -0.00074 0.00109
F42 0.00095 -0.00092 -0.00076
F43 -0.01005 0.00390 0.00432
F44 0.00250 -0.00116 -0.00437
Ge1 -0.01929 0.00016 0.02490
Ge2 -0.01176 0.00412 0.00542
Ge3 0.00111 0.00246 -0.00330
Ru1 0.00468 0.00092 -0.00123
Ru2 -0.00769 0.00340 0.00251
Ru3 0.05836 0.01602 0.00263
Hg1 0.00411 -0.00105 -0.00041
Hg2 -0.00315 0.00040 0.00020
Pb1 0.02212 0.01467 -0.01197
Pb2 0.00026 -0.00095 0.00144
Pb3 0.04916 0.00315 0.00481
Pb4 -0.48093 0.12930 0.15105

Pb4 moved by -0.01500 -0.00001 0.00001; energy -141490.058196
F1 -0.00671 0.00058 -0.00255
F2 -0.00005 -0.00042 0.00013
F3 -0.00019 -0.00052 0.00037
F4 -0.00086 0.00090 0.00104
F5 -0.02178 0.00664 0.00227
F6 0.00113 0.00186 0.00286
F7 0.00444 -0.00253 0.00387
F8 0.00060 0.00000 0.00137
F9 -0.11879 0.11433 0.11314
F10 0.01275 0.00599 -0.00021
F11 -0.00132 -0.00438 0.00388
F12 -0.00064 -0.00025 -0.00002
F13 -0.00042 -0.00043 -0.00002
F14 0.01423 0.00366 0.00035
F15 -0.00244 0.00555 0.00157
F16 -0.00026 -0.00001 0.00029
F17 -0.00035 -0.00036 0.00012
F18 -0.00104 0.00179 -0.00086
F19 0.00353 0.00078 0.00352
F20 0.00037 -0.00052 0.00063
F21 -0.00038 0.00071 0.00109
F22 0.00205 -0.00064 -0.00062
F23 0.00003 -0.00078 -0.00007
F24 -0.17367 0.08222 0.09415
F25 -0.01237 0.00108 0.00352
F26 -0.00097 -0.00356 0.00248
F27 0.00023 0.00084 -0.00235
F28 -0.00037 0.00123 0.00092
F29 -0.00073 0.00010 0.00140
F30 0.00734 0.00182 -0.00132
F31 0.00013 0.00032 0.00024
F32 -0.00060 -0.00043 0.00023
F33 -0.00290 -0.00059 0.00011
F34 0.00073 0.00143 0.00272
F35 0.00082 -0.00040 0.00002
F36 0.00126 0.00001 -0.00071
F37 0.00070 -0.00059 -0.00144
F38 -0.01873 -0.03512 0.01049
F39 -0.07218 -0.01385 -0.06111
F40 -0.00205 0.00019 -0.00118
F41 0.00238 0.00099 -0.00026
F42 -0.00195 0.00113 0.00146
F43 0.00995 -0.00272 -0.00301
F44 -0.00191 0.00135 0.00415
Ge1 0.01457 -0.00353 -0.02140
Ge2 0.01192 -0.00137 -0.00703
Ge3 0.00018 0.00149 0.00395
Ru1 0.00127 0.00114 -0.00072
Ru2 0.00517 -0.00106 -0.00505
Ru3 -0.05701 -0.01710 -0.00469
Hg1 -0.00319 0.00067 -0.00030
Hg2 0.00102 -0.00027 -0.00343
Pb1 -0.02059 -0.01622 0.01215
Pb2 -0.00050 -0.00174 -0.00383
Pb3 -0.04880 -0.00387 -0.00673
Pb4 0.47691 -0.12554 -0.14562

Pb4 moved by 0.00261 0.01477 0.00000; energy -141490.059567
F1 -0.00101 0.00352 0.00346
F2 -0.00083 -0.00065 0.00056
F3 -0.00049 -0.00053 0.00057
F4 0.00032 0.00022 -0.00029
F5 -0.00295 0.01063 0.00156
F6 0.00044 -0.00467 -0.00381
F7 -0.00189 0.00156 -0.00344
F8 0.00050 0.00047 -0.00027
F9 -0.08361 0.09149 0.08376
F10 -0.01030 -0.00894 -0.00230
F11 0.00056 -0.00126 0.00194
F12 0.00033 0.00015 -0.00007
F13 0.00089 0.00163 0.00062
F14 -0.02120 0.00453 0.00226
F15 -0.00076 0.00459 -0.00223
F16 -0.00030 0.00005 0.00018
F17 -0.00179 -0.00070 -0.00043
F18 0.00086 -0.00438 0.00348
F19 0.00141 0.00135 0.00123
F20 0.00050 -0.00092 0.00133
F21 -0.00030 0.00109 0.00188
F22 0.00065 -0.00010 0.00124
F23 -0.00002 -0.00150 0.00145
F24 -0.05894 0.03846 0.03339
F25 0.01074 -0.00094 -0.00754
F26 0.00561 -0.00463 0.00271
F27 -0.00234 -0.00035 0.00077
F28 -0.00008 -0.00054 -0.00030
F29 0.00319 -0.00496 0.00857
F30 -0.00190 -0.00250 -0.00044
F31 -0.00009 0.00017 0.00088
F32 -0.00057 -0.00136 -0.00007
F33 -0.00578 -0.00661 0.00256
F34 0.00029 -0.00802 0.00104
F35 -0.00057 -0.00182 -0.00047
F36 -0.00071 -0.00056 0.00124
F37 -0.00085 -0.00254 -0.00036
F38 0.01896 0.09038 -0.02588
F39 0.02598 0.01710 0.02216
F40 -0.00041 0.00061 -0.00311
F41 -0.00092 -0.00537 0.00294
F42 0.00049 -0.01623 -0.00648
F43 -0.00251 0.00393 0.00338
F44 0.00113 0.00056 -0.00163
Ge1 -0.00169 -0.01136 -0.00965
Ge2 -0.01087 0.05231 -0.01790
Ge3 0.00484 0.00730 -0.00438
Ru1 0.00387 0.00261 -0.00034
Ru2 -0.00131 -0.00193 0.00234
Ru3 0.04637 0.02515 0.00456
Hg1 0.00096 -0.00255 -0.00095
Hg2 -0.00200 0.00275 -0.00066
Pb1 0.03530 0.03942 -0.01085
Pb2 -0.00150 0.00236 -0.00630
Pb3 0.00900 -0.00206 0.00642
Pb4 0.04532 -0.30643 -0.08834

Pb4 moved by -0.00261 -0.01477 0.00000; energy -141490.059539
F1 0.00115 -0.00242 -0.00336
F2 0.00026 -0.00036 -0.00008
F3 -0.00052 0.00036 0.00015
F4 -0.00021 0.00041 0.00031
F5 0.00368 -0.01049 -0.00247
F6 -0.00071 0.00584 0.00541
F7 0.00159 -0.00260 0.00466
F8 0.00112 -0.00033 0.00141
F9 0.07888 -0.08945 -0.07946
F10 0.01019 0.00902 0.00166
F11 -0.00028 0.00136 -0.00131
F12 0.00035 -0.00044 -0.00229
F13 -0.00077 -0.00213 -0.00068
F14 0.02254 -0.00337 -0.00145
F15 0.00157 -0.00182 0.00134
F16 -0.00058 -0.00003 0.00046
F17 -0.00104 -0.00032 -0.00011
F18 -0.00008 0.00534 -0.00079
F19 -0.00075 -0.00118 -0.00156
F20 -0.00024 -0.00013 -0.00058
F21 -0.00008 -0.00005 -0.00111
F22 -0.00040 -0.00031 -0.00040
F23 0.00039 -0.00030 -0.00082
F24 0.05892 -0.03732 -0.03344
F25 -0.01051 0.00136 0.00644
F26 -0.00480 0.00425 -0.00243
F27 0.00099 0.00017 -0.00255
F28 -0.00072 0.00176 0.00049
F29 -0.00289 0.00373 -0.00764
F30 0.00278 0.00183 0.00095
F31 0.00013 0.00042 -0.00025
F32 0.00021 0.00063 -0.00029
F33 0.00545 0.00492 -0.00300
F34 -0.00018 0.00633 0.00112
F35 0.00075 0.00077 0.00120
F36 0.00002 0.00090 -0.00112
F37 0.00096 0.00284 0.00028
F38 -0.02370 -0.09884 0.02967
F39 -0.02587 -0.01669 -0.02294
F40 0.00117 -0.00111 0.00378
F41 0.00075 0.00574 -0.00220
F42 -0.00133 0.01628 0.00724
F43 0.00231 -0.00252 -0.00198
F44 -0.00051 -0.00038 0.00137
Ge1 -0.00296 0.00801 0.01299
Ge2 0.01064 -0.04915 0.01574
Ge3 -0.00341 -0.00342 0.00498
Ru1 0.00207 -0.00058 -0.00162
Ru2 -0.00124 0.00427 -0.00488
Ru3 -0.04454 -0.02676 -0.00672
Hg1 -0.00004 0.00219 0.00019
Hg2 -0.00009 -0.00263 -0.00256
Pb1 -0.03446 -0.04098 0.01127
Pb2 0.00123 -0.00501 0.00385
Pb3 -0.00859 0.00155 -0.00805
Pb4 -0.03861 0.31084 0.08117

Pb4 moved by 0.00295 0.00248 0.01450; energy -141490.059293
F1 0.00926 0.00284 -0.00891
F2 0.00011 -0.00065 -0.00116
F3 -0.00056 0.00000 -0.00085
F4 0.00454 -0.00229 -0.00644
F5 0.02003 -0.00755 0.00652
F6 -0.00179 0.00141 0.00239
F7 -0.00087 -0.00290 0.00269
F8 -0.00303 0.00368 -0.01079
F9 -0.09843 0.10089 0.10730
F10 -0.00702 -0.00599 0.00107
F11 0.00040 0.01031 -0.00791
F12 0.00239 0.00109 -0.01276
F13 0.00011 -0.00051 -0.00260
F14 -0.01318 0.00247 0.00995
F15 -0.00028 -0.00795 -0.01048
F16 -0.00003 -0.00190 -0.00155
F17 -0.00203 -0.00040 -0.00206
F18 0.00303 -0.00157 0.00307
F19 -0.00832 -0.00133 -0.00898
F20 -0.00210 0.00052 -0.00494
F21 0.00000 -0.00044 -0.00421
F22 -0.00125 0.00342 0.00304
F23 0.00037 -0.00108 -0.00253
F24 -0.08178 0.04114 0.05823
F25 -0.00818 0.01068 0.01821
F26 -0.00500 0.00449 0.00210
F27 0.00110 0.00126 -0.00155
F28 -0.00020 -0.00099 -0.00360
F29 -0.00346 0.00246 -0.00939
F30 0.00111 -0.00616 0.01175
F31 0.00000 0.00061 -0.00570
F32 -0.00237 -0.00284 -0.00301
F33 0.00599 0.00245 -0.00253
F34 -0.00095 -0.00444 0.00126
F35 0.00040 -0.00071 -0.00384
F36 0.00140 0.00063 -0.00331
F37 0.00029 -0.00145 -0.00045
F38 -0.00236 -0.01059 0.01595
F39 0.06398 0.01513 0.07199
F40 -0.00329 0.00085 -0.01248
F41 0.00047 -0.00536 0.00902
F42 -0.00133 0.00540 0.01720
F43 -0.00474 0.01007 0.01245
F44 0.00287 -0.00165 -0.00650
Ge1 -0.00823 -0.00442 0.07131
Ge2 0.00943 -0.03132 -0.00477
Ge3 -0.00516 0.00251 0.00668
Ru1 0.00194 0.00236 0.01253
Ru2 0.00103 0.00312 0.03176
Ru3 0.03577 0.01275 -0.02377
Hg1 0.00061 -0.00091 0.00920
Hg2 0.00001 0.00051 0.00881
Pb1 -0.00238 0.00043 -0.01678
Pb2 0.00302 -0.00359 0.01887
Pb3 0.02520 0.00638 0.00341
Pb4 0.07348 -0.14093 -0.33291

Pb4 moved by -0.00295 -0.00248 -0.01450; energy -141490.059307
F1 -0.00897 -0.00164 0.00892
F2 -0.00068 -0.00037 0.00166
F3 -0.00046 -0.00017 0.00157
F4 -0.00445 0.00293 0.00648
F5 -0.01746 0.00664 -0.00448
F6 0.00156 -0.00030 -0.00080
F7 0.00060 0.00180 -0.00139
F8 0.00466 -0.00357 0.01197
F9 0.09221 -0.09571 -0.10410
F10 0.00676 0.00599 -0.00169
F11 -0.00011 -0.01008 0.00848
F12 -0.00169 -0.00136 0.01034
F13 0.00000 0.00000 0.00255
F14 0.01412 -0.00180 -0.00950
F15 0.00106 0.01059 0.00944
F16 -0.00084 0.00188 0.00220
F17 -0.00082 -0.00064 0.00153
F18 -0.00220 0.00249 -0.00024
F19 0.00889 0.00151 0.00859
F20 0.00237 -0.00156 0.00568
F21 -0.00037 0.00147 0.00496
F22 0.00147 -0.00371 -0.00209
F23 0.00000 -0.00071 0.00312
F24 0.08357 -0.04169 -0.05758
F25 0.00838 -0.01029 -0.01899
F26 0.00574 -0.00492 -0.00190
F27 -0.00244 -0.00148 -0.00025
F28 -0.00060 0.00224 0.00380
F29 0.00374 -0.00369 0.01024
F30 -0.00026 0.00556 -0.01133
F31 0.00004 -0.00003 0.00635
F32 0.00204 0.00216 0.00266
F33 -0.00625 -0.00415 0.00201
F34 0.00101 0.00285 0.00083
F35 -0.00024 -0.00037 0.00465
F36 -0.00207 -0.00030 0.00340
F37 -0.00017 0.00176 0.00034
F38 0.00239 0.01176 -0.01669
F39 -0.07056 -0.01630 -0.07700
F40 0.00408 -0.00131 0.01336
F41 -0.00057 0.00563 -0.00822
F42 0.00037 -0.00525 -0.01660
F43 0.00459 -0.00867 -0.01106
F44 -0.00224 0.00184 0.00630
Ge1 0.00356 0.00087 -0.06698
Ge2 -0.00950 0.03442 0.00327
Ge3 0.00652 0.00138 -0.00594
Ru1 0.00401 -0.00027 -0.01461
Ru2 -0.00363 -0.00078 -0.03458
Ru3 -0.03430 -0.01427 0.02135
Hg1 0.00031 0.00050 -0.00999
Hg2 -0.00210 -0.00033 -0.01210
Pb1 0.00388 -0.00179 0.01676
Pb2 -0.00332 0.00088 -0.02123
Pb3 -0.02501 -0.00706 -0.00496
Pb4 -0.06658 0.13743 0.33151
```

The force constants are Φ(iα, jβ) = −ΔF(jβ)/Δu(iα), with the forces at rest taken off. In the first cell the force on F1 changes by -0.27327 eV/Å along its shift, so its spring that way is 0.27327/0.015 = 18.218 eV/Å² from this one sense. The two senses are averaged, and symmetry supplies the other atoms.

An exact Φ is symmetric, and each row sums to zero over the atoms, since moving the whole crystal costs nothing. The raw one is asymmetric by 0.0012 eV/Å² in root mean square and 0.042 at most, and its sums miss zero by up to 0.0015. Both faults were taken out. That repair, weighted by the masses and applied to a mode's eigenvector, measures the mode's noise, which is taken as no less than the root-mean-square asymmetry divided by the mode's mean mass, weighted by the squared displacements. For the lowest mode its size is 4.22e-05 eV/Å²/amu, which is worth 521.47 × √4.22e-05 = 3.4 cm⁻¹. A mode whose frequency is under its own noise can't be told from zero.

Each site's own block of Φ gives the springs that hold it when all other atoms stand still, and the frequencies at which it would rattle alone:

| Site | Atoms | Principal springs (eV/Å²) | Lone frequencies (cm⁻¹) |
| --- | --- | --- | --- |
| F1 | 1 | 3.38 4.87 18.66 | 220 264 517 |
| F2 | 1 | 2.60 4.18 24.11 | 193 245 588 |
| F3 | 1 | 3.20 3.48 25.12 | 214 223 600 |
| F4 | 1 | 2.90 3.56 22.25 | 204 226 564 |
| F5 | 1 | 4.71 5.52 17.21 | 260 281 496 |
| F6 | 1 | 3.22 3.39 23.69 | 215 220 582 |
| F7 | 1 | 2.30 2.99 22.28 | 181 207 565 |
| F8 | 1 | 3.17 4.26 20.38 | 213 247 540 |
| F9 | 1 | 1.32 1.97 22.07 | 137 168 562 |
| F10 | 1 | 3.36 4.45 21.25 | 219 252 552 |
| F11 | 1 | 3.82 4.20 20.72 | 234 245 545 |
| F12 | 1 | 4.17 5.86 17.17 | 244 290 496 |
| F13 | 1 | 2.93 3.98 30.45 | 205 239 660 |
| F14 | 1 | 3.12 3.96 19.91 | 211 238 534 |
| F15 | 1 | 3.58 5.28 19.92 | 226 275 534 |
| F16 | 1 | 2.96 4.90 19.95 | 206 265 534 |
| F17 | 1 | 2.45 4.67 20.45 | 187 258 541 |
| F18 | 1 | 0.94 1.72 13.60 | 116 157 441 |
| F19 | 1 | 3.11 4.24 19.28 | 211 246 525 |
| F20 | 1 | 1.70 3.94 15.44 | 156 237 470 |
| F21 | 1 | 1.62 3.37 17.55 | 152 220 501 |
| F22 | 1 | 1.14 3.31 11.34 | 128 218 403 |
| F23 | 1 | 1.74 4.66 32.72 | 158 258 684 |
| F24 | 1 | 1.35 1.54 18.72 | 139 148 518 |
| F25 | 1 | 3.80 5.81 17.27 | 233 288 497 |
| F26 | 1 | 3.14 4.13 26.55 | 212 243 616 |
| F27 | 1 | 1.86 3.99 28.67 | 163 239 641 |
| F28 | 1 | 1.94 2.62 17.17 | 167 194 496 |
| F29 | 1 | 4.39 6.60 17.13 | 251 307 495 |
| F30 | 1 | 1.21 2.46 10.56 | 132 188 389 |
| F31 | 1 | 2.83 3.35 27.67 | 201 219 629 |
| F32 | 1 | 3.24 5.90 17.42 | 215 291 499 |
| F33 | 1 | 5.10 6.27 15.71 | 270 300 474 |
| F34 | 1 | 3.48 4.80 20.38 | 223 262 540 |
| F35 | 1 | 2.80 3.81 23.91 | 200 233 585 |
| F36 | 1 | 3.93 6.02 15.79 | 237 293 475 |
| F37 | 1 | 2.49 4.48 29.11 | 189 253 645 |
| F38 | 1 | 1.90 3.23 13.49 | 165 215 439 |
| F39 | 1 | 1.62 3.15 13.07 | 153 213 433 |
| F40 | 1 | 2.69 3.01 27.79 | 196 208 631 |
| F41 | 1 | 2.57 3.34 28.83 | 192 219 642 |
| F42 | 1 | 3.45 5.06 20.12 | 222 269 537 |
| F43 | 1 | 2.79 2.90 22.58 | 200 204 568 |
| F44 | 1 | 2.99 3.26 22.24 | 207 216 564 |
| Ge1 | 1 | 30.06 34.10 38.60 | 335 357 380 |
| Ge2 | 1 | 33.03 35.23 36.91 | 352 363 372 |
| Ge3 | 1 | 20.32 46.80 48.28 | 276 419 425 |
| Ru1 | 1 | 48.55 50.86 58.44 | 361 370 397 |
| Ru2 | 1 | 51.45 52.20 54.50 | 372 375 383 |
| Ru3 | 1 | 46.97 52.91 57.34 | 355 377 393 |
| Hg1 | 1 | 3.37 6.31 13.78 | 68 92 137 |
| Hg2 | 1 | 4.25 6.56 14.11 | 76 94 138 |
| Pb1 | 1 | 8.56 13.76 19.62 | 106 134 160 |
| Pb2 | 1 | 16.61 21.92 39.84 | 148 170 229 |
| Pb3 | 1 | 4.13 4.64 8.45 | 74 78 105 |
| Pb4 | 1 | 15.47 18.23 44.29 | 142 155 241 |

### The modes

Dividing Φ by the square roots of the two masses gives the dynamical matrix, whose eigenvalues are the squared frequencies. Three are the crystal's rigid translations, which leaves 165 optical modes. The matrix was first split by the point group's representations, so that each mode has a label however close two frequencies lie. By symmetry the optical modes are 165A, allowed in both Raman and infrared spectra.

For the highest mode the eigenvalue is 2.2254 eV/Å²/amu, and 521.47 × √2.2254 = 777.9 cm⁻¹. These are transverse frequencies, without the field of a long polar wave. The number of atoms that take part is the inverse of the sum of the squares of their shares of the kinetic energy.

| Mode | cm⁻¹ | THz | Symmetry | Allowed in | Atoms taking part | Kinetic energy and motion |
| --- | --- | --- | --- | --- | --- | --- |
| 1 | 27.0 | 0.81 | A | Raman and infrared | 8.0 | Hg 35%, Pb 33%, F 21% |
| 2 | 31.4 | 0.94 | A | Raman and infrared | 10.5 | F 33%, Hg 33%, Pb 18% |
| 3 | 32.3 | 0.97 | A | Raman and infrared | 21.6 | F 49%, Pb 22% |
| 4 | 39.1 | 1.17 | A | Raman and infrared | 9.6 | Pb 36%, Hg 31%, F 24% |
| 5 | 43.5 | 1.30 | A | Raman and infrared | 10.7 | Hg 39%, F 33% |
| 6 | 45.2 | 1.36 | A | Raman and infrared | 11.3 | F 32%, Pb 30%, Hg 22% |
| 7 | 45.3 | 1.36 | A | Raman and infrared | 15.0 | F 40%, Pb 31%, Hg 15% |
| 8 | 46.8 | 1.40 | A | Raman and infrared | 21.8 | F 59%, Pb 26% |
| 9 | 51.0 | 1.53 | A | Raman and infrared | 13.5 | Pb 37%, F 33%, Hg 16% |
| 10 | 55.5 | 1.67 | A | Raman and infrared | 19.4 | F 44%, Hg 20%, Pb 16% |
| 11 | 56.0 | 1.68 | A | Raman and infrared | 12.2 | F 39%, Pb 31% |
| 12 | 59.8 | 1.79 | A | Raman and infrared | 17.3 | F 46%, Hg 25% |
| 13 | 63.3 | 1.90 | A | Raman and infrared | 16.5 | F 42%, Pb 28%, Hg 16% |
| 14 | 66.2 | 1.98 | A | Raman and infrared | 24.6 | F 57%, Pb 20% |
| 15 | 67.3 | 2.02 | A | Raman and infrared | 13.0 | F 44%, Pb 30%, Hg 17% |
| 16 | 70.5 | 2.11 | A | Raman and infrared | 30.9 | F 62%, Pb 19% |
| 17 | 71.8 | 2.15 | A | Raman and infrared | 25.3 | F 53%, Pb 18%, Ru 17% |
| 18 | 73.1 | 2.19 | A | Raman and infrared | 14.7 | Pb 41%, F 39% |
| 19 | 74.9 | 2.24 | A | Raman and infrared | 17.8 | F 53%, Pb 27% |
| 20 | 75.3 | 2.26 | A | Raman and infrared | 28.3 | F 61% |
| 21 | 79.2 | 2.38 | A | Raman and infrared | 17.3 | F 71% |
| 22 | 81.5 | 2.44 | A | Raman and infrared | 26.5 | F 62% |
| 23 | 83.9 | 2.52 | A | Raman and infrared | 22.8 | F 48%, Pb 18%, Hg 17% |
| 24 | 85.4 | 2.56 | A | Raman and infrared | 27.4 | F 72% |
| 25 | 87.2 | 2.62 | A | Raman and infrared | 20.7 | F 52%, Pb 31% |
| 26 | 89.0 | 2.67 | A | Raman and infrared | 23.2 | F 68% |
| 27 | 92.1 | 2.76 | A | Raman and infrared | 21.0 | F 52%, Pb 32% |
| 28 | 92.5 | 2.77 | A | Raman and infrared | 16.0 | F 55%, Pb 24% |
| 29 | 97.6 | 2.93 | A | Raman and infrared | 32.3 | F 72% |
| 30 | 99.0 | 2.97 | A | Raman and infrared | 30.3 | F 78% |
| 31 | 99.6 | 2.99 | A | Raman and infrared | 31.0 | F 69% |
| 32 | 103.1 | 3.09 | A | Raman and infrared | 32.1 | F 72% |
| 33 | 105.0 | 3.15 | A | Raman and infrared | 33.4 | F 72% |
| 34 | 108.7 | 3.26 | A | Raman and infrared | 29.2 | F 68% |
| 35 | 110.7 | 3.32 | A | Raman and infrared | 27.4 | F 68% |
| 36 | 114.3 | 3.43 | A | Raman and infrared | 20.1 | F 66%, Pb 22% |
| 37 | 115.3 | 3.46 | A | Raman and infrared | 28.9 | F 78% |
| 38 | 117.5 | 3.52 | A | Raman and infrared | 22.6 | F 79% |
| 39 | 117.9 | 3.53 | A | Raman and infrared | 25.9 | F 79% |
| 40 | 120.9 | 3.63 | A | Raman and infrared | 32.6 | F 77% |
| 41 | 122.5 | 3.67 | A | Raman and infrared | 13.8 | F 78% |
| 42 | 124.3 | 3.73 | A | Raman and infrared | 34.7 | F 72% |
| 43 | 127.9 | 3.83 | A | Raman and infrared | 20.0 | F 78% |
| 44 | 130.0 | 3.90 | A | Raman and infrared | 26.1 | F 75% |
| 45 | 132.0 | 3.96 | A | Raman and infrared | 32.0 | F 78% |
| 46 | 132.9 | 3.98 | A | Raman and infrared | 16.1 | F 78% |
| 47 | 133.8 | 4.01 | A | Raman and infrared | 28.9 | F 85% |
| 48 | 135.9 | 4.07 | A | Raman and infrared | 11.1 | F 87% |
| 49 | 139.2 | 4.17 | A | Raman and infrared | 16.9 | F 85% |
| 50 | 142.6 | 4.27 | A | Raman and infrared | 16.1 | F 89% |
| 51 | 143.9 | 4.31 | A | Raman and infrared | 9.2 | F 86% |
| 52 | 145.3 | 4.36 | A | Raman and infrared | 27.2 | F 83% |
| 53 | 148.7 | 4.46 | A | Raman and infrared | 22.2 | F 79% |
| 54 | 153.1 | 4.59 | A | Raman and infrared | 25.4 | F 83% |
| 55 | 156.1 | 4.68 | A | Raman and infrared | 10.5 | F 79% |
| 56 | 158.6 | 4.75 | A | Raman and infrared | 18.3 | F 86% |
| 57 | 159.5 | 4.78 | A | Raman and infrared | 23.3 | F 83% |
| 58 | 163.6 | 4.90 | A | Raman and infrared | 22.3 | F 88% |
| 59 | 167.6 | 5.02 | A | Raman and infrared | 26.1 | F 82% |
| 60 | 168.5 | 5.05 | A | Raman and infrared | 15.6 | F 83% |
| 61 | 173.1 | 5.19 | A | Raman and infrared | 4.9 | F 84% |
| 62 | 175.7 | 5.27 | A | Raman and infrared | 20.9 | F 80% |
| 63 | 181.8 | 5.45 | A | Raman and infrared | 13.4 | F 91% |
| 64 | 189.1 | 5.67 | A | Raman and infrared | 9.7 | F 89% |
| 65 | 189.8 | 5.69 | A | Raman and infrared | 16.1 | F 87% |
| 66 | 196.6 | 5.89 | A | Raman and infrared | 16.5 | F 87% |
| 67 | 197.1 | 5.91 | A | Raman and infrared | 19.7 | F 85% |
| 68 | 200.9 | 6.02 | A | Raman and infrared | 11.4 | F 84% |
| 69 | 204.8 | 6.14 | A | Raman and infrared | 26.2 | F 88% |
| 70 | 207.8 | 6.23 | A | Raman and infrared | 22.0 | F 86% |
| 71 | 211.1 | 6.33 | A | Raman and infrared | 15.0 | F 95% |
| 72 | 215.1 | 6.45 | A | Raman and infrared | 23.6 | F 94% |
| 73 | 215.8 | 6.47 | A | Raman and infrared | 26.0 | F 94% |
| 74 | 218.4 | 6.55 | A | Raman and infrared | 25.3 | F 95% |
| 75 | 220.4 | 6.61 | A | Raman and infrared | 22.1 | F 95% |
| 76 | 222.1 | 6.66 | A | Raman and infrared | 17.5 | F 95% |
| 77 | 223.3 | 6.69 | A | Raman and infrared | 20.6 | F 93% |
| 78 | 224.0 | 6.72 | A | Raman and infrared | 18.8 | F 95% |
| 79 | 226.2 | 6.78 | A | Raman and infrared | 24.7 | F 93% |
| 80 | 231.6 | 6.94 | A | Raman and infrared | 23.2 | F 96% |
| 81 | 234.2 | 7.02 | A | Raman and infrared | 16.9 | F 87% |
| 82 | 239.9 | 7.19 | A | Raman and infrared | 21.7 | F 86% |
| 83 | 241.0 | 7.23 | A | Raman and infrared | 7.6 | F 87% |
| 84 | 242.2 | 7.26 | A | Raman and infrared | 26.0 | F 86% |
| 85 | 245.8 | 7.37 | A | Raman and infrared | 23.0 | F 88% |
| 86 | 248.0 | 7.44 | A | Raman and infrared | 24.0 | F 92% |
| 87 | 253.6 | 7.60 | A | Raman and infrared | 20.9 | F 95% |
| 88 | 253.9 | 7.61 | A | Raman and infrared | 21.8 | F 92% |
| 89 | 255.9 | 7.67 | A | Raman and infrared | 17.9 | F 95% |
| 90 | 256.7 | 7.70 | A | Raman and infrared | 18.6 | F 91% |
| 91 | 257.8 | 7.73 | A | Raman and infrared | 15.2 | F 96% |
| 92 | 260.2 | 7.80 | A | Raman and infrared | 23.8 | F 94% |
| 93 | 262.2 | 7.86 | A | Raman and infrared | 23.4 | F 89% |
| 94 | 263.7 | 7.90 | A | Raman and infrared | 20.4 | F 93% |
| 95 | 269.2 | 8.07 | A | Raman and infrared | 14.2 | F 91% |
| 96 | 272.7 | 8.17 | A | Raman and infrared | 23.7 | F 90% |
| 97 | 275.1 | 8.25 | A | Raman and infrared | 16.3 | F 88% |
| 98 | 276.9 | 8.30 | A | Raman and infrared | 23.6 | F 85% |
| 99 | 283.0 | 8.48 | A | Raman and infrared | 17.8 | F 87% |
| 100 | 285.7 | 8.57 | A | Raman and infrared | 16.9 | F 84% |
| 101 | 287.6 | 8.62 | A | Raman and infrared | 14.5 | F 85% |
| 102 | 290.6 | 8.71 | A | Raman and infrared | 9.4 | F 84% |
| 103 | 292.1 | 8.76 | A | Raman and infrared | 12.2 | F 85% |
| 104 | 297.2 | 8.91 | A | Raman and infrared | 13.3 | F 85% |
| 105 | 300.3 | 9.00 | A | Raman and infrared | 13.7 | F 85% |
| 106 | 304.4 | 9.13 | A | Raman and infrared | 12.3 | F 88% |
| 107 | 311.8 | 9.35 | A | Raman and infrared | 12.7 | F 89% |
| 108 | 316.0 | 9.47 | A | Raman and infrared | 22.4 | F 85% |
| 109 | 317.7 | 9.52 | A | Raman and infrared | 17.1 | F 87% |
| 110 | 320.4 | 9.61 | A | Raman and infrared | 16.5 | F 86% |
| 111 | 321.8 | 9.65 | A | Raman and infrared | 9.9 | F 93% |
| 112 | 324.9 | 9.74 | A | Raman and infrared | 9.9 | F 76%, Ge 22% |
| 113 | 329.3 | 9.87 | A | Raman and infrared | 10.8 | F 85% |
| 114 | 330.4 | 9.91 | A | Raman and infrared | 14.5 | F 94% |
| 115 | 335.5 | 10.06 | A | Raman and infrared | 12.8 | F 91% |
| 116 | 338.0 | 10.13 | A | Raman and infrared | 8.3 | F 96% |
| 117 | 348.3 | 10.44 | A | Raman and infrared | 5.2 | F 74%, Ge 24% |
| 118 | 352.4 | 10.57 | A | Raman and infrared | 8.2 | F 80%, Ge 18% |
| 119 | 355.9 | 10.67 | A | Raman and infrared | 11.6 | F 69%, Ge 30% |
| 120 | 360.0 | 10.79 | A | Raman and infrared | 12.3 | F 66%, Ge 30% |
| 121 | 375.3 | 11.25 | A | Raman and infrared | 4.8 | F 86% |
| 122 | 386.6 | 11.59 | A | Raman and infrared | 2.7 | F 95% |
| 123 | 394.3 | 11.82 | A | Raman and infrared | 3.8 | F 94% |
| 124 | 417.3 | 12.51 | A | Raman and infrared | 4.8 | F 94% |
| 125 | 434.9 | 13.04 | A | Raman and infrared | 7.3 | F 97% |
| 126 | 440.5 | 13.21 | A | Raman and infrared | 10.1 | F 97% |
| 127 | 450.7 | 13.51 | A | Raman and infrared | 11.4 | F 98%; stretches Ge–F |
| 128 | 452.9 | 13.58 | A | Raman and infrared | 6.5 | F 99%; stretches Ge–F |
| 129 | 462.1 | 13.85 | A | Raman and infrared | 6.7 | F 96% |
| 130 | 470.9 | 14.12 | A | Raman and infrared | 9.0 | F 96%; stretches Ge–F |
| 131 | 482.7 | 14.47 | A | Raman and infrared | 11.8 | F 95% |
| 132 | 493.7 | 14.80 | A | Raman and infrared | 9.9 | F 97% |
| 133 | 501.6 | 15.04 | A | Raman and infrared | 5.1 | F 93% |
| 134 | 516.1 | 15.47 | A | Raman and infrared | 5.5 | F 93% |
| 135 | 525.3 | 15.75 | A | Raman and infrared | 10.2 | F 91% |
| 136 | 541.8 | 16.24 | A | Raman and infrared | 6.9 | F 94% |
| 137 | 544.9 | 16.34 | A | Raman and infrared | 9.2 | F 87% |
| 138 | 548.8 | 16.45 | A | Raman and infrared | 10.5 | F 88% |
| 139 | 566.4 | 16.98 | A | Raman and infrared | 11.8 | F 93% |
| 140 | 569.1 | 17.06 | A | Raman and infrared | 15.9 | F 91% |
| 141 | 573.5 | 17.19 | A | Raman and infrared | 15.0 | F 88%; stretches Ge–F |
| 142 | 580.3 | 17.40 | A | Raman and infrared | 9.2 | F 85%; stretches Ge–F |
| 143 | 583.2 | 17.48 | A | Raman and infrared | 10.9 | F 86%; stretches Ge–F |
| 144 | 585.0 | 17.54 | A | Raman and infrared | 7.4 | F 93% |
| 145 | 590.5 | 17.70 | A | Raman and infrared | 8.1 | F 79% |
| 146 | 605.8 | 18.16 | A | Raman and infrared | 10.4 | F 80%, Ge 15%; stretches Ge–F |
| 147 | 611.4 | 18.33 | A | Raman and infrared | 5.8 | F 83% |
| 148 | 613.9 | 18.40 | A | Raman and infrared | 12.0 | F 83%; stretches Ge–F |
| 149 | 616.0 | 18.47 | A | Raman and infrared | 6.9 | F 85%; stretches Ge–F |
| 150 | 617.3 | 18.51 | A | Raman and infrared | 10.6 | F 82% |
| 151 | 621.7 | 18.64 | A | Raman and infrared | 9.6 | F 88% |
| 152 | 632.7 | 18.97 | A | Raman and infrared | 7.1 | F 99%; stretches Ge–F |
| 153 | 635.8 | 19.06 | A | Raman and infrared | 7.2 | F 74%, Ru 23% |
| 154 | 638.8 | 19.15 | A | Raman and infrared | 6.5 | F 87% |
| 155 | 645.1 | 19.34 | A | Raman and infrared | 5.2 | F 81%, Ru 18% |
| 156 | 654.6 | 19.62 | A | Raman and infrared | 5.0 | F 80%, Ru 19% |
| 157 | 666.1 | 19.97 | A | Raman and infrared | 3.3 | F 88% |
| 158 | 681.2 | 20.42 | A | Raman and infrared | 5.2 | F 95%; stretches Ge–F |
| 159 | 688.2 | 20.63 | A | Raman and infrared | 5.3 | F 86%; stretches Ge–F |
| 160 | 690.1 | 20.69 | A | Raman and infrared | 4.1 | F 80%, Ru 17% |
| 161 | 696.2 | 20.87 | A | Raman and infrared | 3.7 | F 77%, Ru 22% |
| 162 | 709.2 | 21.26 | A | Raman and infrared | 3.0 | F 79%, Ru 21% |
| 163 | 723.9 | 21.70 | A | Raman and infrared | 2.2 | F 83%, Ru 17% |
| 164 | 743.4 | 22.29 | A | Raman and infrared | 3.3 | F 72%, Ge 27%; stretches Ge–F |
| 165 | 777.9 | 23.32 | A | Raman and infrared | 2.2 | F 74%, Ge 26%; stretches Ge–F |

The eigenvectors of the lowest and highest modes follow, weighted by mass and of unit length, with one partner of any degenerate set:

| Atom | 27 cm⁻¹ (A) | 31 cm⁻¹ (A) | 32 cm⁻¹ (A) | 743 cm⁻¹ (A) | 778 cm⁻¹ (A) |
| --- | --- | --- | --- | --- | --- |
| F1 | 0.072 0.063 0.022 | -0.025 0.060 0.045 | 0.002 -0.015 0.059 | 0.000 0.000 0.000 | 0.000 0.000 0.003 |
| F2 | 0.031 0.046 0.013 | 0.053 -0.139 0.045 | -0.010 0.108 -0.131 | 0.000 0.000 -0.002 | -0.005 0.000 0.002 |
| F3 | 0.034 0.026 -0.040 | 0.062 -0.102 -0.035 | 0.012 0.118 0.014 | -0.003 0.010 0.000 | -0.010 0.031 0.013 |
| F4 | 0.005 0.034 0.062 | 0.044 -0.003 0.035 | 0.045 0.021 -0.108 | 0.002 -0.005 0.001 | 0.016 -0.016 -0.011 |
| F5 | 0.035 0.006 -0.003 | -0.061 0.053 -0.007 | -0.022 -0.050 0.016 | 0.000 -0.001 0.002 | -0.001 0.000 0.014 |
| F6 | -0.013 -0.002 -0.010 | 0.019 0.003 0.032 | -0.057 0.090 -0.116 | -0.003 0.010 0.009 | -0.006 0.013 0.017 |
| F7 | -0.066 -0.023 -0.021 | -0.014 -0.026 -0.073 | -0.079 0.110 0.115 | 0.000 0.001 0.001 | 0.007 -0.019 0.026 |
| F8 | 0.026 0.043 0.042 | 0.063 0.011 0.003 | 0.013 0.014 -0.028 | 0.009 -0.007 0.016 | 0.000 -0.001 -0.002 |
| F9 | -0.019 -0.004 0.050 | -0.013 0.106 0.008 | -0.029 0.001 0.037 | 0.000 0.000 0.000 | -0.002 0.002 0.004 |
| F10 | -0.048 -0.068 -0.031 | -0.042 0.017 -0.049 | -0.039 -0.051 -0.042 | 0.005 0.003 0.001 | 0.002 0.001 0.003 |
| F11 | 0.055 0.021 0.002 | 0.019 0.074 0.004 | -0.002 -0.025 0.033 | 0.000 -0.001 0.000 | 0.001 -0.002 0.002 |
| F12 | 0.083 0.033 0.011 | 0.038 0.049 0.021 | 0.013 0.014 0.023 | -0.001 -0.001 0.005 | -0.001 -0.001 0.006 |
| F13 | 0.019 0.026 0.057 | 0.029 0.017 0.020 | 0.065 0.010 -0.072 | -0.058 -0.109 -0.007 | 0.000 -0.003 -0.002 |
| F14 | -0.079 0.021 -0.010 | -0.049 0.045 0.012 | -0.050 -0.018 0.048 | 0.003 0.002 0.002 | 0.001 0.001 0.003 |
| F15 | 0.109 0.032 0.008 | -0.014 0.067 0.014 | 0.018 -0.019 -0.011 | 0.000 -0.002 0.000 | 0.001 -0.001 0.002 |
| F16 | 0.070 0.033 0.040 | -0.003 -0.120 0.029 | -0.014 0.118 -0.130 | 0.000 -0.002 -0.001 | -0.003 0.006 0.002 |
| F17 | 0.047 -0.001 0.005 | 0.040 -0.071 -0.038 | -0.023 0.137 0.028 | -0.001 0.000 -0.002 | 0.002 0.000 0.003 |
| F18 | 0.016 0.060 0.062 | 0.034 0.160 0.058 | -0.061 -0.048 -0.062 | 0.000 0.000 0.000 | 0.004 -0.002 0.006 |
| F19 | 0.082 -0.010 0.010 | 0.000 0.081 -0.040 | 0.006 -0.031 0.008 | 0.001 0.000 0.001 | 0.006 0.001 0.004 |
| F20 | 0.034 0.063 -0.044 | 0.065 -0.099 -0.027 | 0.029 0.051 0.080 | -0.001 0.001 0.001 | -0.010 -0.001 -0.001 |
| F21 | 0.039 0.043 -0.002 | 0.074 0.012 -0.013 | -0.025 -0.015 0.004 | -0.002 0.007 0.002 | 0.003 0.000 0.000 |
| F22 | 0.098 -0.016 -0.016 | -0.036 -0.055 -0.005 | 0.030 0.157 -0.080 | -0.001 0.000 0.001 | -0.002 0.007 0.010 |
| F23 | -0.024 0.006 -0.038 | 0.053 0.001 -0.039 | 0.075 0.021 0.025 | -0.054 0.018 -0.096 | -0.377 0.116 -0.679 |
| F24 | -0.064 -0.040 0.031 | -0.070 0.014 0.029 | -0.065 -0.049 0.035 | 0.004 -0.009 -0.004 | -0.007 0.004 0.005 |
| F25 | -0.049 -0.042 -0.012 | 0.016 0.044 0.002 | 0.039 0.006 0.043 | -0.009 0.010 0.003 | -0.002 0.004 -0.003 |
| F26 | -0.024 -0.001 -0.005 | 0.037 0.085 0.005 | 0.041 -0.008 0.003 | 0.001 0.006 0.000 | 0.033 0.008 -0.006 |
| F27 | -0.001 -0.027 -0.058 | 0.017 0.012 -0.027 | 0.045 0.000 0.009 | 0.009 0.541 -0.229 | 0.000 0.138 -0.064 |
| F28 | -0.013 0.016 0.014 | 0.015 -0.003 -0.033 | 0.080 0.019 0.024 | -0.008 0.001 0.008 | 0.007 -0.010 -0.014 |
| F29 | -0.037 0.001 -0.013 | 0.030 0.021 -0.006 | 0.067 -0.017 0.011 | -0.002 0.007 0.000 | 0.002 -0.001 -0.020 |
| F30 | -0.046 -0.071 0.019 | -0.008 0.009 -0.009 | -0.060 -0.092 -0.063 | -0.001 -0.006 0.006 | 0.005 -0.004 0.011 |
| F31 | 0.013 0.057 0.003 | 0.008 -0.081 -0.003 | 0.074 0.059 -0.059 | 0.003 0.005 -0.066 | -0.002 0.002 0.030 |
| F32 | -0.009 0.036 0.053 | 0.046 0.008 0.010 | 0.076 -0.001 -0.025 | 0.004 -0.005 0.001 | 0.014 -0.015 -0.001 |
| F33 | -0.019 -0.052 -0.032 | 0.035 0.024 -0.042 | 0.040 0.011 0.006 | -0.010 -0.007 0.006 | -0.014 0.001 0.012 |
| F34 | -0.001 -0.016 0.018 | 0.054 0.055 -0.022 | 0.035 -0.007 -0.020 | 0.002 -0.006 -0.002 | 0.006 -0.007 -0.002 |
| F35 | 0.028 -0.031 -0.008 | 0.088 -0.131 -0.009 | -0.122 0.169 -0.059 | 0.000 0.001 -0.023 | -0.002 -0.001 0.025 |
| F36 | -0.015 0.015 -0.056 | 0.048 0.003 -0.003 | 0.064 0.017 0.049 | 0.005 -0.012 -0.004 | 0.028 -0.001 -0.007 |
| F37 | -0.029 -0.031 -0.020 | 0.030 0.007 -0.014 | 0.051 0.017 0.035 | 0.244 0.450 0.270 | -0.121 -0.219 -0.138 |
| F38 | -0.056 -0.014 0.059 | -0.122 0.100 0.017 | -0.126 0.038 0.063 | 0.000 -0.002 0.000 | -0.003 -0.003 0.003 |
| F39 | -0.082 -0.012 0.060 | -0.062 0.101 -0.013 | -0.003 0.005 -0.007 | -0.003 -0.002 -0.002 | 0.006 0.000 0.004 |
| F40 | -0.014 0.024 0.060 | 0.019 0.026 0.028 | 0.123 0.006 -0.090 | 0.024 -0.021 0.042 | -0.016 0.008 -0.032 |
| F41 | -0.050 -0.002 -0.011 | -0.063 0.060 0.021 | -0.016 -0.128 -0.092 | -0.003 0.015 -0.011 | 0.016 -0.042 0.055 |
| F42 | 0.008 -0.037 -0.013 | 0.059 0.064 -0.015 | 0.018 0.032 0.009 | 0.000 0.002 -0.001 | -0.001 0.001 -0.001 |
| F43 | -0.107 -0.026 -0.023 | -0.081 0.050 -0.068 | -0.044 -0.123 0.110 | -0.002 0.013 0.022 | -0.004 0.011 0.017 |
| F44 | -0.003 0.029 0.045 | 0.016 0.007 -0.010 | 0.097 -0.008 -0.009 | 0.013 -0.009 -0.008 | 0.026 -0.011 -0.020 |
| Ge1 | 0.153 0.052 0.018 | -0.044 0.127 0.001 | 0.011 -0.042 0.046 | 0.000 0.001 -0.003 | -0.002 0.001 -0.012 |
| Ge2 | -0.032 -0.057 -0.031 | 0.084 0.107 -0.020 | 0.082 -0.001 0.030 | 0.006 -0.012 0.000 | -0.015 -0.002 0.016 |
| Ge3 | -0.030 -0.047 -0.095 | 0.083 0.017 -0.061 | 0.107 0.025 0.070 | -0.104 -0.513 0.025 | 0.248 -0.014 0.440 |
| Ru1 | 0.086 0.076 0.007 | 0.118 -0.268 -0.015 | -0.029 0.242 -0.117 | 0.001 -0.007 0.040 | 0.008 -0.016 -0.029 |
| Ru2 | 0.012 0.075 0.121 | 0.076 0.035 0.036 | 0.147 0.023 -0.135 | 0.006 0.066 -0.018 | -0.011 0.013 0.030 |
| Ru3 | -0.160 -0.036 -0.043 | -0.098 0.044 -0.039 | -0.106 -0.060 0.009 | 0.002 -0.020 -0.009 | -0.007 0.015 -0.049 |
| Hg1 | 0.322 0.295 -0.300 | -0.195 -0.426 0.195 | 0.059 -0.095 0.214 | 0.000 0.000 -0.001 | 0.001 0.000 -0.004 |
| Hg2 | 0.148 0.160 0.134 | 0.212 0.155 0.002 | -0.053 -0.049 -0.258 | 0.000 0.000 0.001 | -0.001 0.000 -0.003 |
| Pb1 | -0.094 -0.380 -0.042 | -0.124 -0.136 -0.029 | -0.335 -0.085 0.002 | 0.000 0.000 -0.001 | 0.000 0.000 -0.006 |
| Pb2 | 0.027 0.132 -0.048 | 0.193 0.015 -0.031 | 0.209 0.005 0.118 | 0.001 -0.007 -0.003 | -0.004 0.002 0.007 |
| Pb3 | -0.219 -0.220 0.079 | -0.144 -0.019 -0.022 | 0.027 -0.070 -0.032 | 0.001 0.013 -0.001 | -0.004 0.000 0.000 |
| Pb4 | -0.197 -0.093 0.095 | -0.216 0.204 -0.002 | -0.128 -0.037 0.136 | -0.001 0.004 0.000 | 0.002 -0.001 -0.004 |

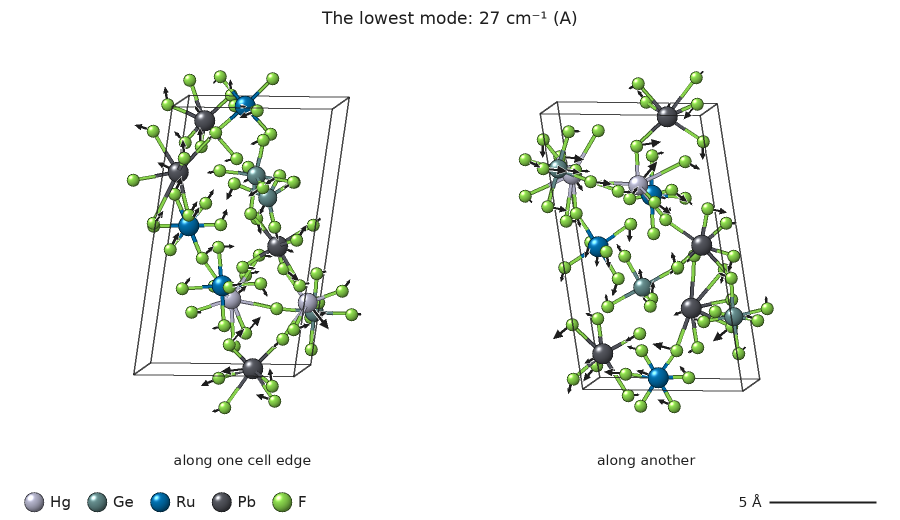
The lowest mode of polymorph F1 of Hg2Ge3Ru3Pb4F44, at 27 cm⁻¹ (A). Its kinetic energy and motion: Hg 35%, Pb 33%, F 21%. The arrows give the atoms' displacements, much enlarged and seen along two edges of the cell. Those under 15% of the largest are left out.

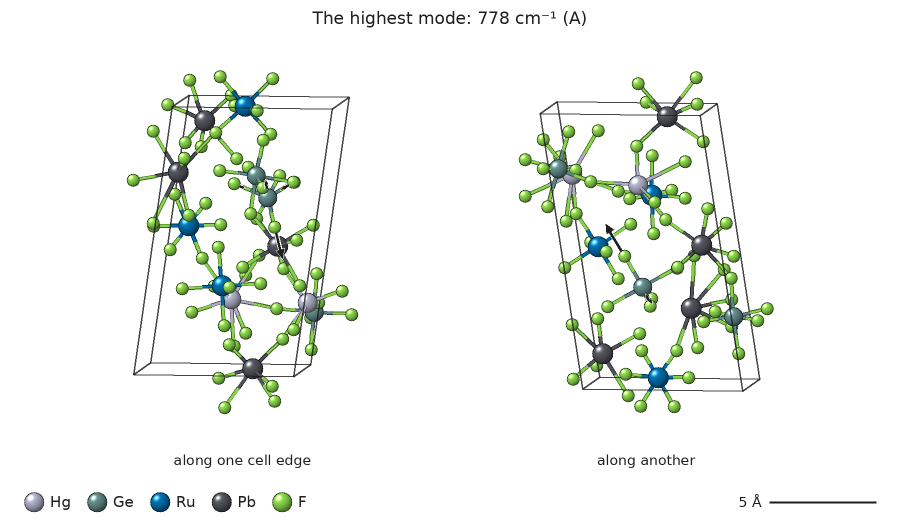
The highest mode of polymorph F1 of Hg2Ge3Ru3Pb4F44, at 778 cm⁻¹ (A). Its kinetic energy and motion: F 74%, Ge 26%; stretches Ge–F. The arrows give the atoms' displacements, much enlarged and seen along two edges of the cell. Those under 15% of the largest are left out.

### Convergence and error bars

To test the settings, a mode was frozen in, by 0.03 Å for the atom that moves most, in both senses. The table has its normal coordinate Q in Å √amu, and the returned forces projected on it, in eV/(Å √amu). The frequency is 521.47 times the root of (F₋ − F₊)/2Q.

| Mode | k-mesh | Cutoff (eV) | Q | F₊ | F₋ | cm⁻¹ |
| --- | --- | --- | --- | --- | --- | --- |
| 32 cm⁻¹ (A) | 5×5×3 | 500 | 0.60338 | -0.002434 | 0.002263 | 32.53 |
| 32 cm⁻¹ (A) | 7×7×4 | 500 | 0.60338 | -0.002434 | 0.002263 | 32.53 |
| 32 cm⁻¹ (A) | 5×5×3 | 650 | 0.60338 | -0.002452 | 0.002266 | 32.61 |
| 778 cm⁻¹ (A) | 5×5×3 | 500 | 0.16642 | -0.403072 | 0.341624 | 780.01 |
| 778 cm⁻¹ (A) | 7×7×4 | 500 | 0.16642 | -0.403072 | 0.341624 | 780.01 |
| 778 cm⁻¹ (A) | 5×5×3 | 650 | 0.16642 | -0.402624 | 0.342114 | 780.03 |

So the mode at 32 cm⁻¹ (A) moves by 0.00 for the finer mesh, 0.07 for the higher cutoff, 0.24 for freezing the mode in place of single atoms and 0.25 for the noise in the force constants, which add in quadrature to ±0.4 cm⁻¹.

So the mode at 778 cm⁻¹ (A) moves by 0.00 for the finer mesh, 0.02 for the higher cutoff, 2.09 for freezing the mode in place of single atoms and 0.10 for the noise in the force constants, which add in quadrature to ±2.1 cm⁻¹.

The error bars are numerical, and rounded up. They leave out the functional's own error, which is usually the larger, and all effects of temperature.

### Against the learned potential

The search kept no frequencies for this cell, so they can't be compared.

```
Our DFT code, r²SCAN+rVV10+U with spin, the search for a lower electronic state: 56 atoms (P1 at rest), 3×3×2 k-points, 500 eV, 43 s on one NVIDIA GB200 GPU
Our DFT code, r²SCAN+rVV10+U with spin, a relaxation of the cell and the atoms: 56 atoms (P1 at rest), 5×5×3 k-points, 500 eV, 171 s on one NVIDIA GB200 GPU
Our DFT code, r²SCAN+rVV10+U with spin, the forces and stress at rest: 56 atoms (P1 at rest), 5×5×3 k-points, 500 eV, 24 s on one NVIDIA GB200 GPU
Our DFT code, r²SCAN+rVV10+U with spin, the forces of a displaced cell: 56 atoms (P1 at rest), 5×5×3 k-points, 500 eV, 22 s (median of 336 runs) on one NVIDIA GB200 GPU
Our DFT code, r²SCAN+rVV10+U with spin, the forces of a frozen mode: 56 atoms (P1 at rest), 5×5×3 k-points, 500 eV, 22 s (median of 4 runs) on one NVIDIA GB200 GPU
Our DFT code, r²SCAN+rVV10+U with spin, the forces of a frozen mode: 56 atoms (P1 at rest), 7×7×4 k-points, 500 eV, 51 s (median of 4 runs) on one NVIDIA GB200 GPU
Our DFT code, r²SCAN+rVV10+U with spin, the forces of a frozen mode: 56 atoms (P1 at rest), 5×5×3 k-points, 650 eV, 32 s (median of 4 runs) on one NVIDIA GB200 GPU
```

### Limits

Only Γ was calculated, so these modes say nothing of distortions that enlarge the cell. They are harmonic, at 0 K.

## Permittivity and Born charges: polymorph F1 of Hg2Ge3Ru3Pb4F44

The state of this polymorph that was run is F2-1.

### The electrons' response

A steady field polarises the electrons while the nuclei stay where they are. Density-functional perturbation theory gives that response, local fields included, here in HSE06 in our DFT code, starting from a mesh of 3×3×2 k-points. The cell is the one that was relaxed for the vibrations, in r²SCAN+rVV10 with a Hubbard U of 3.43 eV on Ru, and the axes are its Cartesian ones. The gap in this run is 1.23 eV.

It printed the following, with the sites numbered from 0 in the order F1, F2, F3, F4, F5, F6, F7, F8, F9, F10, F11, F12, F13, F14, F15, F16, F17, F18, F19, F20, F21, F22, F23, F24, F25, F26, F27, F28, F29, F30, F31, F32, F33, F34, F35, F36, F37, F38, F39, F40, F41, F42, F43, F44, Ge1, Ge2, Ge3, Ru1, Ru2, Ru3, Hg1, Hg2, Pb1, Pb2, Pb3, Pb4.

```
  ε∞ (high-frequency dielectric tensor):
        2.811012     0.052258     0.025204
        0.052258     2.715706    -0.036192
        0.025204    -0.036192     2.839502
  Born effective charges Z* (e; rows j = field, columns β = displacement):
    site 0:
        -1.54798   -0.14474   -0.00829
        -0.16055   -0.78243   -0.08256
        -0.02346   -0.07167   -0.78397
    site 1:
        -2.15951   -0.35001    0.08565
        -0.41173   -0.52776    0.02314
         0.03853   -0.03614   -0.49838
    site 2:
        -0.51827    0.14935    0.03065
         0.32012   -1.88144    0.05279
         0.05580   -0.08833   -0.39099
    site 3:
        -1.29862    0.46853    0.79635
         0.39782   -0.69038   -0.33179
         0.82802   -0.40045   -1.17347
    site 4:
        -0.81149   -0.07823   -0.13978
        -0.01347   -0.72371    0.13063
        -0.00737    0.09894   -1.71537
    site 5:
        -0.86420    0.46363    0.81396
         0.30967   -0.90890   -0.75082
         0.34263   -0.61356   -1.27645
    site 6:
        -0.54763    0.22475   -0.26364
         0.28870   -1.08203    0.84248
        -0.31003    0.65252   -1.36190
    site 7:
        -0.74799    0.22485   -0.54105
         0.22288   -0.82946    0.75229
        -0.60822    0.69013   -2.00273
    site 8:
        -0.71626   -0.06498   -0.02963
         0.17480   -0.87712   -0.21429
         0.09191   -0.06562   -0.69726
    site 9:
        -2.13466   -1.14585   -0.17031
        -0.98561   -1.16334   -0.18306
        -0.14274   -0.17436   -0.45565
    site 10:
        -0.78359   -0.20551    0.03097
         0.09030   -1.70471    0.13905
         0.03126   -0.01521   -0.68228
    site 11:
        -0.82740   -0.17132    0.42552
        -0.08372   -0.77116    0.25528
         0.38161    0.20408   -1.93919
    site 12:
        -0.62875   -0.53648   -0.01892
        -0.54311   -1.36488   -0.05467
         0.08594    0.00895   -0.40202
    site 13:
        -2.42312   -1.07086   -0.40964
        -1.08853   -1.04221   -0.27073
        -0.27436   -0.15681   -0.48542
    site 14:
        -0.77275    0.01548   -0.02221
        -0.11414   -1.84655   -0.07036
         0.00699    0.01802   -0.70786
    site 15:
        -0.57940    0.04655    0.00423
         0.00603   -2.44760   -0.27339
        -0.02876   -0.02684   -0.42841
    site 16:
        -2.54955   -0.35702   -0.30753
        -0.29495   -0.58993    0.01740
        -0.00650    0.04053   -0.52803
    site 17:
        -1.43337    0.50861   -0.79549
         0.46554   -0.77755    0.47614
        -0.50061    0.30930   -1.18758
    site 18:
        -2.11435   -0.16302   -0.33322
         0.05929   -0.80501   -0.00246
        -0.01081   -0.07136   -0.74131
    site 19:
        -1.31352    0.16424   -0.63190
         0.14911   -0.81759    0.20288
        -0.76222    0.23627   -1.44833
    site 20:
        -0.71514    0.15837    0.09758
         0.22957   -1.25628   -0.50111
         0.06797   -0.41072   -1.08257
    site 21:
        -0.65751    0.30864    0.28253
         0.28792   -1.37403   -0.82216
         0.19754   -0.68919   -1.42945
    site 22:
        -0.82775    0.09359   -0.13810
         0.01831   -0.64022    0.04132
        -0.12272   -0.00116   -1.02650
    site 23:
        -1.57255    0.19031    0.46115
         0.03167   -0.68113   -0.05356
         0.26658   -0.10621   -0.83461
    site 24:
        -0.74263    0.15006   -0.06812
         0.24225   -1.64155    0.52585
        -0.09301    0.50544   -1.10401
    site 25:
        -1.03679   -0.10230    0.04792
        -0.16889   -0.75496    0.07562
         0.05677    0.04931   -0.82016
    site 26:
        -0.75662    0.19374   -0.01870
         0.08036   -1.35613    0.28542
         0.00505    0.38202   -0.90360
    site 27:
        -0.69571   -0.06490   -0.03128
         0.04910   -0.91182   -0.28596
         0.16525   -0.60130   -1.28684
    site 28:
        -0.78877    0.08199   -0.44627
         0.16839   -0.83087    0.26239
        -0.42578    0.18911   -2.03212
    site 29:
        -0.64316    0.15634   -0.24206
         0.28335   -1.04828    0.78792
        -0.49897    0.95092   -2.13259
    site 30:
        -0.43403   -0.07588    0.09535
        -0.05470   -0.43499    0.22116
        -0.03320    0.14639   -1.84078
    site 31:
        -1.34509   -1.10668   -0.14176
        -1.04698   -1.88985   -0.11770
        -0.06254   -0.04730   -0.54165
    site 32:
        -2.12959   -0.01148    0.55257
         0.09684   -0.65750    0.02536
         0.58030    0.06792   -0.97928
    site 33:
        -0.80987    0.41860   -0.04154
         0.44767   -1.67323    0.10855
         0.08925   -0.10341   -0.87721
    site 34:
        -0.49356   -0.16092    0.24215
        -0.12583   -0.51597    0.23758
         0.17311    0.25650   -1.82751
    site 35:
        -1.54763   -0.08096    0.53809
        -0.26779   -0.69367    0.20126
         0.72010    0.06241   -1.17910
    site 36:
        -0.94570   -0.26143   -0.12805
        -0.27029   -1.00365   -0.14282
        -0.12255   -0.21453   -0.88606
    site 37:
        -1.42350   -0.88277    0.43619
        -0.97633   -1.64167    0.52571
         0.45595    0.52026   -0.84023
    site 38:
        -1.79175   -0.32122   -0.66144
        -0.41769   -0.74304   -0.19964
        -0.67117   -0.14034   -1.14885
    site 39:
        -0.65525    0.16727   -0.45648
         0.22946   -0.57387    0.40140
        -0.55742    0.36292   -1.44977
    site 40:
        -0.52395    0.25045   -0.30548
         0.16160   -0.78829    0.55096
        -0.25687    0.56892   -1.19231
    site 41:
        -0.74084    0.15749    0.20092
         0.12283   -0.86427   -0.46771
         0.12140   -0.44086   -1.78550
    site 42:
        -0.57111    0.28322    0.28429
         0.39561   -1.69222   -1.20030
         0.30520   -1.00620   -1.33302
    site 43:
        -1.43847    0.29307    0.75926
         0.18212   -0.54328   -0.11159
         1.13758   -0.27049   -1.29657
    site 44:
         4.00186    0.44328    0.13696
        -0.14168    3.97849   -0.26016
        -0.32655    0.12792    4.00669
    site 45:
         3.66935    0.02110    0.07913
        -0.22866    3.82456   -0.20906
         0.03310   -0.12516    4.50352
    site 46:
         4.31535   -0.39183   -0.39410
         0.15103    3.07033   -0.21810
        -0.62285    0.08322    3.99831
    site 47:
         4.80432    0.70279   -0.18955
        -0.06113    4.75502   -0.25623
        -0.10816   -0.12324    4.45957
    site 48:
         4.41958    0.20567   -0.17771
        -0.00774    4.54900   -0.44745
        -0.38848   -0.04461    5.01293
    site 49:
         5.31573    0.08348   -0.13877
         0.43395    4.72434    0.31497
         0.21392    0.33281    4.39570
    site 50:
         2.80069   -0.36418   -0.05364
         0.25555    3.09666    0.30551
         0.26751    0.07231    2.84539
    site 51:
         3.20169   -0.26110    0.19316
         0.11005    2.75657   -0.08301
         0.04584   -0.24752    2.96768
    site 52:
         3.68178    0.20125    0.00890
         0.03801    3.66029   -0.06071
        -0.22961   -0.09657    3.90324
    site 53:
         4.29603    0.59769    0.27802
         0.39698    3.88364   -0.18390
         0.24022   -0.21038    4.67995
    site 54:
         3.19671   -0.09983   -0.12206
        -0.17422    3.24038    0.37106
        -0.17651    0.08412    3.90054
    site 55:
         4.35634    1.04912    0.54521
         0.74087    4.30527   -0.27884
         0.36613   -0.42170    4.06333
  Z* charge neutrality: 1.972e-4 e pre-enforcement
```

The principal values of the electronic permittivity ε∞ are 2.681, 2.831 and 2.855, with a mean of 2.789. Their square roots, 1.637, 1.683 and 1.690, are the refractive indices well below the gap and above the vibrations.

The log of the vibrations tells of the spins and the U.

With spin, this code has no perturbation theory for an electric field in r²SCAN, so that is in the hybrid HSE06, without a U, on the same structure and in the same spin order.

### Born charges

A Born charge Z*(αβ) is the dipole along α that appears for each Å that the atom moves along β, which is also the force along β in a field along α. The charges have to sum to zero over the cell. Our DFT code's raw ones missed that by 0.0002 e, which it took off itself. The printed tensors come to the following in e, for one atom of each site:

| Site | Atoms | Mean | Principal values of the symmetric part |
| --- | --- | --- | --- |
| F1 | 1 | -1.038 | -1.58 -0.84 -0.69 |
| F2 | 1 | -1.062 | -2.25 -0.50 -0.44 |
| F3 | 1 | -0.930 | -1.92 -0.49 -0.38 |
| F4 | 1 | -1.054 | -2.26 -0.49 -0.41 |
| F5 | 1 | -1.084 | -1.73 -0.83 -0.69 |
| F6 | 1 | -1.017 | -2.17 -0.51 -0.37 |
| F7 | 1 | -0.997 | -2.08 -0.47 -0.44 |
| F8 | 1 | -1.193 | -2.56 -0.56 -0.46 |
| F9 | 1 | -0.764 | -0.97 -0.70 -0.62 |
| F10 | 1 | -1.251 | -2.84 -0.52 -0.39 |
| F11 | 1 | -1.057 | -1.71 -0.79 -0.67 |
| F12 | 1 | -1.179 | -2.12 -0.76 -0.66 |
| F13 | 1 | -0.799 | -1.65 -0.42 -0.32 |
| F14 | 1 | -1.317 | -3.08 -0.46 -0.41 |
| F15 | 1 | -1.109 | -1.85 -0.77 -0.71 |
| F16 | 1 | -1.152 | -2.46 -0.58 -0.42 |
| F17 | 1 | -1.223 | -2.61 -0.58 -0.47 |
| F18 | 1 | -1.133 | -2.24 -0.65 -0.51 |
| F19 | 1 | -1.220 | -2.14 -0.81 -0.71 |
| F20 | 1 | -1.193 | -2.14 -0.77 -0.67 |
| F21 | 1 | -1.018 | -1.68 -0.75 -0.63 |
| F22 | 1 | -1.154 | -2.25 -0.67 -0.55 |
| F23 | 1 | -0.831 | -1.10 -0.78 -0.62 |
| F24 | 1 | -1.029 | -1.74 -0.71 -0.64 |
| F25 | 1 | -1.163 | -1.99 -0.80 -0.70 |
| F26 | 1 | -0.871 | -1.11 -0.81 -0.69 |
| F27 | 1 | -1.005 | -1.55 -0.79 -0.67 |
| F28 | 1 | -0.965 | -1.58 -0.71 -0.60 |
| F29 | 1 | -1.217 | -2.22 -0.80 -0.63 |
| F30 | 1 | -1.275 | -2.70 -0.57 -0.55 |
| F31 | 1 | -0.903 | -1.87 -0.48 -0.36 |
| F32 | 1 | -1.259 | -2.74 -0.55 -0.49 |
| F33 | 1 | -1.255 | -2.36 -0.78 -0.63 |
| F34 | 1 | -1.120 | -1.85 -0.88 -0.63 |
| F35 | 1 | -0.946 | -1.91 -0.57 -0.36 |
| F36 | 1 | -1.140 | -2.05 -0.71 -0.66 |
| F37 | 1 | -0.945 | -1.34 -0.79 -0.70 |
| F38 | 1 | -1.302 | -2.72 -0.61 -0.58 |
| F39 | 1 | -1.228 | -2.31 -0.75 -0.62 |
| F40 | 1 | -0.893 | -1.84 -0.43 -0.40 |
| F41 | 1 | -0.835 | -1.69 -0.42 -0.39 |
| F42 | 1 | -1.130 | -2.00 -0.76 -0.62 |
| F43 | 1 | -1.199 | -2.72 -0.48 -0.39 |
| F44 | 1 | -1.093 | -2.37 -0.50 -0.41 |
| Ge1 | 1 | 3.996 | 3.84 3.94 4.21 |
| Ge2 | 1 | 3.999 | 3.62 3.83 4.55 |
| Ge3 | 1 | 3.795 | 3.04 3.65 4.69 |
| Ru1 | 1 | 4.673 | 4.37 4.47 5.18 |
| Ru2 | 1 | 4.661 | 4.31 4.45 5.23 |
| Ru3 | 1 | 4.812 | 4.19 4.81 5.44 |
| Hg1 | 1 | 2.914 | 2.65 2.90 3.20 |
| Hg2 | 1 | 2.975 | 2.67 2.97 3.29 |
| Pb1 | 1 | 3.748 | 3.55 3.70 3.99 |
| Pb2 | 1 | 4.287 | 3.47 4.57 4.82 |
| Pb3 | 1 | 3.446 | 3.08 3.25 4.01 |
| Pb4 | 1 | 4.242 | 3.10 4.39 5.23 |

The mean Born charges are -1.08 on F (nominally -1), +3.93 on Ge (nominally +4), +4.72 on Ru (nominally +4), +2.94 on Hg (nominally +2) and +3.93 on Pb (nominally +4). A Born charge differs from the ion's own charge because electrons shift along the bonds as their lengths change. The nominal charges are only those assumed for the formula, and needn't be the ions' own.

### The lattice's part

In a slow field the ions move too, along the modes that were calculated for the vibrations at Γ. A mode with the mass-weighted eigenvector e has the dipole p(α) = Σ Z*(αβ) e(β)/√m, summed over the atoms, and adds 4π(e²/4πε₀) p(α) p(β)/(V ω²) to the permittivity, where e²/4πε₀ = 14.400 eV Å.

For the mode that adds most, at 32 cm⁻¹ (A), |p|² is 0.02123 e²/amu, ω² is 0.00384 eV/Å²/amu and V is 771.56 Å³. So it adds 4π × 14.400 × 0.02123/(771.56 × 0.00384) = 1.298 to the trace, or 0.433 to the mean. All the real modes that carry a dipole follow.

| cm⁻¹ | Symmetry | Dipole p (e/√amu) | Δε xx | yy | zz | yz | xz | xy | Mean |
| --- | --- | --- | --- | --- | --- | --- | --- | --- | --- |
| 27.0 | A | -0.0096 -0.0270 -0.0709 | 0.008 | 0.064 | 0.440 | 0.168 | 0.060 | 0.023 | 0.171 |
| 31.4 | A | -0.0360 -0.1142 0.0176 | 0.084 | 0.844 | 0.020 | -0.130 | -0.041 | 0.266 | 0.316 |
| 32.3 | A | -0.0123 -0.1162 0.0870 | 0.009 | 0.826 | 0.463 | -0.618 | -0.065 | 0.088 | 0.433 |
| 39.1 | A | -0.0963 0.0137 0.0121 | 0.386 | 0.008 | 0.006 | 0.007 | -0.049 | -0.055 | 0.133 |
| 43.5 | A | -0.0009 0.0356 0.1304 | 0.000 | 0.043 | 0.573 | 0.156 | -0.004 | -0.001 | 0.205 |
| 45.2 | A | 0.0128 0.0573 -0.0570 | 0.005 | 0.102 | 0.101 | -0.102 | -0.023 | 0.023 | 0.070 |
| 45.3 | A | -0.1410 -0.0199 0.0323 | 0.619 | 0.012 | 0.032 | -0.020 | -0.142 | 0.087 | 0.221 |
| 46.8 | A | 0.0229 -0.0154 -0.1581 | 0.015 | 0.007 | 0.727 | 0.071 | -0.105 | -0.010 | 0.250 |
| 51.0 | A | 0.0746 0.0267 -0.1112 | 0.137 | 0.017 | 0.303 | -0.073 | -0.203 | 0.049 | 0.152 |
| 55.5 | A | -0.0065 -0.0548 -0.1011 | 0.001 | 0.062 | 0.211 | 0.114 | 0.014 | 0.007 | 0.091 |
| 56.0 | A | -0.0937 0.1194 0.0911 | 0.179 | 0.290 | 0.169 | 0.221 | -0.174 | -0.228 | 0.213 |
| 59.8 | A | 0.0529 -0.1506 -0.1896 | 0.050 | 0.405 | 0.642 | 0.510 | -0.179 | -0.142 | 0.365 |
| 63.3 | A | -0.0104 0.0286 0.2261 | 0.002 | 0.013 | 0.814 | 0.103 | -0.037 | -0.005 | 0.276 |
| 66.2 | A | -0.0604 0.1482 -0.0279 | 0.053 | 0.320 | 0.011 | -0.060 | 0.025 | -0.130 | 0.128 |
| 67.3 | A | -0.0976 0.1482 -0.0575 | 0.134 | 0.309 | 0.047 | -0.120 | 0.079 | -0.204 | 0.163 |
| 70.5 | A | 0.0715 0.1078 -0.0828 | 0.066 | 0.149 | 0.088 | -0.115 | -0.076 | 0.099 | 0.101 |
| 71.8 | A | 0.0702 -0.0184 -0.0492 | 0.061 | 0.004 | 0.030 | 0.011 | -0.043 | -0.016 | 0.032 |
| 73.1 | A | 0.0670 -0.0682 -0.0782 | 0.054 | 0.055 | 0.073 | 0.064 | -0.062 | -0.054 | 0.061 |
| 74.9 | A | 0.0945 0.0004 -0.0038 | 0.102 | 0.000 | 0.000 | 0.000 | -0.004 | 0.000 | 0.034 |
| 75.3 | A | 0.0658 -0.1581 -0.0335 | 0.049 | 0.281 | 0.013 | 0.059 | -0.025 | -0.117 | 0.114 |
| 79.2 | A | 0.0092 -0.0471 0.0050 | 0.001 | 0.022 | 0.000 | -0.002 | 0.000 | -0.004 | 0.008 |
| 81.5 | A | -0.0693 0.2059 -0.0267 | 0.046 | 0.408 | 0.007 | -0.053 | 0.018 | -0.137 | 0.154 |
| 83.9 | A | 0.1015 -0.0959 0.1422 | 0.093 | 0.083 | 0.183 | -0.123 | 0.131 | -0.088 | 0.120 |
| 85.4 | A | 0.0723 -0.0136 -0.1549 | 0.046 | 0.002 | 0.210 | 0.018 | -0.098 | -0.009 | 0.086 |
| 87.2 | A | -0.2512 -0.1984 0.0019 | 0.529 | 0.330 | 0.000 | -0.003 | -0.004 | 0.417 | 0.286 |
| 89.0 | A | -0.1283 -0.1714 0.0662 | 0.133 | 0.237 | 0.035 | -0.091 | -0.068 | 0.177 | 0.135 |
| 92.1 | A | 0.0814 0.0419 -0.0015 | 0.050 | 0.013 | 0.000 | 0.000 | -0.001 | 0.026 | 0.021 |
| 92.5 | A | -0.0466 0.0921 -0.0528 | 0.016 | 0.063 | 0.021 | -0.036 | 0.018 | -0.032 | 0.033 |
| 97.6 | A | -0.0469 0.0088 0.1100 | 0.015 | 0.001 | 0.081 | 0.006 | -0.035 | -0.003 | 0.032 |
| 99.0 | A | 0.1387 -0.0589 -0.1189 | 0.125 | 0.023 | 0.092 | 0.046 | -0.107 | -0.053 | 0.080 |
| 99.6 | A | -0.1471 -0.2185 -0.0413 | 0.139 | 0.307 | 0.011 | 0.058 | 0.039 | 0.207 | 0.152 |
| 103.1 | A | -0.0958 0.0056 -0.0234 | 0.055 | 0.000 | 0.003 | -0.001 | 0.013 | -0.003 | 0.020 |
| 105.0 | A | 0.0428 0.0324 -0.2593 | 0.011 | 0.006 | 0.389 | -0.049 | -0.064 | 0.008 | 0.135 |
| 108.7 | A | -0.0236 -0.1126 0.0567 | 0.003 | 0.068 | 0.017 | -0.034 | -0.007 | 0.014 | 0.030 |
| 110.7 | A | 0.1227 0.0702 0.0759 | 0.078 | 0.026 | 0.030 | 0.028 | 0.048 | 0.045 | 0.045 |
| 114.3 | A | 0.1215 0.0608 0.1835 | 0.072 | 0.018 | 0.165 | 0.055 | 0.109 | 0.036 | 0.085 |
| 115.3 | A | 0.0501 0.0590 0.0762 | 0.012 | 0.017 | 0.028 | 0.022 | 0.018 | 0.014 | 0.019 |
| 117.5 | A | 0.0859 0.1492 -0.1460 | 0.034 | 0.103 | 0.098 | -0.101 | -0.058 | 0.059 | 0.078 |
| 117.9 | A | 0.0435 -0.0607 -0.1033 | 0.009 | 0.017 | 0.049 | 0.029 | -0.021 | -0.012 | 0.025 |
| 120.9 | A | -0.0279 -0.0512 -0.0503 | 0.003 | 0.011 | 0.011 | 0.011 | 0.006 | 0.006 | 0.009 |
| 122.5 | A | -0.0675 -0.0096 -0.1636 | 0.019 | 0.000 | 0.114 | 0.007 | 0.047 | 0.003 | 0.045 |
| 124.3 | A | -0.0832 -0.0176 -0.0797 | 0.029 | 0.001 | 0.026 | 0.006 | 0.027 | 0.006 | 0.019 |
| 127.9 | A | 0.1050 -0.1460 -0.0628 | 0.043 | 0.083 | 0.015 | 0.036 | -0.026 | -0.060 | 0.047 |
| 130.0 | A | -0.1913 -0.1263 0.1765 | 0.138 | 0.060 | 0.118 | -0.084 | -0.127 | 0.091 | 0.105 |
| 132.0 | A | 0.0672 0.1544 -0.1622 | 0.017 | 0.087 | 0.096 | -0.092 | -0.040 | 0.038 | 0.067 |
| 132.9 | A | 0.2684 0.2539 -0.0877 | 0.260 | 0.233 | 0.028 | -0.080 | -0.085 | 0.246 | 0.174 |
| 133.8 | A | -0.0880 0.0723 -0.0557 | 0.028 | 0.019 | 0.011 | -0.014 | 0.017 | -0.023 | 0.019 |
| 135.9 | A | -0.0826 0.1379 0.0106 | 0.024 | 0.066 | 0.000 | 0.005 | -0.003 | -0.039 | 0.030 |
| 139.2 | A | -0.1082 0.0764 0.0920 | 0.039 | 0.019 | 0.028 | 0.023 | -0.033 | -0.027 | 0.029 |
| 142.6 | A | 0.0170 0.0364 -0.1073 | 0.001 | 0.004 | 0.036 | -0.012 | -0.006 | 0.002 | 0.014 |
| 143.9 | A | 0.1990 0.1470 -0.1204 | 0.122 | 0.067 | 0.045 | -0.055 | -0.074 | 0.090 | 0.078 |
| 145.3 | A | 0.0296 0.0953 -0.3022 | 0.003 | 0.027 | 0.276 | -0.087 | -0.027 | 0.009 | 0.102 |
| 148.7 | A | 0.1294 0.1021 -0.0083 | 0.048 | 0.030 | 0.000 | -0.002 | -0.003 | 0.038 | 0.026 |
| 153.1 | A | -0.1566 -0.1208 -0.1156 | 0.067 | 0.040 | 0.036 | 0.038 | 0.049 | 0.052 | 0.048 |
| 156.1 | A | -0.1706 -0.1129 0.1607 | 0.076 | 0.033 | 0.068 | -0.047 | -0.072 | 0.050 | 0.059 |
| 158.6 | A | -0.1770 -0.0790 -0.0569 | 0.079 | 0.016 | 0.008 | 0.011 | 0.026 | 0.035 | 0.035 |
| 159.5 | A | -0.0100 0.0197 -0.0259 | 0.000 | 0.001 | 0.002 | -0.001 | 0.001 | 0.000 | 0.001 |
| 163.6 | A | -0.1145 -0.0959 0.0459 | 0.031 | 0.022 | 0.005 | -0.010 | -0.013 | 0.026 | 0.019 |
| 167.6 | A | 0.0055 -0.0730 0.0287 | 0.000 | 0.012 | 0.002 | -0.005 | 0.000 | -0.001 | 0.005 |
| 168.5 | A | 0.2877 0.0771 -0.1421 | 0.186 | 0.013 | 0.045 | -0.025 | -0.092 | 0.050 | 0.081 |
| 173.1 | A | 0.1605 -0.0356 0.1541 | 0.055 | 0.003 | 0.051 | -0.012 | 0.053 | -0.012 | 0.036 |
| 175.7 | A | -0.0480 0.0372 -0.1492 | 0.005 | 0.003 | 0.046 | -0.011 | 0.015 | -0.004 | 0.018 |
| 181.8 | A | -0.1276 0.0481 0.3828 | 0.031 | 0.004 | 0.283 | 0.036 | -0.094 | -0.012 | 0.106 |
| 189.1 | A | 0.2837 0.0926 -0.0028 | 0.144 | 0.015 | 0.000 | 0.000 | -0.001 | 0.047 | 0.053 |
| 189.8 | A | -0.2572 0.0301 -0.0471 | 0.117 | 0.002 | 0.004 | -0.003 | 0.021 | -0.014 | 0.041 |
| 196.6 | A | 0.0399 -0.0543 -0.0200 | 0.003 | 0.005 | 0.001 | 0.002 | -0.001 | -0.004 | 0.003 |
| 197.1 | A | -0.3196 0.0358 0.0096 | 0.168 | 0.002 | 0.000 | 0.001 | -0.005 | -0.019 | 0.057 |
| 200.9 | A | 0.0753 -0.1142 0.0301 | 0.009 | 0.021 | 0.001 | -0.005 | 0.004 | -0.014 | 0.010 |
| 204.8 | A | 0.0099 -0.0151 -0.0958 | 0.000 | 0.000 | 0.014 | 0.002 | -0.001 | 0.000 | 0.005 |
| 207.8 | A | -0.0471 -0.0980 -0.0826 | 0.003 | 0.014 | 0.010 | 0.012 | 0.006 | 0.007 | 0.009 |
| 211.1 | A | 0.0375 0.0014 0.0329 | 0.002 | 0.000 | 0.002 | 0.000 | 0.002 | 0.000 | 0.001 |
| 215.1 | A | -0.1638 -0.1120 0.0076 | 0.037 | 0.017 | 0.000 | -0.001 | -0.002 | 0.025 | 0.018 |
| 215.8 | A | -0.1095 -0.1765 0.2794 | 0.016 | 0.043 | 0.107 | -0.068 | -0.042 | 0.026 | 0.055 |
| 218.4 | A | -0.0132 0.1367 -0.0633 | 0.000 | 0.025 | 0.005 | -0.012 | 0.001 | -0.002 | 0.010 |
| 220.4 | A | 0.0259 0.0568 -0.1070 | 0.001 | 0.004 | 0.015 | -0.008 | -0.004 | 0.002 | 0.007 |
| 222.1 | A | 0.0074 0.0387 -0.1218 | 0.000 | 0.002 | 0.019 | -0.006 | -0.001 | 0.000 | 0.007 |
| 223.3 | A | -0.0153 0.0000 0.0713 | 0.000 | 0.000 | 0.006 | 0.000 | -0.001 | 0.000 | 0.002 |
| 224.0 | A | -0.0918 -0.0290 -0.0291 | 0.011 | 0.001 | 0.001 | 0.001 | 0.003 | 0.003 | 0.004 |
| 226.2 | A | 0.0266 0.0958 -0.0072 | 0.001 | 0.011 | 0.000 | -0.001 | 0.000 | 0.003 | 0.004 |
| 231.6 | A | 0.1772 0.0533 -0.0755 | 0.037 | 0.003 | 0.007 | -0.005 | -0.016 | 0.011 | 0.016 |
| 234.2 | A | 0.3050 -0.0963 0.0143 | 0.108 | 0.011 | 0.000 | -0.002 | 0.005 | -0.034 | 0.040 |
| 239.9 | A | 0.2927 0.0531 -0.1538 | 0.095 | 0.003 | 0.026 | -0.009 | -0.050 | 0.017 | 0.041 |
| 241.0 | A | 0.1501 0.0144 -0.1705 | 0.025 | 0.000 | 0.032 | -0.003 | -0.028 | 0.002 | 0.019 |
| 242.2 | A | 0.2943 -0.0373 0.1047 | 0.094 | 0.002 | 0.012 | -0.004 | 0.033 | -0.012 | 0.036 |
| 245.8 | A | -0.1259 0.0154 0.1119 | 0.017 | 0.000 | 0.013 | 0.002 | -0.015 | -0.002 | 0.010 |
| 248.0 | A | 0.0395 -0.0407 -0.1206 | 0.002 | 0.002 | 0.015 | 0.005 | -0.005 | -0.002 | 0.006 |
| 253.6 | A | -0.0132 0.0239 -0.0480 | 0.000 | 0.001 | 0.002 | -0.001 | 0.001 | 0.000 | 0.001 |
| 253.9 | A | -0.0252 -0.0491 -0.1877 | 0.001 | 0.002 | 0.035 | 0.009 | 0.005 | 0.001 | 0.013 |
| 255.9 | A | 0.0676 -0.0060 0.0744 | 0.004 | 0.000 | 0.005 | 0.000 | 0.005 | 0.000 | 0.003 |
| 256.7 | A | -0.0759 0.0055 -0.1479 | 0.006 | 0.000 | 0.021 | -0.001 | 0.011 | 0.000 | 0.009 |
| 257.8 | A | -0.0351 0.0282 0.0457 | 0.001 | 0.001 | 0.002 | 0.001 | -0.002 | -0.001 | 0.001 |
| 260.2 | A | 0.0528 0.0110 0.1050 | 0.003 | 0.000 | 0.010 | 0.001 | 0.005 | 0.001 | 0.004 |
| 262.2 | A | 0.0403 -0.0411 -0.0188 | 0.002 | 0.002 | 0.000 | 0.001 | -0.001 | -0.002 | 0.001 |
| 263.7 | A | 0.0415 -0.1073 -0.0522 | 0.002 | 0.011 | 0.003 | 0.005 | -0.002 | -0.004 | 0.005 |
| 269.2 | A | 0.0636 -0.0540 0.0696 | 0.004 | 0.003 | 0.004 | -0.003 | 0.004 | -0.003 | 0.003 |
| 272.7 | A | 0.0578 -0.1071 0.0336 | 0.003 | 0.010 | 0.001 | -0.003 | 0.002 | -0.005 | 0.005 |
| 275.1 | A | -0.0017 0.0259 -0.2186 | 0.000 | 0.001 | 0.040 | -0.005 | 0.000 | 0.000 | 0.014 |
| 276.9 | A | -0.0257 -0.1663 -0.0874 | 0.001 | 0.023 | 0.006 | 0.012 | 0.002 | 0.004 | 0.010 |
| 283.0 | A | -0.0910 -0.1437 0.0422 | 0.007 | 0.016 | 0.001 | -0.005 | -0.003 | 0.010 | 0.008 |
| 285.7 | A | 0.0732 0.0661 -0.1018 | 0.004 | 0.003 | 0.008 | -0.005 | -0.006 | 0.004 | 0.005 |
| 287.6 | A | 0.0261 -0.0797 -0.2077 | 0.001 | 0.005 | 0.033 | 0.013 | -0.004 | -0.002 | 0.013 |
| 290.6 | A | -0.2090 -0.0633 -0.1354 | 0.033 | 0.003 | 0.014 | 0.006 | 0.021 | 0.010 | 0.017 |
| 292.1 | A | 0.1046 0.1538 -0.0998 | 0.008 | 0.018 | 0.007 | -0.011 | -0.008 | 0.012 | 0.011 |
| 297.2 | A | 0.1333 -0.1570 0.0382 | 0.013 | 0.018 | 0.001 | -0.004 | 0.004 | -0.015 | 0.011 |
| 300.3 | A | -0.1342 -0.0450 -0.1318 | 0.013 | 0.001 | 0.012 | 0.004 | 0.013 | 0.004 | 0.009 |
| 304.4 | A | -0.1053 -0.1482 -0.1403 | 0.008 | 0.015 | 0.014 | 0.014 | 0.010 | 0.011 | 0.012 |
| 311.8 | A | 0.2154 -0.1561 0.0498 | 0.030 | 0.016 | 0.002 | -0.005 | 0.007 | -0.022 | 0.016 |
| 316.0 | A | -0.0505 -0.0935 0.1036 | 0.002 | 0.006 | 0.007 | -0.006 | -0.003 | 0.003 | 0.005 |
| 317.7 | A | 0.0343 -0.1744 -0.0434 | 0.001 | 0.019 | 0.001 | 0.005 | -0.001 | -0.004 | 0.007 |
| 320.4 | A | 0.0756 0.0217 -0.2883 | 0.004 | 0.000 | 0.052 | -0.004 | -0.014 | 0.001 | 0.018 |
| 321.8 | A | 0.0060 0.1009 0.0183 | 0.000 | 0.006 | 0.000 | 0.001 | 0.000 | 0.000 | 0.002 |
| 324.9 | A | -0.1443 -0.1404 0.0710 | 0.013 | 0.012 | 0.003 | -0.006 | -0.006 | 0.012 | 0.009 |
| 329.3 | A | -0.0755 -0.0752 0.1445 | 0.003 | 0.003 | 0.012 | -0.006 | -0.006 | 0.003 | 0.006 |
| 330.4 | A | 0.0846 -0.1438 -0.0121 | 0.004 | 0.012 | 0.000 | 0.001 | -0.001 | -0.007 | 0.005 |
| 335.5 | A | 0.0698 -0.0304 0.1656 | 0.003 | 0.001 | 0.016 | -0.003 | 0.007 | -0.001 | 0.006 |
| 338.0 | A | -0.0354 0.1621 -0.1367 | 0.001 | 0.015 | 0.010 | -0.012 | 0.003 | -0.003 | 0.009 |
| 348.3 | A | -0.3406 0.0656 -0.0039 | 0.061 | 0.002 | 0.000 | 0.000 | 0.001 | -0.012 | 0.021 |
| 352.4 | A | -0.0565 0.1627 -0.2253 | 0.002 | 0.014 | 0.026 | -0.019 | 0.007 | -0.005 | 0.014 |
| 355.9 | A | -0.0135 0.2261 0.1826 | 0.000 | 0.026 | 0.017 | 0.021 | -0.001 | -0.002 | 0.014 |
| 360.0 | A | 0.0528 0.2866 0.2039 | 0.001 | 0.040 | 0.020 | 0.029 | 0.005 | 0.007 | 0.021 |
| 375.3 | A | -0.0663 0.2216 0.0556 | 0.002 | 0.022 | 0.001 | 0.006 | -0.002 | -0.007 | 0.009 |
| 386.6 | A | -0.0025 0.0012 -0.5534 | 0.000 | 0.000 | 0.131 | 0.000 | 0.001 | 0.000 | 0.044 |
| 394.3 | A | 0.2117 -0.5063 0.0423 | 0.018 | 0.105 | 0.001 | -0.009 | 0.004 | -0.044 | 0.041 |
| 417.3 | A | -0.2003 0.3316 -0.5399 | 0.015 | 0.040 | 0.107 | -0.066 | 0.040 | -0.024 | 0.054 |
| 434.9 | A | 0.0519 -0.0628 0.1729 | 0.001 | 0.001 | 0.010 | -0.004 | 0.003 | -0.001 | 0.004 |
| 440.5 | A | 0.3419 -0.0113 0.2052 | 0.038 | 0.000 | 0.014 | -0.001 | 0.023 | -0.001 | 0.017 |
| 450.7 | A | 0.1150 0.1833 -0.1052 | 0.004 | 0.011 | 0.003 | -0.006 | -0.004 | 0.007 | 0.006 |
| 452.9 | A | 0.0486 0.0307 0.0926 | 0.001 | 0.000 | 0.003 | 0.001 | 0.001 | 0.000 | 0.001 |
| 462.1 | A | -0.4440 -0.4475 -0.1937 | 0.059 | 0.060 | 0.011 | 0.026 | 0.026 | 0.059 | 0.043 |
| 470.9 | A | -0.3513 -0.0253 0.0673 | 0.035 | 0.000 | 0.001 | 0.000 | -0.007 | 0.003 | 0.012 |
| 482.7 | A | -0.2245 -0.1882 -0.1419 | 0.014 | 0.010 | 0.006 | 0.007 | 0.009 | 0.012 | 0.010 |
| 493.7 | A | -0.1201 0.3423 -0.2502 | 0.004 | 0.031 | 0.016 | -0.022 | 0.008 | -0.011 | 0.017 |
| 501.6 | A | -0.5800 -0.2515 0.0424 | 0.085 | 0.016 | 0.000 | -0.003 | -0.006 | 0.037 | 0.034 |
| 516.1 | A | 0.2333 -0.1649 -0.4506 | 0.013 | 0.007 | 0.049 | 0.018 | -0.025 | -0.009 | 0.023 |
| 525.3 | A | 0.1487 0.0941 -0.0262 | 0.005 | 0.002 | 0.000 | -0.001 | -0.001 | 0.003 | 0.002 |
| 541.8 | A | 0.0807 0.0903 -0.2388 | 0.001 | 0.002 | 0.012 | -0.005 | -0.004 | 0.002 | 0.005 |
| 544.9 | A | -0.5111 0.2587 0.5631 | 0.056 | 0.014 | 0.068 | 0.031 | -0.062 | -0.028 | 0.046 |
| 548.8 | A | 0.2556 0.4093 -0.2754 | 0.014 | 0.035 | 0.016 | -0.024 | -0.015 | 0.022 | 0.022 |
| 566.4 | A | -0.1631 -0.1253 0.0480 | 0.005 | 0.003 | 0.000 | -0.001 | -0.002 | 0.004 | 0.003 |
| 569.1 | A | 0.1223 -0.3352 0.4940 | 0.003 | 0.022 | 0.048 | -0.033 | 0.012 | -0.008 | 0.024 |
| 573.5 | A | -0.1935 0.3821 0.1539 | 0.007 | 0.028 | 0.005 | 0.011 | -0.006 | -0.014 | 0.013 |
| 580.3 | A | 0.4336 0.1363 -0.1240 | 0.036 | 0.004 | 0.003 | -0.003 | -0.010 | 0.011 | 0.014 |
| 583.2 | A | 0.2850 0.0217 0.1573 | 0.015 | 0.000 | 0.005 | 0.001 | 0.008 | 0.001 | 0.007 |
| 585.0 | A | 0.3979 -0.1784 0.4687 | 0.030 | 0.006 | 0.041 | -0.016 | 0.035 | -0.013 | 0.025 |
| 590.5 | A | 0.9045 0.2809 0.2369 | 0.150 | 0.014 | 0.010 | 0.012 | 0.039 | 0.046 | 0.058 |
| 605.8 | A | 0.1886 0.2625 -0.4009 | 0.006 | 0.012 | 0.028 | -0.018 | -0.013 | 0.009 | 0.015 |
| 611.4 | A | -0.4307 -0.6412 -0.3119 | 0.032 | 0.070 | 0.017 | 0.034 | 0.023 | 0.047 | 0.039 |
| 613.9 | A | -0.2174 -0.6990 -0.3297 | 0.008 | 0.083 | 0.018 | 0.039 | 0.012 | 0.026 | 0.036 |
| 616.0 | A | 0.0722 -0.1974 -0.2270 | 0.001 | 0.007 | 0.009 | 0.008 | -0.003 | -0.002 | 0.005 |
| 617.3 | A | -0.7237 0.4272 0.0598 | 0.088 | 0.031 | 0.001 | 0.004 | -0.007 | -0.052 | 0.040 |
| 621.7 | A | -0.0759 -0.4447 -0.0526 | 0.001 | 0.033 | 0.000 | 0.004 | 0.001 | 0.006 | 0.011 |
| 632.7 | A | 0.1014 -0.1160 -0.1435 | 0.002 | 0.002 | 0.003 | 0.003 | -0.002 | -0.002 | 0.002 |
| 635.8 | A | -0.6455 0.3409 0.6724 | 0.066 | 0.018 | 0.071 | 0.036 | -0.068 | -0.035 | 0.052 |
| 638.8 | A | -0.0665 -0.1651 0.0808 | 0.001 | 0.004 | 0.001 | -0.002 | -0.001 | 0.002 | 0.002 |
| 645.1 | A | -0.2743 0.1842 0.0518 | 0.012 | 0.005 | 0.000 | 0.001 | -0.002 | -0.008 | 0.006 |
| 654.6 | A | -0.0049 -0.1339 0.5704 | 0.000 | 0.003 | 0.048 | -0.011 | 0.000 | 0.000 | 0.017 |
| 666.1 | A | 0.0502 0.4563 -0.0046 | 0.000 | 0.030 | 0.000 | 0.000 | 0.000 | 0.003 | 0.010 |
| 681.2 | A | 0.1718 0.0500 0.0031 | 0.004 | 0.000 | 0.000 | 0.000 | 0.000 | 0.001 | 0.001 |
| 688.2 | A | -0.1299 -0.3077 0.2657 | 0.002 | 0.013 | 0.010 | -0.011 | -0.005 | 0.005 | 0.008 |
| 690.1 | A | -0.2884 0.4475 -0.5788 | 0.011 | 0.027 | 0.045 | -0.035 | 0.022 | -0.017 | 0.028 |
| 696.2 | A | 0.0161 0.1817 -0.4836 | 0.000 | 0.004 | 0.031 | -0.012 | -0.001 | 0.000 | 0.012 |
| 709.2 | A | -0.1754 0.0752 -0.1471 | 0.004 | 0.001 | 0.003 | -0.001 | 0.003 | -0.002 | 0.002 |
| 723.9 | A | -0.2099 -0.3966 -0.1877 | 0.005 | 0.019 | 0.004 | 0.009 | 0.005 | 0.010 | 0.010 |
| 743.4 | A | -0.0644 -0.4584 0.0477 | 0.000 | 0.024 | 0.000 | -0.003 | 0.000 | 0.003 | 0.008 |
| 777.9 | A | 0.2111 -0.0169 0.3620 | 0.005 | 0.000 | 0.014 | -0.001 | 0.008 | 0.000 | 0.006 |

With ε∞, the static permittivity is:

```
 9.575   1.038  -1.559
 1.038  10.433  -0.503
-1.559  -0.503  11.916
```

Its principal values are 8.51, 10.38 and 13.03, with a mean of 10.64, of which the lattice gives 74%. It is the value at fixed cell shape, harmonic and at 0 K.

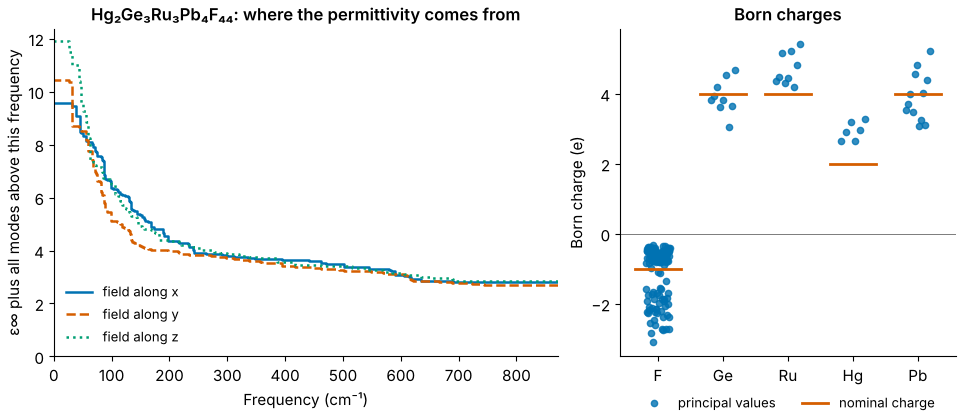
Left: the diagonal entries of the permittivity of polymorph F1 of Hg2Ge3Ru3Pb4F44, as ε∞ plus what each real polar mode adds, summed from the highest mode down, so that they reach the static values at zero frequency. Right: the three principal values of the Born charge of each site, by element.

### Longitudinal modes

A long longitudinal wave of polarisation carries its own field, which stiffens it. For a wave along the unit vector q, the dynamical matrix gains 4π(e²/4πε₀) (q·p)(q·p)′/(V q·ε∞·q) between any two polar modes. The table has the polar modes' frequencies in cm⁻¹, in order, without that field and for waves along each axis. A row needn't be one mode throughout, since the field mixes them.

| No field | q along x | q along y | q along z |
| --- | --- | --- | --- |
| 27.0 | 27.0 | 27.0 | 27.4 |
| 31.4 | 31.5 | 31.8 | 31.4 |
| 32.3 | 32.3 | 34.5 | 32.9 |
| 39.1 | 39.7 | 39.1 | 39.1 |
| 43.5 | 43.5 | 43.6 | 44.1 |
| 45.2 | 45.2 | 45.3 | 45.3 |
| 45.3 | 46.5 | 45.5 | 45.4 |
| 46.8 | 47.0 | 46.8 | 48.2 |
| 51.0 | 51.4 | 51.0 | 51.7 |
| 55.5 | 55.5 | 55.6 | 55.7 |
| 56.0 | 56.5 | 56.6 | 56.5 |
| 59.8 | 59.9 | 60.8 | 60.9 |
| 63.3 | 63.3 | 63.3 | 66.1 |
| 66.2 | 66.3 | 66.6 | 66.7 |
| 67.3 | 67.7 | 68.6 | 68.2 |
| 70.5 | 70.7 | 71.2 | 71.1 |
| 71.8 | 72.0 | 71.9 | 72.1 |
| 73.1 | 73.3 | 73.3 | 73.9 |
| 74.9 | 75.1 | 74.9 | 74.9 |
| 75.3 | 75.8 | 76.6 | 75.5 |
| 79.2 | 79.2 | 79.3 | 79.2 |
| 81.5 | 81.6 | 82.9 | 81.5 |
| 83.9 | 84.2 | 84.5 | 84.4 |
| 85.4 | 85.5 | 85.4 | 87.1 |
| 87.2 | 88.5 | 88.2 | 87.3 |
| 89.0 | 90.8 | 91.4 | 89.4 |
| 92.1 | 92.4 | 92.2 | 92.1 |
| 92.5 | 93.1 | 94.2 | 92.6 |
| 97.6 | 97.7 | 97.6 | 97.9 |
| 99.0 | 99.2 | 99.0 | 99.4 |
| 99.6 | 101.3 | 103.1 | 99.8 |
| 103.1 | 103.9 | 103.6 | 103.1 |
| 105.0 | 105.2 | 105.2 | 107.5 |
| 108.7 | 108.7 | 109.5 | 108.9 |
| 110.7 | 111.3 | 111.2 | 110.9 |
| 114.3 | 114.8 | 114.4 | 115.0 |
| 115.3 | 115.5 | 115.5 | 115.8 |
| 117.5 | 117.7 | 117.8 | 117.7 |
| 117.9 | 118.1 | 119.1 | 119.2 |
| 120.9 | 120.9 | 121.1 | 121.0 |
| 122.5 | 122.6 | 122.5 | 123.6 |
| 124.3 | 124.5 | 124.3 | 124.9 |
| 127.9 | 128.1 | 128.4 | 128.0 |
| 130.0 | 130.6 | 130.3 | 130.8 |
| 132.0 | 132.0 | 132.2 | 132.6 |
| 132.9 | 133.7 | 133.7 | 133.6 |
| 133.8 | 135.4 | 135.3 | 134.8 |
| 135.9 | 136.9 | 138.6 | 135.9 |
| 139.2 | 139.9 | 140.7 | 139.5 |
| 142.6 | 142.6 | 142.6 | 142.8 |
| 143.9 | 145.2 | 144.8 | 144.1 |
| 145.3 | 145.6 | 147.1 | 148.7 |
| 148.7 | 149.4 | 150.2 | 150.1 |
| 153.1 | 153.8 | 154.3 | 153.9 |
| 156.1 | 156.9 | 157.5 | 157.9 |
| 158.6 | 159.5 | 159.4 | 159.1 |
| 159.5 | 160.1 | 160.1 | 159.6 |
| 163.6 | 164.0 | 164.7 | 163.7 |
| 167.6 | 167.6 | 167.9 | 167.6 |
| 168.5 | 171.0 | 169.6 | 169.3 |
| 173.1 | 174.7 | 173.2 | 173.7 |
| 175.7 | 176.0 | 175.8 | 176.5 |
| 181.8 | 182.3 | 182.0 | 189.1 |
| 189.1 | 189.5 | 189.5 | 189.2 |
| 189.8 | 193.0 | 189.9 | 191.1 |
| 196.6 | 196.6 | 196.7 | 196.6 |
| 197.1 | 200.6 | 197.2 | 197.1 |
| 200.9 | 204.2 | 201.5 | 200.9 |
| 204.8 | 204.8 | 204.8 | 205.2 |
| 207.8 | 208.0 | 208.2 | 208.1 |
| 211.1 | 211.2 | 211.1 | 211.1 |
| 215.1 | 215.6 | 215.3 | 215.1 |
| 215.8 | 217.1 | 217.0 | 217.9 |
| 218.4 | 218.4 | 219.6 | 218.9 |
| 220.4 | 220.4 | 220.8 | 220.9 |
| 222.1 | 222.1 | 222.2 | 222.8 |
| 223.3 | 223.3 | 223.3 | 223.9 |
| 224.0 | 224.3 | 224.1 | 224.4 |
| 226.2 | 226.3 | 226.8 | 226.2 |
| 231.6 | 232.0 | 231.7 | 231.8 |
| 234.2 | 236.1 | 234.7 | 234.2 |
| 239.9 | 240.6 | 240.0 | 240.2 |
| 241.0 | 241.4 | 241.0 | 241.7 |
| 242.2 | 245.4 | 242.3 | 243.1 |
| 245.8 | 248.0 | 245.8 | 246.2 |
| 248.0 | 252.8 | 248.1 | 248.7 |
| 253.6 | 253.6 | 253.6 | 253.6 |
| 253.9 | 254.1 | 254.0 | 254.8 |
| 255.9 | 256.2 | 255.9 | 256.1 |
| 256.7 | 257.5 | 256.7 | 257.6 |
| 257.8 | 258.3 | 257.8 | 258.3 |
| 260.2 | 260.6 | 260.2 | 260.9 |
| 262.2 | 262.4 | 262.2 | 262.2 |
| 263.7 | 263.9 | 264.0 | 263.8 |
| 269.2 | 269.4 | 269.2 | 269.3 |
| 272.7 | 272.9 | 273.0 | 272.7 |
| 275.1 | 275.1 | 275.1 | 276.3 |
| 276.9 | 277.0 | 277.7 | 277.6 |
| 283.0 | 283.3 | 283.6 | 283.0 |
| 285.7 | 285.9 | 285.9 | 285.9 |
| 287.6 | 287.7 | 287.8 | 288.8 |
| 290.6 | 291.5 | 290.7 | 291.2 |
| 292.1 | 293.0 | 292.8 | 292.8 |
| 297.2 | 297.8 | 297.9 | 297.2 |
| 300.3 | 301.1 | 300.4 | 300.9 |
| 304.4 | 304.9 | 305.1 | 305.1 |
| 311.8 | 313.5 | 312.4 | 311.9 |
| 316.0 | 316.1 | 316.1 | 316.2 |
| 317.7 | 317.7 | 318.5 | 317.7 |
| 320.4 | 320.6 | 320.5 | 321.7 |
| 321.8 | 321.8 | 322.0 | 322.7 |
| 324.9 | 325.6 | 325.5 | 325.2 |
| 329.3 | 329.5 | 329.4 | 329.9 |
| 330.4 | 330.7 | 331.1 | 330.5 |
| 335.5 | 335.6 | 335.5 | 336.1 |
| 338.0 | 338.0 | 338.6 | 338.7 |
| 348.3 | 351.5 | 348.3 | 348.3 |
| 352.4 | 352.9 | 352.8 | 353.3 |
| 355.9 | 355.9 | 356.8 | 356.7 |
| 360.0 | 360.2 | 362.5 | 361.3 |
| 375.3 | 375.4 | 376.4 | 375.3 |
| 386.6 | 386.6 | 386.6 | 393.2 |
| 394.3 | 395.3 | 400.3 | 394.6 |
| 417.3 | 418.1 | 420.4 | 424.6 |
| 434.9 | 435.0 | 435.0 | 435.8 |
| 440.5 | 442.3 | 440.5 | 442.0 |
| 450.7 | 450.9 | 451.3 | 451.0 |
| 452.9 | 452.9 | 452.9 | 453.1 |
| 462.1 | 464.7 | 466.2 | 463.0 |
| 470.9 | 473.3 | 470.9 | 471.0 |
| 482.7 | 483.5 | 483.3 | 483.0 |
| 493.7 | 493.8 | 495.7 | 494.7 |
| 501.6 | 506.9 | 503.1 | 501.6 |
| 516.1 | 517.3 | 516.7 | 519.2 |
| 525.3 | 525.7 | 525.4 | 525.3 |
| 541.8 | 541.9 | 541.9 | 542.2 |
| 544.9 | 547.2 | 545.5 | 547.6 |
| 548.8 | 550.7 | 551.4 | 552.1 |
| 566.4 | 566.7 | 566.6 | 566.4 |
| 569.1 | 569.3 | 570.2 | 572.1 |
| 573.5 | 573.8 | 575.8 | 574.4 |
| 580.3 | 581.2 | 580.6 | 580.5 |
| 583.2 | 583.5 | 583.2 | 583.3 |
| 585.0 | 585.9 | 585.4 | 588.2 |
| 590.5 | 600.8 | 591.4 | 592.4 |
| 605.8 | 606.3 | 606.1 | 607.6 |
| 611.4 | 612.6 | 612.4 | 612.3 |
| 613.9 | 614.3 | 615.8 | 615.2 |
| 616.0 | 616.1 | 616.6 | 617.2 |
| 617.3 | 621.7 | 620.4 | 618.9 |
| 621.7 | 628.0 | 631.3 | 621.8 |
| 632.7 | 632.8 | 633.3 | 632.8 |
| 635.8 | 638.8 | 638.3 | 638.8 |
| 638.8 | 643.9 | 643.1 | 643.5 |
| 645.1 | 654.6 | 648.8 | 645.2 |
| 654.6 | 665.1 | 655.4 | 664.0 |
| 666.1 | 667.7 | 672.2 | 666.1 |
| 681.2 | 682.5 | 681.3 | 681.2 |
| 688.2 | 688.5 | 688.7 | 688.5 |
| 690.1 | 695.6 | 695.0 | 693.5 |
| 696.2 | 696.3 | 701.4 | 707.6 |
| 709.2 | 710.8 | 709.5 | 714.1 |
| 723.9 | 725.9 | 728.4 | 726.3 |
| 743.4 | 743.5 | 751.7 | 743.4 |
| 777.9 | 779.1 | 777.9 | 781.4 |

The Lyddane–Sachs–Teller relation checks the bookkeeping: the product of the squared frequencies with the field, over that without it, has to equal ε(0)/ε∞ along q. Along x the product is 3.406, and 9.575/2.811 = 3.406. Along y the product is 3.842, and 10.433/2.716 = 3.842. Along z the product is 4.197, and 11.916/2.840 = 4.197.

Over all directions the highest polar vibration reaches 782 cm⁻¹, against 778 without the field.

### Error bars

The response was calculated again on the same structure on a mesh of 4×4×2, to see how much rests on the k-points. That run printed:

```
  ε∞ (high-frequency dielectric tensor):
        2.815498     0.054778     0.026532
        0.054778     2.718128    -0.035227
        0.026532    -0.035227     2.840120
  Born effective charges Z* (e; rows j = field, columns β = displacement):
    site 0:
        -1.54813   -0.14483   -0.00818
        -0.16077   -0.78253   -0.08252
        -0.02354   -0.07171   -0.78391
    site 1:
        -2.15947   -0.35001    0.08554
        -0.41169   -0.52776    0.02309
         0.03854   -0.03613   -0.49845
    site 2:
        -0.51822    0.14923    0.03062
         0.32017   -1.88148    0.05273
         0.05583   -0.08839   -0.39101
    site 3:
        -1.29858    0.46853    0.79628
         0.39788   -0.69041   -0.33190
         0.82806   -0.40047   -1.17353
    site 4:
        -0.81141   -0.07860   -0.13855
        -0.01341   -0.72401    0.13148
        -0.00734    0.09876   -1.71481
    site 5:
        -0.86481    0.46472    0.81556
         0.30928   -0.90807   -0.74974
         0.34233   -0.61302   -1.27565
    site 6:
        -0.54738    0.22429   -0.26292
         0.28889   -1.08241    0.84300
        -0.30991    0.65229   -1.36154
    site 7:
        -0.74806    0.22493   -0.54125
         0.22284   -0.82941    0.75215
        -0.60827    0.69017   -2.00284
    site 8:
        -0.71745   -0.06458   -0.02883
         0.17388   -0.87682   -0.21364
         0.09137   -0.06547   -0.69690
    site 9:
        -2.13200   -1.14389   -0.16968
        -0.98331   -1.16160   -0.18256
        -0.14140   -0.17339   -0.45534
    site 10:
        -0.78360   -0.20590    0.03120
         0.09031   -1.70486    0.13916
         0.03126   -0.01540   -0.68218
    site 11:
        -0.82738   -0.17132    0.42550
        -0.08369   -0.77115    0.25516
         0.38164    0.20409   -1.93927
    site 12:
        -0.62871   -0.53649   -0.01897
        -0.54306   -1.36488   -0.05469
         0.08597    0.00896   -0.40204
    site 13:
        -2.42330   -1.07140   -0.40983
        -1.08863   -1.04262   -0.27089
        -0.27447   -0.15710   -0.48550
    site 14:
        -0.77267    0.01578   -0.02198
        -0.11410   -1.84646   -0.07023
         0.00702    0.01815   -0.70776
    site 15:
        -0.57942    0.04671    0.00428
         0.00603   -2.44756   -0.27340
        -0.02876   -0.02676   -0.42839
    site 16:
        -2.54931   -0.35699   -0.30745
        -0.29473   -0.58991    0.01747
        -0.00639    0.04055   -0.52802
    site 17:
        -1.43439    0.50921   -0.79618
         0.46437   -0.77682    0.47517
        -0.50111    0.30961   -1.18796
    site 18:
        -2.11428   -0.16310   -0.33308
         0.05946   -0.80506   -0.00237
        -0.01076   -0.07140   -0.74125
    site 19:
        -1.31360    0.16423   -0.63199
         0.14895   -0.81756    0.20269
        -0.76230    0.23628   -1.44843
    site 20:
        -0.71513    0.15825    0.09750
         0.22959   -1.25636   -0.50116
         0.06799   -0.41081   -1.08264
    site 21:
        -0.65694    0.30790    0.28188
         0.28844   -1.37482   -0.82290
         0.19780   -0.68955   -1.42978
    site 22:
        -0.82780    0.09359   -0.13829
         0.01827   -0.64023    0.04120
        -0.12274   -0.00116   -1.02659
    site 23:
        -1.57146    0.18950    0.46033
         0.03242   -0.68184   -0.05405
         0.26703   -0.10657   -0.83502
    site 24:
        -0.74285    0.15087   -0.06889
         0.24207   -1.64091    0.52529
        -0.09312    0.50582   -1.10437
    site 25:
        -1.03674   -0.10216    0.04784
        -0.16885   -0.75485    0.07560
         0.05679    0.04938   -0.82018
    site 26:
        -0.75660    0.19376   -0.01889
         0.08036   -1.35614    0.28530
         0.00506    0.38200   -0.90368
    site 27:
        -0.69564   -0.06500   -0.03143
         0.04915   -0.91184   -0.28597
         0.16529   -0.60130   -1.28683
    site 28:
        -0.78888    0.08207   -0.44666
         0.16833   -0.83081    0.26219
        -0.42582    0.18915   -2.03227
    site 29:
        -0.64250    0.15577   -0.24097
         0.28394   -1.04888    0.78908
        -0.49855    0.95063   -2.13207
    site 30:
        -0.43404   -0.07588    0.09509
        -0.05468   -0.43497    0.22099
        -0.03320    0.14639   -1.84093
    site 31:
        -1.34502   -1.10658   -0.14180
        -1.04690   -1.88978   -0.11771
        -0.06250   -0.04725   -0.54167
    site 32:
        -2.12966   -0.01142    0.55249
         0.09677   -0.65745    0.02533
         0.58026    0.06795   -0.97931
    site 33:
        -0.80986    0.41861   -0.04157
         0.44768   -1.67327    0.10859
         0.08925   -0.10340   -0.87720
    site 34:
        -0.49339   -0.16081    0.24244
        -0.12565   -0.51583    0.23754
         0.17318    0.25655   -1.82739
    site 35:
        -1.54744   -0.08095    0.53786
        -0.26771   -0.69366    0.20114
         0.72017    0.06241   -1.17920
    site 36:
        -0.94569   -0.26146   -0.12822
        -0.27027   -1.00367   -0.14292
        -0.12254   -0.21452   -0.88613
    site 37:
        -1.42489   -0.88424    0.43708
        -0.97757   -1.64298    0.52650
         0.45527    0.51952   -0.83979
    site 38:
        -1.79215   -0.32153   -0.66181
        -0.41795   -0.74325   -0.19981
        -0.67139   -0.14050   -1.14900
    site 39:
        -0.65540    0.16735   -0.45681
         0.22939   -0.57383    0.40124
        -0.55749    0.36296   -1.44991
    site 40:
        -0.52399    0.25064   -0.30567
         0.16158   -0.78817    0.55085
        -0.25689    0.56900   -1.19239
    site 41:
        -0.74105    0.15798    0.20161
         0.12261   -0.86379   -0.46696
         0.12129   -0.44060   -1.78513
    site 42:
        -0.57082    0.28224    0.28340
         0.39584   -1.69298   -1.20099
         0.30537   -1.00669   -1.33347
    site 43:
        -1.43832    0.29304    0.75907
         0.18220   -0.54330   -0.11170
         1.13763   -0.27051   -1.29664
    site 44:
         4.00199    0.44344    0.13602
        -0.14162    3.97865   -0.26072
        -0.32651    0.12801    4.00629
    site 45:
         3.66951    0.02036    0.07932
        -0.22854    3.82396   -0.20918
         0.03319   -0.12552    4.50356
    site 46:
         4.31529   -0.39186   -0.39335
         0.15102    3.07031   -0.21765
        -0.62288    0.08321    3.99865
    site 47:
         4.80414    0.70270   -0.18948
        -0.06140    4.75493   -0.25600
        -0.10821   -0.12331    4.45966
    site 48:
         4.41953    0.20555   -0.17708
        -0.00785    4.54894   -0.44705
        -0.38851   -0.04468    5.01323
    site 49:
         5.31427    0.08286   -0.13984
         0.43266    4.72383    0.31425
         0.21318    0.33254    4.39517
    site 50:
         2.80064   -0.36396   -0.05374
         0.25553    3.09690    0.30563
         0.26749    0.07242    2.84538
    site 51:
         3.20201   -0.26102    0.19269
         0.11039    2.75652   -0.08306
         0.04600   -0.24748    2.96750
    site 52:
         3.68126    0.20055    0.00769
         0.03771    3.65970   -0.06159
        -0.22990   -0.09694    3.90266
    site 53:
         4.29593    0.59769    0.27848
         0.39695    3.88360   -0.18358
         0.24019   -0.21040    4.68019
    site 54:
         3.19653   -0.09927   -0.12158
        -0.17429    3.24089    0.37110
        -0.17658    0.08437    3.90077
    site 55:
         4.35731    1.05090    0.54521
         0.74166    4.30675   -0.27899
         0.36663   -0.42080    4.06331
  Z* charge neutrality: 1.926e-4 e pre-enforcement
```

Its mean ε∞ is 2.7912, and its Born charges differ from the first run's by at most 0.003 e.

The mean of ε∞ is 2.79 ± 0.01. Worked out again, it changes by 0.003 with the field's response from the other k-mesh.

The mean static permittivity is 10.64 ± 0.16. Worked out again, it changes by 0.157 with every frequency raised by 0.77%, as the tests moved the first frozen mode, with its noise added in quadrature; by 0.002 with the field's response from the other k-mesh. In quadrature those give 0.157.

The error bars are numerical, and rounded up. They leave out the functional's own error, which is usually the larger, and all effects of temperature.

```
Our DFT code, HSE06 with spin, ε∞ and the Born charges: 56 atoms (P1 at rest), 3×3×2 k-points, 500 eV, 11.5 min on one NVIDIA GB200 GPU
Our DFT code, HSE06 with spin, ε∞ and the Born charges on the finer mesh: 56 atoms (P1 at rest), 4×4×2 k-points, 500 eV, 9.2 min on one NVIDIA GB200 GPU
```

### Limits

The static value is harmonic, at 0 K and fixed cell shape, and leaves out any conduction by ions or electrons.

## Infrared spectrum and reflectivity: polymorph F1 of Hg2Ge3Ru3Pb4F44

The state of this polymorph that was run is F2-1.

### The lines

A vibration absorbs infrared light if it moves charge. Its dipole p is the sum over the atoms of the Born charge times the mass-weighted eigenvector over the root of the mass. The modes are from r²SCAN+rVV10 with a Hubbard U of 3.43 eV on Ru and the Born charges from HSE06, both in our DFT code. A line's strength, averaged over directions, is 974.88 |p|² in km/mol of cells, with p in e/√amu. For the strongest, at 636 cm⁻¹ (A), that is 974.88 × 0.98501 = 960.3 km/mol, and the cell holds one formula unit.

The log of the vibrations tells of the spins and the U.

| cm⁻¹ | µm | Symmetry | Strength (km/mol per formula unit) | Share of all (%) | Share along x, y, z (%) | Kinetic energy and motion |
| --- | --- | --- | --- | --- | --- | --- |
| 27.0 | 370.5 | A | 5.70 | 0.0 | 2 12 86 | Hg 35%, Pb 33%, F 21% |
| 31.4 | 318.6 | A | 14.3 | 0.1 | 9 89 2 | F 33%, Hg 33%, Pb 18% |
| 32.3 | 309.6 | A | 20.7 | 0.1 | 1 64 36 | F 49%, Pb 22% |
| 39.1 | 255.6 | A | 9.36 | 0.1 | 97 2 2 | Pb 36%, Hg 31%, F 24% |
| 43.5 | 229.9 | A | 17.8 | 0.1 | 0 7 93 | Hg 39%, F 33% |
| 45.2 | 221.2 | A | 6.52 | 0.0 | 2 49 49 | F 32%, Pb 30%, Hg 22% |
| 45.3 | 220.8 | A | 20.8 | 0.1 | 93 2 5 | F 40%, Pb 31%, Hg 15% |
| 46.8 | 213.5 | A | 25.1 | 0.2 | 2 1 97 | F 59%, Pb 26% |
| 51.0 | 196.1 | A | 18.2 | 0.1 | 30 4 66 | Pb 37%, F 33%, Hg 16% |
| 55.5 | 180.1 | A | 12.9 | 0.1 | 0 23 77 | F 44%, Hg 20%, Pb 16% |
| 56.0 | 178.7 | A | 30.5 | 0.2 | 28 45 26 | F 39%, Pb 31% |
| 59.8 | 167.3 | A | 59.9 | 0.4 | 5 37 59 | F 46%, Hg 25% |
| 63.3 | 158.1 | A | 50.7 | 0.3 | 0 2 98 | F 42%, Pb 28%, Hg 16% |
| 66.2 | 151.1 | A | 25.7 | 0.2 | 14 83 3 | F 57%, Pb 20% |
| 67.3 | 148.6 | A | 33.9 | 0.2 | 27 63 10 | F 44%, Pb 30%, Hg 17% |
| 70.5 | 141.9 | A | 23.0 | 0.1 | 22 49 29 | F 62%, Pb 19% |
| 71.8 | 139.2 | A | 7.49 | 0.0 | 64 4 31 | F 53%, Pb 18%, Ru 17% |
| 73.1 | 136.7 | A | 14.9 | 0.1 | 29 30 40 | Pb 41%, F 39% |
| 74.9 | 133.6 | A | 8.71 | 0.1 | 100 0 0 | F 53%, Pb 27% |
| 75.3 | 132.7 | A | 29.7 | 0.2 | 14 82 4 | F 61% |
| 79.2 | 126.2 | A | 2.27 | 0.0 | 4 95 1 | F 71% |
| 81.5 | 122.8 | A | 46.7 | 0.3 | 10 88 1 | F 62% |
| 83.9 | 119.1 | A | 38.7 | 0.2 | 26 23 51 | F 48%, Pb 18%, Hg 17% |
| 85.4 | 117.2 | A | 28.7 | 0.2 | 18 1 82 | F 72% |
| 87.2 | 114.6 | A | 99.9 | 0.6 | 62 38 0 | F 52%, Pb 31% |
| 89.0 | 112.4 | A | 49.0 | 0.3 | 33 59 9 | F 68% |
| 92.1 | 108.6 | A | 8.17 | 0.0 | 79 21 0 | F 52%, Pb 32% |
| 92.5 | 108.1 | A | 13.1 | 0.1 | 16 63 21 | F 55%, Pb 24% |
| 97.6 | 102.4 | A | 14.0 | 0.1 | 15 1 84 | F 72% |
| 99.0 | 101.0 | A | 35.9 | 0.2 | 52 9 38 | F 78% |
| 99.6 | 100.4 | A | 69.3 | 0.4 | 30 67 2 | F 69% |
| 103.1 | 97.0 | A | 9.51 | 0.1 | 94 0 6 | F 72% |
| 105.0 | 95.2 | A | 68.4 | 0.4 | 3 1 96 | F 72% |
| 108.7 | 92.0 | A | 16.0 | 0.1 | 3 77 20 | F 68% |
| 110.7 | 90.4 | A | 25.1 | 0.2 | 58 19 22 | F 68% |
| 114.3 | 87.5 | A | 50.8 | 0.3 | 28 7 65 | F 66%, Pb 22% |
| 115.3 | 86.7 | A | 11.5 | 0.1 | 21 30 49 | F 78% |
| 117.5 | 85.1 | A | 49.7 | 0.3 | 14 44 42 | F 79% |
| 117.9 | 84.8 | A | 15.8 | 0.1 | 12 23 66 | F 79% |
| 120.9 | 82.7 | A | 5.78 | 0.0 | 13 44 43 | F 77% |
| 122.5 | 81.7 | A | 30.6 | 0.2 | 14 0 85 | F 78% |
| 124.3 | 80.5 | A | 13.2 | 0.1 | 51 2 47 | F 72% |
| 127.9 | 78.2 | A | 35.4 | 0.2 | 30 59 11 | F 78% |
| 130.0 | 76.9 | A | 81.6 | 0.5 | 44 19 37 | F 75% |
| 132.0 | 75.8 | A | 53.3 | 0.3 | 8 44 48 | F 78% |
| 132.9 | 75.3 | A | 141 | 0.8 | 50 45 5 | F 78% |
| 133.8 | 74.8 | A | 15.7 | 0.1 | 48 33 19 | F 85% |
| 135.9 | 73.6 | A | 25.3 | 0.2 | 26 73 0 | F 87% |
| 139.2 | 71.8 | A | 25.4 | 0.2 | 45 22 33 | F 85% |
| 142.6 | 70.1 | A | 12.8 | 0.1 | 2 10 88 | F 89% |
| 143.9 | 69.5 | A | 73.8 | 0.4 | 52 29 19 | F 86% |
| 145.3 | 68.8 | A | 98.7 | 0.6 | 1 9 90 | F 83% |
| 148.7 | 67.3 | A | 26.5 | 0.2 | 61 38 0 | F 79% |
| 153.1 | 65.3 | A | 51.2 | 0.3 | 47 28 25 | F 83% |
| 156.1 | 64.1 | A | 66.0 | 0.4 | 43 19 38 | F 79% |
| 158.6 | 63.1 | A | 39.8 | 0.2 | 77 15 8 | F 86% |
| 159.5 | 62.7 | A | 1.13 | 0.0 | 9 33 58 | F 83% |
| 163.6 | 61.1 | A | 23.8 | 0.1 | 54 38 9 | F 88% |
| 167.6 | 59.7 | A | 6.02 | 0.0 | 0 86 13 | F 82% |
| 168.5 | 59.3 | A | 106 | 0.6 | 76 5 19 | F 83% |
| 173.1 | 57.8 | A | 49.5 | 0.3 | 51 2 47 | F 84% |
| 175.7 | 56.9 | A | 25.3 | 0.2 | 9 5 86 | F 80% |
| 181.8 | 55.0 | A | 161 | 1.0 | 10 1 89 | F 91% |
| 189.1 | 52.9 | A | 86.8 | 0.5 | 90 10 0 | F 89% |
| 189.8 | 52.7 | A | 67.5 | 0.4 | 95 1 3 | F 87% |
| 196.6 | 50.9 | A | 4.82 | 0.0 | 32 60 8 | F 87% |
| 197.1 | 50.7 | A | 101 | 0.6 | 99 1 0 | F 85% |
| 200.9 | 49.8 | A | 19.1 | 0.1 | 29 66 5 | F 84% |
| 204.8 | 48.8 | A | 9.26 | 0.1 | 1 2 97 | F 88% |
| 207.8 | 48.1 | A | 18.2 | 0.1 | 12 51 37 | F 86% |
| 211.1 | 47.4 | A | 2.42 | 0.0 | 56 0 43 | F 95% |
| 215.1 | 46.5 | A | 38.4 | 0.2 | 68 32 0 | F 94% |
| 215.8 | 46.3 | A | 118 | 0.7 | 10 26 64 | F 94% |
| 218.4 | 45.8 | A | 22.3 | 0.1 | 1 82 18 | F 95% |
| 220.4 | 45.4 | A | 15.0 | 0.1 | 4 21 75 | F 95% |
| 222.1 | 45.0 | A | 16.0 | 0.1 | 0 9 91 | F 95% |
| 223.3 | 44.8 | A | 5.18 | 0.0 | 4 0 96 | F 93% |
| 224.0 | 44.6 | A | 9.87 | 0.1 | 83 8 8 | F 95% |
| 226.2 | 44.2 | A | 9.69 | 0.1 | 7 92 1 | F 93% |
| 231.6 | 43.2 | A | 38.9 | 0.2 | 79 7 14 | F 96% |
| 234.2 | 42.7 | A | 99.9 | 0.6 | 91 9 0 | F 87% |
| 239.9 | 41.7 | A | 109 | 0.7 | 76 3 21 | F 86% |
| 241.0 | 41.5 | A | 50.5 | 0.3 | 43 0 56 | F 87% |
| 242.2 | 41.3 | A | 96.5 | 0.6 | 88 1 11 | F 86% |
| 245.8 | 40.7 | A | 27.9 | 0.2 | 55 1 44 | F 88% |
| 248.0 | 40.3 | A | 17.3 | 0.1 | 9 9 82 | F 92% |
| 253.6 | 39.4 | A | 2.98 | 0.0 | 6 19 76 | F 95% |
| 253.9 | 39.4 | A | 37.3 | 0.2 | 2 6 92 | F 92% |
| 255.9 | 39.1 | A | 9.89 | 0.1 | 45 0 55 | F 95% |
| 256.7 | 39.0 | A | 27.0 | 0.2 | 21 0 79 | F 91% |
| 257.8 | 38.8 | A | 4.01 | 0.0 | 30 19 51 | F 96% |
| 260.2 | 38.4 | A | 13.6 | 0.1 | 20 1 79 | F 94% |
| 262.2 | 38.1 | A | 3.58 | 0.0 | 44 46 10 | F 89% |
| 263.7 | 37.9 | A | 15.6 | 0.1 | 11 72 17 | F 93% |
| 269.2 | 37.2 | A | 11.5 | 0.1 | 34 25 41 | F 91% |
| 272.7 | 36.7 | A | 15.5 | 0.1 | 21 72 7 | F 90% |
| 275.1 | 36.4 | A | 47.2 | 0.3 | 0 1 99 | F 88% |
| 276.9 | 36.1 | A | 35.0 | 0.2 | 2 77 21 | F 85% |
| 283.0 | 35.3 | A | 29.9 | 0.2 | 27 67 6 | F 87% |
| 285.7 | 35.0 | A | 19.6 | 0.1 | 27 22 52 | F 84% |
| 287.6 | 34.8 | A | 48.9 | 0.3 | 1 13 86 | F 85% |
| 290.6 | 34.4 | A | 64.4 | 0.4 | 66 6 28 | F 84% |
| 292.1 | 34.2 | A | 43.4 | 0.3 | 25 53 22 | F 85% |
| 297.2 | 33.7 | A | 42.8 | 0.3 | 41 56 3 | F 85% |
| 300.3 | 33.3 | A | 36.5 | 0.2 | 48 5 46 | F 85% |
| 304.4 | 32.8 | A | 51.4 | 0.3 | 21 42 37 | F 88% |
| 311.8 | 32.1 | A | 71.4 | 0.4 | 63 33 3 | F 89% |
| 316.0 | 31.7 | A | 21.5 | 0.1 | 12 40 49 | F 85% |
| 317.7 | 31.5 | A | 32.6 | 0.2 | 4 91 6 | F 87% |
| 320.4 | 31.2 | A | 87.1 | 0.5 | 6 1 93 | F 86% |
| 321.8 | 31.1 | A | 10.3 | 0.1 | 0 96 3 | F 93% |
| 324.9 | 30.8 | A | 44.4 | 0.3 | 46 43 11 | F 76%, Ge 22% |
| 329.3 | 30.4 | A | 31.4 | 0.2 | 18 18 65 | F 85% |
| 330.4 | 30.3 | A | 27.3 | 0.2 | 26 74 1 | F 94% |
| 335.5 | 29.8 | A | 32.4 | 0.2 | 15 3 83 | F 91% |
| 338.0 | 29.6 | A | 45.1 | 0.3 | 3 57 40 | F 96% |
| 348.3 | 28.7 | A | 117 | 0.7 | 96 4 0 | F 74%, Ge 24% |
| 352.4 | 28.4 | A | 78.4 | 0.5 | 4 33 63 | F 80%, Ge 18% |
| 355.9 | 28.1 | A | 82.5 | 0.5 | 0 60 39 | F 69%, Ge 30% |
| 360.0 | 27.8 | A | 123 | 0.7 | 2 65 33 | F 66%, Ge 30% |
| 375.3 | 26.6 | A | 55.2 | 0.3 | 8 87 5 | F 86% |
| 386.6 | 25.9 | A | 299 | 1.8 | 0 0 100 | F 95% |
| 394.3 | 25.4 | A | 295 | 1.8 | 15 85 1 | F 94% |
| 417.3 | 24.0 | A | 430 | 2.6 | 9 25 66 | F 94% |
| 434.9 | 23.0 | A | 35.6 | 0.2 | 7 11 82 | F 97% |
| 440.5 | 22.7 | A | 155 | 0.9 | 73 0 26 | F 97% |
| 450.7 | 22.2 | A | 56.5 | 0.3 | 23 58 19 | F 98%; stretches Ge–F |
| 452.9 | 22.1 | A | 11.6 | 0.1 | 20 8 72 | F 99%; stretches Ge–F |
| 462.1 | 21.6 | A | 424 | 2.5 | 45 46 9 | F 96% |
| 470.9 | 21.2 | A | 125 | 0.7 | 96 0 4 | F 96%; stretches Ge–F |
| 482.7 | 20.7 | A | 103 | 0.6 | 48 33 19 | F 95% |
| 493.7 | 20.3 | A | 189 | 1.1 | 7 60 32 | F 97% |
| 501.6 | 19.9 | A | 391 | 2.3 | 84 16 0 | F 93% |
| 516.1 | 19.4 | A | 278 | 1.7 | 19 10 71 | F 93% |
| 525.3 | 19.0 | A | 30.9 | 0.2 | 70 28 2 | F 91% |
| 541.8 | 18.5 | A | 69.9 | 0.4 | 9 11 80 | F 94% |
| 544.9 | 18.4 | A | 629 | 3.8 | 40 10 49 | F 87% |
| 548.8 | 18.2 | A | 301 | 1.8 | 21 54 25 | F 88% |
| 566.4 | 17.7 | A | 43.5 | 0.3 | 60 35 5 | F 93% |
| 569.1 | 17.6 | A | 362 | 2.2 | 4 30 66 | F 91% |
| 573.5 | 17.4 | A | 202 | 1.2 | 18 70 11 | F 88%; stretches Ge–F |
| 580.3 | 17.2 | A | 216 | 1.3 | 85 8 7 | F 85%; stretches Ge–F |
| 583.2 | 17.1 | A | 104 | 0.6 | 76 0 23 | F 86%; stretches Ge–F |
| 585.0 | 17.1 | A | 400 | 2.4 | 39 8 54 | F 93% |
| 590.5 | 16.9 | A | 929 | 5.6 | 86 8 6 | F 79% |
| 605.8 | 16.5 | A | 259 | 1.5 | 13 26 61 | F 80%, Ge 15%; stretches Ge–F |
| 611.4 | 16.4 | A | 676 | 4.0 | 27 59 14 | F 83% |
| 613.9 | 16.3 | A | 628 | 3.8 | 7 76 17 | F 83%; stretches Ge–F |
| 616.0 | 16.2 | A | 93.3 | 0.6 | 5 41 54 | F 85%; stretches Ge–F |
| 617.3 | 16.2 | A | 692 | 4.1 | 74 26 1 | F 82% |
| 621.7 | 16.1 | A | 201 | 1.2 | 3 96 1 | F 88% |
| 632.7 | 15.8 | A | 43.2 | 0.3 | 23 30 46 | F 99%; stretches Ge–F |
| 635.8 | 15.7 | A | 960 | 5.7 | 42 12 46 | F 74%, Ru 23% |
| 638.8 | 15.7 | A | 37.2 | 0.2 | 12 71 17 | F 87% |
| 645.1 | 15.5 | A | 109 | 0.7 | 67 30 2 | F 81%, Ru 18% |
| 654.6 | 15.3 | A | 335 | 2.0 | 0 5 95 | F 80%, Ru 19% |
| 666.1 | 15.0 | A | 205 | 1.2 | 1 99 0 | F 88% |
| 681.2 | 14.7 | A | 31.2 | 0.2 | 92 8 0 | F 95%; stretches Ge–F |
| 688.2 | 14.5 | A | 178 | 1.1 | 9 52 39 | F 86%; stretches Ge–F |
| 690.1 | 14.5 | A | 603 | 3.6 | 13 32 54 | F 80%, Ru 17% |
| 696.2 | 14.4 | A | 260 | 1.6 | 0 12 88 | F 77%, Ru 22% |
| 709.2 | 14.1 | A | 56.6 | 0.3 | 53 10 37 | F 79%, Ru 21% |
| 723.9 | 13.8 | A | 231 | 1.4 | 19 66 15 | F 83%, Ru 17% |
| 743.4 | 13.5 | A | 211 | 1.3 | 2 97 1 | F 72%, Ge 27%; stretches Ge–F |
| 777.9 | 12.9 | A | 171 | 1.0 | 25 0 74 | F 74%, Ge 26%; stretches Ge–F |

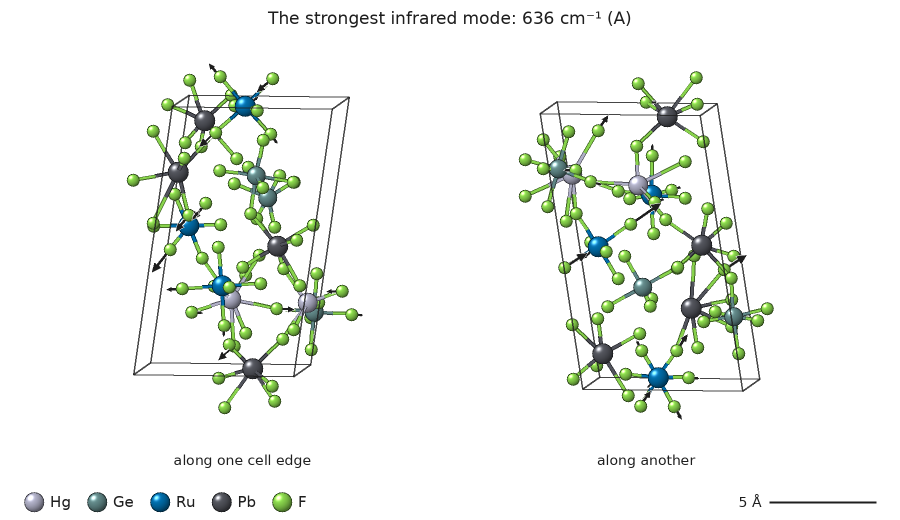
The strongest infrared mode of polymorph F1 of Hg2Ge3Ru3Pb4F44, at 636 cm⁻¹ (A). Its kinetic energy and motion: F 74%, Ru 23%. The arrows give the atoms' displacements, much enlarged and seen along two edges of the cell. Those under 15% of the largest are left out.

### The spectrum

A line's oscillator tensor is S(αβ) = 4π(e²/4πε₀) p(α) p(β)/V, with e²/4πε₀ = 14.400 eV Å and V = 771.56 Å³, times 521.47² to put it in cm⁻². With ε∞, from the permittivity's run, in the last row:

| cm⁻¹ | S xx | yy | zz | yz | xz | xy |
| --- | --- | --- | --- | --- | --- | --- |
| 27.0 | 6 | 47 | 320 | 122 | 43 | 17 |
| 31.4 | 83 | 832 | 20 | -128 | -40 | 262 |
| 32.3 | 10 | 862 | 482 | -645 | -68 | 91 |
| 39.1 | 591 | 12 | 9 | 11 | -74 | -84 |
| 43.5 | 0 | 81 | 1084 | 296 | -7 | -2 |
| 45.2 | 10 | 209 | 207 | -208 | -47 | 47 |
| 45.3 | 1269 | 25 | 66 | -41 | -290 | 179 |
| 46.8 | 34 | 15 | 1594 | 155 | -231 | -23 |
| 51.0 | 355 | 45 | 788 | -189 | -529 | 127 |
| 55.5 | 3 | 191 | 652 | 353 | 42 | 23 |
| 56.0 | 560 | 909 | 529 | 693 | -544 | -714 |
| 59.8 | 178 | 1446 | 2292 | 1820 | -639 | -508 |
| 63.3 | 7 | 52 | 3259 | 412 | -150 | -19 |
| 66.2 | 233 | 1401 | 50 | -264 | 108 | -571 |
| 67.3 | 607 | 1400 | 211 | -543 | 358 | -922 |
| 70.5 | 326 | 742 | 438 | -570 | -378 | 492 |
| 71.8 | 314 | 22 | 154 | 58 | -220 | -82 |
| 73.1 | 286 | 297 | 390 | 340 | -334 | -291 |
| 74.9 | 569 | 0 | 1 | 0 | -23 | 2 |
| 75.3 | 276 | 1593 | 72 | 338 | -141 | -663 |
| 79.2 | 5 | 141 | 2 | -15 | 3 | -28 |
| 81.5 | 307 | 2705 | 46 | -351 | 118 | -911 |
| 83.9 | 657 | 586 | 1290 | -869 | 921 | -620 |
| 85.4 | 334 | 12 | 1530 | 134 | -715 | -63 |
| 87.2 | 4024 | 2510 | 0 | -24 | -30 | 3178 |
| 89.0 | 1050 | 1874 | 279 | -723 | -541 | 1403 |
| 92.1 | 423 | 112 | 0 | -4 | -8 | 218 |
| 92.5 | 139 | 541 | 177 | -310 | 157 | -274 |
| 97.6 | 141 | 5 | 771 | 62 | -329 | -26 |
| 99.0 | 1227 | 221 | 902 | 447 | -1052 | -521 |
| 99.6 | 1380 | 3043 | 109 | 576 | 388 | 2050 |
| 103.1 | 585 | 2 | 35 | -8 | 143 | -34 |
| 105.0 | 117 | 67 | 4290 | -536 | -708 | 88 |
| 108.7 | 35 | 809 | 205 | -407 | -85 | 169 |
| 110.7 | 959 | 314 | 368 | 340 | 594 | 549 |
| 114.3 | 942 | 236 | 2148 | 712 | 1423 | 471 |
| 115.3 | 160 | 222 | 370 | 287 | 243 | 188 |
| 117.5 | 471 | 1419 | 1359 | -1389 | -800 | 818 |
| 117.9 | 120 | 235 | 681 | 400 | -286 | -168 |
| 120.9 | 50 | 167 | 162 | 164 | 90 | 91 |
| 122.5 | 290 | 6 | 1708 | 100 | 704 | 41 |
| 124.3 | 442 | 20 | 405 | 89 | 423 | 93 |
| 127.9 | 703 | 1360 | 252 | 585 | -421 | -978 |
| 130.0 | 2334 | 1018 | 1987 | -1422 | -2154 | 1541 |
| 132.0 | 288 | 1519 | 1678 | -1597 | -695 | 661 |
| 132.9 | 4594 | 4112 | 491 | -1420 | -1501 | 4347 |
| 133.8 | 494 | 333 | 198 | -257 | 313 | -406 |
| 135.9 | 436 | 1213 | 7 | 94 | -56 | -727 |
| 139.2 | 747 | 372 | 540 | 448 | -635 | -527 |
| 142.6 | 18 | 85 | 734 | -249 | -116 | 39 |
| 143.9 | 2525 | 1378 | 925 | -1129 | -1528 | 1866 |
| 145.3 | 56 | 579 | 5825 | -1836 | -571 | 180 |
| 148.7 | 1068 | 664 | 4 | -54 | -68 | 842 |
| 153.1 | 1564 | 931 | 853 | 891 | 1155 | 1207 |
| 156.1 | 1856 | 813 | 1647 | -1158 | -1749 | 1229 |
| 158.6 | 1999 | 398 | 206 | 286 | 642 | 891 |
| 159.5 | 6 | 25 | 43 | -33 | 17 | -13 |
| 163.6 | 836 | 587 | 134 | -281 | -335 | 701 |
| 167.6 | 2 | 339 | 52 | -133 | 10 | -25 |
| 168.5 | 5278 | 379 | 1288 | -698 | -2607 | 1414 |
| 173.1 | 1644 | 81 | 1515 | -350 | 1578 | -364 |
| 175.7 | 147 | 88 | 1421 | -354 | 456 | -114 |
| 181.8 | 1038 | 147 | 9345 | 1174 | -3115 | -391 |
| 189.1 | 5134 | 547 | 0 | -17 | -51 | 1675 |
| 189.8 | 4219 | 58 | 141 | -90 | 772 | -493 |
| 196.6 | 102 | 188 | 26 | 69 | -51 | -138 |
| 197.1 | 6513 | 82 | 6 | 22 | -195 | -729 |
| 200.9 | 361 | 832 | 58 | -219 | 144 | -548 |
| 204.8 | 6 | 15 | 585 | 92 | -60 | -10 |
| 207.8 | 142 | 612 | 435 | 516 | 248 | 294 |
| 211.1 | 90 | 0 | 69 | 3 | 79 | 3 |
| 215.1 | 1711 | 801 | 4 | -54 | -79 | 1170 |
| 215.8 | 765 | 1986 | 4980 | -3145 | -1951 | 1232 |
| 218.4 | 11 | 1191 | 255 | -552 | 53 | -115 |
| 220.4 | 43 | 206 | 730 | -388 | -177 | 94 |
| 222.1 | 4 | 96 | 946 | -301 | -58 | 18 |
| 223.3 | 15 | 0 | 324 | 0 | -70 | 0 |
| 224.0 | 538 | 54 | 54 | 54 | 170 | 170 |
| 226.2 | 45 | 586 | 3 | -44 | -12 | 163 |
| 231.6 | 2003 | 181 | 363 | -256 | -853 | 602 |
| 234.2 | 5932 | 591 | 13 | -88 | 277 | -1872 |
| 239.9 | 5464 | 180 | 1508 | -521 | -2871 | 991 |
| 241.0 | 1436 | 13 | 1855 | -157 | -1632 | 138 |
| 242.2 | 5522 | 89 | 700 | -249 | 1966 | -699 |
| 245.8 | 1011 | 15 | 799 | 110 | -899 | -124 |
| 248.0 | 100 | 106 | 928 | 313 | -304 | -103 |
| 253.6 | 11 | 37 | 147 | -73 | 41 | -20 |
| 253.9 | 40 | 154 | 2248 | 588 | 301 | 79 |
| 255.9 | 291 | 2 | 353 | -29 | 321 | -26 |
| 256.7 | 368 | 2 | 1396 | -52 | 716 | -27 |
| 257.8 | 79 | 51 | 133 | 82 | -102 | -63 |
| 260.2 | 178 | 8 | 703 | 73 | 354 | 37 |
| 262.2 | 103 | 108 | 23 | 49 | -48 | -106 |
| 263.7 | 110 | 734 | 174 | 357 | -138 | -284 |
| 269.2 | 258 | 186 | 309 | -240 | 283 | -219 |
| 272.7 | 213 | 732 | 72 | -230 | 124 | -395 |
| 275.1 | 0 | 43 | 3048 | -361 | 23 | -3 |
| 276.9 | 42 | 1763 | 488 | 927 | 143 | 273 |
| 283.0 | 529 | 1316 | 113 | -386 | -245 | 834 |
| 285.7 | 341 | 278 | 660 | -429 | -475 | 308 |
| 287.6 | 43 | 405 | 2752 | 1055 | -345 | -133 |
| 290.6 | 2786 | 256 | 1168 | 546 | 1804 | 844 |
| 292.1 | 698 | 1508 | 635 | -978 | -666 | 1026 |
| 297.2 | 1134 | 1572 | 93 | -383 | 325 | -1335 |
| 300.3 | 1149 | 129 | 1108 | 379 | 1128 | 385 |
| 304.4 | 707 | 1401 | 1255 | 1326 | 942 | 996 |
| 311.8 | 2959 | 1554 | 158 | -496 | 684 | -2145 |
| 316.0 | 163 | 558 | 684 | -618 | -333 | 301 |
| 317.7 | 75 | 1939 | 120 | 483 | -95 | -381 |
| 320.4 | 364 | 30 | 5301 | -399 | -1390 | 105 |
| 321.8 | 2 | 650 | 21 | 118 | 7 | 39 |
| 324.9 | 1327 | 1257 | 321 | -636 | -653 | 1292 |
| 329.3 | 363 | 361 | 1331 | -693 | -695 | 362 |
| 330.4 | 457 | 1318 | 9 | 111 | -65 | -776 |
| 335.5 | 310 | 59 | 1750 | -321 | 737 | -135 |
| 338.0 | 80 | 1677 | 1191 | -1413 | 308 | -366 |
| 348.3 | 7399 | 275 | 1 | -16 | 85 | -1426 |
| 352.4 | 203 | 1688 | 3236 | -2337 | 811 | -586 |
| 355.9 | 12 | 3261 | 2126 | 2633 | -157 | -195 |
| 360.0 | 177 | 5238 | 2652 | 3727 | 686 | 964 |
| 375.3 | 281 | 3132 | 197 | 786 | -235 | -938 |
| 386.6 | 0 | 0 | 19533 | -43 | 88 | 0 |
| 394.3 | 2860 | 16349 | 114 | -1365 | 571 | -6837 |
| 417.3 | 2558 | 7014 | 18588 | -11418 | 6896 | -4236 |
| 434.9 | 172 | 252 | 1907 | -693 | 572 | -208 |
| 440.5 | 7455 | 8 | 2684 | -148 | 4473 | -246 |
| 450.7 | 844 | 2144 | 705 | -1230 | -772 | 1345 |
| 452.9 | 150 | 60 | 547 | 181 | 287 | 95 |
| 462.1 | 12575 | 12771 | 2393 | 5528 | 5485 | 12672 |
| 470.9 | 7871 | 41 | 289 | -109 | -1509 | 567 |
| 482.7 | 3214 | 2259 | 1284 | 1703 | 2031 | 2694 |
| 493.7 | 921 | 7471 | 3993 | -5462 | 1917 | -2623 |
| 501.6 | 21451 | 4033 | 115 | -680 | -1569 | 9301 |
| 516.1 | 3472 | 1734 | 12949 | 4738 | -6705 | -2454 |
| 525.3 | 1411 | 565 | 44 | -157 | -249 | 893 |
| 541.8 | 415 | 520 | 3638 | -1376 | -1229 | 465 |
| 544.9 | 16660 | 4269 | 20222 | 9291 | -18355 | -8433 |
| 548.8 | 4168 | 10684 | 4837 | -7188 | -4490 | 6673 |
| 566.4 | 1696 | 1001 | 147 | -384 | -500 | 1303 |
| 569.1 | 954 | 7165 | 15566 | -10561 | 3855 | -2615 |
| 573.5 | 2389 | 9312 | 1511 | 3752 | -1900 | -4716 |
| 580.3 | 11993 | 1185 | 981 | -1078 | -3430 | 3769 |
| 583.2 | 5180 | 30 | 1578 | 218 | 2859 | 395 |
| 585.0 | 10098 | 2030 | 14007 | -5332 | 11893 | -4527 |
| 590.5 | 52181 | 5031 | 3578 | 4243 | 13664 | 16202 |
| 605.8 | 2269 | 4394 | 10251 | -6712 | -4823 | 3158 |
| 611.4 | 11833 | 26217 | 6205 | 12755 | 8569 | 17613 |
| 613.9 | 3014 | 31162 | 6934 | 14700 | 4572 | 9692 |
| 616.0 | 332 | 2485 | 3287 | 2858 | -1045 | -909 |
| 617.3 | 33401 | 11639 | 228 | 1630 | -2762 | -19717 |
| 621.7 | 367 | 12610 | 176 | 1491 | 254 | 2151 |
| 632.7 | 656 | 858 | 1313 | 1062 | -928 | -750 |
| 635.8 | 26572 | 7410 | 28836 | 14618 | -27681 | -14033 |
| 638.8 | 282 | 1738 | 417 | -851 | -343 | 700 |
| 645.1 | 4800 | 2163 | 171 | 608 | -906 | -3222 |
| 654.6 | 2 | 1144 | 20751 | -4873 | -179 | 42 |
| 666.1 | 160 | 13280 | 1 | -134 | -15 | 1460 |
| 681.2 | 1882 | 159 | 1 | 10 | 34 | 548 |
| 688.2 | 1077 | 6037 | 4502 | -5213 | -2201 | 2549 |
| 690.1 | 5303 | 12772 | 21363 | -16518 | 10644 | -8230 |
| 696.2 | 16 | 2105 | 14914 | -5604 | -496 | 186 |
| 709.2 | 1962 | 361 | 1379 | -706 | 1645 | -842 |
| 723.9 | 2811 | 10033 | 2246 | 4747 | 2513 | 5310 |
| 743.4 | 264 | 13400 | 145 | -1395 | -196 | 1881 |
| 777.9 | 2843 | 18 | 8357 | -389 | 4874 | -227 |
| ε∞ | 2.811 | 2.716 | 2.840 | -0.036 | 0.025 | 0.052 |

Each line is a damped oscillator, which adds S/(ω₀² − ω² − iγω) to ε∞. A harmonic calculation gives no γ, so for drawing and tabulating the curves it is set to 3 cm⁻¹ plus 2% of ω₀, which is a setting and not a result. The peaks' heights rest on that, and their areas don't. With the complex index N = √ε, the reflectivity at normal incidence is |(N − 1)/(N + 1)|² and the absorption coefficient is 4πω Im N, with ω in cm⁻¹. Where a line is strong enough for its longitudinal frequency to lie well above it compared with the damping, the real part of the permittivity along its polarisation is negative over much of the range between the two, so light of that polarisation is strongly reflected there (a reststrahlen band), with a peak reflectivity that depends on the assumed damping. The permittivity has off-diagonal entries, which mix the polarisations, so these curves from its diagonal are approximate.

| cm⁻¹ | ε xx (real, imaginary) | ε yy (real, imaginary) | ε zz (real, imaginary) | Reflectivity along x, y, z (%) | Mean absorption (cm⁻¹) |
| --- | --- | --- | --- | --- | --- |
| 10 | 9.70, 0.05 | 10.71, 0.12 | 12.20, 0.12 | 26.4 28.3 30.8 | 1.84 |
| 20 | 10.14, 0.15 | 11.92, 0.44 | 13.44, 0.47 | 27.3 30.4 32.7 | 12.7 |
| 30 | 11.40, 0.90 | 16.97, 7.96 | 14.01, 3.04 | 29.6 40.0 34.1 | 186 |
| 40 | 10.57, 4.38 | 8.22, 1.36 | 16.73, 3.21 | 30.4 23.7 37.4 | 216 |
| 50 | 8.01, 3.14 | 11.14, 1.72 | 9.56, 7.74 | 25.0 29.4 33.6 | 413 |
| 60 | 8.41, 2.07 | 9.46, 8.18 | 9.17, 14.47 | 24.6 34.2 42.9 | 900 |
| 70 | 9.79, 3.93 | 6.07, 7.41 | 2.94, 4.46 | 28.8 30.8 21.8 | 890 |
| 80 | 10.84, 3.32 | 8.85, 8.54 | 7.42, 2.58 | 29.9 34.3 23.1 | 764 |
| 90 | 2.15, 8.07 | -0.57, 8.58 | 4.91, 2.91 | 34.2 41.1 18.6 | 1710 |
| 100 | 4.05, 6.51 | 1.02, 7.54 | 7.57, 5.07 | 28.3 34.9 27.3 | 1691 |
| 110 | 6.29, 3.26 | 2.89, 3.07 | 5.02, 4.73 | 22.0 16.1 23.6 | 1112 |
| 120 | 6.69, 2.58 | 3.27, 3.00 | 3.59, 5.41 | 21.6 16.1 25.1 | 1235 |
| 130 | 8.69, 8.34 | 6.10, 7.73 | 4.63, 6.27 | 33.9 31.5 27.7 | 2136 |
| 140 | 3.90, 4.10 | -0.03, 3.36 | 5.51, 4.26 | 20.7 25.6 22.9 | 1813 |
| 150 | 4.70, 3.82 | 0.73, 2.38 | 0.66, 3.60 | 20.7 15.8 22.6 | 1876 |
| 160 | 3.50, 4.30 | 0.90, 1.57 | 2.06, 2.07 | 21.2 9.4 10.8 | 1569 |
| 170 | 2.51, 5.88 | 1.36, 1.00 | 4.51, 3.05 | 27.3 4.2 18.2 | 1768 |
| 180 | 4.62, 2.69 | 2.39, 0.48 | 4.64, 7.09 | 17.4 5.0 29.8 | 1615 |
| 190 | 3.10, 8.47 | 2.88, 0.77 | 0.26, 1.62 | 34.1 7.5 15.1 | 2211 |
| 200 | -0.75, 4.21 | 3.37, 1.03 | 2.75, 0.92 | 33.0 9.8 7.4 | 1789 |
| 210 | 2.49, 1.58 | 3.74, 1.20 | 4.08, 1.73 | 9.0 11.4 13.7 | 1060 |
| 220 | 3.19, 1.70 | 2.11, 1.81 | 1.96, 2.87 | 11.2 9.5 15.2 | 1761 |
| 230 | 5.81, 3.69 | 2.63, 0.76 | 2.91, 1.13 | 22.0 6.6 8.5 | 1242 |
| 240 | 1.99, 7.45 | 2.91, 0.49 | 3.79, 2.71 | 32.8 7.1 15.9 | 2508 |
| 250 | -0.74, 1.91 | 3.40, 0.35 | 3.07, 2.06 | 30.6 9.0 12.2 | 1922 |
| 260 | 0.96, 0.96 | 3.90, 0.54 | 2.18, 1.76 | 4.6 11.0 9.3 | 1242 |
| 270 | 1.98, 0.65 | 4.15, 0.87 | 3.42, 1.29 | 3.9 12.3 10.6 | 887 |
| 280 | 2.89, 0.74 | 3.82, 1.31 | 3.02, 1.48 | 7.5 11.9 10.0 | 1128 |
| 290 | 3.05, 1.88 | 3.80, 1.38 | 2.68, 2.10 | 11.4 12.0 11.6 | 1778 |
| 300 | 2.46, 1.45 | 3.51, 1.24 | 3.05, 1.27 | 8.4 10.8 9.4 | 1420 |
| 310 | 2.76, 1.44 | 3.83, 1.28 | 3.50, 1.01 | 9.1 11.9 10.2 | 1312 |
| 320 | 2.61, 0.93 | 3.42, 1.51 | 3.50, 2.40 | 7.0 11.2 14.3 | 1736 |
| 330 | 2.77, 0.88 | 3.39, 1.28 | 3.05, 1.43 | 7.4 10.5 9.9 | 1386 |
| 340 | 3.43, 0.89 | 3.55, 1.03 | 3.07, 1.18 | 9.8 10.5 9.2 | 1195 |
| 350 | 2.21, 2.12 | 4.44, 1.45 | 4.04, 1.53 | 11.1 14.1 13.1 | 2001 |
| 360 | 2.36, 0.54 | 3.09, 2.44 | 3.06, 1.73 | 5.1 13.7 10.9 | 1962 |
| 370 | 2.95, 0.31 | 3.39, 1.13 | 3.86, 0.92 | 7.1 10.1 11.3 | 971 |
| 380 | 3.34, 0.30 | 3.65, 1.18 | 5.33, 2.18 | 8.7 11.1 17.9 | 1355 |
| 390 | 3.78, 0.60 | 4.79, 2.65 | 1.43, 3.69 | 10.6 17.7 20.3 | 3043 |
| 400 | 3.47, 0.54 | 1.52, 2.12 | 2.54, 1.18 | 9.4 11.4 7.5 | 2082 |
| 410 | 4.01, 0.48 | 2.80, 1.12 | 4.12, 1.86 | 11.3 8.1 14.1 | 1535 |
| 420 | 4.00, 0.76 | 2.17, 1.53 | 1.25, 3.51 | 11.6 8.1 19.9 | 3157 |
| 430 | 4.60, 0.70 | 2.70, 0.57 | 1.82, 1.19 | 13.6 6.4 5.8 | 1365 |
| 440 | 4.62, 1.87 | 3.37, 0.53 | 2.14, 1.18 | 15.4 9.0 6.5 | 1772 |
| 450 | 4.53, 1.33 | 3.94, 1.07 | 2.46, 0.76 | 14.1 11.8 6.0 | 1534 |
| 460 | 4.97, 2.74 | 3.82, 2.36 | 2.80, 0.77 | 18.3 14.8 7.3 | 2700 |
| 470 | 3.39, 2.60 | 2.47, 1.20 | 2.96, 0.54 | 14.8 7.4 7.4 | 2345 |
| 480 | 3.52, 1.59 | 3.29, 0.97 | 3.46, 0.60 | 11.7 9.4 9.4 | 1689 |
| 490 | 4.31, 1.57 | 3.57, 1.46 | 3.76, 0.90 | 14.0 11.5 11.0 | 2012 |
| 500 | 4.18, 3.65 | 2.80, 1.48 | 3.75, 0.86 | 19.5 9.3 10.9 | 3094 |
| 510 | 2.49, 1.91 | 2.96, 0.79 | 4.51, 1.42 | 10.4 7.9 14.2 | 2406 |
| 520 | 3.16, 1.32 | 3.35, 0.69 | 3.31, 1.89 | 9.9 9.2 12.1 | 2287 |
| 530 | 4.04, 1.16 | 3.92, 0.68 | 4.17, 1.26 | 12.3 11.2 12.9 | 1692 |
| 540 | 5.02, 2.28 | 4.64, 1.35 | 5.01, 2.92 | 17.3 14.5 18.8 | 3247 |
| 550 | 3.30, 2.63 | 3.66, 2.23 | 2.31, 3.10 | 14.8 14.0 16.1 | 4887 |
| 560 | 4.36, 1.65 | 4.04, 1.49 | 3.24, 1.87 | 14.3 13.0 11.8 | 2936 |
| 570 | 5.78, 2.54 | 4.16, 2.57 | 3.10, 3.00 | 19.6 16.1 16.0 | 4535 |
| 580 | 6.40, 5.46 | 3.62, 2.05 | 3.02, 2.69 | 26.7 13.3 14.6 | 5435 |
| 590 | 2.36, 8.34 | 4.31, 2.12 | 2.07, 2.53 | 34.6 15.2 13.3 | 7532 |
| 600 | 0.51, 4.21 | 5.63, 2.91 | 2.91, 2.09 | 25.9 20.0 11.9 | 6388 |
| 610 | 1.99, 4.90 | 5.15, 7.32 | 2.56, 3.02 | 24.5 30.4 15.7 | 8937 |
| 620 | -0.81, 5.13 | -0.83, 6.33 | 1.98, 2.27 | 35.3 37.8 11.9 | 11302 |
| 630 | -0.21, 3.49 | -0.75, 2.94 | 2.93, 2.85 | 27.3 30.7 15.2 | 9227 |
| 640 | -1.57, 3.19 | -0.21, 2.02 | 1.01, 3.19 | 39.2 22.7 19.1 | 10030 |
| 650 | -1.30, 1.44 | 0.54, 1.31 | 1.43, 2.54 | 44.4 9.9 14.1 | 7606 |
| 660 | -0.43, 0.73 | 1.28, 1.48 | 0.47, 2.02 | 33.8 7.5 15.3 | 6280 |
| 670 | 0.23, 0.56 | 0.86, 1.61 | 1.29, 1.15 | 10.7 9.8 5.2 | 4466 |
| 680 | 0.67, 0.69 | 1.41, 1.35 | 2.26, 1.61 | 4.1 6.4 8.6 | 4010 |
| 690 | 0.60, 0.87 | 0.96, 2.09 | 1.53, 3.31 | 6.1 12.7 18.2 | 6709 |
| 700 | 0.64, 0.51 | 0.50, 1.12 | -0.30, 2.18 | 3.1 9.0 24.2 | 5913 |
| 710 | 0.85, 0.44 | 1.05, 0.74 | 0.07, 0.96 | 1.5 2.8 15.4 | 3705 |
| 720 | 0.99, 0.40 | 1.40, 1.04 | 0.55, 0.60 | 1.0 4.5 4.8 | 2961 |
| 730 | 1.00, 0.30 | 1.10, 1.01 | 0.78, 0.41 | 0.5 4.6 1.6 | 2497 |
| 740 | 1.17, 0.18 | 1.17, 1.19 | 1.06, 0.26 | 0.3 5.7 0.4 | 2200 |
| 750 | 1.31, 0.14 | 0.59, 0.82 | 1.30, 0.22 | 0.5 5.8 0.7 | 1926 |
| 760 | 1.45, 0.13 | 0.83, 0.35 | 1.53, 0.24 | 0.9 1.1 1.3 | 1073 |
| 770 | 1.57, 0.18 | 1.08, 0.20 | 1.71, 0.43 | 1.4 0.3 2.3 | 1066 |
| 780 | 1.51, 0.25 | 1.25, 0.13 | 1.40, 0.63 | 1.3 0.4 2.2 | 1363 |
| 790 | 1.53, 0.12 | 1.38, 0.10 | 1.34, 0.28 | 1.2 0.7 0.9 | 698 |
| 800 | 1.62, 0.07 | 1.49, 0.08 | 1.49, 0.14 | 1.5 1.0 1.1 | 398 |
| 810 | 1.70, 0.05 | 1.58, 0.06 | 1.61, 0.09 | 1.7 1.3 1.4 | 281 |
| 820 | 1.76, 0.04 | 1.65, 0.05 | 1.70, 0.07 | 2.0 1.6 1.7 | 221 |
| 830 | 1.82, 0.04 | 1.71, 0.05 | 1.77, 0.06 | 2.2 1.8 2.0 | 183 |
| 840 | 1.87, 0.03 | 1.77, 0.04 | 1.84, 0.05 | 2.4 2.0 2.3 | 157 |
| 850 | 1.91, 0.03 | 1.82, 0.04 | 1.89, 0.04 | 2.6 2.2 2.5 | 138 |
| 860 | 1.95, 0.03 | 1.86, 0.03 | 1.94, 0.03 | 2.7 2.4 2.7 | 122 |
| 870 | 1.98, 0.02 | 1.90, 0.03 | 1.98, 0.03 | 2.9 2.6 2.9 | 110 |
| 880 | 2.02, 0.02 | 1.94, 0.03 | 2.02, 0.03 | 3.0 2.7 3.0 | 100 |
| 890 | 2.05, 0.02 | 1.97, 0.02 | 2.05, 0.03 | 3.1 2.8 3.2 | 91.7 |
| 900 | 2.08, 0.02 | 2.01, 0.02 | 2.09, 0.02 | 3.3 3.0 3.3 | 84.5 |

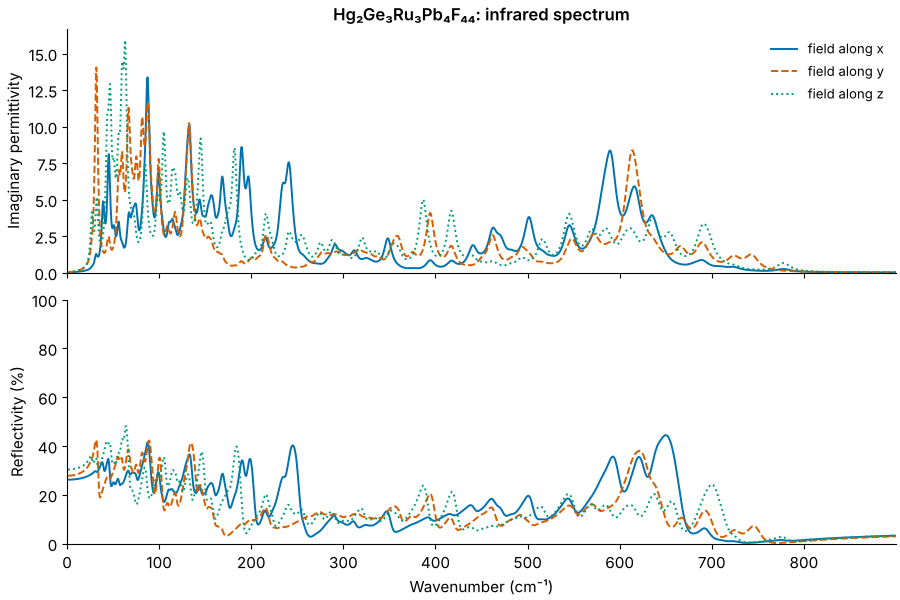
The imaginary permittivity (top) and the reflectivity at normal incidence (bottom) of polymorph F1 of Hg2Ge3Ru3Pb4F44, for light polarised along each Cartesian axis. Each line has an assumed width of 3 cm⁻¹ plus 2% of its frequency.

Without damping, the widest bands of negative permittivity are 645–665 cm⁻¹ along x; 622–631 cm⁻¹ along y; 696–707 cm⁻¹ along z.

### Error bars

The whole strength is 16724 ± 1 km/mol per formula unit. Worked out again, it changes by 0.4 with the field's response from the other k-mesh.

The error bars are numerical, and rounded up. They leave out the functional's own error, which is usually the larger, and all effects of temperature.

### Limits

Widths are assumed. Overtones, combinations, free carriers and the shifts that a powder's grains cause are left out.

## Raman spectrum: polymorph F1 of Hg2Ge3Ru3Pb4F44

The state of this polymorph that was run is F2-1.

### The Raman tensors

A vibration scatters light if it changes the polarisability. The modes are from r²SCAN+rVV10 with a Hubbard U of 3.43 eV on Ru. Third-order perturbation theory in HSE06, in our DFT code, gives how a shift of each atom changes the cell's polarisability. It also gives an estimate of its own error.

The log of the vibrations tells of the spins and the U.

It returned these slopes of the polarisability in Å², for a shift of each atom along each axis, and 5.8 Å² as its estimate of any one's error. They were then made to sum to zero over the atoms, and averaged over the symmetry.

| Atom | Shift | xx | yy | zz | yz | xz | xy |
| --- | --- | --- | --- | --- | --- | --- | --- |
| F1 | x | -6.0760 | -2.2703 | -1.0356 | -0.4966 | 0.3001 | -1.7523 |
| F1 | y | -2.1987 | -1.6850 | -1.5704 | -0.2696 | -0.2868 | -1.3607 |
| F1 | z | -1.2593 | -1.5460 | -3.6833 | -0.1725 | -0.2719 | -0.8867 |
| F2 | x | 12.7818 | 5.0133 | 9.0504 | -3.3170 | -3.4440 | 2.8957 |
| F2 | y | 1.4250 | 2.6642 | 1.4586 | -0.1537 | 0.0863 | 1.9434 |
| F2 | z | -0.7966 | 0.1158 | 2.9459 | -0.7835 | 1.4461 | -0.2932 |
| F3 | x | -1.6310 | -0.6601 | -1.9013 | 0.4742 | 0.6615 | 2.0591 |
| F3 | y | 4.7705 | 11.0716 | 7.2782 | -2.6231 | -2.2004 | 1.8644 |
| F3 | z | -0.4367 | -0.3479 | 0.3614 | 2.0287 | -0.2283 | -0.5130 |
| F4 | x | 4.6747 | 1.3119 | 1.5150 | 0.8966 | -2.2016 | -0.8309 |
| F4 | y | -1.1908 | -1.8478 | -0.8193 | -1.2509 | 0.5591 | 1.5573 |
| F4 | z | -2.3988 | -0.7849 | -2.7059 | -1.4797 | 2.7237 | 0.0122 |
| F5 | x | 0.9454 | 0.6910 | 0.9690 | -0.3957 | -0.4583 | -0.4090 |
| F5 | y | -2.5150 | -2.0036 | -0.5678 | -0.0918 | 0.1565 | -0.9049 |
| F5 | z | 4.9541 | 3.7629 | -5.7615 | 0.1297 | -1.5896 | 3.8845 |
| F6 | x | -9.9372 | -5.1348 | 0.1893 | -1.4794 | 1.2729 | -3.3123 |
| F6 | y | 14.4384 | 10.9230 | 0.8833 | 3.2549 | 0.9092 | 6.6081 |
| F6 | z | 18.6071 | 11.4278 | 0.5290 | 4.9425 | -0.5808 | 9.7463 |
| F7 | x | 4.2710 | 2.2776 | 0.2913 | 0.1169 | 1.6717 | 1.0136 |
| F7 | y | -6.9470 | -7.1761 | -0.7207 | 1.1052 | -1.0643 | -2.8333 |
| F7 | z | 9.9327 | 7.8554 | 0.9224 | -0.3947 | 2.0332 | 4.0714 |
| F8 | x | -2.3223 | -1.4075 | -1.1243 | 0.2703 | -1.0061 | 0.0860 |
| F8 | y | -0.1077 | 1.7751 | -0.2122 | -1.6232 | -0.2714 | -0.5350 |
| F8 | z | -1.0413 | -2.2520 | -2.5416 | 1.1356 | 0.2282 | -0.8298 |
| F9 | x | -8.8345 | -6.0893 | -3.0815 | 0.2125 | 1.0495 | -1.8980 |
| F9 | y | 6.2644 | 6.8157 | 2.8641 | -0.0289 | -0.7581 | 1.2127 |
| F9 | z | 6.5968 | 5.4293 | 3.2424 | 0.3731 | -0.5797 | 3.1311 |
| F10 | x | 45.2066 | 28.0135 | 6.8679 | 4.0068 | 2.2765 | 26.9356 |
| F10 | y | 20.0503 | 14.2500 | 5.1082 | 0.4809 | -0.0330 | 14.0000 |
| F10 | z | -5.7328 | -3.4597 | 0.0917 | -0.5154 | -0.1622 | -4.9484 |
| F11 | x | 0.1463 | 0.1395 | 0.3143 | 0.3034 | 0.1189 | -1.3001 |
| F11 | y | -1.0508 | -4.4140 | 0.8760 | -0.5939 | 0.4307 | -2.2153 |
| F11 | z | 0.2749 | 0.3467 | -2.2491 | 0.0652 | 0.3482 | 0.6919 |
| F12 | x | 0.7429 | 0.2224 | 1.2475 | 0.6501 | -0.2572 | 0.5049 |
| F12 | y | 1.0571 | 1.9182 | 1.6571 | 0.2053 | 0.4006 | 0.1787 |
| F12 | z | -2.0398 | -1.6471 | -3.7437 | -1.8164 | -0.8834 | -0.5495 |
| F13 | x | 3.5796 | 1.6994 | 1.3645 | -0.1349 | -0.5727 | 2.5688 |
| F13 | y | 2.2433 | 7.2787 | 2.4007 | 0.3499 | -0.0217 | 1.5459 |
| F13 | z | -0.2611 | 0.2677 | 1.1909 | 1.6506 | 1.0981 | -0.1588 |
| F14 | x | -16.7048 | -8.6756 | -0.3999 | -3.2533 | -3.6104 | -8.6468 |
| F14 | y | -9.2869 | -6.4860 | 0.7389 | -2.3324 | -2.7236 | -8.1732 |
| F14 | z | -4.7123 | -2.7386 | 0.1618 | -1.5170 | -2.5797 | -4.0754 |
| F15 | x | -1.4860 | -0.9620 | -0.5909 | 0.2975 | -0.5429 | 0.8002 |
| F15 | y | 1.8082 | 5.8670 | 0.0212 | 0.9801 | 0.2957 | 2.0802 |
| F15 | z | 0.1418 | 0.1339 | -2.5867 | 0.4877 | -0.1325 | 0.7345 |
| F16 | x | 2.1437 | 1.1032 | 1.8423 | -0.3403 | -0.1853 | -1.5527 |
| F16 | y | -3.3004 | -5.7929 | -8.2388 | 3.9550 | 2.1830 | -1.5925 |
| F16 | z | -0.3685 | -0.4990 | -0.6804 | -0.6304 | 0.3534 | -0.4175 |
| F17 | x | -4.9159 | -1.6478 | -10.0132 | 4.1887 | 4.0730 | -0.1705 |
| F17 | y | -0.1141 | -1.8158 | -2.6184 | 0.8861 | 0.6575 | -0.8966 |
| F17 | z | 0.7599 | 0.5761 | 0.4170 | -0.8272 | -1.1861 | 0.6109 |
| F18 | x | -16.6176 | -13.1757 | -8.8666 | 0.3244 | 0.2337 | -17.3275 |
| F18 | y | 11.7043 | 6.0131 | 6.0027 | 0.6310 | 0.4693 | 10.2420 |
| F18 | z | -17.4229 | -11.8917 | -7.9507 | -0.5702 | 2.6504 | -13.1939 |
| F19 | x | 6.1698 | 0.3258 | -0.8845 | -0.1128 | 0.0686 | 0.8126 |
| F19 | y | -0.2678 | 0.3389 | 0.5016 | 0.0141 | 0.1406 | -0.5531 |
| F19 | z | 1.7514 | 0.4876 | -1.2214 | 0.3764 | 0.1294 | 0.3792 |
| F20 | x | -4.1420 | -3.1131 | -5.6540 | -1.1352 | -2.0871 | -0.3683 |
| F20 | y | 0.4276 | 0.0666 | 2.0370 | -1.0186 | 0.6170 | -1.2859 |
| F20 | z | -3.3246 | -2.5455 | -5.6202 | -0.9698 | -2.8246 | -0.5209 |
| F21 | x | 2.3525 | 2.7374 | 3.8518 | 0.6552 | -0.2229 | -1.2261 |
| F21 | y | -3.9874 | -7.9819 | -8.7149 | -3.3878 | -1.2586 | 0.4743 |
| F21 | z | -3.0994 | -3.8964 | -8.0864 | -4.3608 | -0.9246 | -0.5458 |
| F22 | x | 8.0491 | 5.4978 | 3.6245 | 0.8701 | 0.3555 | 7.9513 |
| F22 | y | -16.3288 | -7.1124 | -5.2253 | -0.1881 | 1.4118 | -12.3682 |
| F22 | z | -16.9844 | -9.1503 | -6.8224 | 1.1270 | 1.9541 | -11.0477 |
| F23 | x | -2.0033 | -1.1505 | -0.9492 | -0.2931 | -0.9612 | 0.1281 |
| F23 | y | 0.6940 | 0.7243 | 0.2526 | -1.0037 | 0.0144 | -0.5259 |
| F23 | z | -2.3220 | -1.5397 | -1.1925 | -1.1436 | -0.8920 | -0.0095 |
| F24 | x | 20.1271 | 8.0559 | 7.1257 | -2.4003 | -3.6850 | 3.1359 |
| F24 | y | -7.9551 | -5.2911 | -2.9296 | 0.0415 | 0.2641 | -1.9033 |
| F24 | z | -11.1208 | -5.1657 | -5.0936 | 0.6891 | 2.8121 | -2.7180 |
| F25 | x | -0.6162 | -0.0891 | 0.6737 | -0.4335 | -0.2218 | -1.1522 |
| F25 | y | 4.7918 | 0.8314 | -1.9435 | 1.1011 | -0.1860 | 3.4100 |
| F25 | z | -3.1646 | -1.2090 | 0.7463 | -0.4974 | -0.5250 | -1.2695 |
| F26 | x | -0.7411 | -0.1139 | -1.8470 | 0.3397 | 0.1777 | 0.6549 |
| F26 | y | 1.1015 | 0.0877 | -0.2886 | 0.1615 | 0.0616 | 0.3303 |
| F26 | z | 0.6006 | 0.4587 | 2.3483 | -0.1135 | -1.0866 | 0.4018 |
| F27 | x | 0.1186 | 0.6018 | 0.5151 | -0.6531 | 0.1651 | -0.7937 |
| F27 | y | -2.7952 | -6.1834 | -5.9204 | 2.1977 | -0.6195 | 1.4797 |
| F27 | z | -0.6621 | 0.8289 | 4.3279 | -1.6673 | -0.1045 | -1.5338 |
| F28 | x | -2.7630 | -1.8017 | -4.5226 | -0.3792 | -0.5352 | 0.6384 |
| F28 | y | 5.1016 | 6.7903 | 16.4394 | 2.9906 | 2.2454 | 0.1341 |
| F28 | z | 2.9655 | 4.4601 | 18.0715 | 4.0551 | 1.0505 | 0.1399 |
| F29 | x | 0.8371 | 1.3749 | 2.6239 | 0.5758 | 0.1198 | -0.1224 |
| F29 | y | -0.3683 | -2.3778 | -2.6031 | -0.4988 | -0.1620 | 0.3314 |
| F29 | z | -0.1744 | 0.3481 | 6.0459 | 0.8136 | -0.5828 | 0.2843 |
| F30 | x | 10.1092 | 6.0120 | 2.3712 | -0.1642 | -0.7219 | 7.9550 |
| F30 | y | -10.6431 | -4.0695 | 3.3111 | -1.3318 | 1.3352 | -8.2235 |
| F30 | z | 19.1721 | 7.3930 | -6.0023 | 2.3070 | -1.6564 | 13.5997 |
| F31 | x | -0.5277 | -0.4890 | -2.1118 | 1.4030 | 3.3340 | -0.9515 |
| F31 | y | -0.5773 | -1.1512 | -3.4613 | 3.8999 | 1.8121 | -0.6034 |
| F31 | z | 3.5974 | 3.7591 | 17.3290 | -5.0565 | -3.2397 | 0.8171 |
| F32 | x | 0.1747 | 2.7569 | 3.4910 | 1.2205 | 0.4609 | -0.3159 |
| F32 | y | -1.2625 | 0.3464 | 2.2714 | 1.2214 | 0.5190 | -0.2056 |
| F32 | z | 0.0716 | 0.6933 | 1.8547 | -0.7459 | -0.0231 | -0.0038 |
| F33 | x | -2.3203 | -1.4197 | -0.8045 | -0.0183 | 0.4811 | -1.4482 |
| F33 | y | 1.3355 | 1.1735 | 0.6436 | 0.0158 | -0.0715 | 0.0374 |
| F33 | z | 1.0923 | 0.4807 | 2.9175 | -0.1397 | -0.5440 | 0.2813 |
| F34 | x | -0.4990 | -1.1626 | -2.0216 | -0.0022 | -0.2072 | 1.2475 |
| F34 | y | 2.1505 | 4.2511 | 4.8024 | 0.0322 | 0.1907 | -1.8351 |
| F34 | z | 1.3944 | 0.7385 | 1.9424 | 0.0959 | -0.1813 | 0.9475 |
| F35 | x | 3.2489 | 1.8547 | -0.4861 | 0.4201 | -0.7952 | 2.0955 |
| F35 | y | 3.0409 | 1.9886 | 0.4065 | -0.6708 | 0.1481 | 2.0053 |
| F35 | z | -8.7486 | -7.7913 | -24.1343 | 7.8635 | 6.6591 | -5.4098 |
| F36 | x | 0.6948 | -0.5221 | -4.7144 | -1.1784 | -1.8276 | 1.0883 |
| F36 | y | -0.9966 | -1.4732 | -2.3707 | -0.4777 | -0.4139 | 0.1180 |
| F36 | z | -0.3721 | 0.4198 | 5.4965 | -0.1715 | 0.8952 | -1.1508 |
| F37 | x | 2.1982 | 1.6393 | 1.8691 | 0.5036 | 0.4997 | 1.1773 |
| F37 | y | 3.1683 | 3.8999 | 3.3767 | 0.9743 | 0.7822 | 1.1270 |
| F37 | z | 0.4246 | 0.9038 | 4.2385 | 0.2443 | 0.4345 | -0.2174 |
| F38 | x | -22.2912 | -14.0070 | -7.0735 | 0.9853 | 2.1405 | -16.9695 |
| F38 | y | -20.7131 | -12.9548 | -5.8814 | -0.2377 | 1.7893 | -14.2490 |
| F38 | z | 11.7755 | 6.7189 | 1.5163 | 0.2374 | -0.6962 | 8.6337 |
| F39 | x | -10.5776 | -6.0853 | -8.4533 | 2.0601 | -1.3086 | -2.4307 |
| F39 | y | -3.9404 | -2.6992 | -2.4129 | 0.4750 | -0.3559 | -2.0059 |
| F39 | z | -5.3834 | -3.4743 | -4.9118 | 0.6933 | -0.8367 | -1.0767 |
| F40 | x | 2.3831 | 0.9488 | 3.0700 | -0.5033 | 1.9757 | -1.2464 |
| F40 | y | -0.9013 | -2.0714 | -1.9214 | 2.1817 | -0.3046 | 1.1347 |
| F40 | z | 1.7151 | 1.7759 | 10.8638 | -1.6884 | 1.3753 | -0.9187 |
| F41 | x | -3.1026 | -1.6223 | -0.8774 | 0.1187 | -1.5287 | 0.9717 |
| F41 | y | 5.8363 | 6.5498 | 2.6412 | -1.3483 | 0.7036 | 1.3834 |
| F41 | z | -6.3565 | -4.5551 | -6.4270 | 1.4032 | -1.5698 | -1.9695 |
| F42 | x | -3.5515 | -2.8314 | -1.5152 | -0.2614 | 0.8014 | -3.2106 |
| F42 | y | 7.3413 | 4.9074 | 3.8446 | 1.3733 | -1.0802 | 4.9252 |
| F42 | z | 15.1060 | 10.8603 | 8.6004 | 3.5968 | -3.1272 | 9.0769 |
| F43 | x | 8.4813 | 5.5461 | 2.6358 | 1.6659 | -0.5339 | 1.2178 |
| F43 | y | -18.6651 | -16.6710 | -5.9032 | -4.9432 | -2.4552 | -9.2201 |
| F43 | z | -17.3020 | -12.6706 | -7.6039 | -4.6327 | -1.7934 | -7.9855 |
| F44 | x | -5.9199 | -2.7801 | -10.1660 | 2.2343 | 3.2719 | 0.1509 |
| F44 | y | 0.9587 | 2.0177 | 2.6763 | 0.7176 | -0.4494 | -1.2775 |
| F44 | z | 2.7650 | 1.8279 | 11.1416 | -1.1114 | -3.0674 | -0.1625 |
| Ge1 | x | 1.4857 | 2.5345 | -0.4370 | -0.3778 | 0.0140 | 2.4715 |
| Ge1 | y | 1.0142 | -0.3383 | 0.8440 | 0.3321 | -0.3838 | 1.0308 |
| Ge1 | z | -2.1827 | -1.2619 | 9.3304 | 0.0303 | 0.5576 | -1.6093 |
| Ge2 | x | 0.9380 | -0.1381 | 0.4035 | -0.4275 | 0.4657 | 0.3493 |
| Ge2 | y | -7.7797 | -5.0959 | -3.0214 | -1.6730 | 0.2420 | -3.0374 |
| Ge2 | z | -7.8503 | -5.3649 | -12.0394 | -2.5622 | 3.6506 | -5.2449 |
| Ge3 | x | 0.5495 | 0.5444 | 2.4095 | 0.5378 | 1.2055 | -0.5826 |
| Ge3 | y | -1.6221 | 0.3101 | -0.7137 | -1.6519 | -0.6136 | -1.5781 |
| Ge3 | z | 3.6963 | 0.2178 | -9.5199 | 2.4453 | 1.0271 | 2.8093 |
| Ru1 | x | -7.5138 | -1.1184 | 6.1372 | -3.8121 | -3.6468 | -2.0150 |
| Ru1 | y | -2.5764 | -4.4931 | 8.6215 | -4.8993 | -3.8105 | -0.0381 |
| Ru1 | z | 2.6477 | 1.2755 | -4.7439 | 3.2827 | 1.7210 | 1.7555 |
| Ru2 | x | -0.6800 | -0.6104 | 2.3795 | -2.5018 | -1.0477 | -0.1747 |
| Ru2 | y | -0.6976 | -4.1112 | -2.5946 | -0.5698 | 0.4895 | -1.0890 |
| Ru2 | z | 0.3998 | -0.5204 | -12.1438 | 2.5305 | -1.1218 | 1.6108 |
| Ru3 | x | -15.0620 | -9.0151 | -4.8827 | -0.7875 | 0.9861 | -5.8245 |
| Ru3 | y | 5.6327 | 1.6037 | -0.9109 | 2.7676 | 3.5767 | 6.2244 |
| Ru3 | z | 11.5343 | 5.7200 | 7.7874 | -0.7152 | 1.9299 | 7.6359 |
| Hg1 | x | -1.5643 | -0.6787 | 1.1094 | -0.5100 | -0.2803 | 0.3084 |
| Hg1 | y | 7.2516 | 5.0738 | 3.9105 | 0.7615 | -1.3175 | 3.6586 |
| Hg1 | z | 4.8448 | 4.0103 | 9.8654 | 0.4322 | -3.0466 | 2.5447 |
| Hg2 | x | 9.1861 | 4.7662 | 2.8743 | 0.6771 | 1.4194 | 3.2880 |
| Hg2 | y | -2.5243 | -2.5435 | -1.2509 | 1.1387 | -0.6590 | -0.2230 |
| Hg2 | z | 1.0163 | 2.6825 | 10.4185 | -1.9074 | -0.7652 | 1.4070 |
| Pb1 | x | -9.3511 | -4.4869 | 2.5565 | -0.3660 | -2.3687 | -4.9783 |
| Pb1 | y | -9.1570 | -8.8471 | -9.6738 | -0.0784 | -0.8095 | -5.9267 |
| Pb1 | z | -7.9496 | -2.7032 | 15.9645 | -8.4188 | -2.8389 | -2.3228 |
| Pb2 | x | 2.0532 | -1.2221 | 2.0974 | -0.1649 | 2.3874 | -0.9955 |
| Pb2 | y | -0.9382 | -1.1118 | -3.8012 | 0.2634 | -0.5898 | -0.5505 |
| Pb2 | z | 3.3764 | 1.4750 | -5.7156 | 1.5478 | 2.0803 | 0.8121 |
| Pb3 | x | -4.4800 | -1.0013 | 3.8308 | -1.3440 | -0.6063 | 0.0401 |
| Pb3 | y | 9.1287 | 7.2736 | -4.0346 | -1.4845 | -0.1146 | 3.9988 |
| Pb3 | z | 1.5048 | 1.5474 | -10.4692 | 0.1224 | 0.2021 | -1.8708 |
| Pb4 | x | 12.5831 | 9.8134 | 5.1126 | 1.2354 | 2.8769 | 9.4600 |
| Pb4 | y | 18.6718 | 10.9876 | 4.4555 | -0.0785 | 0.5232 | 12.1748 |
| Pb4 | z | 0.7485 | -1.9834 | 2.9813 | -0.0977 | 2.2816 | -2.5654 |

Summing over the atoms with a mode's eigenvector, over the roots of the masses, gives its Raman tensor, in Å²/√amu. A degenerate mode has one for each partner.

| cm⁻¹ | Symmetry | xx | yy | zz | yz | xz | xy |
| --- | --- | --- | --- | --- | --- | --- | --- |
| 27.0 | A | 0.366 | 0.175 | 0.305 | 0.053 | 0.135 | 0.324 |
| 31.4 | A | 0.222 | 0.008 | 0.007 | -0.005 | 0.104 | 0.183 |
| 32.3 | A | 0.240 | 0.376 | 0.180 | -0.045 | -0.055 | 0.337 |
| 39.1 | A | -0.046 | -0.017 | 0.151 | -0.010 | -0.125 | -0.126 |
| 43.5 | A | -0.160 | -0.072 | 0.157 | -0.010 | -0.045 | -0.153 |
| 45.2 | A | -0.058 | -0.030 | 0.147 | 0.034 | 0.050 | 0.206 |
| 45.3 | A | 0.299 | 0.144 | 0.291 | 0.162 | -0.043 | 0.165 |
| 46.8 | A | -0.729 | -0.518 | -0.140 | 0.121 | 0.165 | -0.474 |
| 51.0 | A | -0.206 | -0.110 | -0.005 | 0.071 | 0.169 | -0.072 |
| 55.5 | A | 0.573 | 0.280 | -0.015 | -0.085 | 0.131 | 0.319 |
| 56.0 | A | -0.133 | -0.280 | -0.574 | 0.066 | -0.036 | -0.364 |
| 59.8 | A | -0.240 | -0.376 | 0.063 | 0.030 | 0.155 | -0.435 |
| 63.3 | A | -0.092 | -0.041 | -0.064 | -0.112 | 0.044 | -0.142 |
| 66.2 | A | 0.261 | 0.183 | 0.293 | -0.111 | 0.061 | 0.016 |
| 67.3 | A | 0.458 | 0.444 | -0.163 | 0.210 | -0.100 | 0.323 |
| 70.5 | A | -0.813 | -0.541 | -0.175 | 0.290 | 0.022 | -0.454 |
| 71.8 | A | 0.353 | 0.147 | -0.166 | 0.282 | 0.012 | 0.067 |
| 73.1 | A | -0.364 | -0.033 | 0.567 | 0.025 | 0.093 | -0.096 |
| 74.9 | A | -0.655 | -0.477 | 0.160 | -0.197 | -0.126 | -0.395 |
| 75.3 | A | 0.291 | 0.098 | 0.455 | -0.127 | -0.182 | 0.165 |
| 79.2 | A | -0.128 | -0.154 | 0.111 | 0.082 | 0.259 | 0.001 |
| 81.5 | A | -0.122 | 0.055 | 0.166 | 0.022 | 0.138 | -0.159 |
| 83.9 | A | -0.201 | -0.097 | 0.311 | -0.032 | 0.000 | -0.028 |
| 85.4 | A | 0.790 | 0.468 | -0.289 | 0.272 | 0.195 | 0.624 |
| 87.2 | A | 0.674 | 0.380 | 0.218 | -0.143 | -0.113 | 0.251 |
| 89.0 | A | 0.498 | 0.378 | 0.398 | 0.122 | 0.076 | 0.517 |
| 92.1 | A | 0.130 | -0.077 | -0.417 | 0.127 | -0.091 | 0.018 |
| 92.5 | A | 0.363 | 0.028 | -0.066 | 0.092 | 0.037 | 0.043 |
| 97.6 | A | 0.029 | 0.136 | -0.200 | 0.087 | -0.028 | 0.092 |
| 99.0 | A | 0.132 | -0.073 | -0.081 | 0.134 | 0.012 | 0.026 |
| 99.6 | A | 0.591 | 0.343 | 0.572 | 0.097 | 0.025 | 0.489 |
| 103.1 | A | -0.021 | -0.134 | -0.410 | 0.162 | 0.217 | 0.179 |
| 105.0 | A | -0.457 | -0.348 | 0.105 | -0.056 | -0.139 | -0.295 |
| 108.7 | A | -0.028 | -0.201 | -0.517 | 0.171 | 0.168 | -0.121 |
| 110.7 | A | -0.094 | -0.297 | -0.223 | 0.060 | -0.008 | -0.176 |
| 114.3 | A | -0.398 | -0.295 | 0.123 | 0.059 | 0.108 | -0.402 |
| 115.3 | A | -0.455 | -0.152 | -0.650 | -0.080 | -0.057 | -0.201 |
| 117.5 | A | 0.066 | 0.477 | -0.032 | -0.037 | 0.110 | 0.202 |
| 117.9 | A | 0.034 | 0.221 | -0.311 | 0.295 | 0.197 | -0.093 |
| 120.9 | A | -0.223 | 0.050 | -0.370 | 0.141 | 0.107 | -0.104 |
| 122.5 | A | 1.057 | 0.370 | 0.063 | -0.254 | -0.379 | 0.585 |
| 124.3 | A | -0.180 | -0.249 | 0.059 | 0.113 | 0.061 | -0.368 |
| 127.9 | A | -0.338 | -0.239 | -0.244 | 0.094 | 0.021 | -0.058 |
| 130.0 | A | -0.443 | -0.438 | 0.118 | -0.365 | -0.202 | -0.680 |
| 132.0 | A | -0.159 | -0.150 | -0.237 | 0.035 | 0.095 | -0.080 |
| 132.9 | A | 0.729 | 0.511 | 0.103 | -0.057 | 0.062 | 0.844 |
| 133.8 | A | -0.236 | -0.095 | 0.181 | -0.044 | -0.035 | -0.018 |
| 135.9 | A | 0.257 | -0.101 | -0.316 | -0.016 | 0.093 | 0.161 |
| 139.2 | A | -0.327 | -0.190 | -0.657 | -0.089 | 0.026 | 0.007 |
| 142.6 | A | 0.045 | 0.218 | 0.262 | -0.094 | 0.111 | 0.120 |
| 143.9 | A | -0.102 | 0.270 | -0.022 | -0.134 | -0.076 | 0.152 |
| 145.3 | A | -0.151 | -0.043 | 0.760 | -0.013 | -0.152 | 0.169 |
| 148.7 | A | 0.743 | 0.463 | 0.888 | -0.056 | -0.012 | 0.851 |
| 153.1 | A | -0.592 | -0.300 | -0.565 | -0.242 | 0.065 | -0.086 |
| 156.1 | A | 1.321 | 0.991 | -0.079 | 0.038 | 0.109 | 0.950 |
| 158.6 | A | -0.116 | 0.062 | 0.077 | -0.144 | -0.155 | 0.206 |
| 159.5 | A | 0.934 | 0.006 | -0.030 | 0.057 | -0.200 | 0.754 |
| 163.6 | A | -0.713 | -0.193 | 0.166 | -0.242 | -0.105 | -0.147 |
| 167.6 | A | -0.626 | -0.292 | -0.247 | 0.083 | -0.158 | -0.542 |
| 168.5 | A | 0.231 | 0.054 | -0.236 | -0.217 | 0.339 | 0.079 |
| 173.1 | A | -0.078 | 0.007 | 0.215 | -0.087 | 0.082 | -0.007 |
| 175.7 | A | 0.027 | 0.339 | 0.034 | 0.086 | 0.027 | 0.359 |
| 181.8 | A | -0.873 | -0.224 | -0.491 | 0.189 | 0.381 | -0.249 |
| 189.1 | A | -0.376 | -0.377 | -0.963 | -0.489 | -0.091 | -0.528 |
| 189.8 | A | -0.028 | -0.152 | -0.426 | -0.095 | 0.213 | -0.026 |
| 196.6 | A | 0.615 | 0.585 | -0.160 | -0.469 | -0.197 | 0.410 |
| 197.1 | A | 0.071 | 0.105 | 0.081 | -0.017 | -0.083 | -0.138 |
| 200.9 | A | 0.541 | -0.102 | -0.586 | -0.005 | -0.015 | 0.353 |
| 204.8 | A | -0.373 | -0.232 | 0.117 | -0.191 | -0.238 | -0.016 |
| 207.8 | A | -0.260 | -0.069 | -0.619 | -0.058 | 0.229 | -0.170 |
| 211.1 | A | 0.148 | 0.316 | 0.416 | -0.117 | -0.080 | 0.268 |
| 215.1 | A | -0.613 | -0.420 | -0.156 | 0.160 | 0.067 | -0.531 |
| 215.8 | A | 0.439 | 0.473 | 0.198 | -0.040 | 0.090 | 0.586 |
| 218.4 | A | 0.393 | 0.290 | -0.351 | 0.231 | 0.243 | 0.519 |
| 220.4 | A | 0.121 | 0.077 | 0.418 | 0.072 | 0.002 | -0.092 |
| 222.1 | A | 0.017 | -0.080 | 0.049 | -0.120 | -0.093 | -0.301 |
| 223.3 | A | -0.470 | 0.071 | -0.149 | -0.081 | 0.039 | -0.275 |
| 224.0 | A | 0.365 | 0.309 | -0.107 | -0.065 | -0.037 | 0.250 |
| 226.2 | A | 0.610 | 0.875 | 0.523 | 0.380 | 0.170 | 0.788 |
| 231.6 | A | 0.207 | 0.494 | 0.389 | -0.131 | -0.338 | 0.560 |
| 234.2 | A | 0.139 | 0.167 | -0.671 | 0.354 | 0.037 | 0.076 |
| 239.9 | A | 1.082 | 1.150 | 0.652 | -0.256 | -0.106 | 1.247 |
| 241.0 | A | -0.467 | -0.339 | -0.302 | -0.403 | -0.342 | -0.719 |
| 242.2 | A | 0.911 | 0.065 | 0.641 | 0.260 | 0.183 | 0.384 |
| 245.8 | A | 0.721 | 0.223 | 0.015 | 0.161 | -0.180 | 0.642 |
| 248.0 | A | -0.447 | -0.123 | 0.323 | 0.070 | -0.048 | -0.419 |
| 253.6 | A | -0.221 | 0.152 | 0.399 | -0.334 | 0.175 | -0.237 |
| 253.9 | A | 0.100 | -0.079 | 0.098 | 0.488 | 0.014 | -0.285 |
| 255.9 | A | 0.222 | -0.230 | 0.693 | -0.102 | -0.020 | 0.146 |
| 256.7 | A | 0.159 | -0.043 | 0.573 | -0.064 | -0.481 | 0.335 |
| 257.8 | A | 0.306 | -0.016 | -0.627 | 0.168 | 0.720 | 0.432 |
| 260.2 | A | -0.784 | -0.671 | -0.367 | 0.141 | -0.082 | -1.216 |
| 262.2 | A | 0.375 | 0.517 | 0.401 | 0.231 | -0.034 | 0.760 |
| 263.7 | A | 0.635 | 0.405 | 0.226 | -0.551 | -0.343 | -0.147 |
| 269.2 | A | 0.328 | 0.236 | -0.109 | -0.469 | 0.135 | 0.277 |
| 272.7 | A | -0.018 | -0.664 | 0.107 | -0.258 | -0.161 | -0.775 |
| 275.1 | A | -0.294 | -0.268 | 1.235 | -0.006 | -0.198 | 0.183 |
| 276.9 | A | -1.110 | -0.233 | -0.358 | 0.086 | -0.078 | -0.392 |
| 283.0 | A | -0.574 | 0.164 | -0.091 | 0.046 | 0.042 | -0.468 |
| 285.7 | A | 0.658 | 0.089 | 0.578 | 0.080 | -0.125 | 0.130 |
| 287.6 | A | -0.999 | -0.735 | 0.225 | 0.341 | 0.307 | -0.499 |
| 290.6 | A | -1.622 | -0.792 | 0.067 | -0.317 | -0.094 | -1.234 |
| 292.1 | A | -0.847 | 0.278 | 0.286 | -0.028 | 0.275 | -0.360 |
| 297.2 | A | -0.355 | -0.369 | -0.325 | 0.195 | 0.294 | -0.607 |
| 300.3 | A | 0.015 | 0.461 | 0.546 | -0.395 | -0.198 | 0.001 |
| 304.4 | A | 0.171 | -0.186 | -0.027 | -0.076 | 0.201 | -0.171 |
| 311.8 | A | 0.195 | 0.294 | 0.388 | -0.267 | -0.247 | 0.423 |
| 316.0 | A | -0.323 | -0.025 | -0.497 | 0.140 | 0.426 | -0.548 |
| 317.7 | A | 0.740 | 0.495 | -0.069 | 0.394 | 0.151 | 0.616 |
| 320.4 | A | 1.024 | 0.594 | 0.409 | -0.081 | 0.011 | 0.166 |
| 321.8 | A | 0.496 | -0.227 | -0.589 | -0.013 | 0.081 | -0.241 |
| 324.9 | A | -0.186 | -0.177 | 0.477 | -0.269 | -0.298 | -0.309 |
| 329.3 | A | 0.261 | -0.069 | 0.097 | 0.052 | 0.230 | -0.030 |
| 330.4 | A | 0.356 | 0.086 | -0.013 | 0.113 | -0.160 | 0.444 |
| 335.5 | A | 0.462 | 0.399 | 0.143 | 0.168 | 0.031 | 0.240 |
| 338.0 | A | -0.004 | 0.465 | 0.725 | 0.117 | 0.074 | -0.261 |
| 348.3 | A | 0.696 | 0.460 | 0.075 | 0.075 | -0.197 | 0.361 |
| 352.4 | A | -0.605 | -0.651 | 0.140 | 0.075 | -0.065 | -0.362 |
| 355.9 | A | -0.086 | -0.140 | 0.622 | -0.321 | -0.062 | -0.175 |
| 360.0 | A | 0.320 | 0.152 | 0.169 | 0.031 | 0.120 | 0.144 |
| 375.3 | A | 0.433 | 0.459 | 0.233 | 0.267 | 0.097 | 0.328 |
| 386.6 | A | 1.306 | 0.558 | -1.331 | 0.514 | -0.010 | 0.709 |
| 394.3 | A | -5.688 | -1.940 | -0.348 | -0.085 | 0.387 | -3.300 |
| 417.3 | A | 0.676 | -0.045 | -0.772 | 0.180 | -0.498 | 0.521 |
| 434.9 | A | -5.793 | -3.949 | -0.764 | -0.565 | 0.741 | -4.990 |
| 440.5 | A | 3.446 | 2.113 | 0.578 | -0.554 | -0.188 | 3.255 |
| 450.7 | A | -1.191 | -0.868 | -0.850 | -0.478 | -0.045 | -0.952 |
| 452.9 | A | 3.240 | 2.738 | 3.008 | 0.568 | -0.274 | 1.689 |
| 462.1 | A | -6.139 | -4.411 | -3.945 | -0.145 | -0.159 | -4.523 |
| 470.9 | A | -3.096 | -1.654 | 0.559 | 0.177 | 0.330 | -2.567 |
| 482.7 | A | -1.171 | -0.565 | 0.729 | -0.584 | -0.338 | -1.133 |
| 493.7 | A | -3.166 | -0.654 | -0.254 | -0.041 | 0.226 | -2.005 |
| 501.6 | A | -1.092 | -0.510 | -1.843 | -0.133 | -0.631 | 0.148 |
| 516.1 | A | -4.183 | -1.745 | -0.692 | 0.639 | 0.858 | -1.235 |
| 525.3 | A | 5.065 | 3.334 | 2.539 | 0.180 | 0.104 | 1.412 |
| 541.8 | A | 0.708 | -0.500 | 0.072 | -0.154 | -1.085 | 0.008 |
| 544.9 | A | -2.537 | -0.566 | -0.522 | 0.265 | 0.254 | -2.140 |
| 548.8 | A | 2.500 | 1.089 | -2.678 | 0.085 | -0.380 | 2.359 |
| 566.4 | A | 1.881 | 0.894 | 0.375 | 0.231 | 0.459 | 1.295 |
| 569.1 | A | -0.782 | -0.622 | -0.431 | -0.136 | 0.966 | 0.303 |
| 573.5 | A | -0.834 | -1.124 | -4.183 | -0.874 | -0.071 | 0.935 |
| 580.3 | A | 0.452 | 0.769 | 0.356 | -0.629 | -0.021 | 0.050 |
| 583.2 | A | -0.566 | -0.708 | -1.478 | 0.081 | 0.086 | 0.524 |
| 585.0 | A | 4.048 | 2.957 | 1.457 | 1.719 | 0.208 | 2.133 |
| 590.5 | A | -7.250 | -3.998 | -2.440 | -0.744 | 0.576 | -4.338 |
| 605.8 | A | 2.083 | 2.268 | 2.642 | 1.262 | 0.280 | 1.601 |
| 611.4 | A | 3.077 | 2.516 | -0.803 | 0.214 | 0.123 | 2.083 |
| 613.9 | A | -0.799 | -0.011 | -0.724 | 0.578 | 0.647 | -0.193 |
| 616.0 | A | -1.944 | -1.612 | -2.695 | -0.014 | 0.666 | -0.603 |
| 617.3 | A | -0.473 | -1.016 | -4.073 | 1.446 | 1.332 | 0.011 |
| 621.7 | A | -0.208 | -0.522 | -3.245 | 0.965 | 0.414 | -1.232 |
| 632.7 | A | 3.173 | 2.295 | 1.537 | 0.272 | 0.142 | 1.944 |
| 635.8 | A | 3.784 | 2.734 | 0.976 | 0.240 | 0.231 | 1.702 |
| 638.8 | A | -8.988 | -6.617 | -1.733 | -1.298 | -1.266 | -4.367 |
| 645.1 | A | 3.907 | 1.765 | 4.107 | -1.103 | -0.924 | 1.529 |
| 654.6 | A | -5.071 | -3.398 | 0.367 | -0.758 | -0.165 | -2.167 |
| 666.1 | A | -3.678 | -3.783 | -5.018 | 1.537 | 1.477 | -1.185 |
| 681.2 | A | -0.781 | -1.198 | -1.068 | 0.172 | -0.214 | -0.054 |
| 688.2 | A | -1.161 | -1.244 | -3.357 | 0.511 | -0.169 | 0.320 |
| 690.1 | A | -2.308 | -1.959 | 1.141 | -0.639 | 0.205 | -1.556 |
| 696.2 | A | -1.980 | -1.490 | -0.073 | -0.530 | -0.533 | -0.962 |
| 709.2 | A | -2.225 | -1.311 | -2.076 | 0.460 | -0.507 | -0.623 |
| 723.9 | A | 1.207 | 1.842 | 2.424 | -0.180 | 0.001 | 0.330 |
| 743.4 | A | 0.404 | -0.384 | -0.376 | 0.613 | 0.159 | 0.524 |
| 777.9 | A | 0.270 | -0.216 | -1.490 | 0.424 | 0.188 | 0.086 |

### The lines of a powder

A powder sees only a tensor's mean a and its anisotropy γ, summed in squares over any partners. The activity, here for each primitive cell, is 45a² + 7γ², and the depolarisation ratio is 3γ²/(45a² + 4γ²), which is 0.75 unless the mode keeps the whole symmetry. For the strongest line, at 435 cm⁻¹ (A), a² = 12.2647 and γ² = 96.7278 Å⁴/amu, so 45a² + 7γ² = 1229.01. A line's area is the activity times (ν₀ − ν)⁴ (n + 1)/ν, where ν₀ is the laser's 18,797 cm⁻¹ and n is the mode's occupation, here 0.142 at 300 K. These modes include polar ones. Light that is sent straight back makes a wave along its own path, whose field mixes those modes and moves some of their scattering to other frequencies. So the waves were found for 300 directions, and each one's scattering was shared among the modes that it is made of, with a weight of 1/(1 + (Δ/15 cm⁻¹)⁴) for its distance Δ from each. That usually lowers a polar line's activity, and mixing can raise it. The depolarisation ratios are those of the plain tensors. For this line the activity that is seen becomes 1397.36. As the share of the light that is sent straight back, this line's is 316 × 10⁻⁹ per cm and steradian.

| cm⁻¹ | Symmetry | a² | γ² | Activity (Å⁴/amu) | Activity seen | Depolarisation | Area (strongest = 100) | Kinetic energy and motion |
| --- | --- | --- | --- | --- | --- | --- | --- | --- |
| 27.0 | A | 0.0794 | 0.406 | 6.42 | 6.68 | 0.23 | 60.6 | Hg 35%, Pb 33%, F 21% |
| 31.4 | A | 0.0062 | 0.179 | 1.53 | 1.42 | 0.54 | 9.6 | F 33%, Hg 33%, Pb 18% |
| 32.3 | A | 0.0705 | 0.386 | 5.87 | 5.64 | 0.25 | 36.2 | F 49%, Pb 22% |
| 39.1 | A | 0.0009 | 0.129 | 0.941 | 1.14 | 0.70 | 5.1 | Pb 36%, Hg 31%, F 24% |
| 43.5 | A | 0.0006 | 0.157 | 1.13 | 2.48 | 0.72 | 9.0 | Hg 39%, F 33% |
| 45.2 | A | 0.0004 | 0.176 | 1.25 | 2.46 | 0.73 | 8.3 | F 32%, Pb 30%, Hg 22% |
| 45.3 | A | 0.0598 | 0.189 | 4.01 | 3.95 | 0.16 | 13.2 | F 40%, Pb 31%, Hg 15% |
| 46.8 | A | 0.214 | 1.07 | 17.1 | 13.9 | 0.23 | 43.9 | F 59%, Pb 26% |
| 51.0 | A | 0.0114 | 0.147 | 1.54 | 3.39 | 0.40 | 9.1 | Pb 37%, F 33%, Hg 16% |
| 55.5 | A | 0.0782 | 0.638 | 7.98 | 6.36 | 0.32 | 14.5 | F 44%, Hg 20%, Pb 16% |
| 56.0 | A | 0.108 | 0.565 | 8.83 | 10.2 | 0.24 | 22.8 | F 39%, Pb 31% |
| 59.8 | A | 0.0340 | 0.794 | 7.09 | 5.87 | 0.51 | 11.7 | F 46%, Hg 25% |
| 63.3 | A | 0.0043 | 0.106 | 0.933 | 2.58 | 0.51 | 4.6 | F 42%, Pb 28%, Hg 16% |
| 66.2 | A | 0.0603 | 0.0582 | 3.12 | 4.16 | 0.06 | 6.8 | F 57%, Pb 20% |
| 67.3 | A | 0.0606 | 0.852 | 8.69 | 8.38 | 0.42 | 13.3 | F 44%, Pb 30%, Hg 17% |
| 70.5 | A | 0.260 | 1.18 | 19.9 | 15.8 | 0.22 | 23.0 | F 62%, Pb 19% |
| 71.8 | A | 0.0124 | 0.458 | 3.76 | 4.84 | 0.57 | 6.8 | F 53%, Pb 18%, Ru 17% |
| 73.1 | A | 0.0032 | 0.723 | 5.21 | 5.54 | 0.71 | 7.5 | Pb 41%, F 39% |
| 74.9 | A | 0.105 | 1.18 | 13.0 | 12.7 | 0.38 | 16.6 | F 53%, Pb 27% |
| 75.3 | A | 0.0791 | 0.325 | 5.83 | 6.30 | 0.20 | 8.1 | F 61% |
| 79.2 | A | 0.0032 | 0.286 | 2.14 | 2.51 | 0.67 | 3.0 | F 71% |
| 81.5 | A | 0.0011 | 0.198 | 1.43 | 2.91 | 0.71 | 3.2 | F 62% |
| 83.9 | A | 0 | 0.225 | 1.57 | 5.54 | 0.75 | 5.9 | F 48%, Pb 18%, Hg 17% |
| 85.4 | A | 0.104 | 2.43 | 21.7 | 15.8 | 0.51 | 16.2 | F 72% |
| 87.2 | A | 0.180 | 0.449 | 11.2 | 9.40 | 0.14 | 9.3 | F 52%, Pb 31% |
| 89.0 | A | 0.180 | 0.875 | 14.2 | 9.28 | 0.23 | 8.8 | F 68% |
| 92.1 | A | 0.0147 | 0.303 | 2.78 | 3.05 | 0.48 | 2.7 | F 52%, Pb 32% |
| 92.5 | A | 0.0117 | 0.187 | 1.84 | 3.34 | 0.44 | 3.0 | F 55%, Pb 24% |
| 97.6 | A | 0.0001 | 0.139 | 0.980 | 1.55 | 0.74 | 1.2 | F 72% |
| 99.0 | A | 0.0001 | 0.0999 | 0.702 | 4.72 | 0.75 | 3.7 | F 78% |
| 99.6 | A | 0.252 | 0.805 | 17.0 | 14.2 | 0.17 | 11.0 | F 69% |
| 103.1 | A | 0.0355 | 0.437 | 4.66 | 5.67 | 0.39 | 4.1 | F 72% |
| 105.0 | A | 0.0546 | 0.595 | 6.62 | 11.1 | 0.37 | 7.8 | F 72% |
| 108.7 | A | 0.0620 | 0.401 | 5.59 | 6.73 | 0.27 | 4.5 | F 68% |
| 110.7 | A | 0.0418 | 0.136 | 2.83 | 3.07 | 0.17 | 2.0 | F 68% |
| 114.3 | A | 0.0361 | 0.759 | 6.94 | 5.23 | 0.49 | 3.2 | F 66%, Pb 22% |
| 115.3 | A | 0.175 | 0.339 | 10.3 | 9.77 | 0.11 | 5.8 | F 78% |
| 117.5 | A | 0.0290 | 0.382 | 3.98 | 4.61 | 0.40 | 2.7 | F 79% |
| 117.9 | A | 0.0003 | 0.622 | 4.37 | 4.26 | 0.75 | 2.4 | F 79% |
| 120.9 | A | 0.0327 | 0.263 | 3.31 | 4.64 | 0.31 | 2.5 | F 77% |
| 122.5 | A | 0.247 | 2.43 | 28.1 | 23.4 | 0.35 | 12.5 | F 78% |
| 124.3 | A | 0.0152 | 0.534 | 4.43 | 7.98 | 0.57 | 4.2 | F 72% |
| 127.9 | A | 0.0749 | 0.0477 | 3.70 | 6.39 | 0.04 | 3.2 | F 78% |
| 130.0 | A | 0.0647 | 2.22 | 18.5 | 11.4 | 0.56 | 5.5 | F 75% |
| 132.0 | A | 0.0331 | 0.0570 | 1.89 | 7.41 | 0.10 | 3.5 | F 78% |
| 132.9 | A | 0.200 | 2.46 | 26.2 | 14.4 | 0.39 | 6.7 | F 78% |
| 133.8 | A | 0.0025 | 0.146 | 1.13 | 5.64 | 0.63 | 2.6 | F 85% |
| 135.9 | A | 0.0028 | 0.355 | 2.61 | 4.07 | 0.69 | 1.8 | F 87% |
| 139.2 | A | 0.153 | 0.199 | 8.29 | 7.89 | 0.08 | 3.4 | F 85% |
| 142.6 | A | 0.0306 | 0.146 | 2.40 | 3.11 | 0.22 | 1.3 | F 89% |
| 143.9 | A | 0.0023 | 0.255 | 1.89 | 6.02 | 0.68 | 2.4 | F 86% |
| 145.3 | A | 0.0356 | 0.899 | 7.89 | 15.0 | 0.52 | 6.0 | F 83% |
| 148.7 | A | 0.488 | 2.32 | 38.2 | 27.7 | 0.22 | 10.6 | F 79% |
| 153.1 | A | 0.236 | 0.290 | 12.6 | 15.1 | 0.07 | 5.5 | F 83% |
| 156.1 | A | 0.554 | 4.36 | 55.4 | 42.3 | 0.31 | 14.9 | F 79% |
| 158.6 | A | 0.0001 | 0.295 | 2.07 | 12.3 | 0.75 | 4.2 | F 86% |
| 159.5 | A | 0.0921 | 2.73 | 23.3 | 20.0 | 0.54 | 6.8 | F 83% |
| 163.6 | A | 0.0609 | 0.860 | 8.76 | 7.34 | 0.42 | 2.4 | F 88% |
| 167.6 | A | 0.151 | 1.11 | 14.5 | 13.6 | 0.30 | 4.3 | F 82% |
| 168.5 | A | 0.0003 | 0.672 | 4.71 | 4.13 | 0.75 | 1.3 | F 83% |
| 173.1 | A | 0.0023 | 0.111 | 0.883 | 1.78 | 0.61 | 0.5 | F 84% |
| 175.7 | A | 0.0178 | 0.507 | 4.35 | 4.09 | 0.54 | 1.2 | F 80% |
| 181.8 | A | 0.280 | 1.05 | 19.9 | 18.5 | 0.19 | 5.0 | F 91% |
| 189.1 | A | 0.327 | 1.92 | 28.2 | 21.0 | 0.26 | 5.3 | F 89% |
| 189.8 | A | 0.0408 | 0.290 | 3.86 | 13.3 | 0.29 | 3.4 | F 87% |
| 196.6 | A | 0.120 | 1.86 | 18.4 | 17.9 | 0.43 | 4.3 | F 87% |
| 197.1 | A | 0.0073 | 0.0793 | 0.886 | 5.72 | 0.37 | 1.4 | F 85% |
| 200.9 | A | 0.0024 | 1.33 | 9.43 | 8.97 | 0.74 | 2.1 | F 84% |
| 204.8 | A | 0.0265 | 0.471 | 4.49 | 4.81 | 0.46 | 1.1 | F 88% |
| 207.8 | A | 0.100 | 0.488 | 7.92 | 5.42 | 0.23 | 1.2 | F 86% |
| 211.1 | A | 0.0862 | 0.330 | 6.19 | 5.35 | 0.19 | 1.1 | F 95% |
| 215.1 | A | 0.157 | 1.09 | 14.7 | 14.6 | 0.29 | 3.0 | F 94% |
| 215.8 | A | 0.137 | 1.13 | 14.0 | 13.9 | 0.32 | 2.9 | F 94% |
| 218.4 | A | 0.0123 | 1.63 | 12.0 | 11.9 | 0.69 | 2.4 | F 95% |
| 220.4 | A | 0.0422 | 0.144 | 2.91 | 3.10 | 0.17 | 0.6 | F 95% |
| 222.1 | A | 0 | 0.354 | 2.48 | 4.11 | 0.75 | 0.8 | F 95% |
| 223.3 | A | 0.0334 | 0.473 | 4.82 | 5.06 | 0.42 | 1.0 | F 93% |
| 224.0 | A | 0.0357 | 0.402 | 4.42 | 5.68 | 0.38 | 1.1 | F 95% |
| 226.2 | A | 0.448 | 2.48 | 37.6 | 33.2 | 0.25 | 6.3 | F 93% |
| 231.6 | A | 0.132 | 1.40 | 15.7 | 14.3 | 0.36 | 2.6 | F 96% |
| 234.2 | A | 0.0148 | 1.08 | 8.20 | 10.5 | 0.65 | 1.9 | F 87% |
| 239.9 | A | 0.924 | 5.11 | 77.4 | 67.0 | 0.25 | 11.6 | F 86% |
| 241.0 | A | 0.137 | 2.41 | 23.0 | 28.4 | 0.46 | 4.9 | F 87% |
| 242.2 | A | 0.290 | 1.30 | 22.2 | 23.4 | 0.21 | 4.0 | F 86% |
| 245.8 | A | 0.102 | 1.81 | 17.2 | 16.3 | 0.46 | 2.7 | F 88% |
| 248.0 | A | 0.0068 | 0.996 | 7.28 | 7.77 | 0.70 | 1.3 | F 92% |
| 253.6 | A | 0.0121 | 0.886 | 6.74 | 7.36 | 0.65 | 1.2 | F 95% |
| 253.9 | A | 0.0016 | 0.990 | 7.00 | 8.50 | 0.74 | 1.3 | F 92% |
| 255.9 | A | 0.0523 | 0.736 | 7.50 | 11.7 | 0.42 | 1.8 | F 95% |
| 256.7 | A | 0.0527 | 1.34 | 11.7 | 11.2 | 0.52 | 1.8 | F 91% |
| 257.8 | A | 0.0126 | 2.87 | 20.7 | 18.7 | 0.71 | 2.9 | F 96% |
| 260.2 | A | 0.369 | 4.65 | 49.2 | 42.9 | 0.40 | 6.5 | F 94% |
| 262.2 | A | 0.186 | 1.91 | 21.7 | 22.2 | 0.36 | 3.3 | F 89% |
| 263.7 | A | 0.178 | 1.45 | 18.2 | 22.4 | 0.32 | 3.4 | F 93% |
| 269.2 | A | 0.0230 | 1.10 | 8.76 | 9.63 | 0.61 | 1.4 | F 91% |
| 272.7 | A | 0.0368 | 2.59 | 19.8 | 18.3 | 0.65 | 2.6 | F 90% |
| 275.1 | A | 0.0503 | 2.52 | 19.9 | 23.0 | 0.61 | 3.2 | F 88% |
| 276.9 | A | 0.321 | 1.18 | 22.7 | 15.3 | 0.18 | 2.1 | F 85% |
| 283.0 | A | 0.0279 | 1.09 | 8.89 | 8.13 | 0.58 | 1.1 | F 87% |
| 285.7 | A | 0.195 | 0.402 | 11.6 | 14.2 | 0.12 | 1.9 | F 84% |
| 287.6 | A | 0.253 | 2.62 | 29.8 | 22.0 | 0.36 | 2.9 | F 85% |
| 290.6 | A | 0.612 | 7.03 | 76.8 | 68.8 | 0.38 | 8.9 | F 84% |
| 292.1 | A | 0.0089 | 1.89 | 13.7 | 27.3 | 0.71 | 3.5 | F 85% |
| 297.2 | A | 0.122 | 1.48 | 15.9 | 13.0 | 0.39 | 1.6 | F 85% |
| 300.3 | A | 0.116 | 0.830 | 11.0 | 11.6 | 0.29 | 1.4 | F 85% |
| 304.4 | A | 0.0002 | 0.321 | 2.26 | 3.62 | 0.74 | 0.4 | F 88% |
| 311.8 | A | 0.0852 | 0.960 | 10.6 | 11.0 | 0.38 | 1.3 | F 89% |
| 316.0 | A | 0.0793 | 1.67 | 15.3 | 13.9 | 0.49 | 1.6 | F 85% |
| 317.7 | A | 0.151 | 2.19 | 22.1 | 22.4 | 0.42 | 2.5 | F 87% |
| 320.4 | A | 0.457 | 0.401 | 23.4 | 19.7 | 0.05 | 2.2 | F 86% |
| 321.8 | A | 0.0114 | 1.11 | 8.29 | 11.4 | 0.67 | 1.3 | F 93% |
| 324.9 | A | 0.0015 | 1.20 | 8.49 | 10.8 | 0.74 | 1.2 | F 76%, Ge 22% |
| 329.3 | A | 0.0093 | 0.251 | 2.18 | 2.61 | 0.53 | 0.3 | F 85% |
| 330.4 | A | 0.0205 | 0.817 | 6.64 | 9.42 | 0.59 | 1.0 | F 94% |
| 335.5 | A | 0.112 | 0.346 | 7.46 | 8.60 | 0.16 | 0.9 | F 91% |
| 338.0 | A | 0.156 | 0.671 | 11.7 | 11.8 | 0.21 | 1.2 | F 96% |
| 348.3 | A | 0.168 | 0.819 | 13.3 | 12.2 | 0.23 | 1.2 | F 74%, Ge 24% |
| 352.4 | A | 0.139 | 1.02 | 13.3 | 16.3 | 0.30 | 1.6 | F 80%, Ge 18% |
| 355.9 | A | 0.0174 | 0.955 | 7.47 | 9.17 | 0.62 | 0.9 | F 69%, Ge 30% |
| 360.0 | A | 0.0456 | 0.133 | 2.98 | 4.83 | 0.15 | 0.5 | F 66%, Ge 30% |
| 375.3 | A | 0.141 | 0.609 | 10.6 | 8.63 | 0.21 | 0.8 | F 86% |
| 386.6 | A | 0.0316 | 7.84 | 56.3 | 137 | 0.72 | 11.6 | F 95% |
| 394.3 | A | 7.07 | 55.7 | 708 | 527 | 0.31 | 43.3 | F 94% |
| 417.3 | A | 0.0022 | 3.23 | 22.7 | 54.4 | 0.74 | 4.1 | F 94% |
| 434.9 | A | 12.3 | 96.7 | 1229 | 1397 | 0.31 | 100.0 | F 97% |
| 440.5 | A | 4.18 | 39.0 | 461 | 274 | 0.34 | 19.3 | F 97% |
| 450.7 | A | 0.940 | 3.52 | 67.0 | 77.0 | 0.19 | 5.2 | F 98%; stretches Ge–F |
| 452.9 | A | 8.97 | 9.94 | 473 | 430 | 0.07 | 29.1 | F 99%; stretches Ge–F |
| 462.1 | A | 23.3 | 65.5 | 1509 | 1380 | 0.15 | 90.8 | F 96% |
| 470.9 | A | 1.95 | 30.4 | 300 | 376 | 0.44 | 24.1 | F 96%; stretches Ge–F |
| 482.7 | A | 0.113 | 8.05 | 61.4 | 81.6 | 0.65 | 5.1 | F 95% |
| 493.7 | A | 1.84 | 19.7 | 221 | 216 | 0.37 | 13.0 | F 97% |
| 501.6 | A | 1.32 | 2.65 | 77.9 | 106 | 0.11 | 6.2 | F 93% |
| 516.1 | A | 4.87 | 17.6 | 343 | 405 | 0.18 | 22.9 | F 93% |
| 525.3 | A | 13.3 | 11.1 | 676 | 696 | 0.05 | 38.5 | F 91% |
| 541.8 | A | 0.0086 | 4.70 | 33.3 | 38.4 | 0.73 | 2.0 | F 94% |
| 544.9 | A | 1.46 | 18.1 | 193 | 187 | 0.39 | 9.9 | F 87% |
| 548.8 | A | 0.0921 | 38.6 | 275 | 226 | 0.73 | 11.8 | F 88% |
| 566.4 | A | 1.10 | 7.58 | 103 | 90.9 | 0.28 | 4.6 | F 93% |
| 569.1 | A | 0.374 | 3.22 | 39.4 | 77.8 | 0.33 | 3.9 | F 91% |
| 573.5 | A | 4.19 | 15.3 | 295 | 250 | 0.18 | 12.3 | F 88%; stretches Ge–F |
| 580.3 | A | 0.276 | 1.34 | 21.8 | 84.5 | 0.23 | 4.1 | F 85%; stretches Ge–F |
| 583.2 | A | 0.841 | 1.59 | 49.0 | 92.1 | 0.11 | 4.4 | F 86%; stretches Ge–F |
| 585.0 | A | 7.96 | 27.7 | 552 | 738 | 0.18 | 35.4 | F 93% |
| 590.5 | A | 20.8 | 77.2 | 1477 | 1030 | 0.19 | 48.9 | F 79% |
| 605.8 | A | 5.43 | 12.9 | 335 | 274 | 0.13 | 12.6 | F 80%, Ge 15%; stretches Ge–F |
| 611.4 | A | 2.55 | 26.4 | 299 | 303 | 0.36 | 13.7 | F 83% |
| 613.9 | A | 0.261 | 2.94 | 32.3 | 124 | 0.37 | 5.6 | F 83%; stretches Ge–F |
| 616.0 | A | 4.34 | 3.35 | 219 | 235 | 0.05 | 10.5 | F 85%; stretches Ge–F |
| 617.3 | A | 3.44 | 22.9 | 315 | 203 | 0.28 | 9.1 | F 82% |
| 621.7 | A | 1.76 | 16.2 | 193 | 191 | 0.34 | 8.5 | F 88% |
| 632.7 | A | 5.45 | 13.6 | 341 | 461 | 0.14 | 20.0 | F 99%; stretches Ge–F |
| 635.8 | A | 6.24 | 15.1 | 386 | 396 | 0.13 | 17.1 | F 74%, Ru 23% |
| 638.8 | A | 33.4 | 108 | 2260 | 1970 | 0.17 | 84.3 | F 87% |
| 645.1 | A | 10.6 | 18.3 | 606 | 473 | 0.10 | 20.0 | F 81%, Ru 18% |
| 654.6 | A | 7.29 | 39.2 | 602 | 806 | 0.24 | 33.4 | F 80%, Ru 19% |
| 666.1 | A | 17.3 | 19.5 | 915 | 620 | 0.07 | 25.2 | F 88% |
| 681.2 | A | 1.03 | 0.372 | 49.0 | 85.8 | 0.02 | 3.4 | F 95%; stretches Ge–F |
| 688.2 | A | 3.69 | 5.83 | 207 | 191 | 0.09 | 7.4 | F 86%; stretches Ge–F |
| 690.1 | A | 1.09 | 19.4 | 185 | 95.6 | 0.46 | 3.7 | F 80%, Ru 17% |
| 696.2 | A | 1.39 | 7.42 | 115 | 65.8 | 0.24 | 2.5 | F 77%, Ru 22% |
| 709.2 | A | 3.50 | 3.29 | 181 | 160 | 0.06 | 6.0 | F 79%, Ru 21% |
| 723.9 | A | 3.33 | 1.54 | 161 | 133 | 0.03 | 4.8 | F 83%, Ru 17% |
| 743.4 | A | 0.0141 | 2.64 | 19.1 | 19.6 | 0.71 | 0.7 | F 72%, Ge 27%; stretches Ge–F |
| 777.9 | A | 0.229 | 3.15 | 32.4 | 32.0 | 0.41 | 1.1 | F 74%, Ge 26%; stretches Ge–F |

The Raman tensors are static ones, which hold for a laser well below the crystal's electronic transitions. On its k-mesh, r²SCAN+rVV10+U gives a gap of 0.45 eV and a smallest direct gap of 1.03 eV. The HSE06 run for the field gives a gap of 1.23 eV on its own mesh. The laser's 2.33 eV is above every gap calculated here, so the crystal is likely to absorb the light and scatter it resonantly.

These gaps are only a guide to where absorption starts, since semilocal functionals tend to make gaps too small, a k-mesh can miss the band edges, and excitons are left out. The modes' frequencies and symmetries don't depend on the laser, but the strengths are those of scattering far from resonance, and a spectrum measured with this laser may have different ones.

A band gap doesn't give the energies of any transitions within the d shell of Ru, which can lie below it. One near the laser's energy could change the lines' strengths.

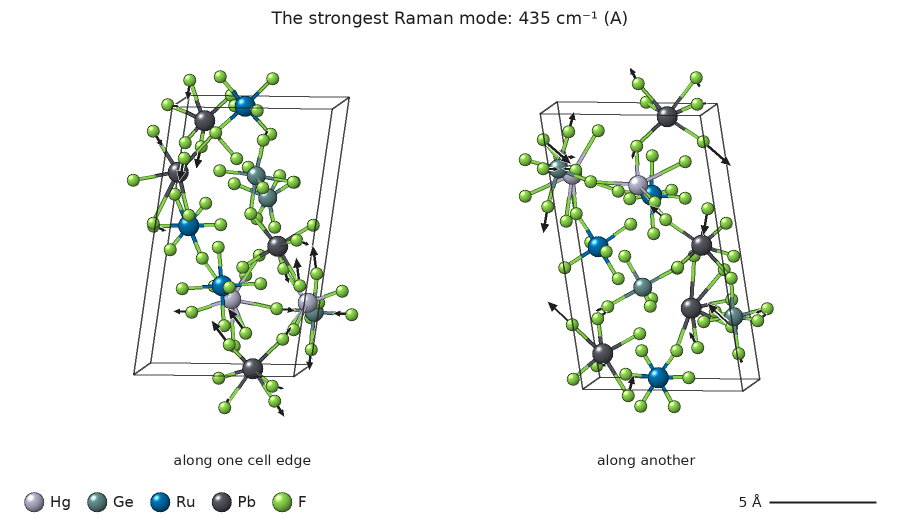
The strongest Raman mode of polymorph F1 of Hg2Ge3Ru3Pb4F44, at 435 cm⁻¹ (A). Its kinetic energy and motion: F 97%. The arrows give the atoms' displacements, much enlarged and seen along two edges of the cell. Those under 15% of the largest are left out.

With each line a Lorentzian of 6 cm⁻¹, an assumed width, the spectrum's peaks are as follows, in % of the tallest.

| cm⁻¹ | Height |
| --- | --- |
| 27 | 71.3 |
| 32 | 63.0 |
| 46 | 73.8 |
| 56 | 52.9 |
| 71 | 53.4 |
| 86 | 38.5 |
| 100 | 23.8 |
| 116 | 19.0 |
| 122 | 23.9 |
| 132 | 21.1 |
| 148 | 19.9 |
| 156 | 25.7 |
| 167 | 10.2 |
| 182 | 8.0 |
| 189 | 10.9 |
| 197 | 8.7 |
| 216 | 9.5 |
| 226 | 10.7 |
| 240 | 20.6 |
| 260 | 14.7 |
| 275 | 8.5 |
| 291 | 14.3 |
| 318 | 6.4 |
| 330 | 3.1 |
| 337 | 3.0 |
| 352 | 3.2 |
| 387 | 17.5 |
| 394 | 43.0 |
| 418 | 8.6 |
| 435 | 100.0 |
| 453 | 43.1 |
| 462 | 91.9 |
| 470 | 34.5 |
| 482 | 10.3 |
| 494 | 15.8 |
| 502 | 10.4 |
| 516 | 26.6 |
| 525 | 39.6 |
| 546 | 17.1 |
| 548 | 17.5 |
| 574 | 19.2 |
| 585 | 50.4 |
| 590 | 56.8 |
| 606 | 21.2 |
| 616 | 31.0 |
| 639 | 96.4 |
| 654 | 38.6 |
| 666 | 27.9 |
| 682 | 7.0 |
| 689 | 11.9 |
| 709 | 6.8 |
| 724 | 5.3 |
| 743 | 1.2 |
| 778 | 1.2 |

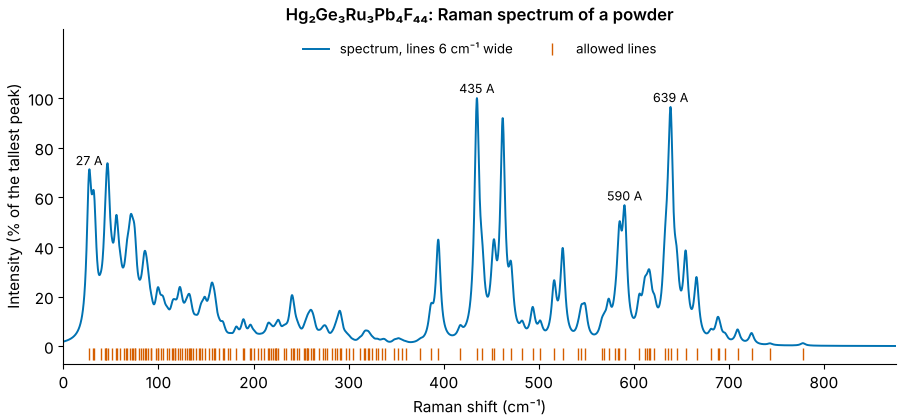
The Stokes Raman spectrum of a powder of polymorph F1 of Hg2Ge3Ru3Pb4F44, for a laser at 532 nm and 300 K, with resonance left out, with an assumed width of 6 cm⁻¹. The ticks mark every real line that symmetry allows.

### Error bars

The program's estimate of 5.8 Å² is 13% of the largest slope, 45.2 Å². An area goes as a slope's square, so the strongest lines' areas are within about 26%, and weak lines' less well.

The error bars are numerical, and rounded up. They leave out the functional's own error, which is usually the larger, and all effects of temperature.

For polymorph F1 of Hg2Ge3Ru3Pb4F44, the program warns that its third-order run isn't converged in its k-points, as a finer mesh didn't fit in the GPU's memory, and that the Raman and second-harmonic tensors of that run may each be off by about 13%.

```
Our DFT code, HSE06 with spin, the Raman tensors by third-order perturbation theory: 56 atoms (P1 at rest), 3×3×2 k-points as a start, which the program refines itself where it can, 561 eV, 6.0 min on one NVIDIA H100 GPU
Our DFT code, r²SCAN+U with spin, the Raman tensors by third-order perturbation theory: 56 atoms (P1 at rest), 3×3×2 k-points as a start, which the program refines itself where it can, 627 eV, 147 s on one NVIDIA H100 GPU
```

### Limits

The polarisability is the static one. Widths are assumed, and overtones and longitudinal lines are left out.

## Raman spectra of a single crystal: polymorph F1 of Hg2Ge3Ru3Pb4F44

The state of this polymorph that was run is F2-1.

The modes are from r²SCAN+rVV10 with a Hubbard U of 3.43 eV on Ru, and the response to a field from HSE06, in our DFT code. The log of the vibrations tells of the spins and the U.

A single crystal shows a mode's Raman tensor entry by entry. With the laser polarised along i and the analyser along j, a line's area goes as the square of the entry ij, summed over a degenerate mode's partners, times (ν₀ − ν)⁴ (n + 1)/ν, as in a powder. The tensors are those calculated for the Raman spectrum, in the Cartesian axes of the relaxed cell, and are printed in its log.

The largest area is that of the mode at 639 cm⁻¹ (A) in the geometry xx, where the squared entry is 80.7823 Å⁴/amu. With that as 100, at 532 nm and 300 K, the areas are:

| cm⁻¹ | Symmetry | xx | yy | zz | yz | xz | xy |
| --- | --- | --- | --- | --- | --- | --- | --- |
| 27.0 | A | 35.2 | 8.0 | 24.4 | 0.8 | 4.8 | 27.6 |
| 31.4 | A | 9.6 | 0.0 | 0.0 | 0.0 | 2.1 | 6.6 |
| 32.3 | A | 10.7 | 26.2 | 6.0 | 0.4 | 0.6 | 21.1 |
| 39.1 | A | 0.3 | 0.0 | 2.9 | 0.0 | 2.0 | 2.0 |
| 43.5 | A | 2.7 | 0.5 | 2.6 | 0.0 | 0.2 | 2.5 |
| 45.2 | A | 0.3 | 0.1 | 2.1 | 0.1 | 0.2 | 4.1 |
| 45.3 | A | 8.6 | 2.0 | 8.2 | 2.6 | 0.2 | 2.6 |
| 46.8 | A | 48.4 | 24.4 | 1.8 | 1.3 | 2.5 | 20.5 |
| 51.0 | A | 3.3 | 0.9 | 0.0 | 0.4 | 2.2 | 0.4 |
| 55.5 | A | 21.7 | 5.2 | 0.0 | 0.5 | 1.1 | 6.7 |
| 56.0 | A | 1.2 | 5.1 | 21.4 | 0.3 | 0.1 | 8.6 |
| 59.8 | A | 3.3 | 8.1 | 0.2 | 0.1 | 1.4 | 10.9 |
| 63.3 | A | 0.4 | 0.1 | 0.2 | 0.6 | 0.1 | 1.0 |
| 66.2 | A | 3.2 | 1.6 | 4.1 | 0.6 | 0.2 | 0.0 |
| 67.3 | A | 9.6 | 9.1 | 1.2 | 2.0 | 0.5 | 4.8 |
| 70.5 | A | 27.9 | 12.4 | 1.3 | 3.6 | 0.0 | 8.7 |
| 71.8 | A | 5.1 | 0.9 | 1.1 | 3.2 | 0.0 | 0.2 |
| 73.1 | A | 5.2 | 0.0 | 12.7 | 0.0 | 0.3 | 0.4 |
| 74.9 | A | 16.2 | 8.6 | 1.0 | 1.5 | 0.6 | 5.9 |
| 75.3 | A | 3.2 | 0.4 | 7.7 | 0.6 | 1.2 | 1.0 |
| 79.2 | A | 0.6 | 0.8 | 0.4 | 0.2 | 2.3 | 0.0 |
| 81.5 | A | 0.5 | 0.1 | 0.9 | 0.0 | 0.6 | 0.8 |
| 83.9 | A | 1.2 | 0.3 | 3.0 | 0.0 | 0.0 | 0.0 |
| 85.4 | A | 18.5 | 6.5 | 2.5 | 2.2 | 1.1 | 11.5 |
| 87.2 | A | 12.9 | 4.1 | 1.3 | 0.6 | 0.4 | 1.8 |
| 89.0 | A | 6.8 | 3.9 | 4.4 | 0.4 | 0.2 | 7.3 |
| 92.1 | A | 0.4 | 0.2 | 4.5 | 0.4 | 0.2 | 0.0 |
| 92.5 | A | 3.4 | 0.0 | 0.1 | 0.2 | 0.0 | 0.0 |
| 97.6 | A | 0.0 | 0.4 | 0.9 | 0.2 | 0.0 | 0.2 |
| 99.0 | A | 0.4 | 0.1 | 0.1 | 0.4 | 0.0 | 0.0 |
| 99.6 | A | 7.8 | 2.6 | 7.3 | 0.2 | 0.0 | 5.4 |
| 103.1 | A | 0.0 | 0.4 | 3.5 | 0.6 | 1.0 | 0.7 |
| 105.0 | A | 4.3 | 2.5 | 0.2 | 0.1 | 0.4 | 1.8 |
| 108.7 | A | 0.0 | 0.8 | 5.1 | 0.6 | 0.5 | 0.3 |
| 110.7 | A | 0.2 | 1.6 | 0.9 | 0.1 | 0.0 | 0.6 |
| 114.3 | A | 2.8 | 1.5 | 0.3 | 0.1 | 0.2 | 2.8 |
| 115.3 | A | 3.6 | 0.4 | 7.3 | 0.1 | 0.1 | 0.7 |
| 117.5 | A | 0.1 | 3.8 | 0.0 | 0.0 | 0.2 | 0.7 |
| 117.9 | A | 0.0 | 0.8 | 1.6 | 1.4 | 0.6 | 0.1 |
| 120.9 | A | 0.8 | 0.0 | 2.2 | 0.3 | 0.2 | 0.2 |
| 122.5 | A | 17.3 | 2.1 | 0.1 | 1.0 | 2.2 | 5.3 |
| 124.3 | A | 0.5 | 0.9 | 0.1 | 0.2 | 0.1 | 2.0 |
| 127.9 | A | 1.6 | 0.8 | 0.9 | 0.1 | 0.0 | 0.0 |
| 130.0 | A | 2.7 | 2.7 | 0.2 | 1.9 | 0.6 | 6.5 |
| 132.0 | A | 0.3 | 0.3 | 0.8 | 0.0 | 0.1 | 0.1 |
| 132.9 | A | 7.1 | 3.5 | 0.1 | 0.0 | 0.1 | 9.6 |
| 133.8 | A | 0.7 | 0.1 | 0.4 | 0.0 | 0.0 | 0.0 |
| 135.9 | A | 0.9 | 0.1 | 1.3 | 0.0 | 0.1 | 0.3 |
| 139.2 | A | 1.3 | 0.4 | 5.4 | 0.1 | 0.0 | 0.0 |
| 142.6 | A | 0.0 | 0.6 | 0.8 | 0.1 | 0.1 | 0.2 |
| 143.9 | A | 0.1 | 0.9 | 0.0 | 0.2 | 0.1 | 0.3 |
| 145.3 | A | 0.3 | 0.0 | 6.7 | 0.0 | 0.3 | 0.3 |
| 148.7 | A | 6.1 | 2.4 | 8.7 | 0.0 | 0.0 | 8.0 |
| 153.1 | A | 3.7 | 0.9 | 3.4 | 0.6 | 0.0 | 0.1 |
| 156.1 | A | 17.8 | 10.0 | 0.1 | 0.0 | 0.1 | 9.2 |
| 158.6 | A | 0.1 | 0.0 | 0.1 | 0.2 | 0.2 | 0.4 |
| 159.5 | A | 8.6 | 0.0 | 0.0 | 0.0 | 0.4 | 5.6 |
| 163.6 | A | 4.8 | 0.4 | 0.3 | 0.6 | 0.1 | 0.2 |
| 167.6 | A | 3.5 | 0.8 | 0.6 | 0.1 | 0.2 | 2.7 |
| 168.5 | A | 0.5 | 0.0 | 0.5 | 0.4 | 1.0 | 0.1 |
| 173.1 | A | 0.1 | 0.0 | 0.4 | 0.1 | 0.1 | 0.0 |
| 175.7 | A | 0.0 | 1.0 | 0.0 | 0.1 | 0.0 | 1.1 |
| 181.8 | A | 6.0 | 0.4 | 1.9 | 0.3 | 1.1 | 0.5 |
| 189.1 | A | 1.0 | 1.1 | 6.8 | 1.8 | 0.1 | 2.1 |
| 189.8 | A | 0.0 | 0.2 | 1.3 | 0.1 | 0.3 | 0.0 |
| 196.6 | A | 2.6 | 2.4 | 0.2 | 1.5 | 0.3 | 1.2 |
| 197.1 | A | 0.0 | 0.1 | 0.0 | 0.0 | 0.0 | 0.1 |
| 200.9 | A | 2.0 | 0.1 | 2.3 | 0.0 | 0.0 | 0.8 |
| 204.8 | A | 0.9 | 0.3 | 0.1 | 0.2 | 0.4 | 0.0 |
| 207.8 | A | 0.4 | 0.0 | 2.4 | 0.0 | 0.3 | 0.2 |
| 211.1 | A | 0.1 | 0.6 | 1.1 | 0.1 | 0.0 | 0.4 |
| 215.1 | A | 2.2 | 1.1 | 0.1 | 0.2 | 0.0 | 1.7 |
| 215.8 | A | 1.1 | 1.3 | 0.2 | 0.0 | 0.0 | 2.0 |
| 218.4 | A | 0.9 | 0.5 | 0.7 | 0.3 | 0.3 | 1.6 |
| 220.4 | A | 0.1 | 0.0 | 1.0 | 0.0 | 0.0 | 0.0 |
| 222.1 | A | 0.0 | 0.0 | 0.0 | 0.1 | 0.0 | 0.5 |
| 223.3 | A | 1.2 | 0.0 | 0.1 | 0.0 | 0.0 | 0.4 |
| 224.0 | A | 0.7 | 0.5 | 0.1 | 0.0 | 0.0 | 0.3 |
| 226.2 | A | 2.0 | 4.2 | 1.5 | 0.8 | 0.2 | 3.4 |
| 231.6 | A | 0.2 | 1.3 | 0.8 | 0.1 | 0.6 | 1.7 |
| 234.2 | A | 0.1 | 0.1 | 2.3 | 0.7 | 0.0 | 0.0 |
| 239.9 | A | 5.9 | 6.6 | 2.1 | 0.3 | 0.1 | 7.8 |
| 241.0 | A | 1.1 | 0.6 | 0.5 | 0.8 | 0.6 | 2.6 |
| 242.2 | A | 4.1 | 0.0 | 2.0 | 0.3 | 0.2 | 0.7 |
| 245.8 | A | 2.5 | 0.2 | 0.0 | 0.1 | 0.2 | 2.0 |
| 248.0 | A | 1.0 | 0.1 | 0.5 | 0.0 | 0.0 | 0.8 |
| 253.6 | A | 0.2 | 0.1 | 0.7 | 0.5 | 0.1 | 0.3 |
| 253.9 | A | 0.0 | 0.0 | 0.0 | 1.1 | 0.0 | 0.4 |
| 255.9 | A | 0.2 | 0.2 | 2.2 | 0.0 | 0.0 | 0.1 |
| 256.7 | A | 0.1 | 0.0 | 1.5 | 0.0 | 1.0 | 0.5 |
| 257.8 | A | 0.4 | 0.0 | 1.8 | 0.1 | 2.3 | 0.8 |
| 260.2 | A | 2.7 | 2.0 | 0.6 | 0.1 | 0.0 | 6.5 |
| 262.2 | A | 0.6 | 1.2 | 0.7 | 0.2 | 0.0 | 2.5 |
| 263.7 | A | 1.7 | 0.7 | 0.2 | 1.3 | 0.5 | 0.1 |
| 269.2 | A | 0.5 | 0.2 | 0.1 | 0.9 | 0.1 | 0.3 |
| 272.7 | A | 0.0 | 1.8 | 0.0 | 0.3 | 0.1 | 2.5 |
| 275.1 | A | 0.4 | 0.3 | 6.2 | 0.0 | 0.2 | 0.1 |
| 276.9 | A | 4.9 | 0.2 | 0.5 | 0.0 | 0.0 | 0.6 |
| 283.0 | A | 1.3 | 0.1 | 0.0 | 0.0 | 0.0 | 0.8 |
| 285.7 | A | 1.7 | 0.0 | 1.3 | 0.0 | 0.1 | 0.1 |
| 287.6 | A | 3.8 | 2.0 | 0.2 | 0.4 | 0.4 | 0.9 |
| 290.6 | A | 9.8 | 2.3 | 0.0 | 0.4 | 0.0 | 5.7 |
| 292.1 | A | 2.6 | 0.3 | 0.3 | 0.0 | 0.3 | 0.5 |
| 297.2 | A | 0.5 | 0.5 | 0.4 | 0.1 | 0.3 | 1.3 |
| 300.3 | A | 0.0 | 0.8 | 1.1 | 0.6 | 0.1 | 0.0 |
| 304.4 | A | 0.1 | 0.1 | 0.0 | 0.0 | 0.1 | 0.1 |
| 311.8 | A | 0.1 | 0.3 | 0.5 | 0.2 | 0.2 | 0.6 |
| 316.0 | A | 0.3 | 0.0 | 0.8 | 0.1 | 0.6 | 1.0 |
| 317.7 | A | 1.8 | 0.8 | 0.0 | 0.5 | 0.1 | 1.2 |
| 320.4 | A | 3.4 | 1.1 | 0.5 | 0.0 | 0.0 | 0.1 |
| 321.8 | A | 0.8 | 0.2 | 1.1 | 0.0 | 0.0 | 0.2 |
| 324.9 | A | 0.1 | 0.1 | 0.7 | 0.2 | 0.3 | 0.3 |
| 329.3 | A | 0.2 | 0.0 | 0.0 | 0.0 | 0.2 | 0.0 |
| 330.4 | A | 0.4 | 0.0 | 0.0 | 0.0 | 0.1 | 0.6 |
| 335.5 | A | 0.6 | 0.5 | 0.1 | 0.1 | 0.0 | 0.2 |
| 338.0 | A | 0.0 | 0.6 | 1.6 | 0.0 | 0.0 | 0.2 |
| 348.3 | A | 1.4 | 0.6 | 0.0 | 0.0 | 0.1 | 0.4 |
| 352.4 | A | 1.0 | 1.2 | 0.1 | 0.0 | 0.0 | 0.4 |
| 355.9 | A | 0.0 | 0.1 | 1.1 | 0.3 | 0.0 | 0.1 |
| 360.0 | A | 0.3 | 0.1 | 0.1 | 0.0 | 0.0 | 0.1 |
| 375.3 | A | 0.5 | 0.5 | 0.1 | 0.2 | 0.0 | 0.3 |
| 386.6 | A | 4.2 | 0.8 | 4.3 | 0.6 | 0.0 | 1.2 |
| 394.3 | A | 76.9 | 8.9 | 0.3 | 0.0 | 0.4 | 25.9 |
| 417.3 | A | 1.0 | 0.0 | 1.3 | 0.1 | 0.5 | 0.6 |
| 434.9 | A | 69.4 | 32.3 | 1.2 | 0.7 | 1.1 | 51.5 |
| 440.5 | A | 24.1 | 9.1 | 0.7 | 0.6 | 0.1 | 21.5 |
| 450.7 | A | 2.8 | 1.5 | 1.4 | 0.5 | 0.0 | 1.8 |
| 452.9 | A | 20.5 | 14.7 | 17.7 | 0.6 | 0.1 | 5.6 |
| 462.1 | A | 71.7 | 37.0 | 29.6 | 0.0 | 0.0 | 38.9 |
| 470.9 | A | 17.8 | 5.1 | 0.6 | 0.1 | 0.2 | 12.2 |
| 482.7 | A | 2.5 | 0.6 | 1.0 | 0.6 | 0.2 | 2.3 |
| 493.7 | A | 17.4 | 0.7 | 0.1 | 0.0 | 0.1 | 7.0 |
| 501.6 | A | 2.0 | 0.4 | 5.8 | 0.0 | 0.7 | 0.0 |
| 516.1 | A | 28.7 | 5.0 | 0.8 | 0.7 | 1.2 | 2.5 |
| 525.3 | A | 41.0 | 17.8 | 10.3 | 0.1 | 0.0 | 3.2 |
| 541.8 | A | 0.8 | 0.4 | 0.0 | 0.0 | 1.8 | 0.0 |
| 544.9 | A | 9.8 | 0.5 | 0.4 | 0.1 | 0.1 | 7.0 |
| 548.8 | A | 9.4 | 1.8 | 10.8 | 0.0 | 0.2 | 8.4 |
| 566.4 | A | 5.1 | 1.2 | 0.2 | 0.1 | 0.3 | 2.4 |
| 569.1 | A | 0.9 | 0.6 | 0.3 | 0.0 | 1.3 | 0.1 |
| 573.5 | A | 1.0 | 1.8 | 24.9 | 1.1 | 0.0 | 1.2 |
| 580.3 | A | 0.3 | 0.8 | 0.2 | 0.6 | 0.0 | 0.0 |
| 583.2 | A | 0.4 | 0.7 | 3.0 | 0.0 | 0.0 | 0.4 |
| 585.0 | A | 22.7 | 12.1 | 2.9 | 4.1 | 0.1 | 6.3 |
| 590.5 | A | 72.1 | 21.9 | 8.2 | 0.8 | 0.5 | 25.8 |
| 605.8 | A | 5.8 | 6.8 | 9.3 | 2.1 | 0.1 | 3.4 |
| 611.4 | A | 12.4 | 8.3 | 0.8 | 0.1 | 0.0 | 5.7 |
| 613.9 | A | 0.8 | 0.0 | 0.7 | 0.4 | 0.5 | 0.0 |
| 616.0 | A | 4.9 | 3.4 | 9.4 | 0.0 | 0.6 | 0.5 |
| 617.3 | A | 0.3 | 1.3 | 21.5 | 2.7 | 2.3 | 0.0 |
| 621.7 | A | 0.1 | 0.3 | 13.5 | 1.2 | 0.2 | 1.9 |
| 632.7 | A | 12.6 | 6.6 | 3.0 | 0.1 | 0.0 | 4.7 |
| 635.8 | A | 17.8 | 9.3 | 1.2 | 0.1 | 0.1 | 3.6 |
| 638.8 | A | 100.0 | 54.2 | 3.7 | 2.1 | 2.0 | 23.6 |
| 645.1 | A | 18.7 | 3.8 | 20.6 | 1.5 | 1.0 | 2.9 |
| 654.6 | A | 30.8 | 13.8 | 0.2 | 0.7 | 0.0 | 5.6 |
| 666.1 | A | 15.9 | 16.8 | 29.5 | 2.8 | 2.6 | 1.6 |
| 681.2 | A | 0.7 | 1.6 | 1.3 | 0.0 | 0.1 | 0.0 |
| 688.2 | A | 1.5 | 1.7 | 12.7 | 0.3 | 0.0 | 0.1 |
| 690.1 | A | 6.0 | 4.3 | 1.5 | 0.5 | 0.0 | 2.7 |
| 696.2 | A | 4.3 | 2.5 | 0.0 | 0.3 | 0.3 | 1.0 |
| 709.2 | A | 5.4 | 1.9 | 4.7 | 0.2 | 0.3 | 0.4 |
| 723.9 | A | 1.5 | 3.6 | 6.2 | 0.0 | 0.0 | 0.1 |
| 743.4 | A | 0.2 | 0.2 | 0.1 | 0.4 | 0.0 | 0.3 |
| 777.9 | A | 0.1 | 0.0 | 2.1 | 0.2 | 0.0 | 0.0 |

The polar modes' values are for transverse waves, and a geometry that makes a longitudinal or an oblique wave would shift them.

The Raman tensors are static ones, which hold for a laser well below the crystal's electronic transitions. On its k-mesh, r²SCAN+rVV10+U gives a gap of 0.45 eV and a smallest direct gap of 1.03 eV. The HSE06 run for the field gives a gap of 1.23 eV on its own mesh. The laser's 2.33 eV is above every gap calculated here, so the crystal is likely to absorb the light and scatter it resonantly.

These gaps are only a guide to where absorption starts, since semilocal functionals tend to make gaps too small, a k-mesh can miss the band edges, and excitons are left out. The modes' frequencies and symmetries don't depend on the laser, but the strengths are those of scattering far from resonance, and a spectrum measured with this laser may have different ones.

A band gap doesn't give the energies of any transitions within the d shell of Ru, which can lie below it. One near the laser's energy could change the lines' strengths.

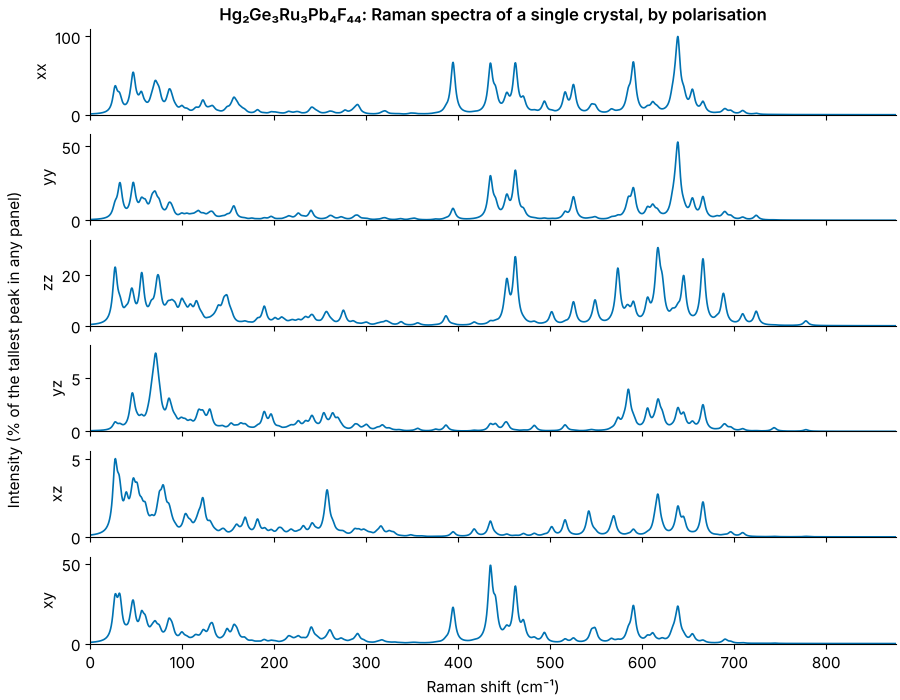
The Raman spectra of a single crystal of polymorph F1 of Hg2Ge3Ru3Pb4F44 at 532 nm and 300 K, with resonance left out. Each panel's two letters are the Cartesian axes along which the incoming and the scattered light are polarised, and each has its own scale. Lines are drawn 6 cm⁻¹ wide.

For polymorph F1 of Hg2Ge3Ru3Pb4F44, the program warns that its third-order run isn't converged in its k-points, as a finer mesh didn't fit in the GPU's memory, and that the Raman and second-harmonic tensors of that run may each be off by about 13%.
